# Simulated properties of CoRe6Au, polymorph F1 (part 2 of 2)

CoRe6Au is treated as an alloy, with no charges. A structure search gave the polymorphs and their orderings their names. “The learned potential” is the interatomic potential of that search. PET-MAD and PET-OMat are open learned potentials, and are named wherever they're used. Our DFT code, like VASP, is a plane-wave DFT code. These logs supplement a report on the compound, whose other calculations supply the inputs that aren't derived here.

F1-5, an ordering of polymorph F1, as relaxed in r²SCAN+rVV10 with no U, in fractional coordinates:
P-1; a 10.325, b 10.329, c 10.924, α 105.3, β 105.2, γ 116.2
Co 2i 0.146 0.021 0.917
Co 2i 0.645 0.521 0.417
Co 2i 0.104 0.729 0.583
Co 2i 0.604 0.230 0.583
Re 2i 0.105 0.225 0.087
Re 2i 0.653 0.528 0.177
Re 2i 0.394 0.269 0.172
Re 2i 0.107 0.227 0.830
Re 2i 0.387 0.262 0.908
Re 2i 0.106 0.238 0.585
Re 2i 0.151 0.020 0.670
Re 2i 0.395 0.269 0.665
Re 2i 0.355 0.479 0.338
Re 2i 0.399 0.275 0.417
Re 2i 0.354 0.986 0.089
Re 2i 0.903 0.272 0.174
Re 2i 0.651 0.023 0.173
Re 2i 0.596 0.220 0.824
Re 2i 0.358 0.977 0.585
Re 2i 0.396 0.770 0.662
Re 2i 0.637 0.016 0.663
Re 2i 0.859 0.482 0.338
Re 2i 0.146 0.027 0.166
Re 2i 0.895 0.765 0.666
Re 2i 0.860 0.484 0.094
Re 2i 0.147 0.521 0.176
Re 2i 0.853 0.479 0.582
Re 2i 0.895 0.277 0.662
Au 2i 0.354 0.480 0.082
Au 2i 0.855 0.980 0.583
Au 2i 0.604 0.229 0.082
Au 2i 0.104 0.728 0.083
Co has 12 neighbours at 2.66–2.76 Å; Re has 12 neighbours at 2.57–2.93 Å; Au has 12 neighbours at 2.72–2.80 Å.

F1-1, one ordering of polymorph F1, as relaxed in r²SCAN+rVV10 with no U, in fractional coordinates:
Pmmn (origin choice 1); a 4.371, b 5.461, c 9.505, α 90.0, β 90.0, γ 90.0
Co 2a 0.000 0.000 0.082
Re 2a 0.000 0.000 0.596
Re 4e 0.500 0.755 0.679
Re 2b 0.000 0.500 0.082
Re 4e 0.500 0.255 0.160
Au 2b 0.000 0.500 0.581
Co has 12 neighbours at 2.66–2.73 Å; Re has 12 neighbours at 2.64–2.96 Å; Au has 12 neighbours at 2.73–2.83 Å.

F1-41, an ordering of polymorph F1, as relaxed in r²SCAN+rVV10 with no U, in fractional coordinates:
P1; a 10.328, b 10.329, c 10.931, α 105.3, β 105.3, γ 116.2
Co 0.041 0.041 0.583
Co 0.833 0.583 0.417
Co 0.792 0.291 0.083
Co 0.833 0.583 0.917
Co 0.541 0.542 0.583
Co 0.583 0.833 0.417
Co 0.292 0.791 0.583
Co 0.334 0.083 0.417
Re 0.296 0.289 0.585
Re 0.829 0.074 0.663
Re 0.090 0.334 0.667
Re 0.042 0.035 0.336
Re 0.797 0.794 0.338
Re 0.831 0.074 0.414
Re 0.798 0.791 0.089
Re 0.830 0.085 0.170
Re 0.592 0.841 0.176
Re 0.032 0.033 0.823
Re 0.292 0.290 0.824
Re 0.328 0.578 0.906
Re 0.044 0.550 0.585
Re 0.579 0.332 0.667
Re 0.832 0.588 0.666
Re 0.787 0.292 0.330
Re 0.543 0.043 0.335
Re 0.580 0.336 0.415
Re 0.551 0.051 0.092
Re 0.589 0.335 0.174
Re 0.342 0.092 0.177
Re 0.786 0.291 0.834
Re 0.039 0.545 0.830
Re 0.074 0.824 0.907
Re 0.791 0.791 0.582
Re 0.333 0.582 0.665
Re 0.583 0.833 0.662
Re 0.542 0.543 0.339
Re 0.301 0.297 0.337
Re 0.337 0.588 0.417
Re 0.297 0.298 0.094
Re 0.334 0.585 0.177
Re 0.084 0.342 0.170
Re 0.542 0.535 0.827
Re 0.790 0.786 0.826
Re 0.827 0.083 0.911
Re 0.538 0.038 0.583
Re 0.078 0.829 0.661
Re 0.334 0.083 0.662
Re 0.291 0.792 0.338
Re 0.042 0.548 0.334
Re 0.084 0.833 0.417
Re 0.037 0.543 0.088
Re 0.081 0.830 0.172
Re 0.839 0.584 0.170
Re 0.283 0.784 0.823
Re 0.543 0.043 0.828
Re 0.588 0.332 0.912
Au 0.083 0.333 0.417
Au 0.042 0.042 0.083
Au 0.084 0.334 0.917
Au 0.793 0.291 0.583
Au 0.541 0.541 0.082
Au 0.583 0.833 0.918
Au 0.292 0.792 0.082
Au 0.333 0.084 0.918
Co has 12 neighbours at 2.66–2.76 Å; Re has 12 neighbours at 2.57–2.94 Å; Au has 12 neighbours at 2.72–2.80 Å.

A calculation below may use another cell or other axes, or relax the structure again.

## The vibrations under pressure: polymorph F1 of CoRe6Au

### Ordering F1-5 (P-1)

It stands for 52% of the polymorph at 300 K. Its modes are its own, so what follows isn't averaged with other orderings.

The modes are from r²SCAN+rVV10, in our DFT code. The log of the vibrations tells of the occupations.

Pressure shortens bonds and usually raises their frequencies, and a mode that falls instead may point to a coming distortion. The elastic constants and the atoms' shifts under strain, from strained cells, gave the cell and the atoms for a small pressure of each sign. Each of those cells then had its force constants calculated as the relaxed one had, by displacements of 0.015 Å in r²SCAN+rVV10, in our DFT code.

The relaxed cell was strained in each of the six ways, in both senses, with the atoms held at their fractional places. The stress in GPa, positive in tension, and the forces in eV/Å are from r²SCAN+rVV10 on a mesh of 5×5×4 k-points. Shears are engineering strains, and tensors are listed as xx, yy, zz, yz, xz and xy. Our DFT code returned:

```
strain xx +1%
stress 6.4313 2.3782 1.9594 -0.0421 -0.0213 -0.3781
Co1 -0.01213 -0.00365 -0.01540
Co2 -0.00496 -0.00242 -0.01208
Co3 0.00114 0.00879 0.01308
Co4 -0.00114 -0.00879 -0.01308
Co5 0.01213 0.00365 0.01540
Co6 0.00496 0.00242 0.01208
Co7 0.01204 -0.00062 0.01652
Co8 -0.01204 0.00062 -0.01652
Re1 0.01127 -0.00289 0.02813
Re2 0.01470 0.02329 0.02573
Re3 -0.03650 -0.03156 -0.00331
Re4 0.07748 0.00950 0.01095
Re5 -0.01470 -0.02329 -0.02573
Re6 -0.03534 -0.00926 -0.01667
Re7 -0.00447 0.00613 0.04331
Re8 0.04065 -0.00176 0.05111
Re9 -0.05056 -0.00395 0.03021
Re10 0.05056 0.00395 -0.03021
Re11 -0.07263 -0.01517 -0.02107
Re12 0.01229 -0.00371 -0.03315
Re13 -0.03204 0.00550 0.00331
Re14 0.04877 -0.00306 0.01374
Re15 0.00383 -0.03343 0.04355
Re16 -0.00383 0.03343 -0.04355
Re17 -0.01613 -0.02252 -0.03167
Re18 0.03204 -0.00550 -0.00331
Re19 0.03681 0.01191 0.05045
Re20 0.07912 0.02367 0.01095
Re21 -0.09669 -0.01251 -0.01410
Re22 0.06058 0.03473 -0.01173
Re23 -0.07912 -0.02367 -0.01095
Re24 -0.03681 -0.01191 -0.05045
Re25 0.03534 0.00926 0.01667
Re26 0.05494 0.04692 -0.00642
Re27 -0.07748 -0.00950 -0.01095
Re28 0.03650 0.03156 0.00331
Re29 -0.05494 -0.04692 0.00642
Re30 -0.01127 0.00289 -0.02813
Re31 -0.01229 0.00371 0.03315
Re32 0.07263 0.01517 0.02107
Re33 -0.02876 -0.02774 0.03819
Re34 0.02876 0.02774 -0.03819
Re35 -0.04065 0.00176 -0.05111
Re36 0.00447 -0.00613 -0.04331
Re37 0.01219 0.00817 0.01344
Re38 0.01613 0.02252 0.03167
Re39 -0.03675 -0.01183 0.01568
Re40 0.03675 0.01183 -0.01568
Re41 -0.04877 0.00306 -0.01374
Re42 -0.01219 -0.00817 -0.01344
Re43 -0.00551 0.00022 0.03421
Re44 0.04668 0.05144 0.02789
Re45 -0.06058 -0.03473 0.01173
Re46 0.09669 0.01251 0.01410
Re47 -0.04668 -0.05144 -0.02789
Re48 0.00551 -0.00022 -0.03421
Au1 0.00107 0.00593 0.01893
Au2 -0.00480 0.00887 0.01676
Au3 -0.00314 0.00691 0.01234
Au4 0.00314 -0.00691 -0.01234
Au5 -0.00107 -0.00593 -0.01893
Au6 0.00480 -0.00887 -0.01676
Au7 0.00166 -0.00049 0.02097
Au8 -0.00166 0.00049 -0.02097

strain xx -1%
stress -6.8881 -2.5186 -2.2297 -0.0314 -0.0311 0.2752
Co1 0.00035 0.00446 0.00529
Co2 0.01167 -0.00334 -0.00114
Co3 0.01219 0.00451 -0.00674
Co4 -0.01219 -0.00451 0.00674
Co5 -0.00035 -0.00446 -0.00529
Co6 -0.01167 0.00334 0.00114
Co7 0.01022 -0.00191 -0.00912
Co8 -0.01022 0.00191 0.00912
Re1 -0.02464 -0.00007 -0.05330
Re2 -0.01625 -0.01532 0.03555
Re3 0.03615 0.02453 0.03135
Re4 -0.07466 -0.00390 -0.04782
Re5 0.01625 0.01532 -0.03555
Re6 0.02805 -0.01752 0.02903
Re7 0.03026 -0.00133 -0.00420
Re8 -0.03622 0.02622 0.00979
Re9 0.05341 -0.00329 -0.01630
Re10 -0.05341 0.00329 0.01630
Re11 0.07913 0.01025 0.00738
Re12 -0.03013 0.00541 0.04107
Re13 0.04695 -0.00131 -0.02823
Re14 -0.05503 0.00851 0.01002
Re15 -0.00429 0.02749 -0.00952
Re16 0.00429 -0.02749 0.00952
Re17 0.01361 0.02219 -0.00936
Re18 -0.04695 0.00131 0.02823
Re19 -0.04994 0.00610 -0.03906
Re20 -0.07279 -0.00624 0.00625
Re21 0.08476 -0.01330 0.03606
Re22 -0.06330 -0.01119 -0.00225
Re23 0.07279 0.00624 -0.00625
Re24 0.04994 -0.00610 0.03906
Re25 -0.02805 0.01752 -0.02903
Re26 -0.06915 -0.04656 0.01953
Re27 0.07466 0.00390 0.04782
Re28 -0.03615 -0.02453 -0.03135
Re29 0.06915 0.04656 -0.01953
Re30 0.02464 0.00007 0.05330
Re31 0.03013 -0.00541 -0.04107
Re32 -0.07913 -0.01025 -0.00738
Re33 0.01639 0.00985 -0.01949
Re34 -0.01639 -0.00985 0.01949
Re35 0.03622 -0.02622 -0.00979
Re36 -0.03026 0.00133 0.00420
Re37 0.00901 0.00088 -0.03490
Re38 -0.01361 -0.02219 0.00936
Re39 0.03366 0.00659 0.01768
Re40 -0.03366 -0.00659 -0.01768
Re41 0.05503 -0.00851 -0.01002
Re42 -0.00901 -0.00088 0.03490
Re43 -0.00668 0.01715 -0.03941
Re44 -0.03861 -0.02742 0.01021
Re45 0.06330 0.01119 0.00225
Re46 -0.08476 0.01330 -0.03606
Re47 0.03861 0.02742 -0.01021
Re48 0.00668 -0.01715 0.03941
Au1 0.01596 0.00520 -0.03627
Au2 0.01246 0.00879 -0.03023
Au3 0.00851 0.00415 -0.01824
Au4 -0.00851 -0.00415 0.01824
Au5 -0.01596 -0.00520 0.03627
Au6 -0.01246 -0.00879 0.03023
Au7 0.00040 0.00670 -0.02194
Au8 -0.00040 -0.00670 0.02194

strain yy +1%
stress 2.4033 6.1426 2.0364 -0.0249 -0.0301 -0.0071
Co1 -0.00567 0.00110 -0.03245
Co2 0.00777 -0.00698 -0.03266
Co3 0.00784 0.00357 0.03422
Co4 -0.00784 -0.00357 -0.03422
Co5 0.00567 -0.00110 0.03245
Co6 -0.00777 0.00698 0.03266
Co7 0.01472 0.00464 0.02644
Co8 -0.01472 -0.00464 -0.02644
Re1 0.02775 -0.03200 0.04134
Re2 0.03518 0.06508 0.03632
Re3 -0.02828 -0.09016 -0.00214
Re4 0.02435 0.08447 -0.01704
Re5 -0.03518 -0.06508 -0.03632
Re6 0.01309 -0.01812 -0.06202
Re7 -0.02422 0.03441 0.06720
Re8 0.01850 0.05289 0.05461
Re9 0.00324 -0.07289 0.01183
Re10 -0.00324 0.07289 -0.01183
Re11 0.00236 -0.09119 -0.00202
Re12 -0.02200 0.00019 -0.03367
Re13 -0.01211 0.03549 0.04814
Re14 0.01709 0.07181 0.01759
Re15 -0.00007 -0.07033 0.00298
Re16 0.00007 0.07033 -0.00298
Re17 -0.03721 -0.04846 -0.02063
Re18 0.01211 -0.03549 -0.04814
Re19 0.00777 -0.01733 0.05226
Re20 0.00716 0.11390 0.00171
Re21 -0.03772 -0.10463 0.02044
Re22 -0.00946 0.11619 -0.00045
Re23 -0.00716 -0.11390 -0.00171
Re24 -0.00777 0.01733 -0.05226
Re25 -0.01309 0.01812 0.06202
Re26 0.00594 0.10783 -0.02561
Re27 -0.02435 -0.08447 0.01704
Re28 0.02828 0.09016 0.00214
Re29 -0.00594 -0.10783 0.02561
Re30 -0.02775 0.03200 -0.04134
Re31 0.02200 -0.00019 0.03367
Re32 -0.00236 0.09119 0.00202
Re33 -0.00681 -0.07880 -0.00489
Re34 0.00681 0.07880 0.00489
Re35 -0.01850 -0.05289 -0.05461
Re36 0.02422 -0.03441 -0.06720
Re37 0.00671 0.00517 0.04059
Re38 0.03721 0.04846 0.02063
Re39 -0.04260 -0.06252 0.02064
Re40 0.04260 0.06252 -0.02064
Re41 -0.01709 -0.07181 -0.01759
Re42 -0.00671 -0.00517 -0.04059
Re43 -0.00314 0.00981 0.05803
Re44 0.01947 0.10158 0.00500
Re45 0.00946 -0.11619 0.00045
Re46 0.03772 0.10463 -0.02044
Re47 -0.01947 -0.10158 -0.00500
Re48 0.00314 -0.00981 -0.05803
Au1 0.01534 0.00402 0.03790
Au2 0.00973 0.00916 0.03738
Au3 0.00696 0.00484 0.05238
Au4 -0.00696 -0.00484 -0.05238
Au5 -0.01534 -0.00402 -0.03790
Au6 -0.00973 -0.00916 -0.03738
Au7 -0.00324 0.00910 0.04147
Au8 0.00324 -0.00910 -0.04147

strain yy -1%
stress -2.4961 -6.6493 -2.2693 -0.0476 -0.0212 -0.1434
Co1 -0.00733 -0.00064 0.02430
Co2 -0.00205 0.00225 0.02157
Co3 0.00500 0.00997 -0.03004
Co4 -0.00500 -0.00997 0.03004
Co5 0.00733 0.00064 -0.02430
Co6 0.00205 -0.00225 -0.02157
Co7 0.00762 -0.00685 -0.02036
Co8 -0.00762 0.00685 0.02036
Re1 -0.04468 0.02987 -0.06657
Re2 -0.03656 -0.06209 0.02447
Re3 0.02639 0.08909 0.02930
Re4 -0.01524 -0.08841 -0.01483
Re5 0.03656 0.06209 -0.02447
Re6 -0.02721 -0.00954 0.07543
Re7 0.05354 -0.02965 -0.03000
Re8 -0.01286 -0.03500 0.00395
Re9 -0.01043 0.07390 0.00371
Re10 0.01043 -0.07390 -0.00371
Re11 -0.00678 0.09455 -0.01383
Re12 0.01009 0.00262 0.04183
Re13 0.02385 -0.03256 -0.07494
Re14 -0.01983 -0.07441 0.00318
Re15 -0.00585 0.06814 0.03546
Re16 0.00585 -0.06814 -0.03546
Re17 0.03588 0.05053 -0.01984
Re18 -0.02385 0.03256 0.07494
Re19 -0.01754 0.03719 -0.04036
Re20 0.01012 -0.10704 0.01697
Re21 0.02052 0.08906 -0.00246
Re22 0.01732 -0.10266 -0.01510
Re23 -0.01012 0.10704 -0.01697
Re24 0.01754 -0.03719 0.04036
Re25 0.02721 0.00954 -0.07543
Re26 -0.00988 -0.11385 0.04173
Re27 0.01524 0.08841 0.01483
Re28 -0.02639 -0.08909 -0.02930
Re29 0.00988 0.11385 -0.04173
Re30 0.04468 -0.02987 0.06657
Re31 -0.01009 -0.00262 -0.04183
Re32 0.00678 -0.09455 0.01383
Re33 -0.01138 0.06523 0.02884
Re34 0.01138 -0.06523 -0.02884
Re35 0.01286 0.03500 -0.00395
Re36 -0.05354 0.02965 0.03000
Re37 0.01512 0.00424 -0.06094
Re38 -0.03588 -0.05053 0.01984
Re39 0.03824 0.06162 0.01168
Re40 -0.03824 -0.06162 -0.01168
Re41 0.01983 0.07441 -0.00318
Re42 -0.01512 -0.00424 0.06094
Re43 -0.01015 0.00714 -0.06616
Re44 -0.00412 -0.08243 0.03709
Re45 -0.01732 0.10266 0.01510
Re46 -0.02052 -0.08906 0.00246
Re47 0.00412 0.08243 -0.03709
Re48 0.01015 -0.00714 0.06616
Au1 0.00076 0.00748 -0.05659
Au2 -0.00312 0.00731 -0.05220
Au3 -0.00257 0.00515 -0.06134
Au4 0.00257 -0.00515 0.06134
Au5 -0.00076 -0.00748 0.05659
Au6 0.00312 -0.00731 0.05220
Au7 0.00537 -0.00391 -0.04422
Au8 -0.00537 0.00391 0.04422

strain zz +1%
stress 2.0888 2.0577 6.2882 -0.0311 -0.0174 -0.0399
Co1 -0.00148 -0.00008 0.02583
Co2 0.00368 -0.00101 0.02911
Co3 0.00045 0.00813 -0.03919
Co4 -0.00045 -0.00813 0.03919
Co5 0.00148 0.00008 -0.02583
Co6 -0.00368 0.00101 -0.02911
Co7 0.01338 -0.00362 -0.03730
Co8 -0.01338 0.00362 0.03730
Re1 -0.03540 -0.02500 0.07077
Re2 0.04202 0.06743 0.15367
Re3 -0.02089 -0.04195 0.12470
Re4 0.03128 0.01480 -0.10691
Re5 -0.04202 -0.06743 -0.15367
Re6 -0.02471 -0.04189 -0.14127
Re7 0.04312 0.02725 0.11698
Re8 0.05722 0.06674 0.11939
Re9 -0.02511 -0.02762 0.06734
Re10 0.02511 0.02762 -0.06734
Re11 0.00529 0.00038 -0.04354
Re12 0.01233 0.03197 -0.04411
Re13 0.01255 -0.01098 0.09913
Re14 0.03846 0.02518 0.09332
Re15 -0.00480 -0.05680 0.10566
Re16 0.00480 0.05680 -0.10566
Re17 -0.02917 -0.06102 -0.13394
Re18 -0.01255 0.01098 -0.09913
Re19 -0.00974 0.01918 0.09091
Re20 0.01992 0.00720 0.06084
Re21 -0.04382 -0.01873 0.09106
Re22 -0.00027 0.03066 -0.06783
Re23 -0.01992 -0.00720 -0.06084
Re24 0.00974 -0.01918 -0.09091
Re25 0.02471 0.04189 0.14127
Re26 -0.02012 0.00318 0.07988
Re27 -0.03128 -0.01480 0.10691
Re28 0.02089 0.04195 -0.12470
Re29 0.02012 -0.00318 -0.07988
Re30 0.03540 0.02500 -0.07077
Re31 -0.01233 -0.03197 0.04411
Re32 -0.00529 -0.00038 0.04354
Re33 -0.01132 -0.05116 0.08623
Re34 0.01132 0.05116 -0.08623
Re35 -0.05722 -0.06674 -0.11939
Re36 -0.04312 -0.02725 -0.11698
Re37 0.01327 0.00877 0.14190
Re38 0.02917 0.06102 0.13394
Re39 -0.04462 -0.04769 0.12917
Re40 0.04462 0.04769 -0.12917
Re41 -0.03846 -0.02518 -0.09332
Re42 -0.01327 -0.00877 -0.14190
Re43 -0.01129 0.00056 0.04801
Re44 0.00400 0.05004 0.10580
Re45 0.00027 -0.03066 0.06783
Re46 0.04382 0.01873 -0.09106
Re47 -0.00400 -0.05004 -0.10580
Re48 0.01129 -0.00056 -0.04801
Au1 0.00718 0.00382 -0.07153
Au2 0.00493 0.00577 -0.07033
Au3 -0.00069 0.00443 -0.06490
Au4 0.00069 -0.00443 0.06490
Au5 -0.00718 -0.00382 0.07153
Au6 -0.00493 -0.00577 0.07033
Au7 0.00722 0.00043 -0.05740
Au8 -0.00722 -0.00043 0.05740

strain zz -1%
stress -2.0973 -2.2505 -6.9404 -0.0430 -0.0354 -0.1470
Co1 -0.01112 0.00154 -0.04518
Co2 0.00202 -0.00406 -0.05040
Co3 0.01285 0.00527 0.05405
Co4 -0.01285 -0.00527 -0.05405
Co5 0.01112 -0.00154 0.04518
Co6 -0.00202 0.00406 0.05040
Co7 0.00821 0.00120 0.05437
Co8 -0.00821 -0.00120 -0.05437
Re1 0.02352 0.02343 -0.08968
Re2 -0.04644 -0.06500 -0.10525
Re3 0.02008 0.03748 -0.11247
Re4 -0.02235 -0.01181 0.08559
Re5 0.04644 0.06500 0.10525
Re6 0.01386 0.01766 0.15343
Re7 -0.01993 -0.02480 -0.07597
Re8 -0.05531 -0.05030 -0.06722
Re9 0.02029 0.02422 -0.05985
Re10 -0.02029 -0.02422 0.05985
Re11 -0.00964 -0.00543 0.03852
Re12 -0.02780 -0.03240 0.04543
Re13 -0.00234 0.01483 -0.12151
Re14 -0.04432 -0.02524 -0.07991
Re15 0.00233 0.05433 -0.07708
Re16 -0.00233 -0.05433 0.07708
Re17 0.02978 0.06586 0.10356
Re18 0.00234 -0.01483 0.12151
Re19 0.00094 -0.00152 -0.07546
Re20 -0.00323 0.01004 -0.05492
Re21 0.02543 -0.00437 -0.08537
Re22 0.00757 -0.00749 0.06545
Re23 0.00323 -0.01004 0.05492
Re24 -0.00094 0.00152 0.07546
Re25 -0.01386 -0.01766 -0.15343
Re26 0.01706 0.00081 -0.08016
Re27 0.02235 0.01181 -0.08559
Re28 -0.02008 -0.03748 0.11247
Re29 -0.01706 -0.00081 0.08016
Re30 -0.02352 -0.02343 0.08968
Re31 0.02780 0.03240 -0.04543
Re32 0.00964 0.00543 -0.03852
Re33 -0.00480 0.03604 -0.07423
Re34 0.00480 -0.03604 0.07423
Re35 0.05531 0.05030 0.06722
Re36 0.01993 0.02480 0.07597
Re37 0.00774 0.00084 -0.16361
Re38 -0.02978 -0.06586 -0.10356
Re39 0.04253 0.04876 -0.10725
Re40 -0.04253 -0.04876 0.10725
Re41 0.04432 0.02524 0.07991
Re42 -0.00774 -0.00084 0.16361
Re43 -0.00073 0.01623 -0.04791
Re44 0.01169 -0.02518 -0.07969
Re45 -0.00757 0.00749 -0.06545
Re46 -0.02543 0.00437 0.08537
Re47 -0.01169 0.02518 0.07969
Re48 0.00073 -0.01623 0.04791
Au1 0.00927 0.00769 0.06775
Au2 0.00205 0.01162 0.06880
Au3 0.00584 0.00641 0.07132
Au4 -0.00584 -0.00641 -0.07132
Au5 -0.00927 -0.00769 -0.06775
Au6 -0.00205 -0.01162 -0.06880
Au7 -0.00581 0.00552 0.06957
Au8 0.00581 -0.00552 -0.06957

strain yz +2%
stress -0.0481 -0.0755 -0.2872 4.2035 0.1884 -0.0726
Co1 -0.04124 -0.05400 -0.00686
Co2 -0.03495 -0.06095 -0.01084
Co3 0.04672 0.07587 0.00831
Co4 -0.04672 -0.07587 -0.00831
Co5 0.04124 0.05400 0.00686
Co6 0.03495 0.06095 0.01084
Co7 0.04959 0.05339 0.00630
Co8 -0.04959 -0.05339 -0.00630
Re1 0.01807 0.12544 -0.06259
Re2 -0.00327 0.00487 0.14206
Re3 -0.00089 -0.03545 -0.05019
Re4 0.02174 -0.02821 0.01601
Re5 0.00327 -0.00487 -0.14206
Re6 -0.06968 -0.14778 -0.04953
Re7 0.03426 0.11590 0.07562
Re8 -0.07227 0.05698 0.14842
Re9 -0.06277 0.01010 -0.07278
Re10 0.06277 -0.01010 0.07278
Re11 0.05383 0.01195 0.00010
Re12 0.00121 -0.09805 0.06377
Re13 0.03101 0.13447 -0.03759
Re14 -0.06359 0.01937 0.06333
Re15 -0.01194 -0.03501 -0.10053
Re16 0.01194 0.03501 0.10053
Re17 0.02944 -0.01041 -0.14794
Re18 -0.03101 -0.13447 0.03759
Re19 0.02251 0.11432 0.03150
Re20 -0.01862 -0.01544 -0.00119
Re21 -0.04921 0.01079 -0.00188
Re22 0.01834 0.02979 0.02636
Re23 0.01862 0.01544 0.00119
Re24 -0.02251 -0.11432 -0.03150
Re25 0.06968 0.14778 0.04953
Re26 0.02036 -0.04389 -0.00406
Re27 -0.02174 0.02821 -0.01601
Re28 0.00089 0.03545 0.05019
Re29 -0.02036 0.04389 0.00406
Re30 -0.01807 -0.12544 0.06259
Re31 -0.00121 0.09805 -0.06377
Re32 -0.05383 -0.01195 -0.00010
Re33 -0.04394 -0.04904 -0.06805
Re34 0.04394 0.04904 0.06805
Re35 0.07227 -0.05698 -0.14842
Re36 -0.03426 -0.11590 -0.07562
Re37 0.08810 0.12121 0.00292
Re38 -0.02944 0.01041 0.14794
Re39 -0.03740 0.00769 -0.08507
Re40 0.03740 -0.00769 0.08507
Re41 0.06359 -0.01937 -0.06333
Re42 -0.08810 -0.12121 -0.00292
Re43 -0.03508 0.13344 -0.02457
Re44 0.00929 -0.01423 0.07513
Re45 -0.01834 -0.02979 -0.02636
Re46 0.04921 -0.01079 0.00188
Re47 -0.00929 0.01423 -0.07513
Re48 0.03508 -0.13344 0.02457
Au1 0.05745 0.09638 -0.00467
Au2 0.06109 0.09929 0.00560
Au3 0.05329 0.10445 0.00889
Au4 -0.05329 -0.10445 -0.00889
Au5 -0.05745 -0.09638 0.00467
Au6 -0.06109 -0.09929 -0.00560
Au7 0.05846 0.08356 0.00369
Au8 -0.05846 -0.08356 -0.00369

strain yz -2%
stress -0.0248 -0.1175 -0.3108 -4.2688 -0.2341 -0.0634
Co1 0.02827 0.05626 -0.01034
Co2 0.04045 0.05611 -0.00767
Co3 -0.03432 -0.06459 0.00582
Co4 0.03432 0.06459 -0.00582
Co5 -0.02827 -0.05626 0.01034
Co6 -0.04045 -0.05611 0.00767
Co7 -0.02799 -0.05613 0.01000
Co8 0.02799 0.05613 -0.01000
Re1 -0.02890 -0.12930 0.03622
Re2 -0.00159 -0.00105 -0.09221
Re3 0.00330 0.03210 0.06124
Re4 -0.01622 0.02714 -0.03793
Re5 0.00159 0.00105 0.09221
Re6 0.06173 0.12463 0.06815
Re7 -0.01237 -0.11479 -0.03871
Re8 0.07168 -0.04201 -0.09829
Re9 0.06028 -0.00933 0.08155
Re10 -0.06028 0.00933 -0.08155
Re11 -0.05539 -0.01245 -0.00045
Re12 -0.01933 0.09959 -0.05644
Re13 -0.02077 -0.13233 0.00737
Re14 0.05368 -0.02451 -0.04945
Re15 0.01074 0.03402 0.12913
Re16 -0.01074 -0.03402 -0.12913
Re17 -0.02798 0.01346 0.11661
Re18 0.02077 0.13233 -0.00737
Re19 -0.03151 -0.09851 -0.02191
Re20 0.03253 0.02563 0.00282
Re21 0.03497 -0.03137 0.00442
Re22 -0.01349 -0.01305 -0.02593
Re23 -0.03253 -0.02563 -0.00282
Re24 0.03151 0.09851 0.02191
Re25 -0.06173 -0.12463 -0.06815
Re26 -0.02528 0.04483 -0.00074
Re27 0.01622 -0.02714 0.03793
Re28 -0.00330 -0.03210 -0.06124
Re29 0.02528 -0.04483 0.00074
Re30 0.02890 0.12930 -0.03622
Re31 0.01933 -0.09959 0.05644
Re32 0.05539 0.01245 0.00045
Re33 0.02865 0.03407 0.07706
Re34 -0.02865 -0.03407 -0.07706
Re35 -0.07168 0.04201 0.09829
Re36 0.01237 0.11479 0.03871
Re37 -0.06689 -0.11321 -0.02875
Re38 0.02798 -0.01346 -0.11661
Re39 0.03899 -0.00951 0.10936
Re40 -0.03899 0.00951 -0.10936
Re41 -0.05368 0.02451 0.04945
Re42 0.06689 0.11321 0.02875
Re43 0.02089 -0.11897 0.01629
Re44 0.00747 0.03696 -0.05343
Re45 0.01349 0.01305 0.02593
Re46 -0.03497 0.03137 -0.00442
Re47 -0.00747 -0.03696 0.05343
Re48 -0.02089 0.11897 -0.01629
Au1 -0.04203 -0.08536 -0.00002
Au2 -0.05521 -0.08162 -0.00662
Au3 -0.04811 -0.09452 -0.00541
Au4 0.04811 0.09452 0.00541
Au5 0.04203 0.08536 0.00002
Au6 0.05521 0.08162 0.00662
Au7 -0.05782 -0.07786 0.00672
Au8 0.05782 0.07786 -0.00672

strain xz +2%
stress -0.0846 -0.1319 -0.1797 0.1736 4.0145 0.0001
Co1 -0.02481 -0.03308 -0.01662
Co2 -0.01373 -0.03975 -0.01105
Co3 0.03078 0.03996 0.01032
Co4 -0.03078 -0.03996 -0.01032
Co5 0.02481 0.03308 0.01662
Co6 0.01373 0.03975 0.01105
Co7 0.03600 0.04332 0.01863
Co8 -0.03600 -0.04332 -0.01863
Re1 0.10296 0.00901 -0.05716
Re2 0.00695 -0.00105 0.09424
Re3 -0.01541 -0.00552 -0.03372
Re4 0.04253 0.00318 0.04083
Re5 -0.00695 0.00105 -0.09424
Re6 -0.08076 -0.08761 -0.04106
Re7 0.09541 0.03214 0.07900
Re8 0.04527 -0.06226 0.12703
Re9 0.06520 -0.05697 -0.04961
Re10 -0.06520 0.05697 0.04961
Re11 -0.03464 0.05431 -0.00328
Re12 -0.12300 0.01749 0.04507
Re13 0.08385 0.03144 0.00102
Re14 0.02162 -0.04803 0.08941
Re15 0.08113 -0.02416 -0.00935
Re16 -0.08113 0.02416 0.00935
Re17 -0.02561 0.03194 -0.07048
Re18 -0.08385 -0.03144 -0.00102
Re19 0.11724 0.03260 0.00263
Re20 0.02735 -0.01443 0.01494
Re21 -0.04318 -0.04139 -0.06213
Re22 -0.02350 0.02377 0.00513
Re23 -0.02735 0.01443 -0.01494
Re24 -0.11724 -0.03260 -0.00263
Re25 0.08076 0.08761 0.04106
Re26 -0.01435 0.00660 -0.03678
Re27 -0.04253 -0.00318 -0.04083
Re28 0.01541 0.00552 0.03372
Re29 0.01435 -0.00660 0.03678
Re30 -0.10296 -0.00901 0.05716
Re31 0.12300 -0.01749 -0.04507
Re32 0.03464 -0.05431 0.00328
Re33 0.06669 -0.04826 -0.00557
Re34 -0.06669 0.04826 0.00557
Re35 -0.04527 0.06226 -0.12703
Re36 -0.09541 -0.03214 -0.07900
Re37 0.08132 0.07974 -0.00039
Re38 0.02561 -0.03194 0.07048
Re39 0.00841 -0.03175 -0.07903
Re40 -0.00841 0.03175 0.07903
Re41 -0.02162 0.04803 -0.08941
Re42 -0.08132 -0.07974 0.00039
Re43 0.10924 -0.01811 -0.00583
Re44 0.02874 -0.00498 -0.00617
Re45 0.02350 -0.02377 -0.00513
Re46 0.04318 0.04139 0.06213
Re47 -0.02874 0.00498 0.00617
Re48 -0.10924 0.01811 0.00583
Au1 0.05878 0.05667 0.01167
Au2 0.04885 0.06912 0.00944
Au3 0.03706 0.05273 -0.00030
Au4 -0.03706 -0.05273 0.00030
Au5 -0.05878 -0.05667 -0.01167
Au6 -0.04885 -0.06912 -0.00944
Au7 0.03980 0.06338 0.01506
Au8 -0.03980 -0.06338 -0.01506

strain xz -2%
stress -0.1027 -0.1133 -0.2150 -0.2453 -4.0707 -0.0405
Co1 0.01224 0.03477 -0.00895
Co2 0.01965 0.03409 -0.01455
Co3 -0.01822 -0.02572 0.01133
Co4 0.01822 0.02572 -0.01133
Co5 -0.01224 -0.03477 0.00895
Co6 -0.01965 -0.03409 0.01455
Co7 -0.01293 -0.04683 0.00370
Co8 0.01293 0.04683 -0.00370
Re1 -0.11243 -0.01375 0.04447
Re2 -0.00592 0.00520 -0.05393
Re3 0.01318 0.00305 0.03900
Re4 -0.03446 -0.00013 -0.05437
Re5 0.00592 -0.00520 0.05393
Re6 0.06944 0.06349 0.03868
Re7 -0.07602 -0.02708 -0.02785
Re8 -0.04222 0.08296 -0.08829
Re9 -0.06932 0.05565 0.04796
Re10 0.06932 -0.05565 -0.04796
Re11 0.03517 -0.05465 0.00705
Re12 0.11003 -0.01718 -0.04740
Re13 -0.07924 -0.02422 -0.01516
Re14 -0.02820 0.05195 -0.08667
Re15 -0.08874 0.02733 0.02833
Re16 0.08874 -0.02733 -0.02833
Re17 0.02096 -0.02762 0.04839
Re18 0.07924 0.02422 0.01516
Re19 -0.12175 -0.01747 0.02079
Re20 -0.01615 0.02783 -0.01755
Re21 0.02894 0.01830 0.05697
Re22 0.02863 -0.00814 -0.00008
Re23 0.01615 -0.02783 0.01755
Re24 0.12175 0.01747 -0.02079
Re25 -0.06944 -0.06349 -0.03868
Re26 0.00605 -0.01124 0.02897
Re27 0.03446 0.00013 0.05437
Re28 -0.01318 -0.00305 -0.03900
Re29 -0.00605 0.01124 -0.02897
Re30 0.11243 0.01375 -0.04447
Re31 -0.11003 0.01718 0.04740
Re32 -0.03517 0.05465 -0.00705
Re33 -0.08414 0.03832 0.00517
Re34 0.08414 -0.03832 -0.00517
Re35 0.04222 -0.08296 0.08829
Re36 0.07602 0.02708 0.02785
Re37 -0.06138 -0.07054 -0.00431
Re38 -0.02096 0.02762 -0.04839
Re39 -0.01347 0.03079 0.09227
Re40 0.01347 -0.03079 -0.09227
Re41 0.02820 -0.05195 0.08667
Re42 0.06138 0.07054 0.00431
Re43 -0.12301 0.03586 0.00827
Re44 -0.01389 0.02140 0.02356
Re45 -0.02863 0.00814 0.00008
Re46 -0.02894 -0.01830 -0.05697
Re47 0.01389 -0.02140 -0.02356
Re48 0.12301 -0.03586 -0.00827
Au1 -0.04257 -0.04537 -0.00543
Au2 -0.04204 -0.05220 -0.00022
Au3 -0.03105 -0.04179 0.01742
Au4 0.03105 0.04179 -0.01742
Au5 0.04257 0.04537 0.00543
Au6 0.04204 0.05220 0.00022
Au7 -0.03902 -0.05760 0.00563
Au8 0.03902 0.05760 -0.00563

strain xy +2%
stress -0.7016 -0.1554 -0.0423 -0.0423 -0.0045 4.5910
Co1 -0.00832 0.00857 -0.03518
Co2 0.01117 -0.00364 -0.04546
Co3 0.00549 0.00545 0.03690
Co4 -0.00549 -0.00545 -0.03690
Co5 0.00832 -0.00857 0.03518
Co6 -0.01117 0.00364 0.04546
Co7 0.02256 -0.00949 0.04008
Co8 -0.02256 0.00949 -0.04008
Re1 0.00000 0.05635 0.02819
Re2 0.05363 0.08923 0.02400
Re3 -0.07227 -0.06960 0.02324
Re4 0.04388 0.06015 -0.01863
Re5 -0.05363 -0.08923 -0.02400
Re6 0.00460 0.03690 -0.09343
Re7 0.00086 -0.06832 0.08988
Re8 0.02642 0.09243 -0.03274
Re9 -0.07570 -0.02844 -0.03809
Re10 0.07570 0.02844 0.03809
Re11 -0.07593 -0.01685 0.03886
Re12 -0.01528 -0.03485 -0.00510
Re13 0.00331 -0.01834 0.03691
Re14 0.01552 0.05011 -0.03069
Re15 -0.09857 -0.01156 0.00699
Re16 0.09857 0.01156 -0.00699
Re17 -0.06867 -0.09150 0.00264
Re18 -0.00331 0.01834 -0.03691
Re19 0.00762 0.01724 0.07184
Re20 0.08229 0.01830 -0.00559
Re21 -0.05143 -0.09983 -0.01349
Re22 0.09515 0.01471 0.00569
Re23 -0.08229 -0.01830 0.00559
Re24 -0.00762 -0.01724 -0.07184
Re25 -0.00460 -0.03690 0.09343
Re26 0.10105 0.01144 0.03304
Re27 -0.04388 -0.06015 0.01863
Re28 0.07227 0.06960 -0.02324
Re29 -0.10105 -0.01144 -0.03304
Re30 0.00000 -0.05635 -0.02819
Re31 0.01528 0.03485 0.00510
Re32 0.07593 0.01685 -0.03886
Re33 -0.11082 -0.03848 -0.01619
Re34 0.11082 0.03848 0.01619
Re35 -0.02642 -0.09243 0.03274
Re36 -0.00086 0.06832 -0.08988
Re37 0.01367 -0.00105 0.09243
Re38 0.06867 0.09150 -0.00264
Re39 -0.04564 -0.10146 -0.01100
Re40 0.04564 0.10146 0.01100
Re41 -0.01552 -0.05011 0.03069
Re42 -0.01367 0.00105 -0.09243
Re43 -0.01489 0.01323 -0.00927
Re44 0.13476 0.05906 0.02806
Re45 -0.09515 -0.01471 -0.00569
Re46 0.05143 0.09983 0.01349
Re47 -0.13476 -0.05906 -0.02806
Re48 0.01489 -0.01323 0.00927
Au1 0.01109 0.01465 0.04540
Au2 -0.00283 0.01982 0.05628
Au3 -0.00439 0.01742 0.05723
Au4 0.00439 -0.01742 -0.05723
Au5 -0.01109 -0.01465 -0.04540
Au6 0.00283 -0.01982 -0.05628
Au7 -0.00189 -0.00372 0.06722
Au8 0.00189 0.00372 -0.06722

strain xy -2%
stress 0.6052 -0.4282 -0.2470 -0.0343 -0.0449 -4.7751
Co1 -0.00254 -0.00680 0.02826
Co2 -0.00638 -0.00078 0.03257
Co3 0.00462 0.01053 -0.03056
Co4 -0.00462 -0.01053 0.03056
Co5 0.00254 0.00680 -0.02826
Co6 0.00638 0.00078 -0.03257
Co7 0.00016 0.00482 -0.03198
Co8 -0.00016 -0.00482 0.03198
Re1 -0.01282 -0.06729 -0.04386
Re2 -0.05625 -0.08146 0.03056
Re3 0.07288 0.06645 -0.00450
Re4 -0.03300 -0.06153 -0.00786
Re5 0.05625 0.08146 -0.03056
Re6 -0.02587 -0.06683 0.09179
Re7 0.02366 0.07839 -0.03769
Re8 -0.01749 -0.06917 0.08666
Re9 0.06321 0.02553 0.04773
Re10 -0.06321 -0.02553 -0.04773
Re11 0.06457 0.01453 -0.04599
Re12 0.00870 0.04389 0.00370
Re13 -0.00262 0.02233 -0.05096
Re14 -0.01946 -0.04762 0.04488
Re15 0.08837 0.00608 0.02694
Re16 -0.08837 -0.00608 -0.02694
Re17 0.06346 0.09125 -0.03756
Re18 0.00262 -0.02233 0.05096
Re19 -0.00909 -0.00101 -0.04693
Re20 -0.06061 -0.00745 0.01729
Re21 0.03049 0.08216 0.02489
Re22 -0.08158 -0.00067 -0.01474
Re23 0.06061 0.00745 -0.01729
Re24 0.00909 0.00101 0.04693
Re25 0.02587 0.06683 -0.09179
Re26 -0.10152 -0.01450 -0.02510
Re27 0.03300 0.06153 0.00786
Re28 -0.07288 -0.06645 0.00450
Re29 0.10152 0.01450 0.02510
Re30 0.01282 0.06729 0.04386
Re31 -0.00870 -0.04389 -0.00370
Re32 -0.06457 -0.01453 0.04599
Re33 0.08916 0.01986 0.03244
Re34 -0.08916 -0.01986 -0.03244
Re35 0.01749 0.06917 -0.08666
Re36 -0.02366 -0.07839 0.03769
Re37 0.00884 0.01130 -0.09845
Re38 -0.06346 -0.09125 0.03756
Re39 0.04149 0.09728 0.03610
Re40 -0.04149 -0.09728 -0.03610
Re41 0.01946 0.04762 -0.04488
Re42 -0.00884 -0.01130 0.09845
Re43 0.00176 0.00209 0.01152
Re44 -0.11239 -0.03711 0.00849
Re45 0.08158 0.00067 0.01474
Re46 -0.03049 -0.08216 -0.02489
Re47 0.11239 0.03711 -0.00849
Re48 -0.00176 -0.00209 -0.01152
Au1 0.00432 -0.00273 -0.05938
Au2 0.01200 -0.00119 -0.06451
Au3 0.00969 -0.00492 -0.06285
Au4 -0.00969 0.00492 0.06285
Au5 -0.00432 0.00273 0.05938
Au6 -0.01200 0.00119 0.06451
Au7 0.00795 0.00871 -0.06627
Au8 -0.00795 -0.00871 0.06627
```

### The squeezed cell

Its vectors, as rows in Å, are:

```
10.2840  -0.0048  -0.0003
-4.5411   9.2323  -0.0004
-2.8523  -4.6062   9.4303
```

It returned this stress in GPa, positive in tension:

```
-4.3420  -0.0009   0.0028
-0.0009  -4.3462   0.0002
 0.0028   0.0002  -4.3414
```

So its pressure is +4.3426 GPa from the relaxed cell's 0.0006, at a volume -1.20% from it. The largest force left on an atom is 6.4 meV/Å. Its displaced cells returned these forces in eV/Å, with the shifts in Å:

```
at rest
Co1 0.00009 0.00120 -0.00080
Co2 -0.00100 0.00103 -0.00095
Co3 0.00002 -0.00106 0.00155
Co4 -0.00002 0.00106 -0.00155
Co5 -0.00009 -0.00120 0.00080
Co6 0.00100 -0.00103 0.00095
Co7 0.00118 -0.00026 0.00120
Co8 -0.00118 0.00026 -0.00120
Re1 0.00036 -0.00125 0.00622
Re2 0.00253 0.00289 0.00255
Re3 -0.00240 -0.00497 0.00282
Re4 0.00229 0.00397 -0.00276
Re5 -0.00253 -0.00289 -0.00255
Re6 -0.00026 -0.00093 -0.00538
Re7 -0.00109 0.00059 0.00329
Re8 0.00222 0.00286 0.00259
Re9 -0.00212 -0.00356 0.00306
Re10 0.00212 0.00356 -0.00306
Re11 -0.00254 -0.00346 -0.00226
Re12 0.00113 0.00051 -0.00345
Re13 -0.00204 0.00054 0.00570
Re14 0.00286 0.00214 0.00308
Re15 -0.00165 -0.00368 0.00370
Re16 0.00165 0.00368 -0.00370
Re17 -0.00228 -0.00288 -0.00348
Re18 0.00204 -0.00054 -0.00570
Re19 -0.00056 -0.00026 0.00467
Re20 0.00223 0.00311 0.00179
Re21 -0.00252 -0.00351 0.00229
Re22 0.00241 0.00319 -0.00200
Re23 -0.00223 -0.00311 -0.00179
Re24 0.00056 0.00026 -0.00467
Re25 0.00026 0.00093 0.00538
Re26 0.00220 0.00477 0.00120
Re27 -0.00229 -0.00397 0.00276
Re28 0.00240 0.00497 -0.00282
Re29 -0.00220 -0.00477 -0.00120
Re30 -0.00036 0.00125 -0.00622
Re31 -0.00113 -0.00051 0.00345
Re32 0.00254 0.00346 0.00226
Re33 -0.00208 -0.00480 0.00249
Re34 0.00208 0.00480 -0.00249
Re35 -0.00222 -0.00286 -0.00259
Re36 0.00109 -0.00059 -0.00329
Re37 -0.00056 0.00040 0.00546
Re38 0.00228 0.00288 0.00348
Re39 -0.00209 -0.00384 0.00329
Re40 0.00209 0.00384 -0.00329
Re41 -0.00286 -0.00214 -0.00308
Re42 0.00056 -0.00040 -0.00546
Re43 -0.00069 -0.00072 0.00423
Re44 0.00199 0.00321 0.00197
Re45 -0.00241 -0.00319 0.00200
Re46 0.00252 0.00351 -0.00229
Re47 -0.00199 -0.00321 -0.00197
Re48 0.00069 0.00072 -0.00423
Au1 0.00100 -0.00029 0.00093
Au2 0.00246 -0.00054 0.00021
Au3 0.00011 0.00012 0.00078
Au4 -0.00011 -0.00012 -0.00078
Au5 -0.00100 0.00029 -0.00093
Au6 -0.00246 0.00054 -0.00021
Au7 0.00140 -0.00005 0.00038
Au8 -0.00140 0.00005 -0.00038

Co1 moved by 0.01500 -0.00001 0.00000
Co1 -0.16230 -0.02146 0.00125
Co2 -0.00155 0.00212 0.00082
Co3 -0.00056 -0.00265 0.00045
Co4 0.00088 0.00085 -0.00183
Co5 0.00177 -0.00087 -0.00058
Co6 0.00154 -0.00109 0.00085
Co7 0.00178 -0.00049 0.00132
Co8 -0.00025 -0.00047 -0.00140
Re1 0.01473 -0.00332 -0.01026
Re2 0.00271 0.00264 0.00275
Re3 0.00144 -0.00247 0.00958
Re4 0.00626 -0.00647 0.00429
Re5 -0.00233 -0.00283 -0.00299
Re6 0.01057 0.01419 -0.00981
Re7 -0.00016 0.00045 0.00366
Re8 0.00763 0.00859 -0.00298
Re9 -0.00090 -0.00335 0.00187
Re10 0.00195 0.00334 -0.00302
Re11 -0.00103 -0.00346 -0.00182
Re12 0.00205 -0.00041 -0.00349
Re13 0.01431 -0.00374 0.02410
Re14 0.00399 0.00243 0.00306
Re15 -0.00148 -0.00299 0.00336
Re16 0.03110 0.01191 -0.01524
Re17 -0.00163 -0.00294 -0.00322
Re18 0.00475 0.00071 -0.00546
Re19 0.00084 -0.00033 0.00528
Re20 0.00385 0.00079 -0.00021
Re21 -0.00277 -0.00469 0.00408
Re22 0.00275 0.00322 -0.00186
Re23 -0.00162 -0.00370 -0.00170
Re24 0.00008 0.00007 -0.00514
Re25 -0.00042 0.00057 0.00617
Re26 0.00685 0.00690 -0.00564
Re27 -0.00227 -0.00367 0.00265
Re28 0.00344 0.00464 -0.00282
Re29 0.02617 0.00292 0.00814
Re30 0.01042 0.01578 -0.00295
Re31 0.00006 -0.00120 0.00290
Re32 0.00376 0.00391 0.00292
Re33 0.00247 0.00037 0.00804
Re34 0.00255 0.00405 -0.00257
Re35 -0.00223 -0.00325 -0.00228
Re36 0.00100 -0.00034 -0.00357
Re37 -0.00162 0.00053 0.00492
Re38 0.00334 -0.00019 0.00422
Re39 -0.00131 -0.00668 0.00306
Re40 0.00228 0.00370 -0.00311
Re41 0.00124 -0.01224 -0.01000
Re42 0.00076 -0.00298 -0.00571
Re43 0.00075 -0.00169 0.00420
Re44 0.00112 0.00385 0.00293
Re45 -0.00243 -0.00268 0.00084
Re46 0.00329 0.00393 -0.00322
Re47 -0.00211 -0.00359 -0.00167
Re48 -0.00013 0.00078 -0.00469
Au1 0.00019 -0.00155 0.00096
Au2 0.00228 -0.00199 0.00194
Au3 0.00271 0.00041 0.00252
Au4 0.00087 0.00027 -0.00081
Au5 0.00086 0.00471 -0.00094
Au6 -0.00240 0.00210 -0.00228
Au7 0.00076 -0.00105 0.00037
Au8 -0.00061 0.00013 -0.00022

Co1 moved by -0.01500 0.00001 0.00000
Co1 0.16257 0.02394 -0.00232
Co2 -0.00042 -0.00005 -0.00273
Co3 0.00063 0.00051 0.00267
Co4 -0.00092 0.00127 -0.00128
Co5 -0.00201 -0.00152 0.00221
Co6 0.00045 -0.00097 0.00105
Co7 0.00059 -0.00003 0.00111
Co8 -0.00211 0.00100 -0.00101
Re1 -0.01525 0.00142 0.02335
Re2 0.00238 0.00318 0.00239
Re3 -0.00614 -0.00734 -0.00382
Re4 -0.00242 0.01480 -0.00981
Re5 -0.00273 -0.00296 -0.00208
Re6 -0.01073 -0.01544 -0.00103
Re7 -0.00204 0.00068 0.00293
Re8 -0.00318 -0.00287 0.00809
Re9 -0.00334 -0.00376 0.00429
Re10 0.00230 0.00380 -0.00311
Re11 -0.00404 -0.00344 -0.00268
Re12 0.00022 0.00144 -0.00345
Re13 -0.01720 0.00416 -0.01208
Re14 0.00173 0.00186 0.00312
Re15 -0.00179 -0.00439 0.00407
Re16 -0.02511 -0.00465 0.00691
Re17 -0.00279 -0.00285 -0.00379
Re18 -0.00067 -0.00178 -0.00589
Re19 -0.00187 -0.00017 0.00401
Re20 0.00071 0.00535 0.00373
Re21 -0.00239 -0.00226 0.00045
Re22 0.00208 0.00315 -0.00213
Re23 -0.00279 -0.00252 -0.00188
Re24 0.00106 0.00044 -0.00419
Re25 0.00093 0.00132 0.00460
Re26 -0.00254 0.00256 0.00808
Re27 -0.00234 -0.00431 0.00292
Re28 0.00121 0.00533 -0.00288
Re29 -0.03328 -0.01248 -0.01122
Re30 -0.01155 -0.01389 -0.00948
Re31 -0.00240 0.00017 0.00398
Re32 0.00132 0.00299 0.00160
Re33 -0.00664 -0.01005 -0.00321
Re34 0.00157 0.00558 -0.00242
Re35 -0.00223 -0.00246 -0.00292
Re36 0.00119 -0.00085 -0.00306
Re37 0.00051 0.00024 0.00601
Re38 0.00123 0.00587 0.00277
Re39 -0.00288 -0.00088 0.00353
Re40 0.00188 0.00400 -0.00343
Re41 -0.00627 0.00764 0.00382
Re42 0.00037 0.00216 -0.00520
Re43 -0.00210 0.00031 0.00427
Re44 0.00288 0.00251 0.00100
Re45 -0.00238 -0.00365 0.00313
Re46 0.00174 0.00305 -0.00136
Re47 -0.00188 -0.00284 -0.00228
Re48 0.00150 0.00065 -0.00377
Au1 0.00182 0.00101 0.00089
Au2 0.00263 0.00097 -0.00156
Au3 -0.00239 -0.00016 -0.00091
Au4 -0.00108 -0.00050 -0.00073
Au5 -0.00286 -0.00414 -0.00090
Au6 -0.00254 -0.00102 0.00184
Au7 0.00206 0.00092 0.00038
Au8 -0.00220 -0.00003 -0.00055

Co1 moved by -0.00662 0.01346 0.00000
Co1 0.05135 -0.15544 0.00374
Co2 0.00058 0.00112 0.00137
Co3 -0.00126 -0.00250 0.00265
Co4 -0.00089 0.00154 -0.00117
Co5 -0.00064 -0.00202 0.00050
Co6 0.00071 -0.00061 0.00098
Co7 0.00070 0.00026 0.00106
Co8 -0.00180 0.00096 -0.00119
Re1 -0.00928 0.00889 0.02368
Re2 0.00195 0.00258 0.00278
Re3 -0.00221 -0.00031 0.00896
Re4 -0.00489 0.03638 -0.01471
Re5 -0.00291 -0.00265 -0.00221
Re6 0.00843 0.01616 -0.00969
Re7 -0.00194 0.00060 0.00417
Re8 0.00517 0.01067 -0.00348
Re9 -0.00227 -0.00260 0.00230
Re10 0.00195 0.00343 -0.00317
Re11 -0.00329 -0.00289 -0.00222
Re12 -0.00010 0.00075 -0.00392
Re13 -0.01276 0.01267 -0.01188
Re14 -0.00128 0.00169 0.00376
Re15 -0.00427 -0.00404 0.00384
Re16 -0.00839 0.00232 0.00299
Re17 -0.00252 -0.00282 -0.00369
Re18 -0.00065 -0.00146 -0.00550
Re19 -0.00170 0.00061 0.00499
Re20 0.00298 0.00322 0.00290
Re21 -0.00158 -0.00387 0.00136
Re22 0.00207 0.00306 -0.00212
Re23 -0.00249 -0.00216 -0.00144
Re24 0.00063 -0.00009 -0.00432
Re25 0.00078 0.00069 0.00446
Re26 0.00287 0.01002 -0.00718
Re27 -0.00260 -0.00344 0.00290
Re28 0.00223 0.00551 -0.00213
Re29 -0.01319 -0.00597 -0.00721
Re30 0.00864 0.01756 -0.00318
Re31 -0.00239 0.00000 0.00321
Re32 0.00238 0.00445 0.00332
Re33 0.00038 0.00092 0.00714
Re34 0.00144 0.00619 -0.00348
Re35 -0.00221 -0.00291 -0.00272
Re36 0.00145 -0.00059 -0.00363
Re37 0.00013 -0.00036 0.00597
Re38 0.00271 0.00354 0.00354
Re39 -0.00178 -0.00307 0.00323
Re40 0.00144 0.00452 -0.00363
Re41 -0.00858 0.02662 0.00857
Re42 0.00115 0.00239 -0.00548
Re43 -0.00168 0.00092 0.00384
Re44 0.00092 0.00282 -0.00009
Re45 -0.00523 -0.00288 0.00404
Re46 0.00222 0.00359 -0.00235
Re47 -0.00207 -0.00281 -0.00238
Re48 0.00134 0.00006 -0.00402
Au1 0.00004 0.00225 0.00208
Au2 0.00129 -0.00112 -0.00134
Au3 -0.00038 -0.00116 0.00066
Au4 -0.00045 0.00049 -0.00093
Au5 0.00190 0.00377 -0.00104
Au6 -0.00147 0.00116 -0.00170
Au7 0.00072 0.00232 -0.00122
Au8 -0.00140 0.00105 -0.00056

Co1 moved by 0.00662 -0.01346 0.00000
Co1 -0.05116 0.15768 -0.00466
Co2 -0.00258 0.00096 -0.00329
Co3 0.00132 0.00036 0.00047
Co4 0.00084 0.00058 -0.00193
Co5 0.00045 -0.00038 0.00109
Co6 0.00127 -0.00144 0.00093
Co7 0.00166 -0.00080 0.00136
Co8 -0.00056 -0.00042 -0.00123
Re1 0.00881 -0.01067 -0.01063
Re2 0.00315 0.00324 0.00236
Re3 -0.00255 -0.00947 -0.00319
Re4 0.00825 -0.02601 0.00836
Re5 -0.00225 -0.00302 -0.00294
Re6 -0.00856 -0.01739 -0.00112
Re7 -0.00027 0.00064 0.00238
Re8 -0.00075 -0.00490 0.00860
Re9 -0.00197 -0.00452 0.00386
Re10 0.00226 0.00369 -0.00297
Re11 -0.00180 -0.00400 -0.00232
Re12 0.00238 0.00029 -0.00303
Re13 0.00984 -0.01239 0.02393
Re14 0.00690 0.00257 0.00242
Re15 0.00107 -0.00329 0.00356
Re16 0.01234 0.00457 -0.01045
Re17 -0.00207 -0.00294 -0.00325
Re18 0.00476 0.00037 -0.00587
Re19 0.00056 -0.00120 0.00436
Re20 0.00143 0.00299 0.00067
Re21 -0.00345 -0.00313 0.00321
Re22 0.00277 0.00333 -0.00188
Re23 -0.00193 -0.00403 -0.00211
Re24 0.00050 0.00059 -0.00502
Re25 -0.00029 0.00117 0.00630
Re26 0.00151 -0.00058 0.00962
Re27 -0.00202 -0.00453 0.00267
Re28 0.00258 0.00447 -0.00347
Re29 0.00816 -0.00309 0.00485
Re30 -0.00975 -0.01564 -0.00930
Re31 0.00018 -0.00100 0.00368
Re32 0.00269 0.00248 0.00120
Re33 -0.00461 -0.01055 -0.00233
Re34 0.00270 0.00342 -0.00149
Re35 -0.00225 -0.00284 -0.00245
Re36 0.00072 -0.00060 -0.00301
Re37 -0.00122 0.00115 0.00497
Re38 0.00187 0.00224 0.00346
Re39 -0.00243 -0.00460 0.00338
Re40 0.00284 0.00307 -0.00300
Re41 0.00409 -0.03322 -0.01567
Re42 -0.00001 -0.00322 -0.00540
Re43 0.00033 -0.00247 0.00458
Re44 0.00299 0.00366 0.00400
Re45 0.00055 -0.00359 -0.00011
Re46 0.00284 0.00341 -0.00226
Re47 -0.00190 -0.00360 -0.00158
Re48 0.00004 0.00136 -0.00444
Au1 0.00194 -0.00272 -0.00018
Au2 0.00358 0.00006 0.00174
Au3 0.00063 0.00140 0.00089
Au4 0.00023 -0.00073 -0.00063
Au5 -0.00390 -0.00318 -0.00080
Au6 -0.00344 -0.00011 0.00126
Au7 0.00211 -0.00251 0.00205
Au8 -0.00139 -0.00095 -0.00020

Co1 moved by -0.00393 -0.00635 0.01301
Co1 0.05353 0.09003 -0.16192
Co2 0.00081 0.00356 0.00295
Co3 -0.00064 0.00105 0.00259
Co4 -0.00030 0.00080 -0.00072
Co5 -0.00195 -0.00186 -0.00048
Co6 0.00073 -0.00113 0.00166
Co7 0.00117 -0.00036 0.00216
Co8 -0.00154 0.00049 -0.00011
Re1 -0.01112 0.00010 0.01914
Re2 0.00175 0.00213 0.00272
Re3 -0.00104 -0.00285 0.01895
Re4 0.00715 -0.01066 0.00926
Re5 -0.00170 -0.00274 -0.00279
Re6 -0.01058 -0.01801 0.00306
Re7 -0.00120 0.00042 0.00291
Re8 -0.00826 -0.01390 0.02502
Re9 -0.00388 -0.00594 0.00366
Re10 0.00197 0.00378 -0.00334
Re11 -0.00308 -0.00387 -0.00302
Re12 0.00108 0.00084 -0.00132
Re13 0.00577 -0.00928 0.02031
Re14 0.00260 0.00255 0.00380
Re15 0.00067 -0.00417 0.00463
Re16 -0.01197 0.00150 0.00697
Re17 -0.00293 -0.00231 -0.00359
Re18 0.00317 -0.00057 -0.00721
Re19 -0.00113 -0.00131 0.00466
Re20 0.00176 0.00321 0.00098
Re21 -0.00321 -0.00192 0.00076
Re22 0.00273 0.00283 -0.00236
Re23 -0.00220 -0.00353 -0.00227
Re24 0.00080 0.00027 -0.00553
Re25 0.00046 0.00124 0.00559
Re26 -0.00509 -0.00582 0.03415
Re27 -0.00186 -0.00417 0.00342
Re28 0.00222 0.00413 -0.00318
Re29 -0.00569 -0.00846 0.00660
Re30 -0.00953 -0.01207 -0.00647
Re31 -0.00132 -0.00061 0.00409
Re32 0.00294 0.00439 0.00136
Re33 0.00022 -0.00072 0.01362
Re34 0.00234 0.00536 -0.00205
Re35 -0.00229 -0.00236 -0.00290
Re36 0.00177 -0.00041 -0.00420
Re37 -0.00021 0.00061 0.00558
Re38 0.00215 0.00289 0.00406
Re39 -0.00342 -0.00163 0.00442
Re40 0.00131 0.00357 -0.00315
Re41 -0.00477 -0.00695 0.00385
Re42 0.00004 -0.00046 -0.00667
Re43 -0.00062 -0.00060 0.00458
Re44 0.00171 0.00326 0.00138
Re45 0.00002 -0.00339 0.00043
Re46 0.00287 0.00332 -0.00240
Re47 -0.00143 -0.00311 -0.00254
Re48 0.00032 0.00111 -0.00463
Au1 0.00190 0.00072 -0.00144
Au2 0.00449 -0.00061 0.00132
Au3 0.00040 0.00139 -0.00179
Au4 -0.00021 -0.00062 -0.00032
Au5 -0.00325 -0.00334 -0.00128
Au6 -0.00439 -0.00352 0.00761
Au7 0.00190 -0.00211 -0.00042
Au8 -0.00196 -0.00022 -0.00015

Co1 moved by 0.00393 0.00635 -0.01301
Co1 -0.05408 -0.08884 0.15935
Co2 -0.00278 -0.00146 -0.00479
Co3 0.00070 -0.00320 0.00049
Co4 0.00023 0.00133 -0.00237
Co5 0.00174 -0.00057 0.00210
Co6 0.00125 -0.00093 0.00024
Co7 0.00119 -0.00018 0.00026
Co8 -0.00082 0.00002 -0.00232
Re1 0.01129 -0.00241 -0.00648
Re2 0.00327 0.00358 0.00236
Re3 -0.00369 -0.00697 -0.01270
Re4 -0.00293 0.01915 -0.01507
Re5 -0.00338 -0.00299 -0.00233
Re6 0.01031 0.01656 -0.01398
Re7 -0.00099 0.00087 0.00352
Re8 0.01374 0.02107 -0.02213
Re9 -0.00029 -0.00108 0.00232
Re10 0.00224 0.00334 -0.00278
Re11 -0.00199 -0.00298 -0.00142
Re12 0.00117 0.00014 -0.00539
Re13 -0.00941 0.01001 -0.00862
Re14 0.00314 0.00169 0.00236
Re15 -0.00389 -0.00317 0.00275
Re16 0.01586 0.00570 -0.01468
Re17 -0.00159 -0.00343 -0.00338
Re18 0.00097 -0.00050 -0.00410
Re19 0.00014 0.00084 0.00450
Re20 0.00267 0.00303 0.00258
Re21 -0.00178 -0.00510 0.00382
Re22 0.00210 0.00353 -0.00163
Re23 -0.00219 -0.00267 -0.00120
Re24 0.00036 0.00023 -0.00379
Re25 0.00008 0.00062 0.00520
Re26 0.00871 0.01437 -0.02892
Re27 -0.00272 -0.00380 0.00214
Re28 0.00258 0.00583 -0.00246
Re29 0.00106 -0.00088 -0.00889
Re30 0.00856 0.01417 -0.00584
Re31 -0.00098 -0.00043 0.00269
Re32 0.00214 0.00254 0.00321
Re33 -0.00444 -0.00902 -0.00909
Re34 0.00171 0.00418 -0.00272
Re35 -0.00216 -0.00333 -0.00226
Re36 0.00042 -0.00074 -0.00242
Re37 -0.00092 0.00021 0.00537
Re38 0.00239 0.00287 0.00291
Re39 -0.00075 -0.00597 0.00212
Re40 0.00286 0.00409 -0.00342
Re41 -0.00062 0.00267 -0.01006
Re42 0.00105 -0.00027 -0.00415
Re43 -0.00074 -0.00087 0.00378
Re44 0.00230 0.00313 0.00253
Re45 -0.00487 -0.00296 0.00357
Re46 0.00216 0.00359 -0.00203
Re47 -0.00253 -0.00330 -0.00139
Re48 0.00102 0.00035 -0.00380
Au1 0.00010 -0.00124 0.00332
Au2 0.00037 -0.00045 -0.00097
Au3 -0.00012 -0.00113 0.00338
Au4 -0.00004 0.00038 -0.00125
Au5 0.00129 0.00398 -0.00057
Au6 -0.00054 0.00459 -0.00805
Au7 0.00091 0.00192 0.00120
Au8 -0.00083 0.00029 -0.00062

Co2 moved by 0.01500 -0.00001 0.00000
Co1 -0.00047 0.00270 0.00181
Co2 -0.14581 -0.03388 0.00221
Co3 0.00205 -0.00074 0.00281
Co4 0.00035 0.00252 -0.00182
Co5 0.00045 -0.00124 0.00066
Co6 0.00236 -0.00077 -0.00046
Co7 0.00088 -0.00169 0.00071
Co8 -0.00119 0.00109 -0.00139
Re1 0.00213 -0.00240 0.00576
Re2 0.00746 0.01101 -0.00471
Re3 0.00121 0.00083 0.01009
Re4 0.00284 0.00358 -0.00245
Re5 -0.00211 -0.00361 -0.00225
Re6 -0.00036 -0.00036 -0.00553
Re7 -0.00192 0.00007 0.00363
Re8 0.00149 0.00251 0.00234
Re9 -0.00183 -0.00276 0.00325
Re10 0.00424 -0.00494 0.00322
Re11 0.02285 0.00640 0.00480
Re12 0.01145 0.01569 -0.00116
Re13 -0.00052 0.00004 0.00517
Re14 0.00333 0.00035 0.00083
Re15 -0.00230 -0.00286 0.00289
Re16 0.00191 0.00296 -0.00397
Re17 -0.00198 -0.00294 -0.00392
Re18 0.00149 -0.00074 -0.00581
Re19 -0.00100 -0.00041 0.00429
Re20 0.00340 0.00431 0.00168
Re21 -0.00211 -0.00706 0.00185
Re22 0.02725 0.01314 -0.01126
Re23 -0.00074 -0.01142 -0.00759
Re24 0.00205 -0.00375 -0.00447
Re25 0.00186 0.00031 0.00554
Re26 0.00290 0.00513 0.00174
Re27 -0.00110 -0.00328 0.00153
Re28 0.00328 0.00441 -0.00299
Re29 -0.00094 -0.00523 -0.00119
Re30 0.00025 0.00024 -0.00628
Re31 0.01119 -0.00143 -0.01127
Re32 0.00595 0.00675 -0.00581
Re33 0.00060 -0.00274 0.00951
Re34 0.00341 0.00416 -0.00228
Re35 -0.00190 -0.00297 -0.00268
Re36 0.01214 0.01542 -0.00745
Re37 0.00105 -0.00037 0.00594
Re38 0.00171 0.00345 0.00478
Re39 -0.00157 -0.00598 0.00669
Re40 0.00364 0.00332 -0.00365
Re41 -0.00147 -0.00267 -0.00245
Re42 -0.00042 -0.00038 -0.00563
Re43 0.01009 -0.00196 0.01932
Re44 0.00292 -0.00096 0.00295
Re45 -0.00139 -0.00192 0.00252
Re46 0.00312 0.00358 -0.00175
Re47 -0.00102 -0.00363 -0.00221
Re48 0.00633 0.00080 -0.00430
Au1 0.00063 -0.00196 0.00260
Au2 0.00172 -0.00166 0.00006
Au3 0.00003 -0.00139 -0.00079
Au4 0.00054 -0.00043 -0.00086
Au5 -0.00095 0.00166 -0.00306
Au6 -0.00071 0.00491 -0.00022
Au7 0.00188 -0.00050 0.00062
Au8 -0.00062 -0.00027 -0.00015

Co2 moved by -0.01500 0.00001 0.00000
Co1 0.00066 -0.00028 -0.00345
Co2 0.14416 0.03572 -0.00376
Co3 -0.00193 -0.00143 0.00026
Co4 -0.00038 -0.00039 -0.00127
Co5 -0.00064 -0.00116 0.00096
Co6 -0.00046 -0.00122 0.00234
Co7 0.00151 0.00113 0.00168
Co8 -0.00119 -0.00055 -0.00101
Re1 -0.00151 -0.00008 0.00669
Re2 -0.00245 -0.00522 0.00987
Re3 -0.00598 -0.01080 -0.00454
Re4 0.00176 0.00436 -0.00308
Re5 -0.00297 -0.00215 -0.00286
Re6 -0.00016 -0.00151 -0.00528
Re7 -0.00029 0.00113 0.00296
Re8 0.00298 0.00328 0.00289
Re9 -0.00244 -0.00442 0.00289
Re10 -0.00068 0.01246 -0.00933
Re11 -0.03061 -0.01333 -0.00988
Re12 -0.00956 -0.01529 -0.00574
Re13 -0.00352 0.00109 0.00623
Re14 0.00250 0.00387 0.00523
Re15 -0.00097 -0.00448 0.00448
Re16 0.00140 0.00437 -0.00345
Re17 -0.00261 -0.00285 -0.00305
Re18 0.00258 -0.00035 -0.00558
Re19 -0.00011 -0.00012 0.00503
Re20 0.00103 0.00191 0.00191
Re21 -0.00297 0.00017 0.00274
Re22 -0.01982 -0.00682 0.00674
Re23 -0.00311 0.00494 0.00409
Re24 -0.00095 0.00427 -0.00481
Re25 -0.00137 0.00151 0.00523
Re26 0.00149 0.00439 0.00066
Re27 -0.00350 -0.00463 0.00403
Re28 0.00146 0.00556 -0.00265
Re29 -0.00345 -0.00429 -0.00121
Re30 -0.00097 0.00226 -0.00621
Re31 -0.01470 0.00102 0.01879
Re32 -0.00095 0.00017 0.01022
Re33 -0.00474 -0.00680 -0.00460
Re34 0.00061 0.00546 -0.00275
Re35 -0.00250 -0.00275 -0.00244
Re36 -0.00962 -0.01596 0.00084
Re37 -0.00209 0.00116 0.00497
Re38 0.00286 0.00229 0.00216
Re39 -0.00275 -0.00165 -0.00025
Re40 0.00054 0.00433 -0.00294
Re41 -0.00419 -0.00160 -0.00371
Re42 0.00154 -0.00043 -0.00527
Re43 -0.01031 -0.00007 -0.01035
Re44 0.00111 0.00724 0.00102
Re45 -0.00336 -0.00447 0.00149
Re46 0.00193 0.00345 -0.00275
Re47 -0.00280 -0.00280 -0.00176
Re48 -0.00499 0.00065 -0.00411
Au1 0.00135 0.00144 -0.00078
Au2 0.00319 0.00062 0.00034
Au3 0.00022 0.00159 0.00231
Au4 -0.00075 0.00018 -0.00071
Au5 -0.00107 -0.00109 0.00117
Au6 -0.00420 -0.00382 -0.00018
Au7 0.00093 0.00040 0.00016
Au8 -0.00218 0.00037 -0.00059

Co2 moved by -0.00662 0.01346 0.00000
Co1 0.00130 0.00111 0.00117
Co2 0.03190 -0.14590 0.00246
Co3 -0.00055 -0.00214 0.00201
Co4 0.00072 0.00117 -0.00137
Co5 -0.00039 -0.00079 0.00095
Co6 0.00056 -0.00141 0.00033
Co7 0.00074 0.00186 -0.00008
Co8 -0.00008 0.00094 -0.00090
Re1 -0.00158 -0.00016 0.00606
Re2 0.00688 0.00998 -0.00601
Re3 0.00166 0.00188 0.00958
Re4 0.00171 0.00429 -0.00282
Re5 -0.00279 -0.00241 -0.00274
Re6 0.00024 -0.00098 -0.00572
Re7 -0.00089 0.00024 0.00287
Re8 0.00210 0.00304 0.00277
Re9 -0.00197 -0.00358 0.00317
Re10 -0.00180 0.03439 -0.01300
Re11 -0.01127 -0.00598 -0.00724
Re12 0.01086 0.01753 -0.00038
Re13 -0.00366 0.00191 0.00543
Re14 0.00403 0.00182 0.00368
Re15 -0.00342 -0.00424 0.00608
Re16 0.00130 0.00396 -0.00342
Re17 -0.00292 -0.00297 -0.00319
Re18 0.00227 -0.00109 -0.00567
Re19 -0.00066 -0.00100 0.00511
Re20 -0.00248 0.00231 0.00228
Re21 -0.00135 -0.00214 0.00260
Re22 -0.00416 0.00072 0.00370
Re23 -0.00506 0.02326 0.00793
Re24 -0.00018 0.00515 -0.00438
Re25 -0.00125 0.00135 0.00620
Re26 0.00253 0.00595 0.00200
Re27 -0.00214 -0.00349 0.00199
Re28 0.00168 0.00570 -0.00354
Re29 -0.00318 -0.00382 -0.00114
Re30 -0.00155 0.00120 -0.00650
Re31 -0.00884 0.00828 0.01915
Re32 0.00352 0.00726 -0.00630
Re33 -0.00050 -0.00054 0.00999
Re34 0.00148 0.00546 -0.00233
Re35 -0.00329 -0.00246 -0.00242
Re36 0.01083 0.01586 -0.00657
Re37 -0.00152 0.00164 0.00616
Re38 -0.00027 0.00291 -0.00030
Re39 -0.00111 -0.00426 0.00199
Re40 0.00122 0.00464 -0.00406
Re41 -0.00422 -0.00116 -0.00348
Re42 0.00123 -0.00119 -0.00537
Re43 -0.00608 0.00701 -0.00978
Re44 0.00271 0.00445 0.00137
Re45 -0.00659 -0.00410 0.00154
Re46 0.00145 0.00426 -0.00218
Re47 -0.00240 -0.00281 -0.00263
Re48 -0.00397 0.00086 -0.00423
Au1 -0.00013 -0.00097 -0.00064
Au2 0.00164 0.00201 0.00178
Au3 -0.00115 -0.00082 0.00225
Au4 -0.00056 0.00047 -0.00082
Au5 0.00028 0.00115 -0.00290
Au6 0.00036 0.00377 -0.00030
Au7 0.00074 0.00016 0.00024
Au8 -0.00193 0.00046 -0.00042

Co2 moved by 0.00662 -0.01346 0.00000
Co1 -0.00114 0.00131 -0.00283
Co2 -0.03349 0.14782 -0.00386
Co3 0.00062 0.00000 0.00107
Co4 -0.00076 0.00094 -0.00171
Co5 0.00021 -0.00160 0.00068
Co6 0.00140 -0.00063 0.00155
Co7 0.00171 -0.00244 0.00248
Co8 -0.00228 -0.00039 -0.00149
Re1 0.00233 -0.00230 0.00639
Re2 -0.00184 -0.00423 0.01111
Re3 -0.00657 -0.01180 -0.00401
Re4 0.00286 0.00364 -0.00271
Re5 -0.00229 -0.00339 -0.00235
Re6 -0.00077 -0.00089 -0.00509
Re7 -0.00130 0.00096 0.00371
Re8 0.00239 0.00276 0.00246
Re9 -0.00231 -0.00360 0.00298
Re10 0.00479 -0.02491 0.00625
Re11 0.00556 -0.00056 0.00272
Re12 -0.00908 -0.01707 -0.00654
Re13 -0.00035 -0.00091 0.00597
Re14 0.00167 0.00243 0.00246
Re15 0.00025 -0.00320 0.00122
Re16 0.00202 0.00343 -0.00398
Re17 -0.00162 -0.00281 -0.00379
Re18 0.00179 0.00001 -0.00571
Re19 -0.00045 0.00045 0.00422
Re20 0.00682 0.00392 0.00129
Re21 -0.00372 -0.00485 0.00201
Re22 0.00953 0.00526 -0.00764
Re23 0.00181 -0.03179 -0.01206
Re24 0.00129 -0.00463 -0.00493
Re25 0.00173 0.00059 0.00455
Re26 0.00186 0.00359 0.00039
Re27 -0.00248 -0.00444 0.00360
Re28 0.00310 0.00426 -0.00211
Re29 -0.00125 -0.00568 -0.00126
Re30 0.00085 0.00130 -0.00600
Re31 0.00539 -0.00854 -0.01167
Re32 0.00152 -0.00036 0.01069
Re33 -0.00367 -0.00895 -0.00506
Re34 0.00270 0.00416 -0.00258
Re35 -0.00123 -0.00315 -0.00280
Re36 -0.00825 -0.01645 -0.00007
Re37 0.00040 -0.00092 0.00474
Re38 0.00476 0.00294 0.00717
Re39 -0.00308 -0.00339 0.00454
Re40 0.00299 0.00301 -0.00254
Re41 -0.00148 -0.00312 -0.00269
Re42 -0.00012 0.00037 -0.00554
Re43 0.00583 -0.00924 0.01878
Re44 0.00129 0.00195 0.00261
Re45 0.00194 -0.00229 0.00245
Re46 0.00368 0.00264 -0.00243
Re47 -0.00157 -0.00363 -0.00123
Re48 0.00536 0.00058 -0.00418
Au1 0.00209 0.00041 0.00247
Au2 0.00322 -0.00299 -0.00133
Au3 0.00142 0.00106 -0.00074
Au4 0.00034 -0.00072 -0.00072
Au5 -0.00228 -0.00059 0.00102
Au6 -0.00531 -0.00271 -0.00010
Au7 0.00206 -0.00025 0.00053
Au8 -0.00087 -0.00035 -0.00035

Co2 moved by -0.00393 -0.00635 0.01301
Co1 0.00133 0.00358 0.00285
Co2 0.05403 0.09045 -0.18267
Co3 0.00104 0.00033 -0.00089
Co4 -0.00055 0.00030 -0.00048
Co5 -0.00030 -0.00139 0.00149
Co6 -0.00070 -0.00214 0.00068
Co7 0.00125 -0.00234 0.00066
Co8 -0.00139 -0.00055 0.00003
Re1 0.00007 -0.00130 0.00726
Re2 -0.01063 -0.01905 0.03118
Re3 0.00281 0.00288 0.01752
Re4 0.00193 0.00361 -0.00311
Re5 -0.00265 -0.00201 -0.00278
Re6 -0.00028 -0.00050 -0.00630
Re7 -0.00051 0.00121 0.00306
Re8 0.00165 0.00201 0.00254
Re9 -0.00209 -0.00384 0.00325
Re10 0.00570 -0.01182 0.00844
Re11 -0.00552 -0.00679 0.00564
Re12 -0.00864 -0.01500 -0.00351
Re13 -0.00185 0.00001 0.00681
Re14 0.00301 0.00250 0.00219
Re15 0.00074 -0.00382 0.00166
Re16 0.00188 0.00339 -0.00389
Re17 -0.00154 -0.00269 -0.00347
Re18 0.00196 -0.00023 -0.00621
Re19 -0.00039 0.00024 0.00449
Re20 0.00184 0.00304 0.00198
Re21 -0.00361 -0.00092 0.00283
Re22 -0.01202 -0.00083 0.00841
Re23 -0.00405 -0.00555 0.00561
Re24 -0.00006 0.00067 -0.00680
Re25 0.00005 0.00067 0.00540
Re26 0.00219 0.00491 0.00031
Re27 -0.00396 -0.00542 0.00359
Re28 0.00137 0.00504 -0.00193
Re29 -0.00238 -0.00398 -0.00175
Re30 0.00015 0.00132 -0.00385
Re31 -0.01470 0.00225 0.01857
Re32 -0.00549 -0.00980 0.03946
Re33 0.00139 0.00012 0.02180
Re34 0.00142 0.00422 -0.00269
Re35 -0.00170 -0.00226 -0.00285
Re36 -0.00878 -0.01680 0.00363
Re37 -0.00090 -0.00023 0.00564
Re38 0.00254 0.00306 0.00283
Re39 -0.00337 -0.00194 0.00065
Re40 0.00279 0.00320 -0.00238
Re41 -0.00234 -0.00268 -0.00273
Re42 0.00061 -0.00023 -0.00593
Re43 0.00775 -0.00993 0.01928
Re44 0.00166 0.00313 0.00249
Re45 0.00095 -0.00379 0.00248
Re46 0.00161 0.00196 -0.00264
Re47 -0.00165 -0.00210 -0.00146
Re48 0.00072 0.00057 -0.00598
Au1 0.00297 -0.00014 0.00205
Au2 0.00331 0.00044 -0.00202
Au3 -0.00072 0.00208 0.00201
Au4 -0.00014 -0.00032 -0.00005
Au5 -0.00345 -0.00361 0.00710
Au6 -0.00457 -0.00295 -0.00014
Au7 0.00176 -0.00002 0.00035
Au8 -0.00156 -0.00020 0.00027

Co2 moved by 0.00393 0.00635 -0.01301
Co1 -0.00113 -0.00113 -0.00441
Co2 -0.05676 -0.08966 0.17976
Co3 -0.00095 -0.00246 0.00398
Co4 0.00050 0.00183 -0.00262
Co5 0.00011 -0.00101 0.00013
Co6 0.00265 0.00007 0.00122
Co7 0.00111 0.00175 0.00174
Co8 -0.00097 0.00107 -0.00245
Re1 0.00060 -0.00122 0.00507
Re2 0.01670 0.02646 -0.02854
Re3 -0.00770 -0.01295 -0.01244
Re4 0.00266 0.00436 -0.00241
Re5 -0.00243 -0.00374 -0.00230
Re6 -0.00023 -0.00136 -0.00450
Re7 -0.00166 -0.00004 0.00355
Re8 0.00273 0.00365 0.00261
Re9 -0.00216 -0.00332 0.00293
Re10 -0.00200 0.01947 -0.01473
Re11 0.00035 0.00015 -0.00993
Re12 0.01059 0.01555 -0.00336
Re13 -0.00223 0.00104 0.00449
Re14 0.00267 0.00178 0.00397
Re15 -0.00403 -0.00350 0.00575
Re16 0.00143 0.00398 -0.00349
Re17 -0.00301 -0.00309 -0.00348
Re18 0.00208 -0.00082 -0.00515
Re19 -0.00075 -0.00074 0.00486
Re20 0.00263 0.00314 0.00159
Re21 -0.00144 -0.00600 0.00173
Re22 0.01753 0.00698 -0.01246
Re23 -0.00009 -0.00065 -0.00893
Re24 0.00115 -0.00008 -0.00247
Re25 0.00046 0.00130 0.00516
Re26 0.00221 0.00466 0.00214
Re27 -0.00056 -0.00239 0.00174
Re28 0.00331 0.00485 -0.00351
Re29 -0.00202 -0.00551 -0.00055
Re30 -0.00087 0.00114 -0.00839
Re31 0.01172 -0.00297 -0.01150
Re32 0.00983 0.01555 -0.03208
Re33 -0.00539 -0.00953 -0.01624
Re34 0.00268 0.00535 -0.00228
Re35 -0.00269 -0.00339 -0.00235
Re36 0.01127 0.01603 -0.01036
Re37 -0.00013 0.00109 0.00511
Re38 0.00208 0.00268 0.00415
Re39 -0.00076 -0.00575 0.00592
Re40 0.00139 0.00438 -0.00401
Re41 -0.00334 -0.00158 -0.00334
Re42 0.00055 -0.00060 -0.00496
Re43 -0.00849 0.00807 -0.01065
Re44 0.00229 0.00330 0.00143
Re45 -0.00567 -0.00255 0.00148
Re46 0.00341 0.00498 -0.00195
Re47 -0.00227 -0.00425 -0.00247
Re48 0.00069 0.00086 -0.00243
Au1 -0.00102 -0.00041 -0.00027
Au2 0.00161 -0.00146 0.00245
Au3 0.00098 -0.00189 -0.00055
Au4 -0.00008 0.00007 -0.00152
Au5 0.00143 0.00417 -0.00898
Au6 -0.00034 0.00407 -0.00026
Au7 0.00103 -0.00008 0.00039
Au8 -0.00125 0.00029 -0.00103

Co3 moved by 0.01500 -0.00001 0.00000
Co1 -0.00051 -0.00051 -0.00260
Co2 0.00095 0.00139 0.00096
Co3 -0.14861 -0.02475 0.00202
Co4 0.00000 -0.00070 -0.00146
Co5 0.00081 -0.00173 0.00052
Co6 0.00136 -0.00004 0.00094
Co7 0.00287 0.00469 0.00127
Co8 0.00135 0.00023 -0.00275
Re1 -0.00063 -0.00090 0.00584
Re2 0.00335 0.00249 0.00346
Re3 -0.00209 -0.00539 0.00294
Re4 0.00129 0.00463 -0.00364
Re5 -0.00322 -0.00178 -0.00108
Re6 0.00134 -0.00112 -0.00602
Re7 0.00000 -0.00304 0.00223
Re8 0.00620 -0.00722 -0.00381
Re9 -0.00216 -0.00404 0.00308
Re10 0.00244 0.00433 -0.00339
Re11 -0.00117 -0.00219 -0.00235
Re12 -0.00009 0.00034 -0.00443
Re13 -0.00207 0.00118 0.00588
Re14 0.00435 0.00181 0.00347
Re15 -0.00157 -0.00395 0.00406
Re16 0.00592 0.00994 0.00393
Re17 -0.00103 -0.00228 -0.00260
Re18 0.00363 -0.00173 -0.00679
Re19 0.00935 0.01350 0.00789
Re20 0.02869 0.01221 0.00942
Re21 -0.00184 -0.00328 0.00266
Re22 0.00536 0.00596 0.00484
Re23 -0.00207 -0.00316 -0.00251
Re24 -0.00018 0.00025 -0.00398
Re25 -0.00054 0.00100 0.00484
Re26 0.00221 0.00432 0.00159
Re27 -0.00150 -0.00356 0.00220
Re28 0.00310 0.00278 0.00031
Re29 -0.00118 -0.00624 -0.00331
Re30 0.00189 0.00016 -0.00502
Re31 0.00363 -0.00112 0.00315
Re32 0.00386 0.00423 0.00193
Re33 0.02378 0.00488 -0.00733
Re34 0.00303 0.00048 -0.00319
Re35 -0.00169 -0.00485 -0.00223
Re36 0.01534 -0.00482 0.01401
Re37 0.00020 -0.00087 0.00549
Re38 0.00227 0.00229 0.00394
Re39 -0.00086 -0.00467 0.00296
Re40 0.00320 0.00362 -0.00413
Re41 0.00174 0.00361 -0.01067
Re42 0.00188 -0.00081 -0.00508
Re43 0.00780 0.01216 0.00175
Re44 0.00273 0.00260 0.00174
Re45 -0.00042 -0.01124 0.00820
Re46 0.00215 0.00321 -0.00176
Re47 0.00158 -0.00088 -0.00889
Re48 0.01249 -0.00056 -0.01979
Au1 0.00182 -0.00064 0.00100
Au2 0.00308 -0.00050 0.00043
Au3 0.00013 0.00137 0.00272
Au4 -0.00015 -0.00154 0.00078
Au5 -0.00050 -0.00018 -0.00109
Au6 -0.00364 -0.00054 0.00009
Au7 0.00147 0.00160 -0.00231
Au8 -0.00094 -0.00042 -0.00034

Co3 moved by -0.01500 0.00001 0.00000
Co1 0.00068 0.00295 0.00100
Co2 -0.00302 0.00074 -0.00285
Co3 0.14898 0.02242 0.00082
Co4 -0.00003 0.00280 -0.00161
Co5 -0.00099 -0.00068 0.00109
Co6 0.00064 -0.00204 0.00096
Co7 -0.00049 -0.00521 0.00110
Co8 -0.00364 0.00026 0.00036
Re1 0.00133 -0.00159 0.00658
Re2 0.00168 0.00331 0.00168
Re3 -0.00272 -0.00453 0.00269
Re4 0.00332 0.00326 -0.00186
Re5 -0.00182 -0.00400 -0.00400
Re6 -0.00194 -0.00078 -0.00477
Re7 -0.00219 0.00425 0.00433
Re8 -0.00246 0.01331 0.00896
Re9 -0.00205 -0.00310 0.00301
Re10 0.00175 0.00281 -0.00274
Re11 -0.00385 -0.00475 -0.00218
Re12 0.00233 0.00070 -0.00247
Re13 -0.00202 -0.00011 0.00556
Re14 0.00136 0.00244 0.00271
Re15 -0.00175 -0.00342 0.00335
Re16 -0.00261 -0.00257 -0.01137
Re17 -0.00352 -0.00347 -0.00438
Re18 0.00051 0.00064 -0.00460
Re19 -0.01005 -0.01330 0.00145
Re20 -0.02175 -0.00599 -0.00535
Re21 -0.00307 -0.00377 0.00198
Re22 -0.00058 0.00038 -0.00874
Re23 -0.00242 -0.00313 -0.00110
Re24 0.00134 0.00025 -0.00537
Re25 0.00106 0.00085 0.00589
Re26 0.00220 0.00522 0.00081
Re27 -0.00306 -0.00433 0.00332
Re28 0.00181 0.00711 -0.00584
Re29 -0.00332 -0.00324 0.00101
Re30 -0.00270 0.00235 -0.00740
Re31 -0.00589 0.00010 0.00370
Re32 0.00107 0.00273 0.00264
Re33 -0.03071 -0.01448 0.01299
Re34 0.00119 0.00899 -0.00181
Re35 -0.00278 -0.00077 -0.00295
Re36 -0.01451 0.00430 -0.02125
Re37 -0.00132 0.00166 0.00551
Re38 0.00231 0.00345 0.00304
Re39 -0.00326 -0.00302 0.00361
Re40 0.00097 0.00404 -0.00245
Re41 -0.00739 -0.00790 0.00452
Re42 -0.00075 0.00006 -0.00583
Re43 -0.00951 -0.01427 0.00673
Re44 0.00129 0.00388 0.00215
Re45 -0.00382 0.00453 -0.00429
Re46 0.00291 0.00389 -0.00287
Re47 -0.00553 -0.00543 0.00505
Re48 -0.00996 0.00134 0.01073
Au1 0.00018 0.00007 0.00087
Au2 0.00184 -0.00060 -0.00004
Au3 0.00007 -0.00114 -0.00114
Au4 -0.00005 0.00124 -0.00228
Au5 -0.00151 0.00075 -0.00078
Au6 -0.00130 0.00165 -0.00051
Au7 0.00136 -0.00168 0.00309
Au8 -0.00187 0.00053 -0.00043

Co3 moved by -0.00662 0.01346 0.00000
Co1 -0.00108 -0.00016 0.00071
Co2 -0.00156 -0.00001 -0.00069
Co3 0.04459 -0.15121 0.00516
Co4 -0.00156 0.00326 0.00006
Co5 -0.00068 -0.00059 0.00079
Co6 0.00214 -0.00072 0.00091
Co7 0.00408 0.00289 0.00081
Co8 -0.00184 -0.00089 -0.00162
Re1 0.00107 -0.00238 0.00650
Re2 0.00190 0.00381 0.00294
Re3 -0.00283 -0.00477 0.00276
Re4 0.00023 0.00471 -0.00021
Re5 -0.00456 -0.00337 -0.00605
Re6 -0.00212 0.00085 -0.00598
Re7 -0.00174 0.00511 0.00444
Re8 -0.00314 0.03505 0.01378
Re9 -0.00219 -0.00278 0.00304
Re10 -0.00171 0.00326 -0.00338
Re11 -0.00664 -0.00440 -0.00188
Re12 0.00177 -0.00009 -0.00247
Re13 -0.00159 0.00035 0.00557
Re14 0.00172 0.00284 0.00375
Re15 -0.00230 -0.00376 0.00324
Re16 0.00458 0.01049 0.00295
Re17 -0.00265 -0.00199 -0.00301
Re18 0.00074 0.00023 -0.00617
Re19 0.00849 0.01534 0.00800
Re20 -0.00509 0.00071 -0.00398
Re21 -0.00338 -0.00326 0.00277
Re22 0.00397 0.00756 0.00452
Re23 -0.00240 -0.00341 -0.00213
Re24 0.00099 -0.00036 -0.00544
Re25 0.00077 0.00006 0.00603
Re26 0.00206 0.00521 0.00062
Re27 -0.00301 -0.00338 0.00228
Re28 0.00353 0.00476 -0.00389
Re29 -0.00096 -0.00526 -0.00031
Re30 -0.00163 0.00274 -0.00557
Re31 -0.00500 -0.00017 0.00365
Re32 0.00156 0.00336 0.00199
Re33 -0.01259 -0.00634 0.00870
Re34 0.00236 0.00687 -0.00218
Re35 -0.00118 -0.00282 -0.00261
Re36 -0.00995 0.01052 -0.02121
Re37 -0.00196 0.00036 0.00611
Re38 0.00249 0.00307 0.00339
Re39 -0.00337 -0.00281 0.00310
Re40 0.00225 0.00545 -0.00421
Re41 0.00126 0.00507 -0.01194
Re42 -0.00163 0.00043 -0.00487
Re43 0.00768 0.01399 0.00183
Re44 0.00171 0.00426 0.00169
Re45 -0.00742 0.02561 -0.00736
Re46 0.00227 0.00393 -0.00165
Re47 -0.00057 0.00051 -0.01031
Re48 -0.00453 0.00825 0.00986
Au1 0.00057 0.00040 0.00107
Au2 0.00222 0.00011 -0.00023
Au3 0.00152 0.00055 0.00328
Au4 -0.00128 -0.00089 -0.00227
Au5 -0.00164 0.00044 -0.00097
Au6 -0.00307 0.00292 -0.00209
Au7 0.00239 0.00023 -0.00128
Au8 -0.00207 0.00026 -0.00037

Co3 moved by 0.00662 -0.01346 0.00000
Co1 0.00123 0.00257 -0.00233
Co2 -0.00043 0.00211 -0.00119
Co3 -0.04430 0.14920 -0.00255
Co4 0.00159 -0.00119 -0.00315
Co5 0.00049 -0.00182 0.00082
Co6 -0.00014 -0.00134 0.00097
Co7 -0.00171 -0.00343 0.00158
Co8 -0.00051 0.00141 -0.00076
Re1 -0.00037 -0.00011 0.00592
Re2 0.00311 0.00194 0.00217
Re3 -0.00200 -0.00519 0.00288
Re4 0.00428 0.00330 -0.00525
Re5 -0.00041 -0.00250 0.00108
Re6 0.00154 -0.00260 -0.00476
Re7 -0.00046 -0.00395 0.00214
Re8 0.00630 -0.02691 -0.00777
Re9 -0.00214 -0.00423 0.00311
Re10 0.00583 0.00387 -0.00274
Re11 0.00173 -0.00252 -0.00263
Re12 0.00048 0.00115 -0.00444
Re13 -0.00249 0.00074 0.00589
Re14 0.00401 0.00139 0.00243
Re15 -0.00099 -0.00360 0.00419
Re16 -0.00123 -0.00315 -0.01030
Re17 -0.00191 -0.00376 -0.00397
Re18 0.00331 -0.00135 -0.00521
Re19 -0.00914 -0.01526 0.00137
Re20 0.01015 0.00514 0.00753
Re21 -0.00169 -0.00384 0.00178
Re22 0.00080 -0.00127 -0.00844
Re23 -0.00211 -0.00288 -0.00149
Re24 0.00016 0.00084 -0.00392
Re25 -0.00026 0.00181 0.00471
Re26 0.00236 0.00432 0.00177
Re27 -0.00160 -0.00451 0.00329
Re28 0.00126 0.00516 -0.00172
Re29 -0.00341 -0.00426 -0.00203
Re30 0.00091 -0.00017 -0.00687
Re31 0.00271 -0.00089 0.00317
Re32 0.00354 0.00359 0.00248
Re33 0.00777 -0.00285 -0.00381
Re34 0.00182 0.00273 -0.00281
Re35 -0.00328 -0.00289 -0.00260
Re36 0.01078 -0.01095 0.01398
Re37 0.00084 0.00043 0.00488
Re38 0.00210 0.00273 0.00359
Re39 -0.00080 -0.00488 0.00349
Re40 0.00192 0.00220 -0.00237
Re41 -0.00700 -0.00930 0.00578
Re42 0.00280 -0.00130 -0.00606
Re43 -0.00957 -0.01611 0.00662
Re44 0.00238 0.00208 0.00229
Re45 0.00381 -0.03441 0.01188
Re46 0.00282 0.00316 -0.00298
Re47 -0.00338 -0.00686 0.00650
Re48 0.00708 -0.00768 -0.01894
Au1 0.00145 -0.00097 0.00077
Au2 0.00272 -0.00117 0.00062
Au3 -0.00129 -0.00033 -0.00170
Au4 0.00112 0.00064 0.00076
Au5 -0.00036 0.00013 -0.00091
Au6 -0.00192 -0.00175 0.00163
Au7 0.00041 -0.00030 0.00206
Au8 -0.00074 -0.00016 -0.00039

Co3 moved by -0.00393 -0.00635 0.01301
Co1 -0.00005 0.00324 0.00037
Co2 -0.00057 0.00238 -0.00358
Co3 0.05000 0.08566 -0.18665
Co4 0.00080 0.00240 -0.00393
Co5 -0.00047 -0.00100 0.00183
Co6 0.00005 -0.00159 0.00199
Co7 -0.00104 -0.00385 0.00063
Co8 -0.00344 -0.00015 -0.00164
Re1 0.00077 -0.00114 0.00614
Re2 0.00279 0.00179 0.00298
Re3 -0.00235 -0.00542 0.00247
Re4 0.00475 0.00258 -0.00532
Re5 -0.00233 -0.00248 -0.00291
Re6 0.00076 -0.00052 -0.00404
Re7 -0.00086 -0.00100 0.00153
Re8 -0.00187 -0.00040 0.00982
Re9 -0.00293 -0.00438 0.00314
Re10 0.00488 0.00292 -0.00251
Re11 -0.00280 -0.00310 -0.00202
Re12 0.00133 0.00078 -0.00342
Re13 -0.00188 0.00009 0.00599
Re14 0.00185 0.00184 0.00237
Re15 -0.00148 -0.00378 0.00329
Re16 0.00647 0.01271 0.01281
Re17 -0.00186 -0.00239 -0.00387
Re18 0.00211 -0.00011 -0.00424
Re19 -0.00927 -0.01297 0.00446
Re20 0.00051 -0.00118 0.00992
Re21 -0.00240 -0.00451 0.00187
Re22 0.00532 0.00699 0.01900
Re23 -0.00209 -0.00256 -0.00116
Re24 0.00061 0.00064 -0.00442
Re25 0.00002 0.00148 0.00442
Re26 0.00259 0.00524 0.00047
Re27 -0.00131 -0.00447 0.00304
Re28 0.00075 0.00667 -0.00494
Re29 -0.00235 -0.00426 -0.00219
Re30 -0.00178 -0.00008 -0.00646
Re31 -0.00122 -0.00044 0.00165
Re32 0.00221 0.00416 0.00290
Re33 -0.01707 -0.00807 0.01302
Re34 0.00092 0.00711 -0.00162
Re35 -0.00267 -0.00227 -0.00213
Re36 0.00991 -0.01017 0.01403
Re37 -0.00022 0.00104 0.00765
Re38 0.00227 0.00328 0.00290
Re39 -0.00217 -0.00322 0.00382
Re40 0.00054 0.00198 -0.00269
Re41 -0.01694 -0.02342 0.02914
Re42 0.00074 -0.00086 -0.00526
Re43 -0.00988 -0.01601 0.00965
Re44 0.00277 0.00349 0.00189
Re45 0.00472 -0.02213 0.01343
Re46 0.00305 0.00314 -0.00290
Re47 -0.00923 -0.01307 0.03401
Re48 -0.01203 0.00333 0.01099
Au1 0.00068 -0.00041 0.00154
Au2 0.00203 -0.00080 0.00101
Au3 0.00096 0.00173 0.00452
Au4 0.00193 0.00014 0.00058
Au5 -0.00096 0.00040 -0.00070
Au6 -0.00162 -0.00164 -0.00100
Au7 -0.00033 -0.00370 0.00860
Au8 -0.00158 0.00034 -0.00028

Co3 moved by 0.00393 0.00635 -0.01301
Co1 0.00022 -0.00083 -0.00197
Co2 -0.00145 -0.00031 0.00168
Co3 -0.04915 -0.08636 0.19074
Co4 -0.00082 -0.00032 0.00086
Co5 0.00030 -0.00140 -0.00020
Co6 0.00194 -0.00045 -0.00009
Co7 0.00339 0.00330 0.00179
Co8 0.00114 0.00070 -0.00077
Re1 -0.00002 -0.00137 0.00625
Re2 0.00224 0.00398 0.00205
Re3 -0.00245 -0.00451 0.00316
Re4 -0.00014 0.00532 -0.00023
Re5 -0.00276 -0.00324 -0.00219
Re6 -0.00131 -0.00133 -0.00666
Re7 -0.00128 0.00213 0.00497
Re8 0.00599 0.00608 -0.00465
Re9 -0.00128 -0.00267 0.00297
Re10 -0.00074 0.00415 -0.00359
Re11 -0.00229 -0.00380 -0.00248
Re12 0.00096 0.00025 -0.00348
Re13 -0.00219 0.00096 0.00547
Re14 0.00386 0.00237 0.00372
Re15 -0.00180 -0.00360 0.00411
Re16 -0.00307 -0.00517 -0.01970
Re17 -0.00273 -0.00343 -0.00311
Re18 0.00200 -0.00095 -0.00707
Re19 0.00847 0.01296 0.00478
Re20 0.00414 0.00711 -0.00654
Re21 -0.00265 -0.00248 0.00269
Re22 -0.00064 -0.00078 -0.02354
Re23 -0.00233 -0.00359 -0.00235
Re24 0.00049 -0.00012 -0.00494
Re25 0.00047 0.00040 0.00630
Re26 0.00177 0.00429 0.00188
Re27 -0.00328 -0.00337 0.00232
Re28 0.00400 0.00327 -0.00070
Re29 -0.00200 -0.00530 -0.00017
Re30 0.00090 0.00252 -0.00579
Re31 -0.00111 -0.00061 0.00518
Re32 0.00282 0.00270 0.00160
Re33 0.01222 -0.00139 -0.00784
Re34 0.00322 0.00241 -0.00332
Re35 -0.00174 -0.00343 -0.00305
Re36 -0.00834 0.00936 -0.02100
Re37 -0.00084 -0.00017 0.00307
Re38 0.00232 0.00246 0.00407
Re39 -0.00194 -0.00440 0.00258
Re40 0.00357 0.00556 -0.00371
Re41 0.01010 0.01775 -0.03273
Re42 0.00039 -0.00003 -0.00553
Re43 0.00807 0.01397 -0.00116
Re44 0.00121 0.00287 0.00208
Re45 -0.00896 0.01518 -0.00940
Re46 0.00200 0.00390 -0.00173
Re47 0.00605 0.00765 -0.04078
Re48 0.01409 -0.00226 -0.01964
Au1 0.00132 -0.00016 0.00031
Au2 0.00294 -0.00028 -0.00058
Au3 -0.00076 -0.00152 -0.00301
Au4 -0.00209 -0.00039 -0.00205
Au5 -0.00104 0.00019 -0.00116
Au6 -0.00333 0.00284 0.00057
Au7 0.00315 0.00363 -0.00785
Au8 -0.00122 -0.00023 -0.00047

Co7 moved by 0.01500 -0.00001 0.00000
Co1 0.00068 0.00096 -0.00077
Co2 -0.00132 0.00033 -0.00129
Co3 0.00170 0.00301 0.00148
Co4 0.00251 0.00152 -0.00319
Co5 0.00084 -0.00144 0.00056
Co6 0.00099 0.00020 0.00130
Co7 -0.15081 -0.02289 0.00166
Co8 -0.00255 -0.00088 -0.00057
Re1 -0.00046 -0.00156 0.00622
Re2 0.00286 0.00302 0.00257
Re3 -0.00137 -0.00497 0.00217
Re4 0.00246 0.00301 -0.00130
Re5 -0.00148 -0.00545 -0.00647
Re6 0.00074 -0.00254 -0.00463
Re7 0.00323 0.00155 0.00407
Re8 0.00266 0.00290 0.00324
Re9 0.02652 0.00594 -0.00615
Re10 0.00285 0.00034 -0.00331
Re11 -0.00099 -0.00786 -0.00167
Re12 0.01199 -0.00206 0.01211
Re13 -0.00165 -0.00119 0.00534
Re14 0.00300 0.00145 0.00339
Re15 -0.00069 -0.00432 0.00256
Re16 0.00264 0.00431 -0.00429
Re17 0.00205 0.00334 -0.01109
Re18 0.00344 -0.00091 -0.00481
Re19 0.00877 0.01245 0.00168
Re20 0.00217 0.00273 0.00105
Re21 0.00147 -0.01382 0.00859
Re22 0.00224 0.00294 -0.00147
Re23 0.00052 -0.00065 -0.00812
Re24 0.01344 -0.00422 -0.02208
Re25 -0.00090 0.00108 0.00582
Re26 0.00298 0.00398 0.00111
Re27 -0.00182 -0.00395 0.00270
Re28 0.00179 0.00568 -0.00402
Re29 -0.00315 -0.00368 -0.00062
Re30 0.00115 0.00001 -0.00633
Re31 0.00098 -0.00412 0.00338
Re32 0.00387 -0.00520 -0.00368
Re33 -0.00137 -0.00547 0.00241
Re34 0.00323 0.00643 -0.00262
Re35 -0.00209 -0.00185 -0.00264
Re36 0.00057 -0.00064 -0.00413
Re37 -0.00077 0.00079 0.00544
Re38 0.00379 0.00277 0.00373
Re39 -0.00189 -0.00384 0.00342
Re40 0.00746 0.01053 0.00407
Re41 -0.00164 -0.00150 -0.00193
Re42 0.00223 -0.00153 -0.00614
Re43 0.00867 0.01261 0.00670
Re44 0.03190 0.01170 0.01362
Re45 -0.00120 -0.00275 0.00226
Re46 0.00591 0.00688 0.00514
Re47 -0.00157 -0.00342 -0.00254
Re48 -0.00002 0.00076 -0.00333
Au1 0.00177 -0.00047 0.00081
Au2 0.00305 -0.00055 0.00019
Au3 0.00031 0.00160 -0.00143
Au4 0.00034 -0.00055 -0.00074
Au5 -0.00143 -0.00099 -0.00242
Au6 0.00020 0.00064 0.00137
Au7 0.00118 0.00114 0.00242
Au8 -0.00198 -0.00132 0.00123

Co7 moved by -0.01500 0.00001 0.00000
Co1 -0.00051 0.00144 -0.00086
Co2 -0.00069 0.00172 -0.00058
Co3 -0.00165 -0.00510 0.00161
Co4 -0.00248 0.00055 0.00011
Co5 -0.00102 -0.00097 0.00105
Co6 0.00099 -0.00226 0.00057
Co7 0.15319 0.02223 0.00037
Co8 0.00021 0.00141 -0.00182
Re1 0.00115 -0.00093 0.00620
Re2 0.00222 0.00279 0.00253
Re3 -0.00345 -0.00494 0.00350
Re4 0.00223 0.00486 -0.00416
Re5 -0.00369 -0.00029 0.00147
Re6 -0.00137 0.00068 -0.00613
Re7 -0.00544 -0.00037 0.00251
Re8 0.00164 0.00288 0.00199
Re9 -0.03336 -0.01304 0.01292
Re10 0.00143 0.00666 -0.00282
Re11 -0.00416 0.00105 -0.00284
Re12 -0.01094 0.00384 -0.01969
Re13 -0.00244 0.00226 0.00613
Re14 0.00273 0.00283 0.00278
Re15 -0.00256 -0.00304 0.00488
Re16 0.00065 0.00305 -0.00314
Re17 -0.00663 -0.00910 0.00413
Re18 0.00068 -0.00015 -0.00659
Re19 -0.01032 -0.01369 0.00769
Re20 0.00233 0.00352 0.00248
Re21 -0.00586 0.00646 -0.00412
Re22 0.00260 0.00351 -0.00256
Re23 -0.00496 -0.00548 0.00469
Re24 -0.01097 0.00398 0.01214
Re25 0.00143 0.00079 0.00493
Re26 0.00138 0.00555 0.00129
Re27 -0.00276 -0.00397 0.00284
Re28 0.00300 0.00424 -0.00158
Re29 -0.00126 -0.00580 -0.00174
Re30 -0.00187 0.00244 -0.00610
Re31 -0.00328 0.00307 0.00346
Re32 0.00066 0.01254 0.00816
Re33 -0.00282 -0.00420 0.00251
Re34 0.00092 0.00319 -0.00237
Re35 -0.00232 -0.00388 -0.00257
Re36 0.00157 -0.00052 -0.00248
Re37 -0.00034 0.00001 0.00554
Re38 0.00078 0.00295 0.00324
Re39 -0.00231 -0.00387 0.00315
Re40 -0.00336 -0.00282 -0.01064
Re41 -0.00408 -0.00275 -0.00423
Re42 -0.00101 0.00072 -0.00476
Re43 -0.00969 -0.01333 0.00178
Re44 -0.02514 -0.00527 -0.00911
Re45 -0.00348 -0.00366 0.00175
Re46 -0.00099 0.00007 -0.00961
Re47 -0.00245 -0.00306 -0.00145
Re48 0.00144 0.00067 -0.00514
Au1 0.00024 -0.00009 0.00103
Au2 0.00187 -0.00050 0.00022
Au3 -0.00007 -0.00135 0.00300
Au4 -0.00056 0.00031 -0.00082
Au5 -0.00062 0.00161 0.00061
Au6 -0.00523 0.00045 -0.00183
Au7 0.00160 -0.00123 -0.00162
Au8 -0.00080 0.00137 -0.00193

Co7 moved by -0.00662 0.01346 0.00000
Co1 -0.00038 0.00174 -0.00078
Co2 -0.00216 0.00289 -0.00254
Co3 0.00371 0.00249 0.00182
Co4 -0.00113 -0.00032 -0.00182
Co5 -0.00116 -0.00074 0.00114
Co6 0.00172 -0.00055 0.00067
Co7 0.04803 -0.13973 -0.00240
Co8 -0.00156 0.00250 0.00043
Re1 0.00033 -0.00161 0.00629
Re2 0.00193 0.00288 0.00276
Re3 -0.00334 -0.00449 0.00272
Re4 0.00372 0.00344 -0.00310
Re5 -0.00145 -0.00303 -0.00102
Re6 -0.00150 -0.00010 -0.00535
Re7 -0.00478 0.00037 0.00293
Re8 0.00176 0.00306 0.00283
Re9 -0.01214 -0.00512 0.01017
Re10 0.00320 0.00399 -0.00316
Re11 -0.00229 -0.00180 -0.00224
Re12 -0.00684 0.01163 -0.01949
Re13 -0.00363 0.00045 0.00557
Re14 0.00281 0.00227 0.00282
Re15 -0.00198 -0.00242 0.00326
Re16 0.00103 0.00500 -0.00457
Re17 0.00118 0.00409 -0.00983
Re18 0.00073 0.00037 -0.00479
Re19 0.00606 0.01215 0.00137
Re20 0.00269 0.00404 0.00184
Re21 -0.00512 0.02174 -0.00684
Re22 0.00227 0.00345 -0.00155
Re23 -0.00103 0.00162 -0.00786
Re24 -0.00752 0.01043 0.01308
Re25 0.00088 0.00015 0.00489
Re26 0.00195 0.00568 0.00171
Re27 -0.00268 -0.00417 0.00298
Re28 -0.00025 0.00468 0.00060
Re29 -0.00352 -0.00515 -0.00265
Re30 -0.00241 0.00184 -0.00750
Re31 -0.00393 0.00371 0.00303
Re32 -0.00151 0.03278 0.01020
Re33 -0.00200 -0.00382 0.00255
Re34 -0.00139 0.00366 -0.00280
Re35 -0.00538 -0.00333 -0.00210
Re36 0.00116 -0.00137 -0.00259
Re37 -0.00014 0.00069 0.00565
Re38 0.00130 0.00334 0.00420
Re39 -0.00263 -0.00410 0.00287
Re40 0.00582 0.01016 0.00501
Re41 -0.00287 -0.00094 -0.00230
Re42 -0.00012 0.00084 -0.00602
Re43 0.00651 0.01304 0.00630
Re44 -0.00871 0.00187 -0.00485
Re45 -0.00265 -0.00321 0.00240
Re46 0.00235 0.00667 0.00427
Re47 -0.00215 -0.00364 -0.00271
Re48 0.00097 -0.00012 -0.00517
Au1 0.00039 0.00029 0.00102
Au2 0.00212 0.00013 0.00007
Au3 0.00131 0.00084 -0.00163
Au4 -0.00069 0.00006 -0.00089
Au5 -0.00207 -0.00059 0.00082
Au6 -0.00326 -0.00041 -0.00051
Au7 0.00273 0.00076 0.00274
Au8 -0.00230 -0.00103 -0.00196

Co7 moved by 0.00662 -0.01346 0.00000
Co1 0.00056 0.00067 -0.00084
Co2 0.00009 -0.00078 0.00065
Co3 -0.00369 -0.00463 0.00125
Co4 0.00111 0.00242 -0.00126
Co5 0.00098 -0.00168 0.00047
Co6 0.00025 -0.00151 0.00121
Co7 -0.04553 0.13898 0.00465
Co8 -0.00072 -0.00202 -0.00281
Re1 0.00038 -0.00087 0.00613
Re2 0.00311 0.00289 0.00234
Re3 -0.00150 -0.00540 0.00293
Re4 0.00083 0.00447 -0.00241
Re5 -0.00359 -0.00273 -0.00407
Re6 0.00100 -0.00171 -0.00541
Re7 0.00258 0.00088 0.00363
Re8 0.00272 0.00267 0.00231
Re9 0.00729 -0.00163 -0.00407
Re10 0.00108 0.00308 -0.00298
Re11 -0.00281 -0.00510 -0.00230
Re12 0.00801 -0.00975 0.01193
Re13 -0.00045 0.00064 0.00589
Re14 0.00292 0.00203 0.00334
Re15 -0.00127 -0.00490 0.00414
Re16 0.00225 0.00234 -0.00284
Re17 -0.00578 -0.00985 0.00283
Re18 0.00338 -0.00153 -0.00657
Re19 -0.00761 -0.01328 0.00800
Re20 0.00186 0.00204 0.00177
Re21 0.00119 -0.03110 0.01196
Re22 0.00260 0.00299 -0.00248
Re23 -0.00343 -0.00773 0.00437
Re24 0.00984 -0.01069 -0.02302
Re25 -0.00036 0.00172 0.00585
Re26 0.00245 0.00383 0.00069
Re27 -0.00192 -0.00379 0.00255
Re28 0.00495 0.00534 -0.00612
Re29 -0.00081 -0.00443 0.00032
Re30 0.00166 0.00073 -0.00494
Re31 0.00166 -0.00469 0.00383
Re32 0.00546 -0.02349 -0.00515
Re33 -0.00226 -0.00569 0.00248
Re34 0.00544 0.00593 -0.00217
Re35 0.00105 -0.00237 -0.00311
Re36 0.00098 0.00020 -0.00401
Re37 -0.00099 0.00011 0.00532
Re38 0.00331 0.00239 0.00279
Re39 -0.00154 -0.00359 0.00371
Re40 -0.00166 -0.00252 -0.01161
Re41 -0.00284 -0.00332 -0.00387
Re42 0.00123 -0.00168 -0.00490
Re43 -0.00743 -0.01375 0.00217
Re44 0.01326 0.00411 0.00864
Re45 -0.00218 -0.00321 0.00154
Re46 0.00261 0.00030 -0.00869
Re47 -0.00189 -0.00281 -0.00127
Re48 0.00043 0.00153 -0.00330
Au1 0.00162 -0.00086 0.00085
Au2 0.00280 -0.00122 0.00034
Au3 -0.00109 -0.00058 0.00321
Au4 0.00046 -0.00030 -0.00068
Au5 0.00001 0.00116 -0.00262
Au6 -0.00169 0.00148 0.00010
Au7 0.00006 -0.00087 -0.00196
Au8 -0.00044 0.00113 0.00126

Co7 moved by -0.00393 -0.00635 0.01301
Co1 0.00011 0.00097 0.00008
Co2 -0.00074 -0.00092 -0.00140
Co3 -0.00245 -0.00500 0.00072
Co4 -0.00199 0.00041 -0.00200
Co5 -0.00018 -0.00138 0.00179
Co6 0.00049 -0.00163 0.00220
Co7 0.05161 0.07363 -0.18267
Co8 0.00022 0.00155 -0.00383
Re1 0.00065 -0.00076 0.00565
Re2 0.00323 0.00310 0.00203
Re3 -0.00207 -0.00544 0.00331
Re4 0.00059 0.00534 -0.00471
Re5 -0.00256 -0.00255 -0.00329
Re6 -0.00036 -0.00082 -0.00511
Re7 -0.00116 0.00031 0.00119
Re8 0.00198 0.00334 0.00169
Re9 -0.01938 -0.00528 0.01476
Re10 0.00041 0.00547 -0.00240
Re11 -0.00239 -0.00353 -0.00230
Re12 0.00969 -0.01022 0.01152
Re13 -0.00188 0.00166 0.00870
Re14 0.00273 0.00292 0.00258
Re15 -0.00249 -0.00284 0.00460
Re16 0.00137 0.00138 -0.00297
Re17 -0.01612 -0.02477 0.02715
Re18 0.00148 -0.00152 -0.00561
Re19 -0.00878 -0.01276 0.01121
Re20 0.00291 0.00354 0.00233
Re21 0.00033 -0.01683 0.01217
Re22 0.00229 0.00309 -0.00261
Re23 -0.00894 -0.01370 0.03028
Re24 -0.01100 0.00382 0.01169
Re25 0.00070 0.00113 0.00481
Re26 0.00246 0.00453 0.00018
Re27 -0.00259 -0.00448 0.00196
Re28 0.00486 0.00453 -0.00515
Re29 -0.00186 -0.00457 -0.00226
Re30 -0.00014 0.00165 -0.00518
Re31 -0.00108 -0.00049 0.00162
Re32 -0.00058 -0.00036 0.01034
Re33 -0.00317 -0.00483 0.00241
Re34 0.00455 0.00466 -0.00176
Re35 -0.00175 -0.00290 -0.00209
Re36 0.00151 -0.00015 -0.00322
Re37 -0.00048 0.00002 0.00504
Re38 0.00100 0.00262 0.00385
Re39 -0.00240 -0.00393 0.00301
Re40 0.00765 0.01268 0.01300
Re41 -0.00262 -0.00208 -0.00462
Re42 0.00028 0.00019 -0.00411
Re43 -0.00733 -0.01202 0.00554
Re44 0.00222 -0.00024 0.00903
Re45 -0.00317 -0.00472 0.00162
Re46 0.00479 0.00905 0.02000
Re47 -0.00193 -0.00294 -0.00122
Re48 0.00102 0.00112 -0.00385
Au1 0.00090 -0.00036 0.00173
Au2 0.00240 -0.00085 0.00087
Au3 -0.00214 -0.00321 0.00904
Au4 -0.00023 0.00010 -0.00062
Au5 -0.00176 0.00213 0.00037
Au6 -0.00200 0.00175 -0.00217
Au7 0.00254 0.00120 0.00410
Au8 0.00078 0.00021 0.00098

Co7 moved by 0.00393 0.00635 -0.01301
Co1 0.00005 0.00145 -0.00170
Co2 -0.00126 0.00304 -0.00050
Co3 0.00248 0.00285 0.00237
Co4 0.00200 0.00174 -0.00108
Co5 0.00001 -0.00103 -0.00017
Co6 0.00151 -0.00043 -0.00030
Co7 -0.04842 -0.07295 0.18617
Co8 -0.00256 -0.00107 0.00142
Re1 0.00002 -0.00171 0.00675
Re2 0.00181 0.00268 0.00307
Re3 -0.00273 -0.00438 0.00216
Re4 0.00396 0.00256 -0.00083
Re5 -0.00245 -0.00324 -0.00182
Re6 -0.00027 -0.00106 -0.00548
Re7 -0.00113 0.00091 0.00533
Re8 0.00242 0.00235 0.00354
Re9 0.01447 -0.00158 -0.00850
Re10 0.00381 0.00154 -0.00370
Re11 -0.00266 -0.00342 -0.00222
Re12 -0.00798 0.01177 -0.01860
Re13 -0.00216 -0.00052 0.00251
Re14 0.00300 0.00132 0.00354
Re15 -0.00070 -0.00447 0.00260
Re16 0.00183 0.00584 -0.00429
Re17 0.01061 0.01739 -0.03171
Re18 0.00262 0.00029 -0.00561
Re19 0.00737 0.01163 -0.00173
Re20 0.00153 0.00259 0.00124
Re21 -0.00504 0.00929 -0.00744
Re22 0.00255 0.00332 -0.00142
Re23 0.00521 0.00860 -0.03669
Re24 0.01275 -0.00362 -0.02135
Re25 -0.00013 0.00071 0.00592
Re26 0.00191 0.00497 0.00213
Re27 -0.00202 -0.00347 0.00356
Re28 -0.00004 0.00536 -0.00047
Re29 -0.00255 -0.00493 -0.00009
Re30 -0.00059 0.00089 -0.00715
Re31 -0.00116 -0.00059 0.00521
Re32 0.00534 0.00733 -0.00605
Re33 -0.00098 -0.00474 0.00255
Re34 -0.00046 0.00491 -0.00317
Re35 -0.00270 -0.00279 -0.00309
Re36 0.00067 -0.00106 -0.00341
Re37 -0.00064 0.00077 0.00591
Re38 0.00357 0.00309 0.00304
Re39 -0.00177 -0.00376 0.00355
Re40 -0.00342 -0.00489 -0.01909
Re41 -0.00314 -0.00221 -0.00154
Re42 0.00086 -0.00100 -0.00674
Re43 0.00629 0.01110 0.00285
Re44 0.00196 0.00647 -0.00532
Re45 -0.00158 -0.00162 0.00235
Re46 0.00019 -0.00222 -0.02507
Re47 -0.00202 -0.00341 -0.00267
Re48 0.00034 0.00034 -0.00461
Au1 0.00112 -0.00021 0.00013
Au2 0.00252 -0.00018 -0.00044
Au3 0.00236 0.00347 -0.00748
Au4 0.00002 -0.00033 -0.00093
Au5 -0.00029 -0.00152 -0.00215
Au6 -0.00299 -0.00071 0.00174
Au7 0.00023 -0.00134 -0.00340
Au8 -0.00353 -0.00013 -0.00165

Re1 moved by 0.01500 -0.00001 0.00000
Co1 0.01546 -0.00173 -0.01082
Co2 0.00086 -0.00025 -0.00136
Co3 -0.00098 -0.00073 0.00186
Co4 0.00225 0.00075 -0.00255
Co5 0.01077 0.01417 0.00136
Co6 0.00161 -0.00208 0.00120
Co7 0.00038 -0.00070 0.00110
Co8 0.00034 -0.00128 -0.00124
Re1 -0.30042 -0.00116 -0.02011
Re2 0.00036 0.00857 0.00347
Re3 0.06315 0.01416 0.01891
Re4 0.00668 0.00442 -0.00436
Re5 -0.00328 0.00027 -0.00460
Re6 0.00865 -0.00041 -0.00836
Re7 0.00076 0.00560 -0.00288
Re8 0.00444 0.00184 0.00076
Re9 -0.00091 -0.00545 0.00411
Re10 0.01153 0.00083 -0.00103
Re11 0.00456 -0.00463 0.00918
Re12 -0.00023 0.00399 -0.00065
Re13 0.01296 -0.01017 0.00779
Re14 0.05497 0.01310 -0.00923
Re15 -0.00371 0.00317 0.00203
Re16 0.00040 0.00596 -0.00343
Re17 -0.00379 -0.00115 -0.00389
Re18 0.00997 0.00188 -0.00265
Re19 -0.00113 0.00059 0.00475
Re20 0.00345 0.00116 0.00103
Re21 -0.00001 -0.00291 0.00448
Re22 0.01552 -0.01022 -0.00694
Re23 0.01130 -0.01791 0.00370
Re24 -0.00935 0.00859 -0.00502
Re25 0.00761 0.00213 0.00458
Re26 0.00749 -0.02748 0.00833
Re27 -0.00753 -0.00133 0.00465
Re28 0.00193 0.00779 -0.00115
Re29 0.00237 -0.00389 0.00591
Re30 -0.00347 -0.00277 -0.00668
Re31 0.00072 0.00623 0.00881
Re32 0.00530 0.00333 0.00347
Re33 -0.00091 -0.00660 0.00215
Re34 0.00612 0.01200 -0.01696
Re35 0.00610 -0.00782 -0.00266
Re36 -0.00973 0.00769 -0.00232
Re37 0.01337 -0.00816 0.00147
Re38 -0.00406 0.00639 0.00170
Re39 -0.00574 -0.01683 0.00161
Re40 0.00045 0.00446 -0.00298
Re41 -0.00350 -0.00346 -0.00305
Re42 -0.00206 -0.00517 -0.00548
Re43 -0.00166 0.00098 0.00441
Re44 0.00298 0.00160 0.00369
Re45 0.00011 -0.00273 0.00055
Re46 0.01269 -0.00001 0.00142
Re47 0.00932 -0.00800 -0.00721
Re48 -0.00156 0.00373 -0.00472
Au1 0.01742 0.02901 0.00131
Au2 0.00221 -0.00007 -0.00040
Au3 0.00302 0.00008 0.00050
Au4 -0.00039 -0.00016 -0.00098
Au5 -0.00124 0.00016 -0.00097
Au6 -0.00154 -0.00036 -0.00063
Au7 0.00203 -0.00162 -0.00003
Au8 0.02558 -0.01736 0.02507

Re1 moved by -0.01500 0.00001 0.00000
Co1 -0.01451 0.00369 0.00860
Co2 -0.00278 0.00233 -0.00058
Co3 0.00098 -0.00138 0.00123
Co4 -0.00233 0.00132 -0.00057
Co5 -0.01119 -0.01710 0.00027
Co6 0.00038 -0.00001 0.00067
Co7 0.00199 0.00015 0.00128
Co8 -0.00268 0.00177 -0.00118
Re1 0.30091 -0.00265 0.03152
Re2 0.00489 -0.00273 0.00170
Re3 -0.06289 -0.02377 -0.01169
Re4 -0.00216 0.00364 -0.00153
Re5 -0.00175 -0.00601 -0.00058
Re6 -0.00911 -0.00143 -0.00244
Re7 -0.00302 -0.00437 0.00952
Re8 0.00004 0.00385 0.00435
Re9 -0.00335 -0.00167 0.00202
Re10 -0.00735 0.00642 -0.00516
Re11 -0.01008 -0.00203 -0.01356
Re12 0.00253 -0.00300 -0.00609
Re13 -0.01685 0.01112 0.00357
Re14 -0.05369 -0.00899 0.01691
Re15 0.00017 -0.01056 0.00547
Re16 0.00295 0.00140 -0.00397
Re17 -0.00082 -0.00461 -0.00309
Re18 -0.00594 -0.00303 -0.00884
Re19 0.00004 -0.00111 0.00459
Re20 0.00102 0.00507 0.00253
Re21 -0.00507 -0.00409 0.00003
Re22 -0.01094 0.01688 0.00310
Re23 -0.01550 0.01147 -0.00714
Re24 0.01045 -0.00803 -0.00425
Re25 -0.00708 -0.00021 0.00621
Re26 -0.00253 0.03561 -0.00565
Re27 0.00289 -0.00654 0.00079
Re28 0.00283 0.00211 -0.00452
Re29 -0.00693 -0.00556 -0.00868
Re30 0.00268 0.00523 -0.00568
Re31 -0.00295 -0.00725 -0.00190
Re32 -0.00019 0.00352 0.00106
Re33 -0.00316 -0.00300 0.00283
Re34 -0.00162 -0.00250 0.01212
Re35 -0.01056 0.00203 -0.00256
Re36 0.01200 -0.00896 -0.00425
Re37 -0.01481 0.00910 0.00943
Re38 0.00877 -0.00075 0.00516
Re39 0.00142 0.00994 0.00540
Re40 0.00367 0.00327 -0.00360
Re41 -0.00211 -0.00089 -0.00313
Re42 0.00326 0.00437 -0.00536
Re43 0.00027 -0.00240 0.00402
Re44 0.00094 0.00479 0.00029
Re45 -0.00493 -0.00360 0.00347
Re46 -0.00771 0.00708 -0.00602
Re47 -0.01336 0.00156 0.00320
Re48 0.00292 -0.00228 -0.00369
Au1 -0.01497 -0.02838 0.00059
Au2 0.00272 -0.00099 0.00080
Au3 -0.00283 0.00018 0.00093
Au4 0.00017 -0.00010 -0.00057
Au5 -0.00078 0.00043 -0.00090
Au6 -0.00341 0.00147 0.00022
Au7 0.00077 0.00156 0.00082
Au8 -0.02974 0.01865 -0.02752

Re1 moved by -0.00662 0.01346 0.00000
Co1 -0.00829 0.01097 0.00813
Co2 -0.00285 0.00216 -0.00087
Co3 0.00075 -0.00218 0.00114
Co4 -0.00196 0.00214 -0.00227
Co5 0.00821 0.01488 0.00232
Co6 -0.00018 -0.00108 0.00040
Co7 0.00127 -0.00060 0.00139
Co8 -0.00293 0.00098 -0.00113
Re1 0.13339 -0.27910 0.04559
Re2 0.00975 -0.00131 0.00122
Re3 -0.02603 -0.01435 -0.00531
Re4 -0.00016 0.00584 -0.00277
Re5 0.00047 -0.00212 -0.00574
Re6 -0.00264 -0.00532 -0.00533
Re7 0.00458 0.00456 -0.00327
Re8 0.00054 0.00442 0.00307
Re9 -0.00352 -0.00083 0.00132
Re10 -0.00495 0.01053 -0.00163
Re11 -0.00587 0.00266 0.00626
Re12 0.00507 -0.00174 -0.00489
Re13 -0.01775 0.00939 0.00429
Re14 -0.01120 -0.00653 0.00640
Re15 0.00274 -0.00773 0.00519
Re16 0.00129 0.00172 -0.00313
Re17 -0.00057 -0.00367 -0.00338
Re18 -0.00257 -0.00523 -0.00661
Re19 0.00164 -0.00028 0.00375
Re20 0.00136 0.00561 0.00329
Re21 -0.00505 -0.00409 0.00097
Re22 -0.00597 0.01085 0.00264
Re23 -0.01037 0.00466 -0.00562
Re24 0.01245 -0.00599 -0.00405
Re25 -0.00322 0.00740 0.00593
Re26 -0.01922 0.08592 -0.02374
Re27 0.00526 -0.00264 0.00101
Re28 0.00517 0.00568 -0.00216
Re29 -0.00218 0.00112 0.00895
Re30 -0.00258 0.00924 -0.00208
Re31 0.00344 0.00301 0.00903
Re32 0.00050 0.00369 0.00213
Re33 -0.00361 -0.00267 0.00382
Re34 0.00328 0.01291 -0.02166
Re35 -0.00944 0.00375 -0.00294
Re36 0.01343 -0.00649 -0.00403
Re37 -0.01605 0.00967 0.01021
Re38 0.00871 0.00297 0.00464
Re39 -0.00382 0.04047 0.00838
Re40 0.00426 0.00300 -0.00388
Re41 -0.00041 -0.00177 -0.00379
Re42 -0.00226 0.00785 -0.00768
Re43 0.00030 -0.00087 0.00408
Re44 0.00089 0.00561 -0.00039
Re45 -0.00433 -0.00233 0.00257
Re46 -0.01768 0.00922 -0.00723
Re47 -0.02176 0.00277 0.00490
Re48 0.00349 0.00070 -0.00218
Au1 0.01990 0.02860 0.00155
Au2 0.00290 -0.00067 0.00003
Au3 -0.00095 0.00006 0.00105
Au4 -0.00041 -0.00030 -0.00056
Au5 -0.00038 0.00030 -0.00095
Au6 -0.00359 0.00234 -0.00038
Au7 -0.00073 0.00359 0.00137
Au8 -0.02957 0.01866 -0.02737

Re1 moved by 0.00662 -0.01346 0.00000
Co1 0.00919 -0.00888 -0.01028
Co2 0.00084 -0.00009 -0.00104
Co3 -0.00074 0.00007 0.00196
Co4 0.00202 -0.00005 -0.00081
Co5 -0.00873 -0.01759 -0.00073
Co6 0.00218 -0.00101 0.00148
Co7 0.00112 0.00005 0.00100
Co8 0.00058 -0.00040 -0.00131
Re1 -0.13311 0.27636 -0.03415
Re2 -0.00480 0.00718 0.00377
Re3 0.02260 0.00473 0.01139
Re4 0.00458 0.00238 -0.00313
Re5 -0.00549 -0.00363 0.00057
Re6 0.00213 0.00354 -0.00537
Re7 -0.00677 -0.00335 0.00980
Re8 0.00387 0.00122 0.00216
Re9 -0.00067 -0.00627 0.00484
Re10 0.00927 -0.00340 -0.00456
Re11 0.00084 -0.00965 -0.01087
Re12 -0.00275 0.00275 -0.00191
Re13 0.01392 -0.00841 0.00707
Re14 0.01590 0.01092 0.00007
Re15 -0.00594 0.00034 0.00212
Re16 0.00211 0.00557 -0.00429
Re17 -0.00408 -0.00207 -0.00360
Re18 0.00670 0.00406 -0.00469
Re19 -0.00277 -0.00024 0.00555
Re20 0.00305 0.00061 0.00028
Re21 -0.00005 -0.00282 0.00365
Re22 0.01080 -0.00439 -0.00665
Re23 0.00587 -0.01085 0.00194
Re24 -0.01139 0.00652 -0.00520
Re25 0.00386 -0.00549 0.00486
Re26 0.02615 -0.08192 0.02806
Re27 -0.00982 -0.00557 0.00463
Re28 -0.00040 0.00419 -0.00351
Re29 -0.00242 -0.01045 -0.01183
Re30 0.00187 -0.00692 -0.01049
Re31 -0.00570 -0.00399 -0.00206
Re32 0.00455 0.00324 0.00238
Re33 -0.00049 -0.00692 0.00106
Re34 0.00039 -0.00298 0.01697
Re35 0.00489 -0.00949 -0.00227
Re36 -0.01117 0.00523 -0.00252
Re37 0.01466 -0.00871 0.00069
Re38 -0.00418 0.00292 0.00238
Re39 -0.00183 -0.04463 -0.00047
Re40 -0.00009 0.00473 -0.00268
Re41 -0.00530 -0.00252 -0.00237
Re42 0.00342 -0.00865 -0.00330
Re43 -0.00168 -0.00059 0.00440
Re44 0.00307 0.00084 0.00427
Re45 -0.00050 -0.00407 0.00142
Re46 0.02306 -0.00230 0.00283
Re47 0.01745 -0.00906 -0.00873
Re48 -0.00210 0.00070 -0.00622
Au1 -0.01702 -0.02809 0.00034
Au2 0.00202 -0.00040 0.00037
Au3 0.00115 0.00018 0.00054
Au4 0.00021 0.00005 -0.00099
Au5 -0.00165 0.00026 -0.00091
Au6 -0.00133 -0.00137 0.00001
Au7 0.00356 -0.00373 -0.00074
Au8 0.02507 -0.01768 0.02482

Re1 moved by -0.00393 -0.00635 0.01301
Co1 -0.01713 0.00703 0.01229
Co2 -0.00136 0.00077 0.00000
Co3 -0.00016 -0.00057 0.00147
Co4 0.00081 0.00178 -0.00020
Co5 -0.00651 -0.01203 0.00255
Co6 0.00127 -0.00074 0.00330
Co7 0.00150 0.00019 0.00063
Co8 -0.00116 -0.00058 -0.00091
Re1 0.05725 0.15763 -0.25068
Re2 -0.00091 0.00335 0.00264
Re3 0.00370 -0.01341 0.01311
Re4 0.00224 0.00206 0.00436
Re5 -0.00334 -0.00416 0.00046
Re6 -0.00595 0.00013 -0.00610
Re7 -0.01106 -0.01322 0.03211
Re8 -0.00070 0.00342 0.00466
Re9 -0.00427 -0.00534 0.00660
Re10 0.00156 0.00217 -0.00357
Re11 0.00340 0.00620 0.01065
Re12 0.00198 -0.00015 0.00146
Re13 -0.00195 0.00210 0.00767
Re14 -0.04185 0.00615 0.02002
Re15 -0.00195 -0.00532 0.00374
Re16 -0.00009 0.00394 -0.00475
Re17 -0.00116 -0.00475 -0.00341
Re18 0.00401 0.00203 -0.00833
Re19 -0.00102 -0.00019 0.00664
Re20 0.00380 0.00390 0.00388
Re21 -0.00069 -0.00389 0.00364
Re22 -0.00051 0.00549 -0.00387
Re23 -0.00356 0.00008 -0.00420
Re24 -0.00074 0.00000 -0.00382
Re25 -0.00163 -0.00288 0.00615
Re26 0.02769 -0.04799 0.02295
Re27 -0.00385 -0.00566 0.00287
Re28 0.00188 0.00490 -0.00341
Re29 -0.00155 -0.00433 0.00740
Re30 0.00172 0.00313 -0.00946
Re31 0.00213 0.00463 0.02197
Re32 0.00188 0.00539 0.00380
Re33 -0.00332 -0.00347 0.00316
Re34 -0.01283 -0.02431 0.05769
Re35 -0.00411 -0.00595 0.00010
Re36 0.00061 -0.00211 -0.00310
Re37 0.00285 -0.00135 0.00580
Re38 0.00280 0.00054 0.00355
Re39 -0.01224 -0.00301 0.01545
Re40 0.00363 0.00362 -0.00362
Re41 -0.00497 0.00035 -0.00278
Re42 0.00355 -0.00559 -0.00596
Re43 -0.00063 -0.00186 0.00590
Re44 0.00301 0.00118 0.00379
Re45 -0.00280 -0.00683 0.00504
Re46 0.00784 0.00151 -0.00248
Re47 0.00156 -0.00219 -0.00473
Re48 0.00022 -0.00070 -0.00152
Au1 -0.01717 -0.03095 -0.00018
Au2 0.00235 -0.00028 0.00060
Au3 -0.00079 0.00020 0.00022
Au4 -0.00044 0.00025 -0.00072
Au5 -0.00040 -0.00005 -0.00084
Au6 -0.00203 -0.00001 0.00093
Au7 0.00238 -0.00155 -0.00085
Au8 0.02720 -0.01870 0.02021

Re1 moved by 0.00393 0.00635 -0.01301
Co1 0.01785 -0.00495 -0.01414
Co2 -0.00058 0.00134 -0.00189
Co3 0.00027 -0.00157 0.00157
Co4 -0.00098 0.00027 -0.00289
Co5 0.00615 0.00933 -0.00083
Co6 0.00079 -0.00124 -0.00123
Co7 0.00080 -0.00068 0.00175
Co8 -0.00119 0.00121 -0.00151
Re1 -0.05521 -0.15897 0.25912
Re2 0.00599 0.00246 0.00253
Re3 -0.00838 0.00339 -0.00734
Re4 0.00293 0.00664 -0.01203
Re5 -0.00156 -0.00136 -0.00570
Re6 0.00569 -0.00200 -0.00457
Re7 0.00913 0.01469 -0.02603
Re8 0.00521 0.00227 0.00038
Re9 0.00006 -0.00180 -0.00055
Re10 0.00261 0.00485 -0.00274
Re11 -0.00785 -0.01205 -0.01396
Re12 0.00051 0.00109 -0.00813
Re13 -0.00224 -0.00092 0.00363
Re14 0.04576 -0.00137 -0.01363
Re15 -0.00147 -0.00211 0.00375
Re16 0.00346 0.00343 -0.00278
Re17 -0.00354 -0.00099 -0.00357
Re18 -0.00002 -0.00315 -0.00307
Re19 -0.00007 -0.00035 0.00280
Re20 0.00062 0.00232 -0.00032
Re21 -0.00441 -0.00311 0.00086
Re22 0.00526 0.00086 -0.00010
Re23 -0.00080 -0.00629 0.00062
Re24 0.00182 0.00055 -0.00555
Re25 0.00222 0.00488 0.00466
Re26 -0.02187 0.05579 -0.02023
Re27 -0.00074 -0.00240 0.00276
Re28 0.00288 0.00498 -0.00218
Re29 -0.00294 -0.00528 -0.01047
Re30 -0.00242 -0.00070 -0.00299
Re31 -0.00454 -0.00592 -0.01526
Re32 0.00322 0.00155 0.00066
Re33 -0.00082 -0.00617 0.00174
Re34 0.01504 0.03115 -0.05711
Re35 -0.00043 0.00006 -0.00515
Re36 0.00165 0.00089 -0.00355
Re37 -0.00389 0.00216 0.00498
Re38 0.00180 0.00527 0.00346
Re39 0.00789 -0.00471 -0.00864
Re40 0.00048 0.00410 -0.00300
Re41 -0.00068 -0.00474 -0.00342
Re42 -0.00257 0.00500 -0.00490
Re43 -0.00079 0.00046 0.00264
Re44 0.00089 0.00528 0.00005
Re45 -0.00203 0.00048 -0.00117
Re46 -0.00277 0.00546 -0.00210
Re47 -0.00556 -0.00416 0.00079
Re48 0.00094 0.00227 -0.00666
Au1 0.01982 0.03148 0.00254
Au2 0.00257 -0.00079 -0.00030
Au3 0.00094 0.00008 0.00131
Au4 0.00025 -0.00051 -0.00084
Au5 -0.00163 0.00064 -0.00102
Au6 -0.00293 0.00092 -0.00128
Au7 0.00049 0.00138 0.00160
Au8 -0.03111 0.01938 -0.02137

Re2 moved by 0.01500 -0.00001 0.00000
Co1 0.00024 0.00058 -0.00195
Co2 0.00399 0.00831 -0.01159
Co3 0.00083 -0.00132 0.00198
Co4 -0.00075 -0.00159 -0.00283
Co5 0.00012 -0.00151 0.00170
Co6 0.00144 -0.00109 0.00094
Co7 0.00152 -0.00077 0.00187
Co8 -0.00004 0.00198 -0.00011
Re1 -0.00200 0.00569 0.00492
Re2 -0.30343 -0.00287 -0.00150
Re3 0.01330 -0.00448 0.00535
Re4 0.00590 0.00400 0.00000
Re5 -0.00288 -0.00710 0.00254
Re6 0.00356 -0.00166 -0.00883
Re7 0.00127 -0.00057 0.00358
Re8 0.00367 0.00840 0.00908
Re9 -0.00289 -0.00376 0.00231
Re10 0.02186 0.00095 -0.03163
Re11 -0.00880 0.00669 -0.00897
Re12 0.00953 -0.00387 -0.00528
Re13 -0.00877 0.00436 0.00653
Re14 0.01615 -0.00427 0.00540
Re15 0.00698 -0.01452 -0.00124
Re16 0.00231 0.00365 -0.00483
Re17 -0.00044 -0.00619 -0.00861
Re18 0.00034 0.00102 -0.00822
Re19 0.00110 -0.00023 0.00792
Re20 0.00185 0.00458 0.00313
Re21 -0.00484 -0.00357 0.00299
Re22 0.02600 -0.01256 0.02730
Re23 -0.01516 0.00003 0.00016
Re24 0.01026 -0.01612 -0.00447
Re25 -0.00272 -0.00463 0.02204
Re26 0.01546 0.01668 0.00163
Re27 0.01741 0.01922 0.00107
Re28 0.00355 0.00431 -0.00284
Re29 -0.00066 -0.00648 -0.00110
Re30 -0.00111 0.00422 -0.00604
Re31 0.00129 -0.00036 -0.00018
Re32 0.00409 0.00619 0.00096
Re33 -0.00276 -0.00409 0.00308
Re34 -0.00189 0.00743 -0.00333
Re35 -0.00333 -0.00133 -0.00340
Re36 0.00767 0.00881 0.01968
Re37 0.05304 0.00895 -0.02498
Re38 0.01689 -0.00564 0.00161
Re39 0.01727 -0.01071 0.01018
Re40 0.00532 0.00454 -0.00525
Re41 -0.00065 -0.00346 -0.00318
Re42 -0.00089 0.00094 -0.00371
Re43 0.00041 -0.00188 0.00699
Re44 0.00134 0.00305 0.00079
Re45 -0.00431 -0.00185 0.00035
Re46 -0.00113 0.01064 -0.00295
Re47 0.00244 -0.00127 0.00171
Re48 0.01363 -0.00154 -0.00372
Au1 0.06421 0.00066 0.02252
Au2 0.00314 -0.00061 -0.00056
Au3 0.00634 -0.01989 -0.00672
Au4 0.00067 -0.00023 0.00026
Au5 0.00195 0.00665 -0.01190
Au6 -0.00124 0.00176 0.00116
Au7 0.00229 -0.00029 0.00002
Au8 0.00008 -0.00200 -0.00182

Re2 moved by -0.01500 0.00001 0.00000
Co1 -0.00009 0.00176 0.00029
Co2 -0.00590 -0.00626 0.00977
Co3 -0.00084 -0.00079 0.00111
Co4 0.00065 0.00372 -0.00031
Co5 -0.00028 -0.00097 -0.00011
Co6 0.00057 -0.00096 0.00099
Co7 0.00088 0.00024 0.00054
Co8 -0.00225 -0.00149 -0.00235
Re1 0.00252 -0.00830 0.00742
Re2 0.30917 0.00793 0.00776
Re3 -0.01851 -0.00581 -0.00004
Re4 -0.00143 0.00396 -0.00556
Re5 -0.00210 0.00138 -0.00769
Re6 -0.00423 -0.00025 -0.00186
Re7 -0.00348 0.00180 0.00299
Re8 0.00076 -0.00285 -0.00394
Re9 -0.00132 -0.00337 0.00385
Re10 -0.01946 0.00724 0.02698
Re11 0.00360 -0.01362 0.00459
Re12 -0.00735 0.00475 -0.00157
Re13 0.00490 -0.00331 0.00485
Re14 -0.01025 0.00834 0.00078
Re15 -0.01018 0.00706 0.00859
Re16 0.00103 0.00376 -0.00260
Re17 -0.00420 0.00045 0.00164
Re18 0.00380 -0.00218 -0.00313
Re19 -0.00227 -0.00024 0.00147
Re20 0.00265 0.00164 0.00040
Re21 -0.00019 -0.00347 0.00154
Re22 -0.01954 0.01759 -0.02967
Re23 0.01075 -0.00625 -0.00362
Re24 -0.00925 0.01690 -0.00487
Re25 0.00273 0.00759 -0.01153
Re26 -0.01119 -0.00718 0.00068
Re27 -0.02168 -0.02599 0.00455
Re28 0.00129 0.00558 -0.00282
Re29 -0.00377 -0.00301 -0.00125
Re30 0.00042 -0.00167 -0.00640
Re31 -0.00359 -0.00062 0.00721
Re32 0.00094 0.00068 0.00338
Re33 -0.00139 -0.00552 0.00186
Re34 0.00605 0.00211 -0.00164
Re35 -0.00115 -0.00441 -0.00186
Re36 -0.00548 -0.00974 -0.02598
Re37 -0.04946 -0.00813 0.03425
Re38 -0.01265 0.01157 0.00532
Re39 -0.02135 0.00306 -0.00350
Re40 -0.00110 0.00317 -0.00138
Re41 -0.00507 -0.00083 -0.00293
Re42 0.00192 -0.00172 -0.00722
Re43 -0.00188 0.00043 0.00144
Re44 0.00266 0.00336 0.00314
Re45 -0.00051 -0.00453 0.00359
Re46 0.00624 -0.00362 -0.00158
Re47 -0.00589 -0.00508 -0.00553
Re48 -0.01208 0.00303 -0.00472
Au1 -0.06687 -0.00131 -0.02249
Au2 0.00179 -0.00049 0.00096
Au3 -0.00615 0.01934 0.00791
Au4 -0.00091 -0.00002 -0.00177
Au5 -0.00407 -0.00603 0.01000
Au6 -0.00369 -0.00065 -0.00154
Au7 0.00056 0.00023 0.00065
Au8 -0.00283 0.00200 0.00099

Re2 moved by -0.00662 0.01346 0.00000
Co1 -0.00026 0.00098 -0.00138
Co2 0.00409 0.00853 -0.01230
Co3 -0.00074 -0.00021 0.00046
Co4 0.00125 0.00229 -0.00029
Co5 -0.00009 -0.00088 0.00063
Co6 0.00014 -0.00082 0.00174
Co7 0.00114 0.00001 0.00118
Co8 -0.00397 -0.00180 -0.00269
Re1 0.00638 -0.00604 0.00790
Re2 0.13224 -0.26839 -0.00698
Re3 -0.00835 0.00906 0.00512
Re4 0.00175 0.00429 -0.00361
Re5 -0.00614 -0.00239 -0.00831
Re6 -0.00237 0.00268 -0.00805
Re7 -0.00219 0.00303 0.00722
Re8 0.00622 0.00659 0.00949
Re9 -0.00158 -0.00373 0.00166
Re10 -0.02444 0.01827 0.02898
Re11 0.00699 -0.01390 0.00020
Re12 -0.00598 0.00615 -0.00498
Re13 0.00417 0.00194 0.00555
Re14 -0.01032 0.01162 0.00072
Re15 -0.01368 0.00917 0.00954
Re16 0.00051 0.00617 -0.00106
Re17 -0.00580 -0.00512 0.00138
Re18 0.00378 -0.00148 -0.00369
Re19 -0.00252 0.00182 0.00530
Re20 0.00220 0.00238 0.00061
Re21 -0.00022 -0.00463 0.00064
Re22 -0.00735 0.01987 -0.02887
Re23 0.00746 -0.00431 -0.00802
Re24 -0.00798 0.01163 -0.00364
Re25 -0.01521 0.04695 -0.02172
Re26 0.00611 0.02186 0.00084
Re27 0.01225 0.02279 0.00116
Re28 0.00163 0.00760 -0.00465
Re29 -0.00467 -0.00336 -0.00122
Re30 0.00283 0.00212 -0.00587
Re31 -0.00275 -0.00002 0.00665
Re32 0.00444 0.00631 0.00011
Re33 -0.00185 -0.00530 0.00310
Re34 0.01022 0.00367 -0.00359
Re35 -0.00221 0.00383 -0.00179
Re36 0.00646 0.00838 0.01816
Re37 -0.00554 -0.00325 0.02319
Re38 -0.00873 0.01292 0.00491
Re39 -0.01711 0.00028 -0.00204
Re40 0.00033 0.00394 -0.00286
Re41 -0.00490 -0.00164 -0.00316
Re42 0.00224 -0.00128 -0.00738
Re43 -0.00200 0.00169 0.00133
Re44 0.00370 0.00345 0.00334
Re45 -0.00127 -0.00552 0.00292
Re46 0.00681 0.00034 -0.00292
Re47 0.00000 -0.00320 -0.00289
Re48 -0.01762 0.00190 -0.00448
Au1 -0.02045 -0.00322 -0.00817
Au2 0.00216 0.00000 0.00142
Au3 -0.02728 0.05737 0.02195
Au4 -0.00189 -0.00042 -0.00186
Au5 0.00291 0.00558 -0.01166
Au6 -0.00192 0.00242 0.00108
Au7 0.00108 0.00047 0.00124
Au8 -0.00212 0.00057 0.00041

Re2 moved by 0.00662 -0.01346 0.00000
Co1 0.00038 0.00136 -0.00027
Co2 -0.00611 -0.00640 0.01049
Co3 0.00074 -0.00195 0.00259
Co4 -0.00136 -0.00016 -0.00285
Co5 -0.00003 -0.00155 0.00092
Co6 0.00183 -0.00121 0.00016
Co7 0.00122 -0.00053 0.00123
Co8 0.00164 0.00231 0.00024
Re1 -0.00575 0.00364 0.00452
Re2 -0.12818 0.27465 0.01323
Re3 0.00333 -0.01949 0.00024
Re4 0.00284 0.00372 -0.00192
Re5 0.00112 -0.00343 0.00321
Re6 0.00193 -0.00470 -0.00262
Re7 0.00002 -0.00185 -0.00055
Re8 -0.00186 -0.00097 -0.00439
Re9 -0.00266 -0.00338 0.00449
Re10 0.02665 -0.01024 -0.03346
Re11 -0.01210 0.00701 -0.00467
Re12 0.00821 -0.00527 -0.00189
Re13 -0.00823 -0.00114 0.00576
Re14 0.01636 -0.00759 0.00545
Re15 0.01034 -0.01652 -0.00202
Re16 0.00285 0.00110 -0.00640
Re17 0.00127 -0.00055 -0.00838
Re18 0.00039 0.00034 -0.00768
Re19 0.00142 -0.00232 0.00397
Re20 0.00221 0.00382 0.00296
Re21 -0.00485 -0.00239 0.00390
Re22 0.01385 -0.01458 0.02639
Re23 -0.01188 -0.00195 0.00460
Re24 0.00913 -0.01092 -0.00565
Re25 0.01388 -0.04109 0.03087
Re26 -0.00176 -0.01235 0.00149
Re27 -0.01591 -0.02981 0.00447
Re28 0.00317 0.00236 -0.00105
Re29 0.00027 -0.00617 -0.00116
Re30 -0.00348 0.00044 -0.00661
Re31 0.00055 -0.00104 0.00020
Re32 0.00062 0.00055 0.00424
Re33 -0.00229 -0.00428 0.00181
Re34 -0.00610 0.00597 -0.00135
Re35 -0.00240 -0.00906 -0.00327
Re36 -0.00410 -0.00948 -0.02455
Re37 0.00551 0.00401 -0.01258
Re38 0.01307 -0.00703 0.00204
Re39 0.01280 -0.00793 0.00859
Re40 0.00379 0.00376 -0.00370
Re41 -0.00080 -0.00266 -0.00296
Re42 -0.00119 0.00049 -0.00355
Re43 0.00067 -0.00315 0.00724
Re44 0.00027 0.00302 0.00055
Re45 -0.00356 -0.00085 0.00102
Re46 -0.00181 0.00662 -0.00168
Re47 -0.00395 -0.00327 -0.00105
Re48 0.01926 -0.00049 -0.00399
Au1 0.02178 0.00235 0.00970
Au2 0.00278 -0.00109 -0.00100
Au3 0.02949 -0.06140 -0.02227
Au4 0.00158 0.00016 0.00026
Au5 -0.00484 -0.00506 0.00975
Au6 -0.00298 -0.00132 -0.00148
Au7 0.00168 -0.00059 -0.00050
Au8 -0.00070 -0.00046 -0.00112

Re2 moved by -0.00393 -0.00635 0.01301
Co1 0.00031 0.00184 0.00034
Co2 -0.01234 -0.01778 0.03277
Co3 0.00077 -0.00060 0.00292
Co4 0.00097 -0.00112 -0.00293
Co5 -0.00056 -0.00104 0.00016
Co6 0.00146 -0.00116 0.00040
Co7 0.00106 0.00007 0.00048
Co8 -0.00385 0.00020 -0.00295
Re1 -0.00068 -0.00307 0.00585
Re2 0.08002 0.12007 -0.25589
Re3 -0.01145 -0.01869 0.00221
Re4 0.00275 0.00435 -0.00100
Re5 0.00374 -0.00449 -0.00095
Re6 -0.00295 -0.00604 -0.00656
Re7 -0.00097 0.00043 0.00470
Re8 0.00671 0.00760 0.01768
Re9 -0.00231 -0.00331 0.00750
Re10 -0.02376 0.01842 0.02537
Re11 -0.00810 -0.00369 -0.00069
Re12 0.00080 0.00125 0.00006
Re13 -0.00263 -0.00126 0.00511
Re14 0.00022 0.00198 0.00416
Re15 0.00283 -0.00890 0.00198
Re16 0.00171 0.00379 -0.00253
Re17 -0.00686 0.00273 -0.00169
Re18 0.00178 -0.00094 -0.00571
Re19 -0.00111 0.00001 0.00690
Re20 0.00213 0.00339 0.00302
Re21 -0.00138 -0.00331 0.00150
Re22 0.02694 -0.01457 0.02143
Re23 0.00138 -0.00831 -0.00071
Re24 -0.00415 0.00723 -0.00733
Re25 0.01315 -0.02086 0.02387
Re26 -0.00506 -0.00775 0.00284
Re27 -0.01640 -0.02321 0.00213
Re28 0.00373 0.00179 -0.00032
Re29 -0.00237 -0.00371 -0.00084
Re30 -0.00318 -0.00436 -0.00586
Re31 -0.00291 -0.00138 0.00537
Re32 -0.00116 -0.00137 0.01073
Re33 -0.00191 -0.00536 0.00666
Re34 0.00226 0.00488 -0.00109
Re35 -0.00195 -0.00460 -0.00205
Re36 0.00914 0.01893 0.03043
Re37 -0.02974 -0.00213 0.02582
Re38 0.00203 0.00069 0.00508
Re39 -0.00979 -0.00061 0.00012
Re40 -0.00093 0.00373 -0.00079
Re41 -0.00233 -0.00199 -0.00262
Re42 0.00081 -0.00138 -0.00621
Re43 -0.00002 -0.00324 0.00677
Re44 0.00281 0.00348 0.00294
Re45 -0.00200 -0.00237 0.00160
Re46 0.00229 0.00402 -0.00137
Re47 -0.00314 -0.00517 -0.00134
Re48 0.00817 -0.00050 -0.00526
Au1 0.00272 -0.00013 -0.00020
Au2 0.00214 0.00030 0.00103
Au3 0.00061 0.00064 -0.00087
Au4 0.00015 0.00030 -0.00010
Au5 -0.01687 -0.02523 0.04840
Au6 -0.00227 0.00061 -0.00060
Au7 0.00104 0.00006 -0.00049
Au8 -0.00149 0.00086 0.00062

Re2 moved by 0.00393 0.00635 -0.01301
Co1 -0.00014 0.00055 -0.00195
Co2 0.00978 0.01889 -0.03281
Co3 -0.00069 -0.00153 0.00021
Co4 -0.00099 0.00319 -0.00019
Co5 0.00040 -0.00130 0.00141
Co6 0.00054 -0.00093 0.00148
Co7 0.00129 -0.00058 0.00190
Co8 0.00142 0.00033 0.00049
Re1 0.00138 0.00065 0.00652
Re2 -0.07729 -0.11796 0.26333
Re3 0.00620 0.00801 0.00294
Re4 0.00185 0.00359 -0.00450
Re5 -0.00893 -0.00121 -0.00412
Re6 0.00235 0.00404 -0.00457
Re7 -0.00123 0.00076 0.00193
Re8 -0.00230 -0.00196 -0.01272
Re9 -0.00190 -0.00380 -0.00167
Re10 0.02710 -0.01052 -0.03093
Re11 0.00263 -0.00303 -0.00393
Re12 0.00137 -0.00035 -0.00663
Re13 -0.00137 0.00239 0.00622
Re14 0.00530 0.00235 0.00200
Re15 -0.00633 0.00169 0.00551
Re16 0.00159 0.00357 -0.00484
Re17 0.00238 -0.00861 -0.00523
Re18 0.00232 -0.00012 -0.00568
Re19 -0.00003 -0.00054 0.00248
Re20 0.00236 0.00279 0.00055
Re21 -0.00368 -0.00367 0.00305
Re22 -0.02107 0.02047 -0.02482
Re23 -0.00546 0.00184 -0.00291
Re24 0.00512 -0.00651 -0.00197
Re25 -0.01302 0.02383 -0.01366
Re26 0.00945 0.01738 -0.00043
Re27 0.01241 0.01611 0.00333
Re28 0.00103 0.00824 -0.00542
Re29 -0.00204 -0.00579 -0.00148
Re30 0.00257 0.00702 -0.00662
Re31 0.00051 0.00034 0.00170
Re32 0.00620 0.00826 -0.00617
Re33 -0.00225 -0.00428 -0.00158
Re34 0.00199 0.00475 -0.00390
Re35 -0.00250 -0.00120 -0.00320
Re36 -0.00643 -0.01928 -0.03583
Re37 0.02981 0.00312 -0.01544
Re38 0.00268 0.00490 0.00192
Re39 0.00588 -0.00721 0.00657
Re40 0.00521 0.00397 -0.00591
Re41 -0.00337 -0.00229 -0.00346
Re42 0.00033 0.00060 -0.00471
Re43 -0.00130 0.00167 0.00191
Re44 0.00114 0.00294 0.00099
Re45 -0.00279 -0.00399 0.00237
Re46 0.00278 0.00308 -0.00320
Re47 -0.00095 -0.00132 -0.00262
Re48 -0.00660 0.00191 -0.00317
Au1 -0.00081 -0.00043 0.00193
Au2 0.00276 -0.00133 -0.00054
Au3 -0.00034 -0.00049 0.00225
Au4 -0.00040 -0.00055 -0.00148
Au5 0.01624 0.02802 -0.05469
Au6 -0.00266 0.00045 0.00024
Au7 0.00181 -0.00013 0.00118
Au8 -0.00132 -0.00078 -0.00139

Re3 moved by 0.01500 -0.00001 0.00000
Co1 0.00388 0.00324 0.00285
Co2 0.00259 0.00739 0.00934
Co3 0.00034 -0.00136 0.00155
Co4 0.00059 0.00266 -0.00249
Co5 0.00105 -0.00088 0.00109
Co6 0.00193 -0.00138 -0.00007
Co7 0.00222 -0.00076 0.00162
Co8 -0.00177 -0.00294 -0.00014
Re1 0.06083 0.00264 0.03320
Re2 0.01864 0.00445 -0.00231
Re3 -0.32231 -0.00485 0.01970
Re4 0.00313 0.00209 0.00305
Re5 -0.00143 -0.00321 -0.00080
Re6 0.00504 0.00091 -0.00596
Re7 0.00097 0.00076 -0.00021
Re8 0.00126 0.00302 0.00298
Re9 -0.00068 0.00222 -0.00464
Re10 -0.01098 0.00799 -0.00564
Re11 0.02044 -0.01761 -0.02999
Re12 0.00747 0.00745 -0.02020
Re13 0.00233 -0.01272 -0.01245
Re14 0.01964 -0.00276 -0.00263
Re15 0.01276 -0.01284 0.00659
Re16 0.00140 -0.00079 -0.00978
Re17 0.00042 -0.00287 -0.00637
Re18 0.00036 0.00022 -0.00719
Re19 0.00175 -0.00131 0.00462
Re20 0.00029 0.00432 0.00347
Re21 -0.00279 -0.00398 0.00306
Re22 -0.00291 0.01149 0.00471
Re23 0.02085 -0.00415 0.02682
Re24 0.01009 -0.01667 -0.00415
Re25 -0.00619 0.00442 0.00387
Re26 0.01996 0.03762 0.00033
Re27 0.01135 0.00685 0.00436
Re28 0.00492 0.00382 -0.00379
Re29 0.00082 -0.00362 0.00104
Re30 -0.00081 0.00411 -0.00553
Re31 -0.00045 -0.00171 0.00087
Re32 0.00118 0.00320 0.00157
Re33 -0.00104 -0.00237 0.00386
Re34 0.00607 0.00669 -0.00387
Re35 -0.00630 0.00420 -0.00138
Re36 0.00931 -0.00390 -0.00186
Re37 -0.00282 0.00600 0.00610
Re38 0.01158 -0.00835 0.00870
Re39 0.01130 -0.00843 0.00164
Re40 0.00359 0.00259 -0.00322
Re41 -0.00171 -0.00467 -0.00405
Re42 -0.00090 0.00172 -0.00367
Re43 0.00184 -0.00121 0.00664
Re44 0.00008 0.00273 0.00054
Re45 -0.00277 -0.00154 0.00106
Re46 0.00165 0.00472 -0.00140
Re47 -0.00667 -0.00048 -0.00150
Re48 0.01350 -0.00186 -0.00552
Au1 0.00659 -0.02018 0.00897
Au2 0.00284 -0.00064 -0.00015
Au3 0.06561 0.00147 -0.02007
Au4 0.00053 -0.00062 -0.00158
Au5 -0.00136 0.00039 -0.00085
Au6 -0.00124 0.00127 -0.00144
Au7 0.00204 -0.00022 -0.00041
Au8 0.00010 -0.00180 0.00115

Re3 moved by -0.01500 0.00001 0.00000
Co1 -0.00370 -0.00086 -0.00451
Co2 -0.00459 -0.00531 -0.01114
Co3 -0.00030 -0.00076 0.00154
Co4 -0.00071 -0.00050 -0.00068
Co5 -0.00119 -0.00158 0.00048
Co6 0.00011 -0.00069 0.00196
Co7 0.00015 0.00028 0.00074
Co8 -0.00056 0.00345 -0.00231
Re1 -0.06521 -0.00515 -0.02267
Re2 -0.01317 0.00184 0.00714
Re3 0.31683 -0.00412 -0.01298
Re4 0.00155 0.00579 -0.00856
Re5 -0.00369 -0.00260 -0.00430
Re6 -0.00535 -0.00269 -0.00467
Re7 -0.00316 0.00040 0.00682
Re8 0.00316 0.00276 0.00221
Re9 -0.00354 -0.00922 0.01066
Re10 0.01520 -0.00089 -0.00041
Re11 -0.02706 0.01191 0.02712
Re12 -0.00525 -0.00659 0.01357
Re13 -0.00561 0.01272 0.02357
Re14 -0.01405 0.00707 0.00890
Re15 -0.01570 0.00530 0.00081
Re16 0.00178 0.00808 0.00237
Re17 -0.00487 -0.00292 -0.00065
Re18 0.00384 -0.00134 -0.00422
Re19 -0.00286 0.00076 0.00464
Re20 0.00418 0.00190 0.00005
Re21 -0.00230 -0.00301 0.00154
Re22 0.00785 -0.00520 -0.00854
Re23 -0.02356 -0.00305 -0.02886
Re24 -0.00877 0.01698 -0.00519
Re25 0.00662 -0.00257 0.00684
Re26 -0.01605 -0.02962 0.00211
Re27 -0.01597 -0.01475 0.00118
Re28 -0.00014 0.00611 -0.00180
Re29 -0.00527 -0.00597 -0.00352
Re30 0.00009 -0.00166 -0.00693
Re31 -0.00171 0.00069 0.00600
Re32 0.00390 0.00371 0.00286
Re33 -0.00310 -0.00718 0.00109
Re34 -0.00228 0.00283 -0.00093
Re35 0.00182 -0.00992 -0.00377
Re36 -0.00704 0.00285 -0.00474
Re37 0.00193 -0.00514 0.00474
Re38 -0.00712 0.01423 -0.00179
Re39 -0.01565 0.00090 0.00495
Re40 0.00061 0.00510 -0.00332
Re41 -0.00405 0.00041 -0.00210
Re42 0.00197 -0.00244 -0.00725
Re43 -0.00321 -0.00025 0.00189
Re44 0.00391 0.00369 0.00336
Re45 -0.00208 -0.00488 0.00291
Re46 0.00340 0.00227 -0.00319
Re47 0.00276 -0.00585 -0.00247
Re48 -0.01235 0.00329 -0.00289
Au1 -0.00453 0.02031 -0.00738
Au2 0.00206 -0.00043 0.00055
Au3 -0.06066 -0.00106 0.01987
Au4 -0.00080 0.00040 0.00009
Au5 -0.00063 0.00023 -0.00102
Au6 -0.00369 -0.00022 0.00101
Au7 0.00073 0.00018 0.00117
Au8 -0.00294 0.00197 -0.00197

Re3 moved by -0.00662 0.01346 0.00000
Co1 0.00059 0.00596 0.00311
Co2 0.00266 0.00764 0.00896
Co3 -0.00049 -0.00093 0.00096
Co4 -0.00226 -0.00077 -0.00056
Co5 -0.00085 -0.00100 -0.00013
Co6 0.00010 -0.00039 0.00154
Co7 0.00069 0.00043 0.00068
Co8 -0.00024 0.00164 -0.00195
Re1 -0.01110 -0.00407 -0.01034
Re2 -0.00379 0.01717 -0.00204
Re3 0.13850 -0.29796 0.01831
Re4 -0.00177 0.00117 -0.00947
Re5 -0.00363 -0.00036 -0.00571
Re6 -0.00103 0.00394 -0.00477
Re7 -0.00308 0.00229 0.00317
Re8 0.00243 0.00236 0.00305
Re9 0.00230 0.00052 -0.00489
Re10 0.01378 0.00185 0.00458
Re11 -0.01350 0.01403 0.02461
Re12 0.00419 0.00891 -0.02007
Re13 -0.02468 0.06367 0.03616
Re14 -0.01063 0.00450 0.00761
Re15 -0.01278 0.00642 0.00156
Re16 -0.00078 0.00380 0.00193
Re17 -0.00317 -0.00183 -0.00220
Re18 0.00454 -0.00123 -0.00326
Re19 -0.00135 0.00135 0.00142
Re20 0.00306 0.00105 0.00048
Re21 -0.00107 -0.00327 0.00131
Re22 0.01114 -0.00691 -0.00359
Re23 -0.02547 0.01053 -0.03111
Re24 -0.00663 0.01113 -0.00548
Re25 0.00649 0.00173 0.00639
Re26 0.02062 0.03645 0.00053
Re27 0.00250 0.01344 0.00377
Re28 0.00025 0.00572 -0.00258
Re29 -0.00450 -0.00405 -0.00191
Re30 0.00237 0.00195 -0.00482
Re31 -0.00286 0.00186 0.00661
Re32 0.00352 0.00214 0.00109
Re33 0.00024 -0.00319 0.00336
Re34 0.00333 0.00456 -0.00164
Re35 0.00204 -0.00573 -0.00131
Re36 -0.00647 0.00545 -0.00242
Re37 0.00617 -0.00357 0.00450
Re38 -0.01159 0.01654 -0.00302
Re39 -0.01708 0.00432 0.00566
Re40 0.00006 0.00534 -0.00370
Re41 -0.00277 0.00146 -0.00092
Re42 0.00201 -0.00176 -0.00695
Re43 -0.00202 -0.00088 0.00198
Re44 0.00366 0.00251 0.00385
Re45 -0.00295 -0.00370 0.00256
Re46 0.00258 0.00666 -0.00539
Re47 0.00620 -0.00288 -0.00084
Re48 -0.01738 0.00235 -0.00329
Au1 -0.02675 0.06142 -0.02113
Au2 0.00230 -0.00061 -0.00004
Au3 -0.01848 -0.00365 0.00735
Au4 -0.00345 0.00096 0.00111
Au5 -0.00087 0.00024 -0.00091
Au6 -0.00198 0.00233 -0.00134
Au7 0.00088 0.00057 0.00084
Au8 -0.00173 0.00039 -0.00128

Re3 moved by 0.00662 -0.01346 0.00000
Co1 -0.00044 -0.00354 -0.00477
Co2 -0.00461 -0.00555 -0.01071
Co3 0.00055 -0.00123 0.00212
Co4 0.00220 0.00293 -0.00257
Co5 0.00076 -0.00142 0.00172
Co6 0.00194 -0.00163 0.00030
Co7 0.00164 -0.00093 0.00174
Co8 -0.00207 -0.00117 -0.00051
Re1 0.01048 0.00170 0.02254
Re2 0.00905 -0.01080 0.00683
Re3 -0.14267 0.28823 -0.01143
Re4 0.00633 0.00663 0.00390
Re5 -0.00149 -0.00531 0.00057
Re6 0.00053 -0.00557 -0.00585
Re7 0.00081 -0.00113 0.00336
Re8 0.00205 0.00336 0.00214
Re9 -0.00643 -0.00757 0.01092
Re10 -0.00962 0.00533 -0.01060
Re11 0.00677 -0.01988 -0.02764
Re12 -0.00209 -0.00799 0.01341
Re13 0.02304 -0.06746 -0.02673
Re14 0.01645 -0.00024 -0.00152
Re15 0.00971 -0.01387 0.00588
Re16 0.00400 0.00362 -0.00934
Re17 -0.00142 -0.00401 -0.00478
Re18 -0.00034 0.00012 -0.00812
Re19 0.00021 -0.00183 0.00795
Re20 0.00142 0.00515 0.00303
Re21 -0.00398 -0.00378 0.00326
Re22 -0.00628 0.01323 -0.00029
Re23 0.02291 -0.01765 0.02920
Re24 0.00783 -0.01074 -0.00383
Re25 -0.00596 0.00032 0.00430
Re26 -0.01737 -0.02791 0.00192
Re27 -0.00714 -0.02127 0.00177
Re28 0.00453 0.00423 -0.00303
Re29 0.00016 -0.00553 -0.00052
Re30 -0.00312 0.00051 -0.00761
Re31 0.00060 -0.00288 0.00039
Re32 0.00158 0.00479 0.00335
Re33 -0.00436 -0.00636 0.00157
Re34 0.00084 0.00506 -0.00338
Re35 -0.00640 0.00006 -0.00388
Re36 0.00873 -0.00648 -0.00417
Re37 -0.00722 0.00422 0.00640
Re38 0.01620 -0.01089 0.01009
Re39 0.01265 -0.01176 0.00088
Re40 0.00412 0.00234 -0.00282
Re41 -0.00299 -0.00582 -0.00530
Re42 -0.00097 0.00105 -0.00398
Re43 0.00059 -0.00046 0.00646
Re44 0.00033 0.00390 0.00003
Re45 -0.00180 -0.00269 0.00141
Re46 0.00259 -0.00007 0.00096
Re47 -0.01014 -0.00359 -0.00308
Re48 0.01845 -0.00089 -0.00516
Au1 0.02681 -0.05762 0.02123
Au2 0.00263 -0.00047 0.00047
Au3 0.01934 0.00433 -0.00613
Au4 0.00334 -0.00121 -0.00274
Au5 -0.00110 0.00037 -0.00097
Au6 -0.00297 -0.00127 0.00093
Au7 0.00190 -0.00074 -0.00016
Au8 -0.00107 -0.00031 0.00059

Re3 moved by -0.00393 -0.00635 0.01301
Co1 0.00372 0.00647 0.01712
Co2 0.00197 0.00462 0.01136
Co3 0.00021 -0.00101 0.00149
Co4 0.00342 0.00147 -0.00281
Co5 -0.00023 -0.00082 0.00104
Co6 0.00084 -0.00188 0.00155
Co7 0.00038 -0.00073 0.00150
Co8 -0.00240 0.00387 -0.00274
Re1 -0.01096 -0.00330 0.01428
Re2 0.00058 -0.00055 0.00886
Re3 0.09625 0.15563 -0.24830
Re4 0.00772 0.00480 -0.00044
Re5 -0.00258 -0.00560 -0.00021
Re6 -0.00613 -0.01014 -0.00083
Re7 -0.00126 -0.00096 0.00765
Re8 0.00345 0.00408 0.00513
Re9 -0.00926 -0.01586 0.03223
Re10 0.00220 0.00504 -0.00636
Re11 -0.03634 0.01124 0.02351
Re12 -0.01943 -0.03172 0.05775
Re13 0.00083 -0.01081 0.01295
Re14 0.00693 0.00217 0.00182
Re15 -0.00440 -0.00311 0.00449
Re16 -0.00041 0.00901 -0.00122
Re17 -0.00434 -0.00393 -0.00130
Re18 0.00151 -0.00052 -0.00663
Re19 -0.00195 -0.00132 0.00912
Re20 0.00268 0.00335 0.00079
Re21 -0.00392 -0.00305 0.00343
Re22 0.00415 0.00457 -0.00466
Re23 0.02505 -0.02734 0.02292
Re24 0.00282 -0.00127 -0.00488
Re25 0.00175 -0.00059 0.00581
Re26 -0.01718 -0.02690 -0.00085
Re27 -0.01210 -0.01957 0.00337
Re28 0.00135 0.00497 -0.00222
Re29 -0.00059 -0.00625 -0.00081
Re30 0.00005 0.00099 -0.00670
Re31 -0.00043 0.00018 0.00477
Re32 0.00336 0.00559 0.00871
Re33 -0.00279 -0.00435 0.00731
Re34 -0.00321 0.00324 -0.00042
Re35 -0.00221 -0.00669 -0.00327
Re36 0.00081 -0.00149 -0.00284
Re37 -0.00269 0.00092 0.00569
Re38 -0.00026 0.00649 0.00141
Re39 -0.00016 -0.00578 0.00439
Re40 0.00257 0.00314 -0.00272
Re41 -0.00447 -0.00171 -0.00256
Re42 0.00122 -0.00091 -0.00604
Re43 -0.00037 0.00004 0.00561
Re44 0.00199 0.00369 0.00064
Re45 -0.00133 -0.00467 0.00333
Re46 0.00439 -0.00106 0.00142
Re47 -0.00527 -0.00516 -0.00272
Re48 -0.00162 0.00270 -0.00529
Au1 0.02088 -0.03830 0.01258
Au2 0.00221 -0.00024 0.00061
Au3 -0.04189 0.00161 0.01172
Au4 0.00100 -0.00049 -0.00045
Au5 -0.00088 0.00031 -0.00088
Au6 -0.00429 -0.00243 0.00133
Au7 0.00120 -0.00039 0.00029
Au8 -0.00213 0.00075 0.00017

Re3 moved by 0.00393 0.00635 -0.01301
Co1 -0.00386 -0.00458 -0.01939
Co2 -0.00391 -0.00254 -0.01295
Co3 -0.00019 -0.00113 0.00160
Co4 -0.00341 0.00068 -0.00034
Co5 0.00001 -0.00161 0.00051
Co6 0.00112 -0.00010 0.00044
Co7 0.00207 0.00019 0.00099
Co8 0.00001 -0.00326 0.00027
Re1 0.01164 0.00073 -0.00192
Re2 0.00482 0.00688 -0.00389
Re3 -0.10013 -0.16415 0.25017
Re4 -0.00333 0.00315 -0.00508
Re5 -0.00250 -0.00006 -0.00492
Re6 0.00630 0.00932 -0.01186
Re7 -0.00089 0.00221 -0.00112
Re8 0.00093 0.00159 -0.00028
Re9 0.00510 0.00888 -0.02667
Re10 0.00197 0.00216 0.00023
Re11 0.02990 -0.01708 -0.02741
Re12 0.02005 0.03011 -0.05872
Re13 -0.00498 0.01199 -0.00161
Re14 -0.00120 0.00215 0.00428
Re15 0.00104 -0.00418 0.00289
Re16 0.00380 -0.00179 -0.00614
Re17 -0.00012 -0.00181 -0.00571
Re18 0.00265 -0.00058 -0.00479
Re19 0.00087 0.00087 0.00016
Re20 0.00175 0.00289 0.00279
Re21 -0.00114 -0.00406 0.00116
Re22 0.00077 0.00176 0.00067
Re23 -0.02788 0.02036 -0.02590
Re24 -0.00165 0.00182 -0.00438
Re25 -0.00123 0.00251 0.00497
Re26 0.02060 0.03483 0.00285
Re27 0.00759 0.01183 0.00228
Re28 0.00343 0.00501 -0.00340
Re29 -0.00383 -0.00326 -0.00152
Re30 -0.00070 0.00165 -0.00571
Re31 -0.00192 -0.00120 0.00218
Re32 0.00170 0.00129 -0.00388
Re33 -0.00139 -0.00528 -0.00240
Re34 0.00702 0.00636 -0.00446
Re35 -0.00222 0.00093 -0.00194
Re36 0.00136 0.00031 -0.00370
Re37 0.00163 -0.00007 0.00526
Re38 0.00488 -0.00073 0.00551
Re39 -0.00393 -0.00190 0.00216
Re40 0.00166 0.00454 -0.00384
Re41 -0.00123 -0.00257 -0.00357
Re42 -0.00013 0.00014 -0.00489
Re43 -0.00096 -0.00153 0.00291
Re44 0.00205 0.00269 0.00333
Re45 -0.00355 -0.00176 0.00067
Re46 0.00083 0.00772 -0.00589
Re47 0.00125 -0.00125 -0.00129
Re48 0.00301 -0.00124 -0.00312
Au1 -0.01970 0.03898 -0.01087
Au2 0.00272 -0.00083 -0.00021
Au3 0.04361 -0.00152 -0.01033
Au4 -0.00129 0.00029 -0.00103
Au5 -0.00106 0.00037 -0.00104
Au6 -0.00075 0.00331 -0.00167
Au7 0.00159 0.00024 0.00042
Au8 -0.00061 -0.00069 -0.00087

Re4 moved by 0.01500 -0.00001 0.00000
Co1 0.00455 -0.00409 0.00379
Co2 -0.00044 0.00066 -0.00138
Co3 -0.00102 -0.00379 0.00274
Co4 0.00074 0.00064 -0.00035
Co5 -0.00006 -0.00153 0.00119
Co6 0.00222 -0.00024 -0.00028
Co7 0.00131 0.00137 0.00014
Co8 -0.00070 0.00008 -0.00149
Re1 0.00461 -0.00170 0.00691
Re2 0.00623 0.00411 0.00480
Re3 -0.00163 -0.00908 0.00744
Re4 -0.31519 -0.03087 -0.01084
Re5 0.01715 0.02313 -0.00093
Re6 0.07317 0.00898 0.03033
Re7 0.00755 0.00303 -0.01131
Re8 0.02440 -0.01387 -0.03141
Re9 0.00036 0.00121 0.00051
Re10 0.00293 0.00621 -0.00109
Re11 -0.00336 -0.00299 -0.00164
Re12 0.00311 -0.00021 -0.00715
Re13 -0.00283 0.00271 0.00692
Re14 0.00603 0.00217 -0.00041
Re15 -0.00028 -0.00547 0.00384
Re16 0.01716 -0.00510 -0.00459
Re17 0.01626 -0.01040 -0.00970
Re18 0.00018 0.00649 -0.00517
Re19 0.01325 -0.00312 0.00456
Re20 -0.00097 0.00553 0.00241
Re21 -0.00892 0.00390 0.00724
Re22 0.00163 0.00232 -0.00142
Re23 -0.00409 -0.00329 -0.00127
Re24 0.00347 -0.00030 -0.00247
Re25 -0.00060 0.00416 0.00486
Re26 0.00336 0.00522 0.00198
Re27 -0.00053 -0.00566 0.00235
Re28 0.01602 0.01701 -0.00413
Re29 0.01248 -0.00736 -0.00162
Re30 -0.00548 0.00707 -0.00669
Re31 0.00751 -0.00293 0.00442
Re32 -0.00165 0.00967 0.00299
Re33 -0.01529 0.00079 0.00165
Re34 0.00374 0.01067 -0.00886
Re35 -0.00298 -0.00283 -0.00242
Re36 0.00185 -0.00119 -0.00458
Re37 -0.00170 0.00181 0.00415
Re38 0.00377 0.00093 0.00354
Re39 -0.00257 -0.00786 -0.00192
Re40 0.01680 -0.00478 -0.00172
Re41 0.00724 -0.01339 0.00082
Re42 -0.00057 -0.00344 -0.01915
Re43 0.00909 -0.01545 0.00329
Re44 0.00900 0.01254 0.01922
Re45 -0.00451 -0.00101 0.00338
Re46 0.00170 0.00521 -0.00323
Re47 -0.00378 -0.00199 -0.00039
Re48 0.00379 -0.00019 -0.00486
Au1 0.00497 0.00752 0.01461
Au2 0.00769 0.01056 0.02340
Au3 0.00180 -0.00278 0.00279
Au4 0.00007 -0.00060 -0.00196
Au5 0.00039 0.00033 -0.00035
Au6 -0.00149 0.00034 -0.00140
Au7 0.00162 0.00011 -0.00062
Au8 0.06144 0.00102 -0.01948

Re4 moved by -0.01500 0.00001 0.00000
Co1 -0.00413 0.00631 -0.00540
Co2 -0.00152 0.00141 -0.00051
Co3 0.00101 0.00172 0.00040
Co4 -0.00082 0.00145 -0.00271
Co5 -0.00013 -0.00093 0.00046
Co6 -0.00018 -0.00180 0.00215
Co7 0.00108 -0.00196 0.00233
Co8 -0.00164 0.00047 -0.00092
Re1 -0.00424 -0.00078 0.00547
Re2 -0.00111 0.00171 0.00037
Re3 -0.00321 -0.00083 -0.00175
Re4 0.31929 0.03814 0.00422
Re5 -0.02194 -0.02744 -0.00426
Re6 -0.06810 -0.01091 -0.03889
Re7 -0.00985 -0.00177 0.01782
Re8 -0.01841 0.01809 0.03480
Re9 -0.00403 -0.00824 0.00538
Re10 0.00129 0.00086 -0.00500
Re11 -0.00173 -0.00395 -0.00287
Re12 -0.00085 0.00123 0.00024
Re13 -0.00124 -0.00168 0.00448
Re14 -0.00044 0.00210 0.00660
Re15 -0.00305 -0.00190 0.00356
Re16 -0.01359 0.01237 -0.00288
Re17 -0.02075 0.00466 0.00259
Re18 0.00367 -0.00767 -0.00612
Re19 -0.01429 0.00267 0.00477
Re20 0.00540 0.00064 0.00117
Re21 0.00388 -0.01093 -0.00280
Re22 0.00321 0.00402 -0.00258
Re23 -0.00034 -0.00292 -0.00230
Re24 -0.00234 0.00083 -0.00694
Re25 0.00116 -0.00223 0.00594
Re26 0.00107 0.00427 0.00037
Re27 -0.00407 -0.00227 0.00316
Re28 -0.01130 -0.00714 -0.00150
Re29 -0.01758 -0.00268 -0.00063
Re30 0.00494 -0.00460 -0.00566
Re31 -0.00989 0.00182 0.00250
Re32 0.00685 -0.00279 0.00149
Re33 0.01123 -0.01047 0.00327
Re34 0.00039 -0.00112 0.00399
Re35 -0.00149 -0.00291 -0.00273
Re36 0.00024 0.00004 -0.00197
Re37 0.00050 -0.00100 0.00673
Re38 0.00086 0.00479 0.00342
Re39 -0.00149 0.00025 0.00852
Re40 -0.01302 0.01262 -0.00484
Re41 -0.01297 0.00908 -0.00699
Re42 0.00115 0.00344 0.00846
Re43 -0.01060 0.01424 0.00520
Re44 -0.00628 -0.00537 -0.01645
Re45 -0.00033 -0.00538 0.00058
Re46 0.00337 0.00183 -0.00132
Re47 -0.00018 -0.00444 -0.00351
Re48 -0.00243 0.00167 -0.00351
Au1 -0.00309 -0.00804 -0.01269
Au2 -0.00254 -0.01166 -0.02322
Au3 -0.00154 0.00296 -0.00117
Au4 -0.00027 0.00031 0.00041
Au5 -0.00231 0.00030 -0.00143
Au6 -0.00343 0.00071 0.00098
Au7 0.00119 -0.00021 0.00134
Au8 -0.06900 -0.00098 0.02038

Re4 moved by -0.00662 0.01346 0.00000
Co1 -0.01098 0.02917 -0.00793
Co2 -0.00158 0.00136 -0.00118
Co3 0.00104 0.00121 0.00032
Co4 -0.00001 0.00197 -0.00218
Co5 0.00015 -0.00040 0.00090
Co6 0.00109 -0.00059 0.00046
Co7 0.00029 -0.00197 0.00246
Co8 -0.00138 0.00019 -0.00169
Re1 -0.00134 0.00078 0.00467
Re2 0.00091 0.00267 0.00212
Re3 -0.00439 -0.00663 -0.00056
Re4 0.11110 -0.22050 -0.04435
Re5 0.00957 0.02280 0.00021
Re6 -0.01840 -0.00773 -0.02352
Re7 -0.00524 0.00785 -0.00955
Re8 -0.00517 0.01833 0.03593
Re9 0.00229 -0.00501 0.00432
Re10 0.00428 0.00598 -0.00161
Re11 -0.00250 -0.00467 -0.00158
Re12 -0.00105 0.00310 -0.00337
Re13 -0.00211 -0.00023 0.00306
Re14 0.00291 0.00275 0.00495
Re15 -0.00351 -0.00247 0.00394
Re16 -0.01131 0.01576 -0.00497
Re17 -0.01496 0.00096 0.00047
Re18 0.00873 -0.00502 -0.00593
Re19 -0.01869 0.00231 0.00346
Re20 0.00996 0.00245 0.00290
Re21 0.00721 -0.01264 0.00103
Re22 0.00422 0.00341 -0.00294
Re23 -0.00043 -0.00409 -0.00165
Re24 -0.00068 0.00095 -0.00588
Re25 0.00307 0.00122 0.00419
Re26 -0.00071 0.00820 -0.00125
Re27 -0.00458 -0.00362 0.00348
Re28 0.00608 0.02175 -0.00473
Re29 -0.00779 0.00957 0.00011
Re30 0.00430 0.00118 -0.00565
Re31 -0.00850 0.00544 0.00406
Re32 0.00622 0.00133 0.00265
Re33 0.00829 -0.00679 0.00697
Re34 0.00691 0.00878 -0.00741
Re35 -0.00111 -0.00267 -0.00159
Re36 0.00019 0.00165 -0.00099
Re37 0.00168 -0.00003 0.00659
Re38 0.00056 0.00649 0.00547
Re39 -0.00582 -0.00370 0.00849
Re40 -0.00984 0.01318 -0.00525
Re41 -0.01889 0.01154 -0.00790
Re42 -0.01202 0.04230 0.01968
Re43 -0.00892 0.01004 0.00500
Re44 -0.00850 0.00877 -0.01694
Re45 0.00027 -0.00146 -0.00109
Re46 0.00250 0.00212 -0.00123
Re47 -0.00152 -0.00514 -0.00203
Re48 -0.00045 0.00204 -0.00741
Au1 0.00665 0.00747 0.01628
Au2 0.00996 0.00771 0.02231
Au3 -0.00057 0.00091 -0.00053
Au4 -0.00023 0.00113 -0.00086
Au5 -0.00067 0.00097 -0.00209
Au6 -0.00287 0.00133 0.00030
Au7 -0.00041 -0.00045 0.00163
Au8 -0.02329 -0.00329 0.00744

Re4 moved by 0.00662 -0.01346 0.00000
Co1 0.01190 -0.02841 0.00685
Co2 -0.00041 0.00073 -0.00073
Co3 -0.00109 -0.00323 0.00283
Co4 0.00000 0.00014 -0.00093
Co5 -0.00038 -0.00204 0.00076
Co6 0.00093 -0.00146 0.00140
Co7 0.00206 0.00135 0.00001
Co8 -0.00099 0.00039 -0.00072
Re1 0.00186 -0.00345 0.00795
Re2 0.00411 0.00314 0.00300
Re3 -0.00038 -0.00318 0.00625
Re4 -0.10676 0.22624 0.03884
Re5 -0.01377 -0.02743 -0.00535
Re6 0.01945 0.00585 0.01323
Re7 0.00304 -0.00646 0.01590
Re8 0.01145 -0.01391 -0.03244
Re9 -0.00647 -0.00212 0.00182
Re10 -0.00006 0.00109 -0.00446
Re11 -0.00259 -0.00224 -0.00292
Re12 0.00335 -0.00209 -0.00349
Re13 -0.00185 0.00123 0.00836
Re14 0.00284 0.00156 0.00119
Re15 0.00021 -0.00490 0.00344
Re16 0.01479 -0.00864 -0.00238
Re17 0.01024 -0.00660 -0.00735
Re18 -0.00468 0.00404 -0.00542
Re19 0.01776 -0.00285 0.00584
Re20 -0.00552 0.00381 0.00062
Re21 -0.01228 0.00558 0.00343
Re22 0.00062 0.00303 -0.00103
Re23 -0.00402 -0.00214 -0.00189
Re24 0.00184 -0.00052 -0.00342
Re25 -0.00247 0.00070 0.00659
Re26 0.00513 0.00121 0.00363
Re27 0.00001 -0.00433 0.00203
Re28 -0.00126 -0.01184 -0.00087
Re29 0.00287 -0.01989 -0.00230
Re30 -0.00497 0.00110 -0.00670
Re31 0.00612 -0.00655 0.00281
Re32 -0.00116 0.00554 0.00188
Re33 -0.01232 -0.00294 -0.00210
Re34 -0.00286 0.00082 0.00248
Re35 -0.00337 -0.00307 -0.00359
Re36 0.00199 -0.00283 -0.00572
Re37 -0.00288 0.00083 0.00430
Re38 0.00401 -0.00065 0.00159
Re39 0.00167 -0.00402 -0.00187
Re40 0.01372 -0.00542 -0.00135
Re41 0.01312 -0.01573 0.00159
Re42 0.01128 -0.03923 -0.02929
Re43 0.00750 -0.01132 0.00350
Re44 0.01123 -0.00157 0.01966
Re45 -0.00522 -0.00448 0.00490
Re46 0.00251 0.00491 -0.00334
Re47 -0.00245 -0.00127 -0.00187
Re48 0.00184 -0.00062 -0.00107
Au1 -0.00449 -0.00812 -0.01434
Au2 -0.00512 -0.00855 -0.02203
Au3 0.00076 -0.00063 0.00200
Au4 0.00002 -0.00132 -0.00059
Au5 -0.00137 -0.00042 0.00024
Au6 -0.00205 -0.00029 -0.00065
Au7 0.00313 0.00034 -0.00080
Au8 0.01987 0.00310 -0.00791

Re4 moved by -0.00393 -0.00635 0.01301
Co1 0.00972 -0.01831 0.01063
Co2 -0.00070 0.00115 -0.00086
Co3 -0.00079 0.00122 -0.00017
Co4 -0.00091 0.00008 -0.00199
Co5 -0.00037 -0.00143 0.00124
Co6 -0.00062 -0.00283 0.00169
Co7 0.00276 -0.00001 -0.00027
Co8 -0.00135 0.00060 -0.00157
Re1 -0.00256 -0.00307 0.01526
Re2 0.00398 0.00280 0.00437
Re3 0.00333 -0.00620 0.00416
Re4 0.09344 0.08136 -0.26903
Re5 -0.01838 -0.02834 -0.00663
Re6 -0.00845 0.00096 0.00172
Re7 -0.01163 -0.01365 0.04386
Re8 -0.02643 0.01732 0.02987
Re9 -0.00744 -0.00661 0.00636
Re10 0.00238 0.00388 0.00234
Re11 -0.00200 -0.00305 0.00261
Re12 0.00135 -0.00150 0.00044
Re13 -0.00141 0.00034 0.00664
Re14 -0.00040 0.00150 0.00572
Re15 -0.00117 -0.00395 0.00380
Re16 -0.00041 0.00094 -0.00327
Re17 0.00046 -0.00397 -0.00408
Re18 -0.00213 -0.00041 -0.00571
Re19 -0.00457 0.00198 0.00359
Re20 -0.00063 0.00141 0.00142
Re21 0.00109 -0.00263 -0.00073
Re22 0.00080 0.00356 -0.00097
Re23 -0.00257 -0.00301 -0.00198
Re24 0.00222 0.00003 -0.00316
Re25 0.00068 0.00148 0.00744
Re26 0.00393 0.00067 0.00388
Re27 -0.00238 -0.00284 0.00285
Re28 -0.00441 -0.00705 0.00043
Re29 -0.00611 -0.00855 0.00112
Re30 0.00160 -0.00250 -0.00609
Re31 -0.00140 -0.00078 0.00429
Re32 0.00308 0.00041 0.00231
Re33 -0.00259 -0.00140 -0.00025
Re34 -0.00751 -0.01247 0.02534
Re35 -0.00254 -0.00381 0.00074
Re36 -0.00007 0.00061 -0.00138
Re37 -0.00162 0.00064 0.00550
Re38 0.00165 0.00450 0.00500
Re39 -0.00509 0.00079 0.00513
Re40 -0.00092 0.00399 -0.00262
Re41 -0.00364 -0.00112 -0.00560
Re42 0.00446 -0.00989 0.00259
Re43 0.00257 -0.00146 0.00256
Re44 0.01804 -0.01271 0.01890
Re45 -0.00267 -0.00564 0.00593
Re46 0.00326 0.00235 -0.00165
Re47 -0.00077 -0.00410 -0.00330
Re48 -0.00185 0.00114 0.00076
Au1 0.01264 0.01960 0.03625
Au2 0.01271 0.01552 0.03128
Au3 -0.00031 0.00092 0.00108
Au4 -0.00002 -0.00040 -0.00023
Au5 -0.00174 -0.00008 -0.00046
Au6 -0.00379 0.00021 0.00072
Au7 0.00220 -0.00010 0.00072
Au8 -0.04398 0.00193 0.01148

Re4 moved by 0.00393 0.00635 -0.01301
Co1 -0.00921 0.02023 -0.01210
Co2 -0.00129 0.00094 -0.00103
Co3 0.00080 -0.00339 0.00330
Co4 0.00079 0.00202 -0.00119
Co5 0.00016 -0.00105 0.00039
Co6 0.00275 0.00093 0.00019
Co7 -0.00045 -0.00057 0.00272
Co8 -0.00098 -0.00004 -0.00084
Re1 0.00257 -0.00062 -0.00083
Re2 0.00110 0.00297 0.00073
Re3 -0.00789 -0.00375 0.00147
Re4 -0.08915 -0.07524 0.26679
Re5 0.01406 0.02386 0.00196
Re6 0.00805 -0.00277 -0.01259
Re7 0.01073 0.01736 -0.04231
Re8 0.03217 -0.01246 -0.02535
Re9 0.00361 -0.00056 -0.00034
Re10 0.00183 0.00321 -0.00849
Re11 -0.00301 -0.00376 -0.00670
Re12 0.00092 0.00248 -0.00731
Re13 -0.00275 0.00068 0.00483
Re14 0.00596 0.00275 0.00047
Re15 -0.00217 -0.00342 0.00360
Re16 0.00353 0.00646 -0.00412
Re17 -0.00509 -0.00178 -0.00281
Re18 0.00610 -0.00072 -0.00564
Re19 0.00350 -0.00253 0.00570
Re20 0.00514 0.00483 0.00220
Re21 -0.00625 -0.00437 0.00522
Re22 0.00402 0.00291 -0.00308
Re23 -0.00193 -0.00318 -0.00157
Re24 -0.00119 0.00051 -0.00621
Re25 -0.00022 0.00026 0.00333
Re26 0.00050 0.00866 -0.00145
Re27 -0.00219 -0.00515 0.00270
Re28 0.00915 0.01688 -0.00617
Re29 0.00136 -0.00147 -0.00341
Re30 -0.00227 0.00489 -0.00630
Re31 -0.00089 -0.00027 0.00249
Re32 0.00199 0.00656 0.00225
Re33 -0.00148 -0.00829 0.00517
Re34 0.01157 0.02185 -0.02977
Re35 -0.00189 -0.00185 -0.00625
Re36 0.00236 -0.00186 -0.00525
Re37 0.00044 0.00013 0.00545
Re38 0.00293 0.00130 0.00200
Re39 0.00077 -0.00833 0.00145
Re40 0.00515 0.00358 -0.00388
Re41 -0.00204 -0.00324 -0.00051
Re42 -0.00341 0.00921 -0.01376
Re43 -0.00401 0.00001 0.00589
Re44 -0.01508 0.01979 -0.01540
Re45 -0.00235 -0.00037 -0.00210
Re46 0.00184 0.00471 -0.00298
Re47 -0.00314 -0.00236 -0.00062
Re48 0.00317 0.00026 -0.00916
Au1 -0.01001 -0.01913 -0.03340
Au2 -0.00817 -0.01718 -0.03166
Au3 0.00046 -0.00061 0.00042
Au4 -0.00019 0.00016 -0.00130
Au5 -0.00026 0.00067 -0.00139
Au6 -0.00110 0.00081 -0.00125
Au7 0.00067 -0.00003 -0.00001
Au8 0.03990 -0.00155 -0.01214

Re6 moved by 0.01500 -0.00001 0.00000
Co1 0.01064 0.01566 -0.00242
Co2 -0.00110 0.00155 -0.00073
Co3 0.00163 -0.00225 0.00263
Co4 -0.00084 0.00125 -0.00196
Co5 -0.00076 -0.00095 0.00096
Co6 0.00262 -0.00192 0.00079
Co7 0.00226 -0.00112 0.00107
Co8 -0.00234 0.00037 -0.00101
Re1 0.00918 0.00042 0.00306
Re2 0.00644 0.00236 0.00050
Re3 0.00291 -0.00320 -0.00186
Re4 0.07021 0.01758 0.01490
Re5 -0.00537 -0.01994 0.00292
Re6 -0.31816 0.00505 -0.01372
Re7 -0.00266 0.00094 0.00498
Re8 0.00886 0.01044 0.02119
Re9 0.00570 -0.00166 -0.00809
Re10 0.00361 0.00271 -0.00430
Re11 -0.00043 -0.00319 -0.00478
Re12 0.00279 0.00547 -0.00928
Re13 -0.00483 -0.00581 0.00650
Re14 0.00120 0.00394 0.00411
Re15 -0.00255 -0.00252 0.00452
Re16 0.00285 -0.01748 -0.00979
Re17 0.04716 0.01562 -0.01163
Re18 0.01630 -0.01021 -0.00948
Re19 -0.00015 0.00060 0.00179
Re20 0.01251 -0.00051 -0.00265
Re21 0.01084 -0.01849 -0.00555
Re22 0.00414 0.00313 0.00048
Re23 -0.00202 -0.00485 -0.00022
Re24 0.00005 0.00234 -0.00417
Re25 -0.00219 -0.00433 0.00524
Re26 0.00157 0.00760 0.00109
Re27 -0.00317 -0.00130 0.00435
Re28 -0.00394 0.00870 -0.00112
Re29 -0.00398 0.00327 -0.00050
Re30 0.00699 0.00098 -0.00635
Re31 -0.01177 0.00791 0.00427
Re32 0.01173 0.00032 0.00093
Re33 0.00643 -0.00815 0.00377
Re34 0.00317 0.00372 -0.00233
Re35 0.00001 -0.00287 -0.00138
Re36 0.00256 0.00538 0.00329
Re37 0.00812 0.00075 0.00766
Re38 0.00051 0.00360 0.00240
Re39 -0.00343 -0.00212 0.00304
Re40 -0.00071 0.00981 -0.00458
Re41 -0.00868 0.00012 -0.00471
Re42 0.01492 -0.00904 -0.00184
Re43 -0.01090 0.00655 0.00356
Re44 0.01575 -0.01214 0.00799
Re45 0.00808 -0.00597 0.00588
Re46 0.00481 0.00374 -0.00346
Re47 -0.00007 -0.00395 -0.00275
Re48 0.00010 0.00068 -0.00402
Au1 0.02903 -0.01999 -0.02700
Au2 0.00408 -0.00024 0.00100
Au3 0.03116 -0.01843 0.02949
Au4 0.00019 -0.00081 -0.00089
Au5 0.01687 0.03126 -0.00096
Au6 -0.00208 -0.00011 -0.00021
Au7 0.00162 -0.00027 0.00037
Au8 0.00255 -0.00001 -0.00098

Re6 moved by -0.01500 0.00001 0.00000
Co1 -0.01065 -0.01373 0.00086
Co2 -0.00090 0.00052 -0.00111
Co3 -0.00165 0.00022 0.00046
Co4 0.00076 0.00089 -0.00113
Co5 0.00059 -0.00149 0.00067
Co6 -0.00061 -0.00020 0.00113
Co7 0.00014 0.00062 0.00138
Co8 -0.00001 0.00014 -0.00138
Re1 -0.00858 -0.00299 0.00942
Re2 -0.00134 0.00333 0.00474
Re3 -0.00747 -0.00655 0.00767
Re4 -0.07106 -0.00970 -0.02213
Re5 0.00009 0.01521 -0.00848
Re6 0.31758 -0.00796 0.00273
Re7 0.00042 0.00033 0.00156
Re8 -0.00388 -0.00491 -0.01618
Re9 -0.01031 -0.00542 0.01429
Re10 0.00054 0.00439 -0.00191
Re11 -0.00472 -0.00369 0.00034
Re12 -0.00043 -0.00437 0.00244
Re13 0.00067 0.00686 0.00477
Re14 0.00457 0.00027 0.00202
Re15 -0.00066 -0.00487 0.00287
Re16 0.00093 0.02384 0.00207
Re17 -0.04734 -0.02113 0.00326
Re18 -0.01199 0.00897 -0.00187
Re19 -0.00092 -0.00120 0.00747
Re20 -0.00804 0.00679 0.00623
Re21 -0.01568 0.01126 0.01002
Re22 0.00071 0.00326 -0.00441
Re23 -0.00232 -0.00139 -0.00338
Re24 0.00107 -0.00179 -0.00511
Re25 0.00276 0.00626 0.00545
Re26 0.00279 0.00189 0.00133
Re27 -0.00141 -0.00661 0.00124
Re28 0.00887 0.00112 -0.00439
Re29 -0.00064 -0.01288 -0.00196
Re30 -0.00770 0.00165 -0.00602
Re31 0.00942 -0.00893 0.00256
Re32 -0.00670 0.00668 0.00364
Re33 -0.01057 -0.00153 0.00120
Re34 0.00101 0.00590 -0.00265
Re35 -0.00445 -0.00286 -0.00386
Re36 -0.00036 -0.00663 -0.00977
Re37 -0.00923 0.00008 0.00326
Re38 0.00401 0.00222 0.00457
Re39 -0.00078 -0.00552 0.00358
Re40 0.00504 -0.00211 -0.00205
Re41 0.00291 -0.00432 -0.00136
Re42 -0.01402 0.00840 -0.00904
Re43 0.00961 -0.00803 0.00484
Re44 -0.01200 0.01878 -0.00423
Re45 -0.01291 -0.00045 -0.00181
Re46 0.00024 0.00326 -0.00116
Re47 -0.00395 -0.00246 -0.00124
Re48 0.00129 0.00075 -0.00442
Au1 -0.02839 0.02064 0.03063
Au2 0.00078 -0.00086 -0.00062
Au3 -0.02930 0.01752 -0.02602
Au4 -0.00041 0.00056 -0.00065
Au5 -0.01835 -0.02945 -0.00090
Au6 -0.00287 0.00117 -0.00020
Au7 0.00118 0.00019 0.00039
Au8 -0.00541 0.00011 0.00036

Re6 moved by -0.00662 0.01346 0.00000
Co1 0.00851 0.01783 -0.00254
Co2 -0.00044 0.00101 -0.00030
Co3 -0.00087 0.00113 0.00228
Co4 0.00037 0.00014 -0.00119
Co5 -0.00011 -0.00173 0.00077
Co6 -0.00025 -0.00051 0.00062
Co7 -0.00075 0.00022 0.00102
Co8 -0.00053 -0.00051 -0.00137
Re1 -0.00312 -0.00625 0.00675
Re2 0.00015 0.00646 -0.00023
Re3 -0.00304 -0.00003 -0.00185
Re4 -0.02056 -0.00445 -0.00762
Re5 -0.00763 0.04820 -0.01035
Re6 0.14543 -0.27712 -0.01378
Re7 -0.00016 0.00197 -0.00046
Re8 0.00964 0.01079 0.02239
Re9 -0.00414 0.00418 -0.00855
Re10 0.00134 0.00546 -0.00026
Re11 -0.00427 -0.00408 -0.00081
Re12 0.00504 0.00449 -0.00884
Re13 -0.00426 0.00866 0.00241
Re14 0.00409 0.00119 0.00231
Re15 0.00074 -0.00434 0.00313
Re16 -0.01692 0.06538 0.01182
Re17 -0.01560 -0.01234 0.00105
Re18 -0.01057 0.00783 -0.00278
Re19 0.00099 -0.00028 0.00563
Re20 -0.01616 0.00887 0.00810
Re21 -0.01121 0.00478 0.00729
Re22 0.00113 0.00359 -0.00353
Re23 -0.00314 -0.00135 -0.00438
Re24 0.00113 -0.00017 -0.00437
Re25 -0.00338 0.00945 0.00746
Re26 0.00500 0.00556 0.00143
Re27 0.00097 -0.00346 0.00442
Re28 0.00834 0.00560 -0.00310
Re29 0.00169 -0.00922 -0.00295
Re30 -0.00252 0.00840 -0.00641
Re31 0.01103 -0.00672 0.00250
Re32 -0.00408 0.01045 -0.00049
Re33 -0.00955 0.00071 0.00334
Re34 0.00124 0.00694 -0.00336
Re35 -0.00378 -0.00181 -0.00304
Re36 0.00420 0.00304 0.00294
Re37 -0.00422 -0.00436 0.00531
Re38 0.00397 0.00219 0.00407
Re39 -0.00088 -0.00395 0.00388
Re40 0.00845 -0.00055 -0.00124
Re41 0.00408 -0.00009 -0.00142
Re42 -0.01478 0.00879 -0.00983
Re43 0.01042 -0.00551 0.00464
Re44 -0.00571 0.01058 -0.00223
Re45 -0.02063 0.00106 -0.00402
Re46 0.00084 0.00423 -0.00122
Re47 -0.00248 -0.00113 -0.00090
Re48 0.00256 0.00106 -0.00425
Au1 -0.02939 0.01956 0.03058
Au2 0.00137 -0.00056 0.00061
Au3 -0.03026 0.01765 -0.02652
Au4 -0.00127 0.00256 -0.00105
Au5 0.01869 0.02971 -0.00090
Au6 -0.00331 0.00074 -0.00058
Au7 0.00152 0.00003 0.00034
Au8 -0.00300 0.00004 -0.00040

Re6 moved by 0.00662 -0.01346 0.00000
Co1 -0.00869 -0.01581 0.00096
Co2 -0.00156 0.00104 -0.00153
Co3 0.00088 -0.00326 0.00087
Co4 -0.00046 0.00198 -0.00189
Co5 -0.00003 -0.00069 0.00086
Co6 0.00225 -0.00151 0.00134
Co7 0.00307 -0.00074 0.00141
Co8 -0.00181 0.00104 -0.00102
Re1 0.00382 0.00366 0.00556
Re2 0.00486 -0.00072 0.00543
Re3 -0.00168 -0.00962 0.00766
Re4 0.02392 0.01239 0.00181
Re5 0.00089 -0.04995 0.00391
Re6 -0.14658 0.27448 0.00272
Re7 -0.00211 -0.00077 0.00693
Re8 -0.00560 -0.00463 -0.01745
Re9 0.00015 -0.01163 0.01472
Re10 0.00284 0.00172 -0.00580
Re11 -0.00089 -0.00277 -0.00375
Re12 -0.00272 -0.00336 0.00201
Re13 0.00014 -0.00767 0.00902
Re14 0.00169 0.00301 0.00382
Re15 -0.00396 -0.00305 0.00428
Re16 0.02234 -0.06263 -0.02084
Re17 0.01190 0.00688 -0.00845
Re18 0.01490 -0.00910 -0.00859
Re19 -0.00200 -0.00030 0.00365
Re20 0.02097 -0.00275 -0.00472
Re21 0.00613 -0.01182 -0.00266
Re22 0.00370 0.00275 -0.00050
Re23 -0.00128 -0.00491 0.00089
Re24 -0.00002 0.00072 -0.00496
Re25 0.00393 -0.00752 0.00330
Re26 -0.00063 0.00391 0.00099
Re27 -0.00555 -0.00445 0.00116
Re28 -0.00359 0.00445 -0.00254
Re29 -0.00597 -0.00031 0.00064
Re30 0.00186 -0.00582 -0.00597
Re31 -0.01339 0.00571 0.00435
Re32 0.00930 -0.00352 0.00503
Re33 0.00533 -0.01034 0.00164
Re34 0.00290 0.00267 -0.00162
Re35 -0.00068 -0.00395 -0.00218
Re36 -0.00198 -0.00431 -0.00945
Re37 0.00309 0.00523 0.00553
Re38 0.00055 0.00361 0.00293
Re39 -0.00336 -0.00369 0.00270
Re40 -0.00444 0.00826 -0.00522
Re41 -0.00972 -0.00444 -0.00482
Re42 0.01568 -0.00945 -0.00102
Re43 -0.01176 0.00406 0.00376
Re44 0.00979 -0.00416 0.00618
Re45 0.01552 -0.00734 0.00789
Re46 0.00422 0.00280 -0.00341
Re47 -0.00151 -0.00527 -0.00312
Re48 -0.00118 0.00037 -0.00413
Au1 0.02964 -0.01915 -0.02687
Au2 0.00362 -0.00051 -0.00019
Au3 0.03220 -0.01809 0.02986
Au4 0.00105 -0.00283 -0.00036
Au5 -0.01982 -0.02813 -0.00097
Au6 -0.00164 0.00032 0.00017
Au7 0.00128 -0.00012 0.00042
Au8 0.00021 0.00006 -0.00037

Re6 moved by -0.00393 -0.00635 0.01301
Co1 -0.01304 -0.02006 0.00503
Co2 -0.00131 0.00044 -0.00239
Co3 -0.00088 -0.00241 0.00143
Co4 -0.00028 0.00181 -0.00237
Co5 0.00094 -0.00165 0.00088
Co6 0.00095 0.00007 0.00177
Co7 0.00231 0.00029 0.00192
Co8 -0.00058 0.00031 -0.00175
Re1 -0.00485 -0.00092 0.00525
Re2 -0.00120 -0.00267 0.00116
Re3 -0.00535 -0.00818 0.01386
Re4 0.00959 -0.00151 0.00552
Re5 0.01480 -0.03531 0.01225
Re6 0.07258 0.11370 -0.26813
Re7 0.00053 -0.00264 0.00884
Re8 0.01445 0.02290 0.03993
Re9 -0.01572 -0.02518 0.04602
Re10 0.00082 0.00524 -0.00150
Re11 -0.00435 -0.00352 0.00026
Re12 -0.00798 -0.01492 0.02410
Re13 0.00041 -0.00345 0.00443
Re14 0.00403 0.00110 0.00202
Re15 -0.00120 -0.00472 0.00329
Re16 -0.00728 0.00638 0.00407
Re17 -0.04010 -0.00164 0.01167
Re18 0.00426 -0.00195 -0.00420
Re19 -0.00357 0.00031 0.00992
Re20 0.00649 0.00329 -0.00083
Re21 -0.00616 -0.00122 0.00223
Re22 0.00417 0.00277 -0.00036
Re23 -0.00065 -0.00434 0.00108
Re24 0.00061 -0.00052 -0.00285
Re25 0.00304 0.00142 0.00177
Re26 0.00087 0.00227 0.00225
Re27 -0.00389 -0.00686 0.00245
Re28 0.00130 0.00331 -0.00326
Re29 -0.00333 -0.00614 -0.00048
Re30 -0.00347 -0.00174 -0.00534
Re31 -0.00111 -0.00179 0.00356
Re32 0.00145 0.00167 0.00488
Re33 -0.00160 -0.00464 0.00333
Re34 -0.00059 0.00289 0.00084
Re35 -0.00173 -0.00033 0.00074
Re36 0.00526 0.00557 0.01181
Re37 -0.00060 0.00353 0.00180
Re38 0.00071 0.00361 0.00269
Re39 -0.00341 -0.00357 0.00288
Re40 0.00112 0.00273 -0.00362
Re41 -0.00245 -0.00422 -0.00286
Re42 -0.00234 0.00109 -0.00439
Re43 -0.00192 -0.00191 0.00448
Re44 -0.00006 0.00743 -0.00050
Re45 0.00084 -0.00447 0.00122
Re46 0.00189 0.00036 0.00046
Re47 0.00027 -0.00193 0.00107
Re48 -0.00011 0.00067 -0.00233
Au1 -0.03109 0.02104 0.02606
Au2 0.00222 -0.00107 0.00038
Au3 0.03383 -0.01952 0.02572
Au4 0.00006 -0.00040 -0.00105
Au5 -0.01423 -0.02178 -0.00069
Au6 -0.00222 0.00086 0.00390
Au7 0.00083 0.00033 0.00059
Au8 -0.00196 -0.00023 -0.00090

Re6 moved by 0.00393 0.00635 -0.01301
Co1 0.01271 0.02168 -0.00701
Co2 -0.00067 0.00163 0.00059
Co3 0.00092 0.00021 0.00166
Co4 0.00028 0.00028 -0.00068
Co5 -0.00109 -0.00079 0.00072
Co6 0.00103 -0.00199 0.00011
Co7 0.00019 -0.00077 0.00049
Co8 -0.00184 0.00023 -0.00060
Re1 0.00537 -0.00150 0.00711
Re2 0.00629 0.00849 0.00435
Re3 0.00002 -0.00255 -0.00606
Re4 -0.00494 0.00938 -0.01105
Re5 -0.02088 0.03095 -0.01762
Re6 -0.07448 -0.11769 0.26040
Re7 -0.00297 0.00397 -0.00251
Re8 -0.01076 -0.01829 -0.03634
Re9 0.01311 0.02068 -0.04499
Re10 0.00335 0.00195 -0.00456
Re11 -0.00082 -0.00330 -0.00470
Re12 0.01009 0.01566 -0.03050
Re13 -0.00435 0.00443 0.00687
Re14 0.00179 0.00316 0.00411
Re15 -0.00202 -0.00274 0.00415
Re16 0.01060 0.00090 -0.01150
Re17 0.03716 -0.00443 -0.01886
Re18 -0.00029 0.00092 -0.00707
Re19 0.00270 -0.00099 -0.00086
Re20 -0.00206 0.00287 0.00437
Re21 0.00113 -0.00574 0.00234
Re22 0.00075 0.00359 -0.00357
Re23 -0.00368 -0.00189 -0.00458
Re24 0.00049 0.00102 -0.00650
Re25 -0.00257 0.00052 0.00893
Re26 0.00333 0.00691 0.00025
Re27 -0.00070 -0.00110 0.00298
Re28 0.00348 0.00666 -0.00242
Re29 -0.00106 -0.00342 -0.00197
Re30 0.00279 0.00432 -0.00694
Re31 -0.00121 0.00080 0.00337
Re32 0.00370 0.00536 -0.00048
Re33 -0.00248 -0.00479 0.00175
Re34 0.00471 0.00673 -0.00571
Re35 -0.00271 -0.00536 -0.00588
Re36 -0.00297 -0.00663 -0.01811
Re37 -0.00045 -0.00275 0.00908
Re38 0.00383 0.00226 0.00428
Re39 -0.00087 -0.00408 0.00373
Re40 0.00312 0.00495 -0.00301
Re41 -0.00325 -0.00010 -0.00336
Re42 0.00352 -0.00194 -0.00638
Re43 0.00062 0.00040 0.00402
Re44 0.00399 -0.00104 0.00442
Re45 -0.00562 -0.00184 0.00275
Re46 0.00315 0.00661 -0.00497
Re47 -0.00422 -0.00445 -0.00499
Re48 0.00148 0.00076 -0.00614
Au1 0.03216 -0.02078 -0.02368
Au2 0.00267 -0.00002 0.00002
Au3 -0.03244 0.01931 -0.02360
Au4 -0.00030 0.00020 -0.00047
Au5 0.01269 0.02313 -0.00102
Au6 -0.00273 0.00018 -0.00448
Au7 0.00196 -0.00043 0.00017
Au8 -0.00076 0.00034 0.00017

Re7 moved by 0.01500 -0.00001 0.00000
Co1 0.00102 0.00076 -0.00086
Co2 -0.00182 0.00086 -0.00062
Co3 0.00114 -0.00129 0.00206
Co4 0.01451 -0.00294 0.01113
Co5 -0.00018 -0.00084 0.00171
Co6 0.01192 0.01518 0.00047
Co7 0.00556 -0.00225 0.00147
Co8 -0.00167 0.00012 -0.00095
Re1 0.00224 0.00595 -0.00131
Re2 0.00491 0.00283 0.00340
Re3 -0.00035 -0.00612 0.00266
Re4 0.01121 0.00349 -0.01312
Re5 0.00390 0.00627 0.01291
Re6 -0.00180 -0.00062 -0.00367
Re7 -0.27342 -0.02066 0.03042
Re8 -0.00320 -0.00298 0.00328
Re9 0.04073 0.00949 0.01561
Re10 0.00191 0.00586 -0.00285
Re11 -0.00289 -0.00114 -0.00152
Re12 0.00841 0.00173 -0.00709
Re13 -0.00281 0.00106 0.00619
Re14 0.00428 0.00073 0.00343
Re15 0.00041 -0.00400 0.00516
Re16 0.01283 -0.00081 0.00234
Re17 0.01293 -0.01818 0.00394
Re18 -0.00905 0.00812 -0.00726
Re19 0.01180 -0.00666 0.00711
Re20 -0.00403 0.00434 -0.00041
Re21 -0.00424 0.00251 0.00180
Re22 0.00166 0.00222 -0.00148
Re23 -0.00285 -0.00100 -0.00221
Re24 0.00818 -0.00156 -0.00164
Re25 0.00175 0.00512 0.01261
Re26 0.00463 0.00535 -0.00140
Re27 -0.00146 -0.00456 0.00135
Re28 0.01059 0.00052 -0.00285
Re29 0.00659 -0.00748 -0.00212
Re30 -0.01119 0.00962 -0.00598
Re31 0.00611 0.00143 0.00369
Re32 0.00106 0.01055 0.00329
Re33 -0.00849 -0.00223 0.00439
Re34 0.00545 0.00825 -0.01210
Re35 0.00049 0.00068 0.00033
Re36 -0.00102 -0.00510 -0.00421
Re37 -0.00135 0.00225 0.00544
Re38 0.00403 0.00193 0.00384
Re39 0.00032 -0.00407 0.00266
Re40 0.01645 -0.01158 -0.01068
Re41 0.00746 -0.00659 -0.00807
Re42 0.00036 0.00070 -0.00966
Re43 0.01250 -0.00939 0.00398
Re44 0.05192 0.02344 -0.01255
Re45 -0.00017 -0.02658 -0.00440
Re46 0.00194 0.00594 -0.00257
Re47 -0.00407 -0.00314 -0.00261
Re48 -0.00134 -0.00275 -0.00416
Au1 0.00170 -0.00143 0.00046
Au2 0.01815 0.02858 -0.00066
Au3 -0.00044 -0.00014 0.00056
Au4 0.00033 -0.00039 -0.00025
Au5 0.00002 0.00080 -0.00016
Au6 0.02579 -0.01976 -0.02785
Au7 0.00128 -0.00059 0.00022
Au8 -0.00065 0.00017 -0.00064

Re7 moved by -0.01500 0.00001 0.00000
Co1 -0.00086 0.00169 -0.00073
Co2 -0.00019 0.00121 -0.00128
Co3 -0.00105 -0.00094 0.00109
Co4 -0.01534 0.00548 -0.01483
Co5 0.00001 -0.00156 -0.00014
Co6 -0.00982 -0.01676 0.00138
Co7 -0.00310 0.00170 0.00081
Co8 -0.00067 0.00041 -0.00147
Re1 -0.00154 -0.00855 0.01373
Re2 0.00015 0.00295 0.00173
Re3 -0.00447 -0.00381 0.00296
Re4 -0.00620 0.00415 0.00770
Re5 -0.00925 -0.01196 -0.01790
Re6 0.00127 -0.00128 -0.00709
Re7 0.27182 0.02304 -0.02445
Re8 0.00777 0.00812 0.00218
Re9 -0.04113 -0.01661 -0.00843
Re10 0.00234 0.00122 -0.00336
Re11 -0.00217 -0.00573 -0.00305
Re12 -0.00606 -0.00069 0.00015
Re13 -0.00131 0.00000 0.00523
Re14 0.00132 0.00354 0.00274
Re15 -0.00374 -0.00334 0.00218
Re16 -0.00942 0.00813 -0.00971
Re17 -0.01721 0.01215 -0.01069
Re18 0.01295 -0.00907 -0.00412
Re19 -0.01261 0.00596 0.00229
Re20 0.00854 0.00180 0.00387
Re21 -0.00101 -0.00960 0.00284
Re22 0.00309 0.00424 -0.00251
Re23 -0.00168 -0.00518 -0.00140
Re24 -0.00718 0.00206 -0.00768
Re25 -0.00117 -0.00321 -0.00182
Re26 -0.00021 0.00418 0.00370
Re27 -0.00307 -0.00334 0.00425
Re28 -0.00576 0.00943 -0.00280
Re29 -0.01090 -0.00219 -0.00030
Re30 0.01053 -0.00712 -0.00638
Re31 -0.00839 -0.00250 0.00320
Re32 0.00427 -0.00352 0.00131
Re33 0.00416 -0.00722 0.00044
Re34 -0.00122 0.00123 0.00683
Re35 -0.00479 -0.00645 -0.00575
Re36 0.00318 0.00388 -0.00228
Re37 0.00025 -0.00147 0.00543
Re38 0.00057 0.00383 0.00313
Re39 -0.00450 -0.00359 0.00395
Re40 -0.01251 0.01944 0.00428
Re41 -0.01310 0.00228 0.00194
Re42 0.00075 -0.00141 -0.00111
Re43 -0.01407 0.00810 0.00451
Re44 -0.05270 -0.01728 0.01765
Re45 -0.00534 0.02164 0.00857
Re46 0.00320 0.00108 -0.00206
Re47 0.00010 -0.00331 -0.00135
Re48 0.00272 0.00425 -0.00417
Au1 0.00029 0.00089 0.00142
Au2 -0.01362 -0.03078 0.00112
Au3 0.00067 0.00038 0.00099
Au4 -0.00054 0.00010 -0.00129
Au5 -0.00195 -0.00021 -0.00166
Au6 -0.02938 0.01965 0.02577
Au7 0.00151 0.00051 0.00054
Au8 -0.00227 -0.00008 -0.00008

Re7 moved by -0.00662 0.01346 0.00000
Co1 -0.00042 0.00131 -0.00109
Co2 -0.00112 0.00053 -0.00088
Co3 -0.00372 0.00191 0.00009
Co4 -0.01106 0.01181 -0.01463
Co5 0.00019 -0.00124 0.00068
Co6 0.01043 0.01511 -0.00031
Co7 0.00019 0.00077 0.00113
Co8 -0.00102 -0.00049 -0.00127
Re1 0.00399 0.00164 -0.00052
Re2 0.00043 0.00484 0.00263
Re3 -0.00314 -0.00267 0.00216
Re4 0.00057 0.01239 -0.00954
Re5 0.00318 0.00595 0.01946
Re6 0.00070 0.00043 -0.00871
Re7 0.09983 -0.25229 -0.04115
Re8 0.00696 0.02774 0.00113
Re9 -0.00887 -0.01100 0.00217
Re10 0.00463 0.00458 -0.00228
Re11 0.00017 -0.00273 -0.00108
Re12 -0.00286 -0.00358 -0.00152
Re13 -0.00039 0.00080 0.00588
Re14 0.00065 0.00448 0.00096
Re15 -0.00264 -0.00260 0.00352
Re16 -0.01681 0.00958 -0.01209
Re17 -0.01222 0.00460 -0.00889
Re18 0.01475 -0.00613 -0.00433
Re19 -0.01291 0.00798 0.00151
Re20 0.00950 0.00597 0.00328
Re21 0.00383 -0.00813 0.00415
Re22 0.00458 0.00449 -0.00234
Re23 -0.00271 -0.00449 -0.00202
Re24 -0.00144 -0.00241 -0.00427
Re25 0.00503 0.00544 0.01320
Re26 0.00080 0.00344 0.00257
Re27 -0.00321 -0.00174 0.00546
Re28 -0.00419 0.01140 -0.00246
Re29 -0.01002 0.00132 -0.00306
Re30 0.01193 -0.00464 -0.00663
Re31 -0.00296 0.00655 0.00231
Re32 0.00559 -0.00159 0.00014
Re33 0.00382 -0.00436 0.00200
Re34 0.00593 0.00985 -0.01296
Re35 -0.00248 -0.00167 -0.00156
Re36 -0.00200 0.00573 -0.00004
Re37 0.00037 -0.00026 0.00565
Re38 0.00155 0.00512 0.00427
Re39 -0.00382 -0.00293 0.00308
Re40 -0.00693 0.01141 0.00171
Re41 -0.02314 0.00492 0.00347
Re42 0.00189 -0.00151 -0.00280
Re43 -0.01305 0.00767 0.00395
Re44 -0.01652 -0.00635 0.00848
Re45 -0.02180 0.06789 0.02678
Re46 0.00306 0.00232 -0.00209
Re47 0.00053 -0.00343 -0.00198
Re48 -0.00282 0.00744 -0.00752
Au1 -0.00019 0.00024 0.00107
Au2 0.02202 0.02864 -0.00062
Au3 0.00035 -0.00045 0.00102
Au4 -0.00025 0.00153 -0.00031
Au5 -0.00173 0.00038 -0.00042
Au6 -0.03012 0.01893 0.02559
Au7 0.00101 -0.00026 0.00051
Au8 -0.00186 -0.00016 -0.00065

Re7 moved by 0.00662 -0.01346 0.00000
Co1 0.00061 0.00104 -0.00055
Co2 -0.00089 0.00157 -0.00101
Co3 0.00378 -0.00409 0.00288
Co4 0.01029 -0.00934 0.01099
Co5 -0.00035 -0.00116 0.00090
Co6 -0.00814 -0.01693 0.00219
Co7 0.00228 -0.00131 0.00135
Co8 -0.00135 0.00101 -0.00115
Re1 -0.00329 -0.00427 0.01300
Re2 0.00466 0.00095 0.00250
Re3 -0.00163 -0.00726 0.00347
Re4 0.00393 -0.00435 0.00397
Re5 -0.00768 -0.01206 -0.02424
Re6 -0.00121 -0.00230 -0.00201
Re7 -0.10137 0.25381 0.04720
Re8 -0.00139 -0.02482 0.00496
Re9 0.00553 0.00378 0.00403
Re10 -0.00044 0.00252 -0.00392
Re11 -0.00519 -0.00415 -0.00347
Re12 0.00512 0.00465 -0.00521
Re13 -0.00371 0.00027 0.00544
Re14 0.00501 -0.00019 0.00508
Re15 -0.00067 -0.00470 0.00392
Re16 0.02040 -0.00236 0.00484
Re17 0.00769 -0.01042 0.00198
Re18 -0.01081 0.00513 -0.00703
Re19 0.01205 -0.00871 0.00788
Re20 -0.00506 0.00054 0.00038
Re21 -0.00871 0.00110 0.00030
Re22 0.00019 0.00196 -0.00171
Re23 -0.00181 -0.00166 -0.00155
Re24 0.00252 0.00289 -0.00497
Re25 -0.00447 -0.00354 -0.00249
Re26 0.00364 0.00599 -0.00019
Re27 -0.00139 -0.00621 0.00003
Re28 0.00907 -0.00148 -0.00317
Re29 0.00555 -0.01089 0.00067
Re30 -0.01260 0.00713 -0.00573
Re31 0.00054 -0.00764 0.00456
Re32 -0.00063 0.00856 0.00427
Re33 -0.00794 -0.00539 0.00298
Re34 -0.00160 -0.00058 0.00769
Re35 -0.00180 -0.00418 -0.00385
Re36 0.00420 -0.00695 -0.00658
Re37 -0.00148 0.00109 0.00530
Re38 0.00303 0.00061 0.00274
Re39 -0.00037 -0.00476 0.00350
Re40 0.01119 -0.00383 -0.00834
Re41 0.01710 -0.00900 -0.00940
Re42 -0.00085 0.00072 -0.00798
Re43 0.01140 -0.00899 0.00454
Re44 0.01909 0.01249 -0.00424
Re45 0.01473 -0.06946 -0.02139
Re46 0.00206 0.00469 -0.00252
Re47 -0.00446 -0.00307 -0.00200
Re48 0.00414 -0.00580 -0.00102
Au1 0.00219 -0.00077 0.00082
Au2 -0.01798 -0.03069 0.00108
Au3 -0.00012 0.00071 0.00053
Au4 0.00001 -0.00168 -0.00121
Au5 -0.00034 0.00017 -0.00142
Au6 0.02689 -0.01880 -0.02777
Au7 0.00178 0.00017 0.00025
Au8 -0.00094 0.00028 -0.00011

Re7 moved by -0.00393 -0.00635 0.01301
Co1 0.00022 0.00230 -0.00036
Co2 -0.00029 0.00110 -0.00140
Co3 0.00040 -0.00176 0.00032
Co4 0.01306 -0.01141 0.01575
Co5 -0.00039 -0.00177 -0.00079
Co6 -0.01187 -0.02069 0.00543
Co7 0.00027 0.00019 -0.00074
Co8 -0.00172 0.00102 -0.00124
Re1 -0.00756 -0.01487 0.03576
Re2 0.00268 0.00587 0.00548
Re3 -0.00606 -0.00709 0.00583
Re4 -0.01437 -0.01974 0.03800
Re5 0.01195 0.01947 0.03463
Re6 0.00166 -0.00469 0.00028
Re7 0.10388 0.10052 -0.26709
Re8 0.01396 -0.01745 0.01459
Re9 0.00168 -0.00939 0.00927
Re10 0.00171 0.00222 -0.00123
Re11 -0.00482 -0.00791 -0.00212
Re12 -0.00303 0.00024 -0.00511
Re13 -0.00294 -0.00020 0.00657
Re14 0.00547 -0.00069 0.00683
Re15 0.00063 -0.00471 0.00496
Re16 0.00474 0.00220 -0.00385
Re17 -0.00376 0.00120 -0.00620
Re18 0.00010 -0.00139 -0.00554
Re19 -0.00352 0.00065 0.00682
Re20 0.00278 0.00125 0.00240
Re21 -0.00411 -0.00492 0.00169
Re22 0.00320 0.00214 -0.00186
Re23 -0.00038 -0.00453 -0.00203
Re24 0.00019 0.00248 -0.00961
Re25 0.00297 0.00558 0.01912
Re26 -0.00001 0.00513 0.00436
Re27 -0.00334 -0.00303 0.00458
Re28 0.00290 0.00542 -0.00151
Re29 -0.00286 -0.00701 0.00145
Re30 -0.00020 -0.00022 -0.00577
Re31 -0.00361 -0.00461 0.00610
Re32 0.00137 0.00315 0.00257
Re33 -0.00352 -0.00586 0.00158
Re34 -0.00556 -0.00388 0.02409
Re35 -0.00387 -0.00219 0.00398
Re36 0.00277 0.00122 -0.00767
Re37 -0.00034 0.00044 0.00695
Re38 0.00556 0.00387 0.00589
Re39 -0.00213 -0.00704 0.00625
Re40 -0.00074 0.00737 -0.00231
Re41 0.00211 -0.00310 -0.00402
Re42 -0.00542 0.00232 0.00290
Re43 -0.00012 -0.00120 0.00688
Re44 -0.03685 0.00211 0.01717
Re45 -0.00989 -0.00147 0.00460
Re46 0.00200 0.00546 -0.00244
Re47 -0.00449 -0.00400 -0.00279
Re48 0.00315 -0.00347 -0.00620
Au1 0.00147 0.00044 0.00452
Au2 -0.01190 -0.02422 0.00041
Au3 0.00038 0.00055 0.00009
Au4 -0.00062 -0.00077 0.00016
Au5 -0.00149 -0.00042 -0.00057
Au6 -0.03121 0.01962 0.02401
Au7 0.00158 0.00031 -0.00055
Au8 -0.00182 -0.00012 0.00072

Re7 moved by 0.00393 0.00635 -0.01301
Co1 -0.00002 -0.00005 -0.00126
Co2 -0.00174 0.00098 -0.00045
Co3 -0.00029 -0.00042 0.00280
Co4 -0.01352 0.01358 -0.01912
Co5 0.00021 -0.00065 0.00230
Co6 0.01432 0.01928 -0.00320
Co7 0.00201 -0.00068 0.00320
Co8 -0.00060 -0.00049 -0.00113
Re1 0.00842 0.01267 -0.02383
Re2 0.00239 -0.00012 -0.00039
Re3 0.00127 -0.00282 -0.00029
Re4 0.01755 0.02493 -0.03861
Re5 -0.01637 -0.02424 -0.03817
Re6 -0.00185 0.00260 -0.01074
Re7 -0.10527 -0.09707 0.27117
Re8 -0.00876 0.02215 -0.00919
Re9 -0.00580 0.00209 -0.00314
Re10 0.00252 0.00489 -0.00483
Re11 0.00002 0.00147 -0.00249
Re12 0.00554 0.00068 -0.00174
Re13 -0.00113 0.00126 0.00485
Re14 0.00010 0.00505 -0.00087
Re15 -0.00400 -0.00261 0.00239
Re16 -0.00152 0.00514 -0.00358
Re17 -0.00079 -0.00690 -0.00078
Re18 0.00392 0.00035 -0.00586
Re19 0.00234 -0.00112 0.00251
Re20 0.00166 0.00496 0.00120
Re21 -0.00103 -0.00205 0.00290
Re22 0.00158 0.00432 -0.00223
Re23 -0.00419 -0.00167 -0.00159
Re24 0.00082 -0.00188 0.00031
Re25 -0.00251 -0.00381 -0.00859
Re26 0.00454 0.00432 -0.00212
Re27 -0.00119 -0.00495 0.00090
Re28 0.00184 0.00440 -0.00423
Re29 -0.00164 -0.00272 -0.00363
Re30 -0.00053 0.00273 -0.00666
Re31 0.00126 0.00343 0.00063
Re32 0.00375 0.00380 0.00199
Re33 -0.00063 -0.00380 0.00336
Re34 0.01051 0.01481 -0.03209
Re35 -0.00078 -0.00387 -0.00960
Re36 -0.00047 -0.00252 0.00110
Re37 -0.00080 0.00039 0.00398
Re38 -0.00100 0.00188 0.00107
Re39 -0.00205 -0.00064 0.00026
Re40 0.00494 0.00020 -0.00427
Re41 -0.00771 -0.00112 -0.00216
Re42 0.00624 -0.00288 -0.01361
Re43 -0.00119 -0.00031 0.00157
Re44 0.03904 0.00453 -0.01293
Re45 0.00495 -0.00472 -0.00062
Re46 0.00314 0.00152 -0.00221
Re47 0.00055 -0.00249 -0.00121
Re48 -0.00198 0.00509 -0.00209
Au1 0.00055 -0.00097 -0.00246
Au2 0.01637 0.02240 -0.00008
Au3 -0.00017 -0.00028 0.00144
Au4 0.00038 0.00056 -0.00169
Au5 -0.00045 0.00100 -0.00125
Au6 0.02708 -0.01933 -0.02479
Au7 0.00126 -0.00042 0.00129
Au8 -0.00114 0.00016 -0.00143

Re8 moved by 0.01500 -0.00001 0.00000
Co1 0.00548 0.00712 -0.00887
Co2 -0.00175 0.00047 -0.00207
Co3 0.00448 -0.00435 -0.00323
Co4 0.00055 0.00249 -0.00120
Co5 -0.00008 -0.00117 0.00076
Co6 0.00129 -0.00207 0.00112
Co7 0.00170 -0.00054 0.00095
Co8 -0.00109 -0.00328 -0.00236
Re1 0.00253 -0.00200 0.00316
Re2 0.00399 0.00807 0.01075
Re3 -0.00334 -0.00521 0.00385
Re4 0.02290 0.00579 -0.02883
Re5 -0.00363 -0.00335 -0.00279
Re6 0.00604 0.01077 0.01684
Re7 -0.00671 0.00284 0.01558
Re8 -0.31148 -0.01915 -0.02245
Re9 0.01649 0.01485 0.00383
Re10 0.00617 0.00349 -0.00083
Re11 -0.00092 -0.00425 -0.00173
Re12 0.00078 0.00364 -0.00489
Re13 -0.00058 -0.00081 0.00875
Re14 0.00205 0.00411 0.00407
Re15 -0.00391 -0.00222 0.00205
Re16 0.03868 -0.02387 0.03738
Re17 0.00492 0.00268 -0.00326
Re18 0.01620 -0.00414 -0.00359
Re19 0.05148 0.00973 -0.02105
Re20 0.01658 -0.00315 0.00172
Re21 0.01621 -0.00865 0.00912
Re22 0.00375 0.00310 -0.00174
Re23 -0.00044 -0.00449 -0.00189
Re24 -0.00019 0.00056 -0.00387
Re25 0.00247 0.00032 0.00628
Re26 0.00357 0.00726 -0.00107
Re27 -0.00304 -0.00309 0.00263
Re28 -0.00165 0.00762 -0.00272
Re29 -0.00808 0.00430 -0.00709
Re30 0.00791 -0.00267 -0.00773
Re31 -0.00312 0.00505 0.00244
Re32 0.01461 0.01534 0.00137
Re33 0.01533 -0.00008 0.00321
Re34 0.00396 0.00328 -0.00187
Re35 -0.00210 -0.00723 0.00269
Re36 0.00360 0.00032 -0.00386
Re37 0.00092 0.00020 0.00888
Re38 0.00176 0.00284 0.00277
Re39 -0.00378 -0.00364 0.00333
Re40 -0.00260 0.01050 -0.00455
Re41 -0.01720 0.00344 -0.00187
Re42 0.01198 -0.01871 -0.00619
Re43 -0.00591 0.00333 0.00585
Re44 0.01475 -0.00493 0.00206
Re45 0.00654 -0.01541 -0.00093
Re46 0.00566 0.00465 -0.00522
Re47 -0.00064 -0.00747 -0.00649
Re48 -0.00105 0.00270 -0.00700
Au1 0.00176 0.00010 0.00029
Au2 0.06385 -0.00082 0.02058
Au3 0.00072 -0.00018 0.00146
Au4 0.00040 -0.00287 -0.00041
Au5 0.00040 0.00128 0.00090
Au6 0.00017 0.00720 -0.01286
Au7 0.00167 -0.00008 0.00090
Au8 -0.00100 0.00045 -0.00111

Re8 moved by -0.01500 0.00001 0.00000
Co1 -0.00532 -0.00476 0.00739
Co2 -0.00026 0.00153 0.00015
Co3 -0.00418 0.00193 0.00628
Co4 -0.00055 -0.00039 -0.00186
Co5 -0.00009 -0.00123 0.00088
Co6 0.00069 -0.00007 0.00077
Co7 0.00068 0.00002 0.00142
Co8 -0.00131 0.00378 -0.00006
Re1 -0.00187 -0.00045 0.00940
Re2 0.00108 -0.00237 -0.00562
Re3 -0.00144 -0.00469 0.00177
Re4 -0.01992 0.00326 0.02460
Re5 -0.00144 -0.00248 -0.00234
Re6 -0.00671 -0.01246 -0.02741
Re7 0.00425 -0.00106 -0.00924
Re8 0.31640 0.02430 0.02763
Re9 -0.02035 -0.02059 0.00235
Re10 -0.00208 0.00364 -0.00532
Re11 -0.00420 -0.00264 -0.00278
Re12 0.00153 -0.00256 -0.00207
Re13 -0.00360 0.00189 0.00267
Re14 0.00371 0.00016 0.00205
Re15 0.00064 -0.00517 0.00535
Re16 -0.03326 0.02938 -0.04266
Re17 -0.00898 -0.00828 -0.00353
Re18 -0.01206 0.00313 -0.00777
Re19 -0.04812 -0.01021 0.02856
Re20 -0.01185 0.00928 0.00184
Re21 -0.02117 0.00156 -0.00438
Re22 0.00110 0.00328 -0.00224
Re23 -0.00405 -0.00172 -0.00168
Re24 0.00121 -0.00002 -0.00550
Re25 -0.00199 0.00159 0.00442
Re26 0.00081 0.00223 0.00330
Re27 -0.00156 -0.00488 0.00297
Re28 0.00647 0.00220 -0.00292
Re29 0.00364 -0.01382 0.00484
Re30 -0.00875 0.00511 -0.00472
Re31 0.00064 -0.00619 0.00437
Re32 -0.00966 -0.00853 0.00311
Re33 -0.02009 -0.00997 0.00163
Re34 0.00023 0.00625 -0.00310
Re35 -0.00227 0.00162 -0.00787
Re36 -0.00169 -0.00152 -0.00279
Re37 -0.00208 0.00066 0.00208
Re38 0.00283 0.00288 0.00423
Re39 -0.00038 -0.00406 0.00320
Re40 0.00688 -0.00290 -0.00202
Re41 0.01163 -0.00776 -0.00425
Re42 -0.01096 0.01812 -0.00472
Re43 0.00469 -0.00484 0.00256
Re44 -0.01118 0.01157 0.00193
Re45 -0.01146 0.00906 0.00492
Re46 -0.00060 0.00244 0.00052
Re47 -0.00339 0.00105 0.00252
Re48 0.00246 -0.00129 -0.00142
Au1 0.00025 -0.00067 0.00158
Au2 -0.06368 -0.00024 -0.02192
Au3 -0.00048 0.00044 0.00016
Au4 -0.00062 0.00258 -0.00115
Au5 -0.00237 -0.00068 -0.00274
Au6 -0.00517 -0.00606 0.01246
Au7 0.00115 0.00000 -0.00014
Au8 -0.00180 -0.00039 0.00034

Re8 moved by -0.00662 0.01346 0.00000
Co1 0.00285 0.00891 -0.00868
Co2 -0.00104 0.00121 -0.00144
Co3 -0.01066 0.02594 0.01009
Co4 -0.00212 -0.00046 -0.00209
Co5 -0.00045 -0.00142 0.00113
Co6 0.00078 -0.00031 0.00155
Co7 0.00096 0.00003 0.00192
Co8 -0.00037 0.00184 -0.00045
Re1 -0.00150 0.00023 0.00849
Re2 0.00692 0.00684 0.00853
Re3 -0.00187 -0.00529 0.00346
Re4 -0.02244 0.01301 0.02529
Re5 -0.00071 0.00464 -0.00028
Re6 0.00385 0.00514 0.01377
Re7 -0.00428 0.02501 -0.01306
Re8 0.12086 -0.21710 0.01378
Re9 0.00569 0.01931 0.00028
Re10 0.00092 0.00415 -0.00389
Re11 -0.00433 -0.00289 -0.00305
Re12 0.00385 0.00166 -0.00363
Re13 -0.00394 0.00261 0.00187
Re14 0.00301 0.00117 0.00241
Re15 -0.00051 -0.00570 0.00478
Re16 -0.02421 0.02834 -0.04430
Re17 -0.00018 -0.00397 -0.00184
Re18 -0.01793 0.00266 -0.00675
Re19 -0.01045 -0.00760 0.02015
Re20 -0.00900 0.01271 0.00366
Re21 -0.01646 -0.00058 -0.00192
Re22 -0.00042 0.00615 -0.00116
Re23 -0.00409 -0.00251 -0.00197
Re24 0.00229 -0.00064 -0.00731
Re25 -0.00070 0.00228 0.00813
Re26 0.00477 0.00694 -0.00041
Re27 -0.00195 -0.00413 0.00196
Re28 0.01050 0.00400 -0.00478
Re29 0.00783 -0.01469 0.00099
Re30 -0.00849 0.00738 -0.00780
Re31 0.00445 -0.00505 0.00485
Re32 0.00756 0.01940 0.00345
Re33 -0.00458 0.01311 0.00309
Re34 0.00048 0.00814 -0.00484
Re35 -0.00623 -0.00278 -0.00837
Re36 0.00301 0.00176 -0.00001
Re37 -0.00269 0.00215 0.00569
Re38 0.00458 0.00279 0.00517
Re39 0.00023 -0.00540 0.00275
Re40 0.00628 0.00043 -0.00417
Re41 0.00872 -0.00296 -0.00873
Re42 -0.00825 0.01155 -0.00399
Re43 0.00311 -0.00063 0.00340
Re44 -0.00787 0.01382 0.00346
Re45 -0.01528 0.01147 0.00537
Re46 0.00146 0.00382 -0.00167
Re47 -0.00561 -0.00456 0.00165
Re48 -0.00019 0.00000 -0.00142
Au1 0.00081 -0.00012 0.00107
Au2 -0.01723 -0.00243 -0.00828
Au3 0.00002 0.00137 0.00017
Au4 -0.00028 0.00143 -0.00162
Au5 -0.00058 0.00207 0.00051
Au6 0.00257 0.00649 -0.01498
Au7 0.00156 -0.00026 0.00015
Au8 -0.00300 -0.00045 -0.00013

Re8 moved by 0.00662 -0.01346 0.00000
Co1 -0.00267 -0.00645 0.00711
Co2 -0.00100 0.00080 -0.00048
Co3 0.01155 -0.02972 -0.00768
Co4 0.00202 0.00254 -0.00104
Co5 0.00026 -0.00097 0.00050
Co6 0.00124 -0.00179 0.00030
Co7 0.00140 -0.00062 0.00048
Co8 -0.00209 -0.00121 -0.00186
Re1 0.00225 -0.00277 0.00396
Re2 -0.00190 -0.00108 -0.00330
Re3 -0.00294 -0.00462 0.00216
Re4 0.02511 -0.00400 -0.02930
Re5 -0.00444 -0.01000 -0.00477
Re6 -0.00429 -0.00678 -0.02429
Re7 0.00083 -0.02093 0.01863
Re8 -0.11704 0.22191 -0.00956
Re9 -0.00924 -0.02538 0.00598
Re10 0.00335 0.00301 -0.00222
Re11 -0.00072 -0.00405 -0.00147
Re12 -0.00150 -0.00058 -0.00334
Re13 -0.00012 -0.00155 0.00966
Re14 0.00264 0.00309 0.00375
Re15 -0.00280 -0.00167 0.00257
Re16 0.02997 -0.02231 0.03883
Re17 -0.00444 -0.00182 -0.00513
Re18 0.02219 -0.00373 -0.00460
Re19 0.01069 0.00710 -0.01121
Re20 0.01371 -0.00667 -0.00016
Re21 0.01126 -0.00646 0.00640
Re22 0.00526 0.00010 -0.00284
Re23 -0.00033 -0.00374 -0.00158
Re24 -0.00125 0.00117 -0.00205
Re25 0.00127 -0.00042 0.00271
Re26 -0.00039 0.00254 0.00264
Re27 -0.00267 -0.00377 0.00362
Re28 -0.00575 0.00595 -0.00085
Re29 -0.01220 0.00511 -0.00330
Re30 0.00769 -0.00494 -0.00457
Re31 -0.00678 0.00408 0.00205
Re32 -0.00247 -0.01253 0.00099
Re33 -0.00024 -0.02345 0.00169
Re34 0.00370 0.00150 -0.00022
Re35 0.00178 -0.00302 0.00311
Re36 -0.00107 -0.00310 -0.00694
Re37 0.00162 -0.00132 0.00522
Re38 0.00001 0.00306 0.00181
Re39 -0.00441 -0.00226 0.00382
Re40 -0.00216 0.00725 -0.00240
Re41 -0.01429 -0.00151 0.00263
Re42 0.00938 -0.01231 -0.00691
Re43 -0.00444 -0.00098 0.00497
Re44 0.01161 -0.00725 0.00049
Re45 0.01030 -0.01784 -0.00117
Re46 0.00351 0.00321 -0.00294
Re47 0.00171 -0.00176 -0.00568
Re48 0.00173 0.00134 -0.00707
Au1 0.00123 -0.00043 0.00082
Au2 0.02156 0.00109 0.00839
Au3 0.00023 -0.00112 0.00140
Au4 0.00001 -0.00164 0.00006
Au5 -0.00139 -0.00150 -0.00234
Au6 -0.00740 -0.00546 0.01456
Au7 0.00125 0.00017 0.00063
Au8 0.00014 0.00052 -0.00065

Re8 moved by -0.00393 -0.00635 0.01301
Co1 -0.00887 -0.01384 0.02580
Co2 -0.00088 0.00121 -0.00027
Co3 -0.00229 -0.00504 0.00881
Co4 0.00101 0.00124 -0.00083
Co5 0.00036 -0.00112 0.00045
Co6 0.00086 -0.00075 0.00034
Co7 0.00163 0.00024 0.00046
Co8 -0.00168 0.00168 -0.00027
Re1 -0.00139 -0.00193 0.00822
Re2 0.00540 0.00803 0.01735
Re3 -0.00187 -0.00408 0.00514
Re4 -0.02560 0.01863 0.02538
Re5 -0.00356 -0.00581 -0.00297
Re6 0.01120 0.01837 0.03215
Re7 0.00300 -0.01234 0.01598
Re8 0.07078 0.11559 -0.28040
Re9 -0.01190 -0.01886 0.00203
Re10 0.00284 0.00355 -0.00172
Re11 -0.00226 -0.00335 -0.00189
Re12 -0.00124 -0.00343 -0.00053
Re13 -0.00107 -0.00174 0.00877
Re14 0.00267 0.00223 0.00345
Re15 -0.00193 -0.00212 0.00251
Re16 0.03727 -0.01926 0.03466
Re17 -0.00492 -0.00465 -0.00331
Re18 0.01238 -0.00232 -0.00736
Re19 -0.02736 -0.00393 0.02098
Re20 0.00123 0.00285 0.00113
Re21 -0.00955 -0.00165 0.00026
Re22 0.00212 0.00403 -0.00129
Re23 -0.00237 -0.00310 -0.00172
Re24 -0.00004 -0.00006 -0.00479
Re25 0.00074 0.00072 0.00736
Re26 -0.00098 0.00013 0.01008
Re27 -0.00200 -0.00326 0.00712
Re28 0.00152 0.00594 -0.00143
Re29 -0.00913 -0.00559 -0.00065
Re30 -0.00057 -0.00028 -0.00211
Re31 -0.00189 -0.00177 0.00290
Re32 -0.00556 -0.00994 0.00397
Re33 -0.01251 -0.02010 0.00295
Re34 0.00364 0.00199 -0.00019
Re35 0.00414 -0.00409 -0.00234
Re36 0.00144 0.00011 0.00391
Re37 -0.00047 0.00043 0.00705
Re38 0.00252 0.00279 0.00399
Re39 -0.00107 -0.00383 0.00255
Re40 0.00288 0.00447 -0.00175
Re41 -0.00077 -0.01049 -0.00253
Re42 -0.00508 0.00764 -0.00718
Re43 -0.00151 -0.00203 0.00405
Re44 0.00253 0.00127 0.00308
Re45 0.00124 -0.00717 -0.00010
Re46 -0.00170 0.00312 0.00037
Re47 -0.00595 0.00344 -0.00157
Re48 0.00176 -0.00067 -0.00420
Au1 0.00144 0.00052 0.00140
Au2 0.00232 -0.00058 -0.00048
Au3 0.00081 0.00021 0.00187
Au4 0.00104 -0.00213 -0.00076
Au5 -0.00096 0.00021 -0.00180
Au6 -0.02034 -0.02929 0.05845
Au7 0.00117 -0.00007 0.00033
Au8 -0.00270 -0.00001 -0.00085

Re8 moved by 0.00393 0.00635 -0.01301
Co1 0.00844 0.01542 -0.02553
Co2 -0.00112 0.00083 -0.00158
Co3 0.00236 0.00291 -0.00590
Co4 -0.00107 0.00088 -0.00226
Co5 -0.00052 -0.00132 0.00116
Co6 0.00113 -0.00125 0.00153
Co7 0.00082 -0.00075 0.00194
Co8 -0.00070 -0.00115 -0.00213
Re1 0.00201 -0.00059 0.00439
Re2 -0.00037 -0.00230 -0.01245
Re3 -0.00292 -0.00584 0.00053
Re4 0.02947 -0.00997 -0.03033
Re5 -0.00149 -0.00007 -0.00219
Re6 -0.01138 -0.01950 -0.04171
Re7 -0.00550 0.01440 -0.00980
Re8 -0.06897 -0.11338 0.28801
Re9 0.00828 0.01279 0.00397
Re10 0.00142 0.00356 -0.00440
Re11 -0.00283 -0.00354 -0.00258
Re12 0.00363 0.00465 -0.00639
Re13 -0.00298 0.00274 0.00282
Re14 0.00305 0.00201 0.00266
Re15 -0.00133 -0.00524 0.00486
Re16 -0.03262 0.02617 -0.04134
Re17 0.00026 -0.00118 -0.00372
Re18 -0.00806 0.00118 -0.00397
Re19 0.02748 0.00352 -0.01212
Re20 0.00315 0.00342 0.00243
Re21 0.00472 -0.00549 0.00439
Re22 0.00267 0.00232 -0.00272
Re23 -0.00204 -0.00311 -0.00180
Re24 0.00116 0.00059 -0.00456
Re25 -0.00025 0.00117 0.00342
Re26 0.00537 0.00939 -0.00776
Re27 -0.00262 -0.00464 -0.00191
Re28 0.00330 0.00406 -0.00420
Re29 0.00445 -0.00379 -0.00180
Re30 -0.00028 0.00256 -0.00994
Re31 -0.00035 0.00081 0.00395
Re32 0.01063 0.01682 0.00047
Re33 0.00772 0.00979 0.00161
Re34 0.00051 0.00769 -0.00488
Re35 -0.00871 -0.00155 -0.00278
Re36 0.00056 -0.00156 -0.01087
Re37 -0.00063 0.00035 0.00391
Re38 0.00202 0.00299 0.00298
Re39 -0.00313 -0.00383 0.00400
Re40 0.00133 0.00326 -0.00482
Re41 -0.00465 0.00595 -0.00370
Re42 0.00602 -0.00824 -0.00372
Re43 0.00018 0.00061 0.00438
Re44 0.00154 0.00501 0.00082
Re45 -0.00623 0.00090 0.00414
Re46 0.00686 0.00391 -0.00506
Re47 0.00209 -0.00999 -0.00231
Re48 -0.00040 0.00210 -0.00424
Au1 0.00055 -0.00104 0.00053
Au2 0.00250 -0.00051 0.00079
Au3 -0.00054 0.00002 -0.00023
Au4 -0.00125 0.00183 -0.00080
Au5 -0.00104 0.00038 -0.00003
Au6 0.01680 0.03280 -0.06363
Au7 0.00163 -0.00003 0.00040
Au8 -0.00014 0.00008 0.00008

Re9 moved by 0.01500 -0.00001 0.00000
Co1 0.00129 0.00163 -0.00227
Co2 -0.00069 0.00140 -0.00067
Co3 -0.00003 -0.00109 0.00054
Co4 0.00034 -0.00296 -0.00017
Co5 -0.00027 -0.00147 0.00048
Co6 0.00332 -0.00342 0.00492
Co7 0.03208 0.00362 -0.00766
Co8 -0.00051 0.00181 -0.00217
Re1 0.00159 -0.00225 0.00362
Re2 0.00176 0.00312 0.00220
Re3 -0.00099 0.00059 -0.00224
Re4 0.00426 0.00985 -0.00550
Re5 0.01724 -0.02049 -0.03373
Re6 0.00774 0.00058 -0.01871
Re7 0.03781 0.01274 0.02512
Re8 0.02035 0.01958 0.00505
Re9 -0.26056 -0.02361 -0.01495
Re10 0.00302 0.00228 -0.00224
Re11 -0.00112 -0.00316 -0.00155
Re12 0.00382 0.00197 -0.01025
Re13 0.00071 -0.00063 0.00560
Re14 0.00100 0.00194 0.00334
Re15 -0.00269 -0.00481 0.00439
Re16 -0.00141 0.00587 -0.00450
Re17 0.02047 -0.00569 0.02941
Re18 0.01362 -0.01671 -0.00571
Re19 -0.00278 -0.00989 -0.00777
Re20 0.01135 -0.00673 0.00440
Re21 0.01138 -0.01003 -0.00002
Re22 0.00371 0.00212 -0.00210
Re23 0.00213 -0.00436 -0.00317
Re24 0.00059 -0.00025 -0.00727
Re25 0.00186 0.00085 0.00434
Re26 0.00185 0.00488 0.00094
Re27 -0.00147 -0.00112 0.00469
Re28 -0.01070 0.01158 -0.00339
Re29 -0.00628 0.00168 -0.00028
Re30 0.00909 -0.00200 -0.00555
Re31 -0.00662 0.00419 0.00272
Re32 0.02124 0.00735 0.00376
Re33 0.01008 0.00671 0.00141
Re34 0.00359 0.00091 0.00166
Re35 0.00188 -0.00223 -0.00025
Re36 0.00086 0.00208 -0.00253
Re37 0.00195 -0.00061 0.00798
Re38 0.00002 0.00439 0.00397
Re39 -0.00326 -0.00212 0.00225
Re40 -0.00489 0.01239 0.00107
Re41 -0.00595 0.00060 -0.00269
Re42 0.01508 -0.00293 -0.00676
Re43 -0.00231 0.00332 0.00500
Re44 0.02045 -0.00415 -0.00225
Re45 0.01166 -0.01103 0.00189
Re46 0.00278 -0.00021 -0.00627
Re47 -0.00103 -0.00452 -0.00259
Re48 -0.00035 0.00260 -0.00232
Au1 0.00156 -0.00037 0.00055
Au2 0.00400 -0.00007 0.00036
Au3 0.00100 0.00055 0.00139
Au4 0.00005 -0.00239 -0.00070
Au5 0.00300 0.00822 0.01762
Au6 0.00128 0.00938 0.01689
Au7 0.00125 -0.00022 0.00061
Au8 -0.00020 0.00074 0.00004

Re9 moved by -0.01500 0.00001 0.00000
Co1 -0.00115 0.00076 0.00071
Co2 -0.00130 0.00072 -0.00126
Co3 0.00007 -0.00098 0.00253
Co4 -0.00034 0.00511 -0.00293
Co5 0.00007 -0.00095 0.00115
Co6 -0.00160 0.00152 -0.00305
Co7 -0.02778 -0.00418 0.00948
Co8 -0.00193 -0.00125 -0.00017
Re1 -0.00085 -0.00027 0.00885
Re2 0.00333 0.00269 0.00292
Re3 -0.00385 -0.01054 0.00799
Re4 -0.00013 -0.00207 0.00010
Re5 -0.02406 0.01614 0.03037
Re6 -0.00827 -0.00250 0.00814
Re7 -0.04404 -0.01147 -0.02010
Re8 -0.01648 -0.01516 0.00020
Re9 0.25825 0.01743 0.02011
Re10 0.00126 0.00482 -0.00388
Re11 -0.00398 -0.00377 -0.00294
Re12 -0.00142 -0.00066 0.00297
Re13 -0.00477 0.00164 0.00576
Re14 0.00471 0.00234 0.00276
Re15 -0.00063 -0.00248 0.00303
Re16 0.00470 0.00149 -0.00295
Re17 -0.02325 -0.00140 -0.03485
Re18 -0.00947 0.01546 -0.00565
Re19 0.00220 0.00834 0.01678
Re20 -0.00689 0.01297 -0.00084
Re21 -0.01609 0.00293 0.00457
Re22 0.00113 0.00426 -0.00189
Re23 -0.00643 -0.00183 -0.00038
Re24 0.00065 0.00069 -0.00212
Re25 -0.00122 0.00101 0.00641
Re26 0.00252 0.00468 0.00143
Re27 -0.00312 -0.00676 0.00080
Re28 0.01548 -0.00162 -0.00219
Re29 0.00179 -0.01115 -0.00208
Re30 -0.00979 0.00456 -0.00685
Re31 0.00425 -0.00520 0.00410
Re32 -0.01554 0.00039 0.00068
Re33 -0.01411 -0.01626 0.00353
Re34 0.00063 0.00878 -0.00668
Re35 -0.00636 -0.00358 -0.00503
Re36 0.00128 -0.00336 -0.00413
Re37 -0.00308 0.00142 0.00304
Re38 0.00452 0.00138 0.00297
Re39 -0.00096 -0.00559 0.00431
Re40 0.00916 -0.00478 -0.00763
Re41 0.00027 -0.00477 -0.00346
Re42 -0.01397 0.00211 -0.00412
Re43 0.00106 -0.00471 0.00333
Re44 -0.01659 0.01062 0.00644
Re45 -0.01675 0.00474 0.00213
Re46 0.00223 0.00713 0.00163
Re47 -0.00302 -0.00183 -0.00138
Re48 0.00170 -0.00113 -0.00614
Au1 0.00043 -0.00022 0.00136
Au2 0.00088 -0.00101 -0.00001
Au3 -0.00076 -0.00032 0.00017
Au4 -0.00026 0.00219 -0.00090
Au5 -0.00517 -0.00761 -0.01922
Au6 -0.00609 -0.00842 -0.01733
Au7 0.00155 0.00012 0.00019
Au8 -0.00265 -0.00062 -0.00081

Re9 moved by -0.00662 0.01346 0.00000
Co1 -0.00027 0.00206 -0.00208
Co2 -0.00036 0.00127 -0.00095
Co3 -0.00038 -0.00053 0.00120
Co4 0.00056 0.00283 -0.00254
Co5 -0.00022 -0.00133 0.00102
Co6 -0.00830 0.02670 -0.00704
Co7 -0.00337 0.00037 0.00684
Co8 -0.00432 -0.00132 -0.00005
Re1 -0.00190 0.00108 0.00592
Re2 0.00271 0.00254 0.00279
Re3 0.00211 -0.00088 -0.00291
Re4 0.00559 0.00197 -0.00308
Re5 -0.01546 0.01860 0.03282
Re6 -0.00211 0.00709 -0.01827
Re7 -0.00799 -0.00633 -0.01008
Re8 0.00953 0.02480 0.00473
Re9 0.09397 -0.23972 -0.01877
Re10 0.00058 0.00394 -0.00306
Re11 -0.00561 -0.00054 -0.00384
Re12 0.00047 0.00398 -0.01039
Re13 -0.00317 0.00160 0.00255
Re14 0.00506 0.00074 0.00343
Re15 0.00024 -0.00375 0.00265
Re16 0.00672 0.00850 -0.00421
Re17 -0.02591 0.00796 -0.03221
Re18 -0.00741 0.01123 -0.00672
Re19 -0.00902 0.03824 0.02367
Re20 -0.01146 0.01539 -0.00155
Re21 -0.01437 0.00652 0.00233
Re22 0.00092 0.00327 -0.00185
Re23 -0.00275 -0.00172 -0.00112
Re24 0.00268 -0.00011 -0.00318
Re25 -0.00117 0.00247 0.00808
Re26 0.00301 0.00386 0.00180
Re27 -0.00025 -0.00158 0.00474
Re28 0.01211 0.00231 0.00028
Re29 0.00168 -0.00689 -0.00122
Re30 -0.00702 0.00846 -0.00583
Re31 0.00252 -0.00030 0.00386
Re32 -0.00198 0.02228 0.00469
Re33 0.00310 0.01130 0.00122
Re34 -0.00058 0.00358 -0.00599
Re35 -0.00407 -0.00263 -0.00341
Re36 0.00323 0.00021 -0.00344
Re37 -0.00182 0.00149 0.00479
Re38 0.00294 0.00138 0.00375
Re39 -0.00214 -0.00506 0.00396
Re40 0.01445 -0.00531 -0.00452
Re41 0.00500 -0.00391 -0.00093
Re42 -0.02074 0.00292 -0.00529
Re43 0.00520 -0.00400 0.00317
Re44 -0.01181 0.00722 0.00477
Re45 -0.01367 0.00718 -0.00031
Re46 -0.00113 0.00301 0.00209
Re47 -0.00299 0.00088 0.00064
Re48 -0.00021 0.00038 -0.00609
Au1 0.00106 0.00082 0.00143
Au2 0.00239 -0.00001 -0.00073
Au3 -0.00020 0.00055 0.00022
Au4 0.00029 0.00111 -0.00050
Au5 0.00485 0.00713 0.01685
Au6 0.00356 0.00754 0.01628
Au7 0.00120 0.00006 -0.00001
Au8 -0.00360 -0.00089 -0.00043

Re9 moved by 0.00662 -0.01346 0.00000
Co1 0.00044 0.00033 0.00049
Co2 -0.00158 0.00082 -0.00098
Co3 0.00041 -0.00161 0.00183
Co4 -0.00051 -0.00078 -0.00049
Co5 0.00004 -0.00110 0.00062
Co6 0.00945 -0.02709 0.00837
Co7 0.00602 -0.00108 -0.00442
Co8 0.00198 0.00191 -0.00237
Re1 0.00257 -0.00357 0.00646
Re2 0.00237 0.00325 0.00232
Re3 -0.00690 -0.00911 0.00863
Re4 -0.00095 0.00595 -0.00248
Re5 0.00839 -0.02331 -0.03629
Re6 0.00157 -0.00901 0.00772
Re7 0.00472 0.00762 0.01627
Re8 -0.00604 -0.02021 0.00054
Re9 -0.09796 0.23472 0.02382
Re10 0.00364 0.00320 -0.00305
Re11 0.00048 -0.00626 -0.00066
Re12 0.00193 -0.00267 0.00313
Re13 -0.00094 -0.00052 0.00887
Re14 0.00067 0.00354 0.00271
Re15 -0.00355 -0.00367 0.00474
Re16 -0.00337 -0.00163 -0.00303
Re17 0.02327 -0.01470 0.02687
Re18 0.01149 -0.01239 -0.00465
Re19 0.00961 -0.04233 -0.01582
Re20 0.01605 -0.00922 0.00536
Re21 0.00952 -0.01375 0.00228
Re22 0.00387 0.00315 -0.00216
Re23 -0.00171 -0.00451 -0.00240
Re24 -0.00154 0.00063 -0.00619
Re25 0.00170 -0.00060 0.00275
Re26 0.00139 0.00568 0.00057
Re27 -0.00433 -0.00634 0.00077
Re28 -0.00742 0.00770 -0.00585
Re29 -0.00602 -0.00258 -0.00118
Re30 0.00633 -0.00590 -0.00657
Re31 -0.00485 -0.00055 0.00292
Re32 0.00754 -0.01444 -0.00024
Re33 -0.00724 -0.02086 0.00372
Re34 0.00467 0.00596 0.00102
Re35 -0.00030 -0.00310 -0.00178
Re36 -0.00112 -0.00149 -0.00324
Re37 0.00064 -0.00059 0.00613
Re38 0.00163 0.00439 0.00319
Re39 -0.00198 -0.00262 0.00263
Re40 -0.01023 0.01297 -0.00205
Re41 -0.01060 -0.00040 -0.00521
Re42 0.02167 -0.00371 -0.00561
Re43 -0.00654 0.00251 0.00523
Re44 0.01580 -0.00082 -0.00081
Re45 0.00858 -0.01327 0.00425
Re46 0.00624 0.00409 -0.00673
Re47 -0.00105 -0.00738 -0.00470
Re48 0.00146 0.00113 -0.00242
Au1 0.00094 -0.00138 0.00042
Au2 0.00259 -0.00102 0.00115
Au3 0.00042 -0.00033 0.00139
Au4 -0.00047 -0.00137 -0.00107
Au5 -0.00676 -0.00670 -0.01849
Au6 -0.00863 -0.00641 -0.01670
Au7 0.00160 -0.00016 0.00079
Au8 0.00084 0.00102 -0.00035

Re9 moved by -0.00393 -0.00635 0.01301
Co1 -0.00144 -0.00078 0.00021
Co2 -0.00125 0.00098 -0.00080
Co3 0.00025 -0.00131 0.00224
Co4 -0.00067 0.00160 -0.00144
Co5 0.00009 -0.00113 0.00057
Co6 0.00933 -0.01898 0.01266
Co7 -0.01872 0.00030 0.01305
Co8 -0.00031 0.00013 -0.00076
Re1 0.00173 -0.00311 0.01079
Re2 0.00215 0.00125 0.00626
Re3 -0.01175 -0.02031 0.02977
Re4 -0.00260 0.00225 0.00153
Re5 -0.03270 0.01391 0.02568
Re6 -0.01359 -0.02268 0.04455
Re7 -0.00702 0.00249 0.01032
Re8 -0.00993 -0.01899 -0.00165
Re9 0.05993 0.09084 -0.29165
Re10 0.00311 0.00436 -0.00330
Re11 -0.00071 -0.00699 -0.00039
Re12 -0.00368 -0.00729 0.02061
Re13 -0.00381 0.00091 0.00973
Re14 0.00112 0.00283 0.00218
Re15 -0.00295 -0.00310 0.00492
Re16 0.00068 -0.00154 -0.00010
Re17 0.02541 -0.02208 0.02438
Re18 0.00630 -0.00317 -0.00723
Re19 0.00315 -0.00492 0.01219
Re20 0.00220 0.00366 0.00071
Re21 -0.00345 -0.00658 0.00356
Re22 0.00256 0.00426 -0.00229
Re23 -0.00665 -0.00342 0.00014
Re24 -0.00008 0.00139 -0.00442
Re25 -0.00085 0.00246 0.00690
Re26 0.00166 0.00459 0.00562
Re27 -0.00195 -0.00420 0.00797
Re28 0.00165 0.00939 -0.00491
Re29 -0.00299 -0.00800 -0.00155
Re30 0.00015 0.00171 -0.00537
Re31 0.00141 -0.00364 0.00388
Re32 -0.00352 -0.00674 -0.00052
Re33 -0.00944 -0.01488 0.00585
Re34 0.00707 0.00302 -0.00232
Re35 -0.00132 -0.00314 -0.00134
Re36 0.00044 -0.00131 -0.00132
Re37 0.00132 -0.00007 0.00703
Re38 0.00341 0.00184 0.00251
Re39 -0.00123 -0.00459 0.00428
Re40 0.00532 0.00557 -0.00588
Re41 -0.00617 -0.00386 -0.00374
Re42 -0.00233 0.00109 -0.00653
Re43 -0.00383 0.00084 0.00463
Re44 0.00259 0.00294 0.00024
Re45 -0.00492 -0.00597 0.00347
Re46 -0.00113 0.00701 -0.00213
Re47 -0.00319 -0.00145 -0.00089
Re48 0.00170 0.00069 -0.00453
Au1 -0.00020 -0.00166 0.00130
Au2 0.00185 -0.00136 0.00049
Au3 -0.00055 -0.00135 0.00106
Au4 -0.00109 0.00167 -0.00151
Au5 0.00635 0.01282 0.02784
Au6 0.01105 0.02188 0.03804
Au7 0.00165 0.00000 0.00056
Au8 0.00040 -0.00004 -0.00116

Re9 moved by 0.00393 0.00635 -0.01301
Co1 0.00148 0.00298 -0.00187
Co2 -0.00069 0.00117 -0.00109
Co3 -0.00024 -0.00081 0.00084
Co4 0.00070 0.00039 -0.00159
Co5 -0.00027 -0.00133 0.00105
Co6 -0.00760 0.01732 -0.01085
Co7 0.02153 -0.00097 -0.01070
Co8 -0.00219 0.00043 -0.00159
Re1 -0.00104 0.00066 0.00161
Re2 0.00291 0.00452 -0.00096
Re3 0.00713 0.01063 -0.02473
Re4 0.00677 0.00563 -0.00698
Re5 0.02627 -0.01888 -0.03006
Re6 0.01165 0.01845 -0.04987
Re7 0.00465 -0.00116 -0.00369
Re8 0.01347 0.02349 0.00656
Re9 -0.06320 -0.09640 0.29428
Re10 0.00108 0.00282 -0.00283
Re11 -0.00444 0.00026 -0.00422
Re12 0.00691 0.00991 -0.03004
Re13 -0.00022 0.00017 0.00163
Re14 0.00466 0.00142 0.00393
Re15 -0.00035 -0.00437 0.00254
Re16 0.00279 0.00848 -0.00722
Re17 -0.02873 0.01542 -0.03058
Re18 -0.00213 0.00204 -0.00413
Re19 -0.00405 0.00418 -0.00278
Re20 0.00224 0.00255 0.00281
Re21 -0.00164 -0.00029 0.00103
Re22 0.00231 0.00210 -0.00172
Re23 0.00240 -0.00275 -0.00381
Re24 0.00124 -0.00077 -0.00503
Re25 0.00132 -0.00051 0.00389
Re26 0.00269 0.00484 -0.00376
Re27 -0.00264 -0.00372 -0.00234
Re28 0.00308 0.00061 -0.00070
Re29 -0.00139 -0.00157 -0.00087
Re30 -0.00084 0.00083 -0.00690
Re31 -0.00375 0.00270 0.00296
Re32 0.00893 0.01418 0.00507
Re33 0.00541 0.00547 -0.00081
Re34 -0.00314 0.00663 -0.00262
Re35 -0.00312 -0.00258 -0.00386
Re36 0.00184 0.00024 -0.00528
Re37 -0.00235 0.00085 0.00394
Re38 0.00109 0.00397 0.00445
Re39 -0.00302 -0.00311 0.00230
Re40 -0.00101 0.00208 -0.00068
Re41 0.00044 -0.00043 -0.00243
Re42 0.00334 -0.00183 -0.00430
Re43 0.00255 -0.00231 0.00376
Re44 0.00139 0.00347 0.00369
Re45 0.00026 -0.00040 0.00049
Re46 0.00634 -0.00021 -0.00247
Re47 -0.00080 -0.00496 -0.00308
Re48 -0.00030 0.00084 -0.00396
Au1 0.00216 0.00116 0.00071
Au2 0.00309 0.00027 -0.00007
Au3 0.00087 0.00159 0.00066
Au4 0.00088 -0.00184 -0.00007
Au5 -0.00804 -0.01170 -0.02885
Au6 -0.01669 -0.02196 -0.03939
Au7 0.00114 -0.00008 0.00020
Au8 -0.00313 0.00019 0.00038

Re11 moved by 0.01500 -0.00001 0.00000
Co1 0.00160 0.00113 -0.00104
Co2 0.02676 0.00481 0.00588
Co3 0.00137 -0.00504 -0.00030
Co4 0.00138 0.00062 -0.00165
Co5 0.00112 -0.00078 0.00184
Co6 0.00446 0.00177 -0.00552
Co7 0.00271 0.00081 0.00232
Co8 0.00030 -0.00272 -0.00565
Re1 0.00762 -0.00137 0.01472
Re2 -0.00361 0.01042 -0.00183
Re3 0.02219 -0.00525 -0.02881
Re4 0.00150 0.00362 -0.00258
Re5 -0.00095 0.00006 -0.00495
Re6 0.00187 -0.00174 -0.00721
Re7 -0.00147 0.00335 0.00180
Re8 0.00387 0.00167 0.00283
Re9 -0.00071 -0.00624 0.00433
Re10 0.02080 0.00772 -0.00283
Re11 -0.27270 -0.01910 0.00082
Re12 0.00058 -0.01429 0.01105
Re13 0.00990 -0.01711 0.00482
Re14 0.00397 0.00763 0.00350
Re15 -0.00626 0.00289 0.00153
Re16 -0.00059 0.00340 -0.00400
Re17 -0.00345 -0.00094 -0.00268
Re18 0.00408 -0.00127 -0.00271
Re19 -0.00144 0.00135 0.00280
Re20 0.00264 0.00056 -0.00297
Re21 -0.00043 -0.00331 0.00099
Re22 0.01901 -0.00294 0.00091
Re23 0.01146 -0.00934 0.00002
Re24 -0.00507 0.00430 -0.00357
Re25 0.00949 -0.00197 0.00544
Re26 -0.00025 0.00726 0.00099
Re27 -0.00651 -0.00191 0.00311
Re28 0.00103 0.00538 -0.00206
Re29 -0.00036 0.00208 0.00604
Re30 0.00239 0.00032 -0.00657
Re31 0.00456 0.00294 0.01246
Re32 0.00331 0.00053 0.00764
Re33 0.00136 -0.00688 0.00430
Re34 0.01932 0.03190 -0.00190
Re35 0.00991 0.00871 -0.00261
Re36 -0.00043 0.00209 -0.00380
Re37 0.01467 -0.00240 0.00676
Re38 -0.01150 0.01012 0.00441
Re39 0.01668 -0.02087 0.03306
Re40 -0.00065 0.00509 -0.00349
Re41 -0.00436 -0.00224 -0.00340
Re42 0.00152 -0.00080 -0.00499
Re43 -0.00084 -0.00233 0.00636
Re44 0.00308 0.00235 0.00223
Re45 0.00134 -0.00197 -0.00074
Re46 0.01176 -0.00731 -0.00496
Re47 0.01262 -0.00916 -0.00218
Re48 0.05477 0.00943 -0.02590
Au1 0.00339 0.00641 -0.01339
Au2 0.00231 0.00003 0.00063
Au3 0.00071 0.00107 0.00073
Au4 0.00003 -0.00006 -0.00051
Au5 -0.00128 -0.00005 -0.00102
Au6 -0.00149 0.00077 0.00075
Au7 0.00195 -0.00279 0.00071
Au8 -0.00108 -0.00044 0.00005

Re11 moved by -0.01500 0.00001 0.00000
Co1 -0.00140 0.00131 -0.00059
Co2 -0.02668 -0.00273 -0.00721
Co3 -0.00130 0.00297 0.00340
Co4 -0.00141 0.00146 -0.00139
Co5 -0.00132 -0.00163 -0.00024
Co6 -0.00243 -0.00385 0.00731
Co7 -0.00045 -0.00132 0.00001
Co8 -0.00292 0.00347 0.00323
Re1 -0.00702 -0.00109 -0.00254
Re2 0.00880 -0.00476 0.00688
Re3 -0.02532 -0.00601 0.03288
Re4 0.00313 0.00433 -0.00290
Re5 -0.00411 -0.00575 -0.00026
Re6 -0.00242 -0.00009 -0.00363
Re7 -0.00076 -0.00226 0.00485
Re8 0.00059 0.00408 0.00236
Re9 -0.00357 -0.00085 0.00179
Re10 -0.01598 0.00026 -0.00325
Re11 0.26980 0.01338 -0.00442
Re12 0.00247 0.01427 -0.01753
Re13 -0.01383 0.01807 0.00658
Re14 0.00137 -0.00353 0.00247
Re15 0.00287 -0.01016 0.00584
Re16 0.00386 0.00392 -0.00338
Re17 -0.00113 -0.00486 -0.00429
Re18 -0.00001 0.00018 -0.00869
Re19 0.00029 -0.00183 0.00661
Re20 0.00188 0.00573 0.00665
Re21 -0.00464 -0.00369 0.00353
Re22 -0.01440 0.00946 -0.00518
Re23 -0.01557 0.00300 -0.00357
Re24 0.00617 -0.00378 -0.00570
Re25 -0.00894 0.00388 0.00532
Re26 0.00460 0.00232 0.00141
Re27 0.00200 -0.00595 0.00245
Re28 0.00375 0.00456 -0.00355
Re29 -0.00407 -0.01166 -0.00852
Re30 -0.00309 0.00214 -0.00578
Re31 -0.00661 -0.00370 -0.00519
Re32 0.00170 0.00630 -0.00310
Re33 -0.00539 -0.00270 0.00067
Re34 -0.01579 -0.02395 -0.00314
Re35 -0.01436 -0.01439 -0.00259
Re36 0.00279 -0.00326 -0.00269
Re37 -0.01587 0.00322 0.00409
Re38 0.01606 -0.00433 0.00255
Re39 -0.02252 0.01445 -0.02821
Re40 0.00484 0.00258 -0.00306
Re41 -0.00139 -0.00194 -0.00279
Re42 -0.00031 -0.00001 -0.00593
Re43 -0.00039 0.00081 0.00218
Re44 0.00093 0.00405 0.00172
Re45 -0.00623 -0.00452 0.00486
Re46 -0.00672 0.01432 0.00035
Re47 -0.01691 0.00283 -0.00179
Re48 -0.05790 -0.00799 0.01921
Au1 -0.00151 -0.00696 0.01506
Au2 0.00262 -0.00103 -0.00019
Au3 -0.00054 -0.00080 0.00085
Au4 -0.00027 -0.00019 -0.00105
Au5 -0.00074 0.00062 -0.00085
Au6 -0.00346 0.00035 -0.00116
Au7 0.00086 0.00275 0.00007
Au8 -0.00174 0.00053 -0.00086

Re11 moved by -0.00662 0.01346 0.00000
Co1 -0.00059 0.00178 -0.00093
Co2 -0.00378 0.00095 -0.00394
Co3 0.00061 0.00030 0.00285
Co4 0.00008 0.00145 -0.00042
Co5 -0.00021 -0.00021 0.00200
Co6 0.00238 0.00304 -0.00592
Co7 -0.00349 -0.00103 -0.00072
Co8 -0.01029 0.02674 0.00649
Re1 -0.00405 0.00438 0.01408
Re2 0.01441 -0.00644 0.00394
Re3 -0.02521 0.00481 0.03132
Re4 0.00311 0.00314 -0.00282
Re5 -0.00073 -0.00004 -0.00380
Re6 -0.00100 -0.00105 -0.00491
Re7 0.00110 0.00103 0.00059
Re8 0.00075 0.00364 0.00248
Re9 -0.00251 0.00055 0.00036
Re10 -0.00263 0.02229 -0.00329
Re11 0.10248 -0.25504 0.00512
Re12 -0.01353 0.05632 -0.02834
Re13 -0.01126 0.01305 0.00726
Re14 0.00597 0.00097 0.00328
Re15 0.00233 -0.00578 0.00410
Re16 0.00387 0.00232 -0.00392
Re17 -0.00183 -0.00409 -0.00385
Re18 0.00001 0.00145 -0.00646
Re19 -0.00143 -0.00080 0.00688
Re20 -0.00077 0.00196 0.00741
Re21 -0.00649 -0.00053 0.00423
Re22 -0.01087 0.00634 -0.00495
Re23 -0.01513 0.00658 -0.00164
Re24 0.00468 -0.00019 -0.00606
Re25 -0.00663 0.00782 0.00530
Re26 0.00621 0.00710 0.00410
Re27 0.00522 -0.00425 0.00144
Re28 0.00278 0.00334 -0.00169
Re29 0.00356 0.00003 0.00538
Re30 -0.00167 0.00185 -0.00399
Re31 -0.00066 0.00489 0.01180
Re32 -0.00038 0.00338 -0.00193
Re33 -0.00306 -0.00274 0.00104
Re34 0.01648 0.03394 -0.00238
Re35 0.00316 0.01333 -0.00282
Re36 0.00812 -0.00377 -0.00241
Re37 -0.02184 0.00347 0.00533
Re38 0.01309 0.00065 -0.00052
Re39 -0.01216 0.01689 -0.03020
Re40 0.00309 0.00172 -0.00336
Re41 -0.00053 -0.00276 -0.00225
Re42 -0.00127 0.00135 -0.00736
Re43 0.00135 -0.00015 0.00216
Re44 0.00025 0.00441 0.00211
Re45 -0.00517 -0.00292 0.00331
Re46 -0.01206 0.01633 0.00162
Re47 -0.01454 0.00588 0.00024
Re48 -0.01183 -0.00630 0.01001
Au1 0.00555 0.00531 -0.01371
Au2 0.00317 -0.00030 0.00052
Au3 -0.00163 -0.00073 0.00070
Au4 -0.00015 -0.00032 -0.00109
Au5 -0.00086 0.00043 -0.00103
Au6 -0.00339 0.00177 -0.00051
Au7 0.00138 0.00140 0.00006
Au8 -0.00153 0.00105 -0.00026

Re11 moved by 0.00662 -0.01346 0.00000
Co1 0.00076 0.00061 -0.00074
Co2 0.00210 0.00098 0.00205
Co3 -0.00051 -0.00248 0.00017
Co4 -0.00003 0.00066 -0.00266
Co5 0.00003 -0.00222 -0.00041
Co6 -0.00048 -0.00501 0.00771
Co7 0.00589 0.00054 0.00313
Co8 0.00701 -0.02442 -0.00833
Re1 0.00474 -0.00690 -0.00192
Re2 -0.00929 0.01220 0.00110
Re3 0.02222 -0.01573 -0.02741
Re4 0.00154 0.00483 -0.00269
Re5 -0.00428 -0.00567 -0.00139
Re6 0.00044 -0.00068 -0.00587
Re7 -0.00334 0.00006 0.00601
Re8 0.00364 0.00211 0.00270
Re9 -0.00180 -0.00782 0.00589
Re10 0.00733 -0.01421 -0.00278
Re11 -0.10758 0.25064 -0.00872
Re12 0.01803 -0.05946 0.02325
Re13 0.00724 -0.01198 0.00411
Re14 -0.00022 0.00327 0.00293
Re15 -0.00556 -0.00146 0.00333
Re16 -0.00060 0.00502 -0.00345
Re17 -0.00265 -0.00168 -0.00314
Re18 0.00401 -0.00251 -0.00488
Re19 0.00018 0.00038 0.00255
Re20 0.00519 0.00416 -0.00380
Re21 0.00140 -0.00633 0.00032
Re22 0.01567 0.00006 0.00098
Re23 0.01088 -0.01302 -0.00200
Re24 -0.00358 0.00083 -0.00315
Re25 0.00720 -0.00593 0.00544
Re26 -0.00179 0.00205 -0.00189
Re27 -0.00972 -0.00375 0.00408
Re28 0.00204 0.00657 -0.00394
Re29 -0.00790 -0.00966 -0.00788
Re30 0.00092 0.00068 -0.00844
Re31 -0.00144 -0.00562 -0.00451
Re32 0.00550 0.00366 0.00656
Re33 -0.00110 -0.00688 0.00391
Re34 -0.01345 -0.02556 -0.00265
Re35 -0.00757 -0.01893 -0.00236
Re36 -0.00592 0.00253 -0.00412
Re37 0.02051 -0.00264 0.00555
Re38 -0.00867 0.00520 0.00744
Re39 0.00608 -0.02359 0.03525
Re40 0.00110 0.00593 -0.00317
Re41 -0.00520 -0.00154 -0.00393
Re42 0.00241 -0.00215 -0.00364
Re43 -0.00268 -0.00129 0.00629
Re44 0.00372 0.00201 0.00185
Re45 0.00043 -0.00350 0.00072
Re46 0.01728 -0.00943 -0.00647
Re47 0.01031 -0.01203 -0.00413
Re48 0.01188 0.00791 -0.01811
Au1 -0.00346 -0.00596 0.01536
Au2 0.00182 -0.00073 -0.00008
Au3 0.00188 0.00099 0.00089
Au4 -0.00006 0.00006 -0.00049
Au5 -0.00114 0.00012 -0.00082
Au6 -0.00157 -0.00079 0.00016
Au7 0.00149 -0.00154 0.00073
Au8 -0.00129 -0.00094 -0.00050

Re11 moved by -0.00393 -0.00635 0.01301
Co1 0.00009 0.00119 -0.00126
Co2 -0.00578 -0.00236 0.00622
Co3 -0.00096 0.00051 0.00214
Co4 -0.00104 0.00067 -0.00166
Co5 -0.00005 -0.00061 -0.00037
Co6 -0.00858 -0.01640 0.03611
Co7 0.00317 -0.00012 0.00181
Co8 -0.00295 -0.00540 0.00633
Re1 0.00872 0.00915 0.01952
Re2 -0.00589 0.00312 0.00354
Re3 -0.02675 0.00277 0.02737
Re4 0.00288 0.00548 0.00239
Re5 -0.00521 -0.00815 0.00603
Re6 -0.00312 -0.00013 -0.00285
Re7 -0.00133 0.00049 0.00648
Re8 0.00258 0.00250 0.00273
Re9 -0.00200 -0.00557 0.00532
Re10 -0.00269 -0.00348 -0.00395
Re11 0.07787 0.13148 -0.26554
Re12 0.01279 -0.03872 0.01174
Re13 -0.00731 0.00701 0.00374
Re14 0.00309 0.00136 0.00609
Re15 -0.00131 -0.00486 0.00495
Re16 0.00169 0.00492 -0.00407
Re17 -0.00261 -0.00262 -0.00258
Re18 0.00217 -0.00011 -0.00514
Re19 -0.00014 -0.00102 0.00447
Re20 -0.00006 0.00732 0.00193
Re21 -0.00261 -0.00239 0.00358
Re22 -0.00170 0.00583 -0.00363
Re23 -0.00214 -0.00309 -0.00099
Re24 -0.00046 -0.00223 -0.00457
Re25 -0.00189 -0.00400 0.00602
Re26 0.00024 0.00443 0.00419
Re27 -0.00320 -0.00415 0.00382
Re28 0.00228 0.00413 0.00193
Re29 -0.00022 -0.00054 0.01433
Re30 0.00004 0.00181 -0.00501
Re31 0.00722 0.01403 0.02491
Re32 0.00829 0.00303 0.00276
Re33 -0.00093 -0.00467 0.00350
Re34 -0.01380 -0.02752 -0.00529
Re35 -0.01113 -0.01499 -0.00062
Re36 -0.00065 -0.00191 -0.00365
Re37 0.00810 -0.00205 0.00291
Re38 0.00495 -0.00472 0.00538
Re39 0.01589 -0.02137 0.03153
Re40 0.00224 0.00529 -0.00419
Re41 -0.00256 -0.00199 -0.00243
Re42 0.00190 -0.00239 -0.00342
Re43 -0.00154 -0.00034 0.00445
Re44 0.00179 0.00317 0.00169
Re45 -0.00503 -0.00387 0.00415
Re46 0.00829 0.00073 -0.00590
Re47 -0.00104 -0.00430 -0.00192
Re48 -0.03806 -0.00217 0.00923
Au1 -0.01088 -0.02049 0.04770
Au2 0.00206 -0.00153 -0.00007
Au3 -0.00008 0.00011 0.00045
Au4 0.00001 -0.00038 -0.00055
Au5 -0.00148 0.00037 -0.00067
Au6 -0.00215 -0.00016 -0.00014
Au7 0.00199 -0.00032 -0.00010
Au8 -0.00102 0.00024 -0.00086

Re11 moved by 0.00393 0.00635 -0.01301
Co1 0.00012 0.00119 -0.00041
Co2 0.00387 0.00453 -0.00823
Co3 0.00097 -0.00260 0.00093
Co4 0.00094 0.00143 -0.00147
Co5 -0.00017 -0.00187 0.00198
Co6 0.00993 0.01331 -0.03231
Co7 -0.00079 -0.00041 0.00057
Co8 0.00066 0.00606 -0.00891
Re1 -0.00827 -0.01190 -0.00819
Re2 0.01122 0.00253 0.00161
Re3 0.02270 -0.01330 -0.02265
Re4 0.00179 0.00253 -0.00805
Re5 0.00006 0.00227 -0.01113
Re6 0.00265 -0.00174 -0.00803
Re7 -0.00090 0.00063 0.00026
Re8 0.00185 0.00317 0.00240
Re9 -0.00220 -0.00167 0.00094
Re10 0.00724 0.01119 -0.00219
Re11 -0.08282 -0.13818 0.26543
Re12 -0.00991 0.03854 -0.01853
Re13 0.00336 -0.00606 0.00760
Re14 0.00272 0.00296 0.00018
Re15 -0.00202 -0.00257 0.00252
Re16 0.00162 0.00243 -0.00332
Re17 -0.00197 -0.00312 -0.00437
Re18 0.00188 -0.00093 -0.00626
Re19 -0.00100 0.00051 0.00493
Re20 0.00438 -0.00101 0.00158
Re21 -0.00240 -0.00457 0.00097
Re22 0.00642 0.00067 -0.00035
Re23 -0.00241 -0.00314 -0.00260
Re24 0.00165 0.00270 -0.00473
Re25 0.00261 0.00623 0.00454
Re26 0.00420 0.00522 -0.00174
Re27 -0.00144 -0.00386 0.00176
Re28 0.00247 0.00572 -0.00723
Re29 -0.00419 -0.00910 -0.01664
Re30 -0.00069 0.00071 -0.00743
Re31 -0.00901 -0.01425 -0.01723
Re32 -0.00304 0.00381 0.00169
Re33 -0.00319 -0.00489 0.00146
Re34 0.01722 0.03593 0.00035
Re35 0.00687 0.00949 -0.00470
Re36 0.00275 0.00077 -0.00293
Re37 -0.00948 0.00292 0.00795
Re38 -0.00057 0.01065 0.00166
Re39 -0.02088 0.01406 -0.02580
Re40 0.00193 0.00241 -0.00238
Re41 -0.00316 -0.00226 -0.00369
Re42 -0.00080 0.00163 -0.00763
Re43 0.00021 -0.00114 0.00404
Re44 0.00214 0.00321 0.00219
Re45 0.00007 -0.00254 -0.00003
Re46 -0.00305 0.00625 0.00131
Re47 -0.00291 -0.00217 -0.00204
Re48 0.03810 0.00359 -0.01758
Au1 0.01407 0.02187 -0.05018
Au2 0.00286 0.00044 0.00048
Au3 0.00030 0.00013 0.00111
Au4 -0.00021 0.00013 -0.00099
Au5 -0.00054 0.00021 -0.00117
Au6 -0.00280 0.00113 -0.00026
Au7 0.00082 0.00021 0.00087
Au8 -0.00181 -0.00010 0.00004

Re12 moved by 0.01500 -0.00001 0.00000
Co1 0.00101 0.00027 -0.00105
Co2 0.00957 0.01752 -0.00090
Co3 -0.00120 -0.00094 0.00145
Co4 0.00475 -0.00092 -0.00107
Co5 0.00109 -0.00204 0.00059
Co6 0.01355 -0.00239 -0.01082
Co7 0.01296 -0.00313 0.01383
Co8 0.00095 -0.00179 -0.00157
Re1 -0.00101 0.00243 0.00839
Re2 0.01097 -0.00082 0.00295
Re3 0.00381 0.00180 -0.01491
Re4 0.00429 0.00249 -0.00265
Re5 -0.00009 -0.00352 -0.00406
Re6 0.00135 0.00418 -0.01284
Re7 0.00612 -0.00029 0.00014
Re8 0.00185 0.00563 0.00108
Re9 0.00044 -0.00313 -0.00181
Re10 -0.00329 0.00496 -0.00098
Re11 -0.00379 -0.02097 0.00170
Re12 -0.26053 -0.02924 0.00702
Re13 -0.00570 0.00306 0.00365
Re14 0.01837 -0.01196 0.00995
Re15 0.01284 -0.01825 -0.00130
Re16 0.00495 0.00376 -0.00446
Re17 -0.00105 -0.00353 -0.00408
Re18 0.00113 0.00067 -0.00622
Re19 -0.00246 -0.00222 0.00467
Re20 0.00134 0.00163 0.00204
Re21 -0.00465 -0.00477 0.00238
Re22 0.00071 0.01020 -0.00248
Re23 0.05847 0.01146 -0.02381
Re24 0.01386 -0.00789 -0.00499
Re25 -0.01036 0.00937 0.00631
Re26 0.00931 0.00420 0.00868
Re27 0.00641 -0.00789 0.00325
Re28 0.00299 0.00334 -0.00255
Re29 0.00090 -0.00493 -0.00041
Re30 0.00143 0.00725 0.00104
Re31 -0.00320 -0.00390 0.00299
Re32 0.00812 0.00668 0.01510
Re33 -0.00279 -0.00131 0.00249
Re34 0.04012 0.02088 0.00791
Re35 -0.00419 0.00243 -0.00148
Re36 0.00837 0.00097 -0.00313
Re37 -0.01158 0.00968 0.00442
Re38 0.01367 -0.00230 -0.00183
Re39 0.00906 -0.00957 0.00802
Re40 0.00550 0.00338 -0.00204
Re41 -0.00094 -0.00437 -0.00275
Re42 -0.00035 0.00048 -0.00530
Re43 0.00565 0.00034 0.00771
Re44 0.00180 0.00601 0.00147
Re45 -0.00359 -0.00033 0.00257
Re46 0.00020 -0.01285 -0.00653
Re47 -0.00836 0.00008 -0.00340
Re48 0.01362 -0.00743 -0.00320
Au1 0.00158 -0.00096 0.00054
Au2 0.00243 -0.00092 0.00005
Au3 0.00194 0.00046 0.00055
Au4 -0.00040 -0.00040 -0.00088
Au5 -0.00097 0.00062 -0.00110
Au6 0.01342 0.02943 0.00114
Au7 0.00151 -0.00057 0.00053
Au8 -0.00191 -0.00018 -0.00001

Re12 moved by -0.01500 0.00001 0.00000
Co1 -0.00081 0.00214 -0.00059
Co2 -0.01143 -0.01502 -0.00100
Co3 0.00122 -0.00118 0.00165
Co4 -0.00477 0.00299 -0.00192
Co5 -0.00137 -0.00040 0.00103
Co6 -0.01234 0.00074 0.01334
Co7 -0.00996 0.00214 -0.01091
Co8 -0.00332 0.00233 -0.00094
Re1 0.00175 -0.00494 0.00393
Re2 -0.00592 0.00669 0.00217
Re3 -0.00891 -0.01145 0.02026
Re4 0.00033 0.00544 -0.00289
Re5 -0.00497 -0.00224 -0.00097
Re6 -0.00187 -0.00604 0.00202
Re7 -0.00836 0.00148 0.00651
Re8 0.00260 0.00003 0.00419
Re9 -0.00479 -0.00407 0.00832
Re10 0.00759 0.00210 -0.00504
Re11 -0.00189 0.01517 -0.00631
Re12 0.26289 0.03119 -0.01214
Re13 0.00161 -0.00199 0.00766
Re14 -0.01293 0.01646 -0.00396
Re15 -0.01582 0.01065 0.00850
Re16 -0.00167 0.00356 -0.00294
Re17 -0.00347 -0.00216 -0.00294
Re18 0.00295 -0.00180 -0.00514
Re19 0.00132 0.00168 0.00458
Re20 0.00304 0.00467 0.00154
Re21 -0.00033 -0.00230 0.00220
Re22 0.00436 -0.00373 -0.00159
Re23 -0.05827 -0.01751 0.01893
Re24 -0.01245 0.00825 -0.00437
Re25 0.01082 -0.00743 0.00440
Re26 -0.00476 0.00511 -0.00643
Re27 -0.01100 -0.00015 0.00235
Re28 0.00171 0.00657 -0.00306
Re29 -0.00529 -0.00454 -0.00198
Re30 -0.00224 -0.00474 -0.01360
Re31 0.00095 0.00286 0.00378
Re32 -0.00305 0.00033 -0.01007
Re33 -0.00135 -0.00823 0.00253
Re34 -0.03987 -0.01151 -0.01402
Re35 -0.00043 -0.00823 -0.00377
Re36 -0.00613 -0.00226 -0.00348
Re37 0.01058 -0.00894 0.00643
Re38 -0.00913 0.00804 0.00883
Re39 -0.01327 0.00190 -0.00151
Re40 -0.00131 0.00423 -0.00444
Re41 -0.00479 0.00011 -0.00337
Re42 0.00148 -0.00128 -0.00563
Re43 -0.00688 -0.00176 0.00088
Re44 0.00228 0.00042 0.00251
Re45 -0.00132 -0.00605 0.00142
Re46 0.00519 0.01870 0.00165
Re47 0.00422 -0.00636 -0.00040
Re48 -0.01252 0.00901 -0.00532
Au1 0.00044 0.00033 0.00131
Au2 0.00252 -0.00015 0.00037
Au3 -0.00163 -0.00020 0.00098
Au4 0.00020 0.00016 -0.00067
Au5 -0.00104 -0.00005 -0.00075
Au6 -0.01880 -0.02955 -0.00162
Au7 0.00130 0.00050 0.00024
Au8 -0.00090 0.00028 -0.00073

Re12 moved by -0.00662 0.01346 0.00000
Co1 -0.00113 0.00144 -0.00070
Co2 0.00846 0.01812 -0.00078
Co3 0.00038 -0.00180 0.00147
Co4 -0.00267 0.00201 -0.00181
Co5 -0.00124 -0.00064 0.00072
Co6 -0.00617 0.00771 0.01277
Co7 -0.00618 0.01005 -0.01157
Co8 -0.00536 0.00380 -0.00066
Re1 0.00412 -0.00359 0.00516
Re2 -0.00503 0.00837 0.00392
Re3 0.00126 0.00360 -0.01399
Re4 0.00077 0.00687 -0.00397
Re5 -0.00347 -0.00200 -0.00246
Re6 0.00344 0.00292 -0.01363
Re7 -0.00320 -0.00261 0.00301
Re8 0.00515 0.00410 0.00120
Re9 -0.00210 0.00004 -0.00110
Re10 0.00872 0.00527 -0.00495
Re11 -0.01590 0.05821 -0.02335
Re12 0.08974 -0.25149 0.00374
Re13 0.00151 -0.00016 0.00887
Re14 -0.00748 0.00976 -0.00228
Re15 -0.01040 0.00401 0.00821
Re16 -0.00094 0.00484 -0.00421
Re17 -0.00390 -0.00057 -0.00463
Re18 0.00345 -0.00086 -0.00570
Re19 -0.00433 0.00542 0.00150
Re20 0.00424 0.00426 0.00126
Re21 0.00057 -0.00343 0.00315
Re22 0.00578 -0.00141 -0.00045
Re23 -0.01754 -0.01233 0.00325
Re24 -0.01332 0.00843 -0.00377
Re25 0.01245 -0.00524 0.00466
Re26 -0.00362 0.01147 0.00941
Re27 -0.00835 0.00268 0.00411
Re28 0.00103 0.00752 -0.00161
Re29 -0.00471 -0.00385 -0.00083
Re30 0.00485 0.00508 0.00096
Re31 -0.00327 0.00564 0.00709
Re32 0.00309 0.00882 0.01578
Re33 0.00064 -0.00424 0.00275
Re34 -0.01005 -0.00288 -0.00709
Re35 0.00374 -0.00734 -0.00387
Re36 -0.00037 0.00664 -0.00312
Re37 0.01240 -0.00590 0.00659
Re38 -0.01813 0.00923 0.00992
Re39 -0.02272 0.00360 -0.00271
Re40 -0.00028 0.00465 -0.00284
Re41 -0.00462 0.00065 -0.00224
Re42 0.00243 -0.00082 -0.00553
Re43 -0.00236 -0.00387 0.00347
Re44 0.00195 0.00102 0.00175
Re45 -0.00259 -0.00500 0.00215
Re46 0.00212 0.04911 0.00942
Re47 0.00399 -0.00218 -0.00205
Re48 -0.01182 0.00858 -0.00470
Au1 0.00040 0.00129 0.00064
Au2 0.00270 -0.00071 0.00019
Au3 -0.00052 0.00043 0.00050
Au4 -0.00019 -0.00071 -0.00050
Au5 -0.00073 0.00045 -0.00133
Au6 0.01606 0.02719 0.00096
Au7 0.00086 0.00073 0.00050
Au8 -0.00157 -0.00035 -0.00064

Re12 moved by 0.00662 -0.01346 0.00000
Co1 0.00134 0.00097 -0.00095
Co2 -0.01008 -0.01578 -0.00113
Co3 -0.00037 -0.00030 0.00163
Co4 0.00261 0.00009 -0.00138
Co5 0.00107 -0.00177 0.00088
Co6 0.00743 -0.00941 -0.01032
Co7 0.00922 -0.01105 0.01453
Co8 0.00297 -0.00324 -0.00164
Re1 -0.00337 0.00107 0.00719
Re2 0.01015 -0.00256 0.00122
Re3 -0.00574 -0.01366 0.01934
Re4 0.00380 0.00102 -0.00158
Re5 -0.00156 -0.00369 -0.00267
Re6 -0.00398 -0.00477 0.00281
Re7 0.00102 0.00377 0.00349
Re8 -0.00075 0.00159 0.00407
Re9 -0.00215 -0.00734 0.00765
Re10 -0.00450 0.00214 -0.00128
Re11 0.00886 -0.06091 0.01752
Re12 -0.08682 0.25312 -0.00887
Re13 -0.00558 0.00129 0.00242
Re14 0.01314 -0.00545 0.00845
Re15 0.00711 -0.01139 -0.00085
Re16 0.00423 0.00254 -0.00317
Re17 -0.00064 -0.00518 -0.00227
Re18 0.00062 -0.00024 -0.00571
Re19 0.00323 -0.00599 0.00788
Re20 0.00020 0.00202 0.00233
Re21 -0.00557 -0.00367 0.00146
Re22 -0.00107 0.00784 -0.00342
Re23 0.01448 0.00605 -0.00698
Re24 0.01470 -0.00804 -0.00561
Re25 -0.01201 0.00717 0.00605
Re26 0.00775 -0.00193 -0.00714
Re27 0.00360 -0.01062 0.00149
Re28 0.00374 0.00241 -0.00395
Re29 0.00034 -0.00569 -0.00155
Re30 -0.00563 -0.00258 -0.01348
Re31 0.00096 -0.00655 -0.00004
Re32 0.00206 -0.00182 -0.01072
Re33 -0.00476 -0.00534 0.00227
Re34 0.01319 0.01231 0.00187
Re35 -0.00800 0.00153 -0.00119
Re36 0.00250 -0.00785 -0.00350
Re37 -0.01339 0.00662 0.00428
Re38 0.02302 -0.00363 -0.00312
Re39 0.01818 -0.01113 0.00906
Re40 0.00445 0.00289 -0.00377
Re41 -0.00106 -0.00489 -0.00393
Re42 -0.00132 0.00003 -0.00533
Re43 0.00099 0.00245 0.00489
Re44 0.00215 0.00539 0.00220
Re45 -0.00230 -0.00134 0.00182
Re46 0.00450 -0.04592 -0.01512
Re47 -0.00798 -0.00443 -0.00191
Re48 0.01288 -0.00696 -0.00381
Au1 0.00159 -0.00175 0.00117
Au2 0.00223 -0.00036 0.00024
Au3 0.00069 -0.00019 0.00105
Au4 -0.00001 0.00045 -0.00104
Au5 -0.00127 0.00012 -0.00051
Au6 -0.02185 -0.02704 -0.00144
Au7 0.00198 -0.00092 0.00024
Au8 -0.00124 0.00046 -0.00011

Re12 moved by -0.00393 -0.00635 0.01301
Co1 0.00020 0.00104 0.00094
Co2 -0.00824 -0.01056 0.00135
Co3 -0.00045 -0.00021 0.00165
Co4 -0.00120 0.00160 -0.00344
Co5 -0.00062 -0.00156 0.00129
Co6 -0.01512 0.00429 0.01653
Co7 0.01340 -0.01254 0.01677
Co8 -0.00033 -0.00079 -0.00331
Re1 0.00143 -0.00210 0.01087
Re2 0.00062 -0.00008 0.00336
Re3 -0.02076 -0.03400 0.05852
Re4 -0.00112 0.00175 -0.00007
Re5 -0.00648 -0.00142 -0.00016
Re6 -0.00795 -0.01305 0.02425
Re7 -0.00679 0.00278 0.00235
Re8 -0.00035 0.00004 0.00628
Re9 -0.00947 -0.01550 0.02791
Re10 0.00092 0.00234 -0.00282
Re11 0.01558 -0.04116 0.01506
Re12 0.09049 0.14333 -0.26941
Re13 -0.00420 0.00117 0.01113
Re14 0.00166 0.00530 0.00106
Re15 -0.00439 -0.00066 0.00277
Re16 0.00168 -0.00061 -0.00077
Re17 0.00018 -0.00593 -0.00107
Re18 0.00209 -0.00086 -0.00394
Re19 0.00344 -0.00444 0.00388
Re20 -0.00031 0.00384 0.00232
Re21 -0.00063 -0.00393 0.00192
Re22 0.00224 0.00156 -0.00237
Re23 -0.04358 -0.00279 0.01614
Re24 0.00086 0.00038 -0.00290
Re25 0.00020 -0.00062 0.00532
Re26 0.00902 0.01546 0.01424
Re27 -0.00274 -0.00426 0.00368
Re28 0.00048 0.00644 -0.00190
Re29 -0.00262 -0.00265 -0.00015
Re30 0.00101 0.00438 0.01073
Re31 0.00046 0.00151 0.00055
Re32 0.00744 0.01129 0.01953
Re33 -0.00109 -0.00269 0.00298
Re34 0.00422 -0.00359 0.00483
Re35 -0.00494 -0.00234 -0.00283
Re36 -0.00144 -0.00580 -0.00119
Re37 -0.00219 -0.00056 0.00538
Re38 0.00632 0.00288 0.00185
Re39 0.00263 -0.00557 0.00287
Re40 0.00495 0.00246 -0.00181
Re41 -0.00087 -0.00154 -0.00154
Re42 -0.00016 -0.00042 -0.00410
Re43 -0.00032 0.00125 0.00077
Re44 0.00430 0.00126 0.00319
Re45 -0.00289 -0.00204 0.00149
Re46 -0.00611 0.00188 0.00419
Re47 -0.00108 -0.00560 -0.00136
Re48 0.00016 0.00134 -0.00259
Au1 0.00120 -0.00006 0.00215
Au2 0.00312 -0.00063 0.00051
Au3 -0.00016 0.00016 0.00205
Au4 -0.00019 0.00060 -0.00144
Au5 -0.00112 0.00057 -0.00059
Au6 -0.02148 -0.03019 -0.00287
Au7 0.00175 -0.00024 0.00078
Au8 -0.00065 0.00014 -0.00077

Re12 moved by 0.00393 0.00635 -0.01301
Co1 -0.00008 0.00126 -0.00278
Co2 0.00643 0.01287 -0.00336
Co3 0.00045 -0.00188 0.00142
Co4 0.00126 0.00043 0.00032
Co5 0.00038 -0.00089 0.00033
Co6 0.01667 -0.00606 -0.01440
Co7 -0.01063 0.01172 -0.01415
Co8 -0.00218 0.00140 0.00086
Re1 -0.00105 -0.00027 0.00126
Re2 0.00461 0.00612 0.00152
Re3 0.01786 0.02719 -0.05853
Re4 0.00572 0.00616 -0.00542
Re5 0.00131 -0.00431 -0.00476
Re6 0.00723 0.01087 -0.03446
Re7 0.00431 -0.00153 0.00416
Re8 0.00452 0.00534 -0.00094
Re9 0.00451 0.00716 -0.01905
Re10 0.00324 0.00485 -0.00334
Re11 -0.02176 0.03569 -0.01984
Re12 -0.08912 -0.14377 0.26617
Re13 0.00036 -0.00032 -0.00003
Re14 0.00404 -0.00106 0.00508
Re15 0.00115 -0.00669 0.00467
Re16 0.00163 0.00797 -0.00655
Re17 -0.00464 0.00007 -0.00572
Re18 0.00205 -0.00024 -0.00752
Re19 -0.00440 0.00372 0.00534
Re20 0.00466 0.00244 0.00127
Re21 -0.00439 -0.00314 0.00281
Re22 0.00266 0.00478 -0.00164
Re23 0.04099 -0.00375 -0.02000
Re24 0.00019 0.00022 -0.00644
Re25 0.00029 0.00249 0.00543
Re26 -0.00513 -0.00690 -0.01298
Re27 -0.00184 -0.00364 0.00204
Re28 0.00425 0.00351 -0.00367
Re29 -0.00174 -0.00687 -0.00220
Re30 -0.00161 -0.00165 -0.02306
Re31 -0.00280 -0.00248 0.00634
Re32 -0.00212 -0.00396 -0.01423
Re33 -0.00305 -0.00682 0.00197
Re34 -0.00028 0.01340 -0.00988
Re35 0.00051 -0.00340 -0.00237
Re36 0.00361 0.00453 -0.00548
Re37 0.00108 0.00137 0.00553
Re38 -0.00175 0.00282 0.00513
Re39 -0.00680 -0.00206 0.00374
Re40 -0.00070 0.00514 -0.00468
Re41 -0.00483 -0.00273 -0.00457
Re42 0.00122 -0.00036 -0.00687
Re43 -0.00097 -0.00271 0.00766
Re44 -0.00017 0.00513 0.00082
Re45 -0.00196 -0.00430 0.00260
Re46 0.01142 0.00503 -0.00886
Re47 -0.00293 -0.00079 -0.00261
Re48 0.00130 0.00006 -0.00585
Au1 0.00081 -0.00032 -0.00035
Au2 0.00185 -0.00047 -0.00010
Au3 0.00054 0.00016 -0.00056
Au4 -0.00007 -0.00082 -0.00006
Au5 -0.00088 0.00001 -0.00110
Au6 0.01590 0.03024 0.00195
Au7 0.00106 0.00011 -0.00003
Au8 -0.00213 -0.00006 0.00006

Re13 moved by 0.01500 -0.00001 0.00000
Co1 0.01548 -0.00341 0.01006
Co2 0.00053 -0.00009 -0.00081
Co3 0.00000 -0.00057 0.00194
Co4 0.00157 0.00040 -0.00135
Co5 0.00265 -0.00288 0.00201
Co6 0.00044 -0.00103 0.00071
Co7 0.00157 -0.00184 0.00071
Co8 0.00017 -0.00051 -0.00183
Re1 0.01517 -0.01149 0.00584
Re2 -0.00426 0.00641 0.00143
Re3 0.00136 -0.02899 -0.00449
Re4 0.00144 0.00346 -0.00250
Re5 -0.00423 -0.00188 -0.00288
Re6 -0.00297 -0.00471 -0.00529
Re7 -0.00185 0.00206 0.00271
Re8 0.00370 0.00146 0.00350
Re9 0.00063 -0.00344 0.00188
Re10 0.01375 -0.00131 0.00291
Re11 0.00934 -0.00795 -0.00705
Re12 -0.00253 0.00270 -0.00606
Re13 -0.29218 -0.03950 0.04189
Re14 0.00042 0.00814 0.00458
Re15 0.02768 0.01325 0.00746
Re16 0.00518 0.00341 -0.00528
Re17 -0.00288 -0.00005 -0.00598
Re18 0.00962 -0.00019 -0.00923
Re19 0.00112 0.00665 -0.00320
Re20 0.00498 0.00359 0.00013
Re21 0.00003 -0.00484 0.00210
Re22 0.01085 -0.00057 -0.00083
Re23 0.00494 -0.00089 0.00677
Re24 -0.00055 0.00290 -0.00141
Re25 0.01455 -0.00639 0.00875
Re26 0.05853 0.02544 -0.01529
Re27 -0.00415 0.00260 0.00078
Re28 0.00068 0.00683 -0.00309
Re29 -0.00331 -0.00227 -0.00178
Re30 0.00754 -0.00001 -0.00213
Re31 -0.00205 0.00061 0.00375
Re32 0.00459 0.00222 0.00246
Re33 0.00040 -0.00505 0.00373
Re34 0.01611 -0.01110 -0.00845
Re35 0.01206 -0.01842 0.00605
Re36 -0.01001 0.00830 -0.00449
Re37 0.00743 0.00123 0.00631
Re38 -0.00032 -0.00703 0.00483
Re39 -0.00869 -0.00057 0.00444
Re40 0.00153 0.00648 -0.00148
Re41 0.00133 0.00092 -0.00015
Re42 -0.00165 -0.00596 -0.00568
Re43 0.00065 0.00435 0.01134
Re44 0.00439 0.00336 0.00312
Re45 -0.00186 -0.00521 0.00035
Re46 0.01186 0.00546 -0.01617
Re47 0.00695 -0.00693 -0.00242
Re48 -0.01006 0.00894 -0.00412
Au1 0.00088 -0.00135 0.00133
Au2 0.00154 -0.00073 -0.00015
Au3 0.02251 0.03779 0.00009
Au4 0.03066 -0.01749 -0.02894
Au5 -0.00135 0.00045 -0.00098
Au6 -0.00066 0.00091 -0.00066
Au7 0.02051 0.03439 0.00044
Au8 -0.00173 -0.00007 -0.00023

Re13 moved by -0.01500 0.00001 0.00000
Co1 -0.01602 0.00628 -0.01225
Co2 -0.00248 0.00212 -0.00108
Co3 0.00004 -0.00154 0.00111
Co4 -0.00156 0.00173 -0.00179
Co5 -0.00277 0.00048 -0.00053
Co6 0.00152 -0.00103 0.00117
Co7 0.00077 0.00132 0.00170
Co8 -0.00259 0.00109 -0.00056
Re1 -0.01464 0.00916 0.00659
Re2 0.00941 -0.00068 0.00356
Re3 -0.00657 0.02033 0.01049
Re4 0.00303 0.00453 -0.00303
Re5 -0.00078 -0.00395 -0.00222
Re6 0.00253 0.00291 -0.00538
Re7 -0.00035 -0.00089 0.00381
Re8 0.00068 0.00423 0.00173
Re9 -0.00485 -0.00365 0.00426
Re10 -0.00936 0.00840 -0.00904
Re11 -0.01439 0.00101 0.00246
Re12 0.00478 -0.00160 -0.00070
Re13 0.28839 0.04085 -0.03084
Re14 0.00544 -0.00378 0.00168
Re15 -0.02774 -0.02031 0.00096
Re16 -0.00168 0.00381 -0.00246
Re17 -0.00169 -0.00566 -0.00106
Re18 -0.00554 -0.00088 -0.00224
Re19 -0.00221 -0.00717 0.01246
Re20 -0.00049 0.00262 0.00339
Re21 -0.00509 -0.00219 0.00249
Re22 -0.00598 0.00702 -0.00322
Re23 -0.00950 -0.00535 -0.01036
Re24 0.00163 -0.00236 -0.00787
Re25 -0.01374 0.00808 0.00201
Re26 -0.05912 -0.01615 0.01899
Re27 -0.00065 -0.01064 0.00486
Re28 0.00416 0.00311 -0.00254
Re29 -0.00114 -0.00724 -0.00059
Re30 -0.00837 0.00249 -0.01036
Re31 -0.00024 -0.00166 0.00315
Re32 0.00050 0.00467 0.00208
Re33 -0.00458 -0.00455 0.00114
Re34 -0.01218 0.02091 0.00366
Re35 -0.01619 0.01240 -0.01102
Re36 0.01199 -0.00937 -0.00207
Re37 -0.00855 -0.00038 0.00463
Re38 0.00513 0.01213 0.00244
Re39 0.00437 -0.00701 0.00203
Re40 0.00263 0.00116 -0.00516
Re41 -0.00690 -0.00523 -0.00630
Re42 0.00272 0.00514 -0.00513
Re43 -0.00199 -0.00574 -0.00289
Re44 -0.00037 0.00299 0.00083
Re45 -0.00287 -0.00115 0.00367
Re46 -0.00635 0.00130 0.01176
Re47 -0.01088 0.00040 -0.00160
Re48 0.01148 -0.00755 -0.00427
Au1 0.00114 0.00074 0.00055
Au2 0.00340 -0.00035 0.00056
Au3 -0.02174 -0.03613 0.00148
Au4 -0.02942 0.01613 0.02568
Au5 -0.00066 0.00011 -0.00088
Au6 -0.00436 0.00014 0.00025
Au7 -0.01809 -0.03579 0.00034
Au8 -0.00109 0.00018 -0.00053

Re13 moved by -0.00662 0.01346 0.00000
Co1 -0.01076 0.01435 -0.01179
Co2 -0.00212 0.00272 -0.00114
Co3 0.00061 -0.00119 0.00111
Co4 -0.00181 0.00163 -0.00139
Co5 -0.00013 -0.00082 0.00041
Co6 0.00105 -0.00167 0.00098
Co7 -0.00056 -0.00043 0.00166
Co8 -0.00214 0.00137 -0.00161
Re1 -0.01588 0.00757 0.00710
Re2 0.00895 0.00467 0.00379
Re3 -0.01657 0.06831 0.02101
Re4 0.00459 0.00446 -0.00235
Re5 -0.00032 -0.00357 -0.00251
Re6 -0.00472 0.00617 -0.00858
Re7 -0.00028 0.00047 0.00318
Re8 0.00032 0.00496 0.00020
Re9 -0.00434 -0.00306 0.00394
Re10 -0.01726 0.01033 -0.01039
Re11 -0.02371 0.00334 0.00424
Re12 0.00497 -0.00002 -0.00054
Re13 0.08979 -0.29497 -0.02580
Re14 0.00815 -0.00205 0.00084
Re15 -0.00547 -0.01085 0.00336
Re16 0.00213 0.00842 -0.00599
Re17 0.00092 -0.00235 -0.00503
Re18 -0.00100 -0.00485 -0.00448
Re19 0.00325 0.00341 -0.00207
Re20 0.00031 0.00262 0.00292
Re21 -0.00319 -0.00132 0.00163
Re22 -0.00344 0.01071 -0.00037
Re23 -0.00356 0.00311 0.01171
Re24 0.00217 -0.00071 -0.00829
Re25 -0.01446 0.00824 0.00188
Re26 -0.01863 -0.00468 0.00805
Re27 0.00490 -0.00830 0.00500
Re28 0.00389 0.00380 -0.00262
Re29 -0.00271 -0.00561 -0.00122
Re30 -0.00168 -0.00179 -0.00638
Re31 0.00038 -0.00078 0.00342
Re32 0.00096 0.00565 0.00322
Re33 -0.00409 -0.00456 0.00225
Re34 -0.00591 0.01263 0.00162
Re35 -0.01169 0.00548 -0.00837
Re36 0.01359 -0.00630 -0.00221
Re37 -0.00360 0.00775 0.00478
Re38 -0.00001 0.04204 -0.00101
Re39 0.00498 -0.00351 0.00215
Re40 0.00532 0.00450 -0.00146
Re41 -0.00411 0.00021 -0.00204
Re42 -0.00273 0.00746 -0.00241
Re43 0.00457 0.00485 0.01093
Re44 -0.00019 0.00378 0.00146
Re45 -0.00301 -0.00067 0.00442
Re46 0.00326 0.01187 -0.01303
Re47 -0.01009 0.00307 -0.00407
Re48 0.01292 -0.00525 -0.00433
Au1 0.00050 0.00204 0.00010
Au2 0.00296 -0.00130 0.00075
Au3 0.02431 0.03559 0.00039
Au4 -0.02788 0.01741 0.02474
Au5 -0.00068 -0.00008 -0.00096
Au6 -0.00356 0.00039 -0.00059
Au7 0.02388 0.03566 0.00028
Au8 -0.00133 -0.00031 -0.00047

Re13 moved by 0.00662 -0.01346 0.00000
Co1 0.01021 -0.01150 0.00961
Co2 0.00014 -0.00061 -0.00082
Co3 -0.00057 -0.00093 0.00194
Co4 0.00170 0.00050 -0.00170
Co5 0.00003 -0.00157 0.00129
Co6 0.00092 -0.00039 0.00090
Co7 0.00289 -0.00010 0.00074
Co8 -0.00025 -0.00090 -0.00086
Re1 0.01637 -0.00995 0.00531
Re2 -0.00397 0.00134 0.00139
Re3 0.00971 -0.07335 -0.01369
Re4 -0.00005 0.00351 -0.00320
Re5 -0.00472 -0.00225 -0.00262
Re6 0.00420 -0.00794 -0.00220
Re7 -0.00190 0.00077 0.00343
Re8 0.00408 0.00078 0.00490
Re9 0.00011 -0.00410 0.00220
Re10 0.02181 -0.00338 0.00440
Re11 0.01833 -0.01013 -0.00859
Re12 -0.00278 0.00110 -0.00620
Re13 -0.09408 0.29596 0.03618
Re14 -0.00262 0.00638 0.00518
Re15 0.00281 0.00369 0.00428
Re16 0.00126 -0.00128 -0.00167
Re17 -0.00547 -0.00338 -0.00204
Re18 0.00507 0.00381 -0.00680
Re19 -0.00432 -0.00397 0.01144
Re20 0.00416 0.00354 0.00071
Re21 -0.00180 -0.00569 0.00296
Re22 0.00841 -0.00427 -0.00365
Re23 -0.00038 -0.00963 -0.01496
Re24 -0.00101 0.00129 -0.00099
Re25 0.01524 -0.00662 0.00890
Re26 0.02160 0.01392 -0.00541
Re27 -0.00934 0.00036 0.00042
Re28 0.00095 0.00612 -0.00301
Re29 -0.00178 -0.00387 -0.00116
Re30 0.00093 0.00424 -0.00595
Re31 -0.00264 -0.00026 0.00343
Re32 0.00407 0.00125 0.00131
Re33 -0.00007 -0.00500 0.00274
Re34 0.01018 -0.00309 -0.00661
Re35 0.00730 -0.01131 0.00319
Re36 -0.01155 0.00517 -0.00435
Re37 0.00244 -0.00697 0.00616
Re38 0.00611 -0.03978 0.00927
Re39 -0.00908 -0.00434 0.00449
Re40 -0.00119 0.00313 -0.00518
Re41 -0.00138 -0.00460 -0.00438
Re42 0.00386 -0.00828 -0.00856
Re43 -0.00597 -0.00628 -0.00257
Re44 0.00418 0.00265 0.00248
Re45 -0.00180 -0.00574 -0.00049
Re46 0.00165 -0.00469 0.00844
Re47 0.00601 -0.00957 0.00009
Re48 -0.01150 0.00667 -0.00407
Au1 0.00151 -0.00261 0.00164
Au2 0.00198 0.00023 -0.00034
Au3 -0.02306 -0.03442 0.00121
Au4 0.02933 -0.01850 -0.02802
Au5 -0.00132 0.00065 -0.00090
Au6 -0.00133 0.00070 0.00016
Au7 -0.02215 -0.03694 0.00053
Au8 -0.00149 0.00042 -0.00029

Re13 moved by -0.00393 -0.00635 0.01301
Co1 0.01305 -0.01207 0.01338
Co2 -0.00163 0.00030 -0.00015
Co3 -0.00012 -0.00132 0.00176
Co4 -0.00086 0.00020 -0.00106
Co5 -0.00117 -0.00030 -0.00094
Co6 0.00115 -0.00077 0.00044
Co7 0.00147 0.00027 0.00410
Co8 -0.00062 0.00127 0.00011
Re1 0.00286 -0.00102 0.00828
Re2 0.00342 0.00071 0.00230
Re3 -0.01371 -0.00407 0.01186
Re4 0.00262 0.00198 -0.00292
Re5 -0.00494 -0.00226 -0.00270
Re6 0.00382 -0.00521 -0.00621
Re7 -0.00072 0.00039 0.00484
Re8 0.00498 0.00009 0.00576
Re9 -0.00244 -0.00694 0.00570
Re10 0.00587 0.00157 -0.00445
Re11 0.00104 -0.00336 -0.00465
Re12 -0.00083 0.00212 0.00275
Re13 0.12286 0.14563 -0.23129
Re14 0.00031 0.00173 0.00345
Re15 0.00197 -0.01244 0.01392
Re16 -0.00255 0.00032 0.00139
Re17 -0.00338 -0.00460 -0.00016
Re18 -0.00304 0.00093 -0.00672
Re19 -0.00842 -0.01357 0.03331
Re20 0.00020 0.00342 0.00373
Re21 -0.00628 -0.00523 0.00464
Re22 0.00182 0.00165 -0.00220
Re23 0.00630 0.00996 0.01844
Re24 0.00139 -0.00125 0.00061
Re25 -0.00272 0.00203 0.00639
Re26 -0.04026 0.00272 0.01738
Re27 -0.00449 -0.00507 0.00275
Re28 0.00127 0.00634 -0.00328
Re29 0.00068 -0.00587 -0.00066
Re30 -0.00084 0.00367 -0.00964
Re31 -0.00187 -0.00116 0.00487
Re32 0.00490 0.00350 0.00328
Re33 0.00043 -0.00598 0.00346
Re34 -0.00191 0.00913 -0.00233
Re35 -0.00253 0.00028 -0.00509
Re36 -0.00106 -0.00137 -0.00319
Re37 -0.00294 -0.00357 0.00620
Re38 0.01978 -0.02856 0.01801
Re39 -0.00311 -0.00542 0.00307
Re40 0.00127 0.00253 -0.00398
Re41 -0.00400 -0.00131 -0.00117
Re42 0.00256 0.00082 -0.00884
Re43 0.00140 0.00243 0.01930
Re44 0.00221 0.00556 0.00438
Re45 -0.00363 -0.00170 0.00365
Re46 -0.01573 -0.02201 0.04841
Re47 -0.00244 -0.00514 0.00077
Re48 0.00082 -0.00066 -0.00348
Au1 0.00113 -0.00068 0.00070
Au2 0.00288 -0.00008 -0.00051
Au3 -0.02446 -0.03772 0.00058
Au4 -0.03020 0.01726 0.02148
Au5 -0.00153 0.00087 -0.00067
Au6 -0.00289 0.00073 0.00148
Au7 -0.01635 -0.02970 -0.00025
Au8 -0.00080 0.00002 -0.00036

Re13 moved by 0.00393 0.00635 -0.01301
Co1 -0.01337 0.01476 -0.01526
Co2 -0.00036 0.00181 -0.00173
Co3 0.00015 -0.00082 0.00124
Co4 0.00085 0.00196 -0.00206
Co5 0.00092 -0.00207 0.00257
Co6 0.00090 -0.00132 0.00141
Co7 0.00091 -0.00072 -0.00159
Co8 -0.00176 -0.00088 -0.00251
Re1 -0.00200 -0.00158 0.00405
Re2 0.00163 0.00511 0.00285
Re3 0.00883 -0.00581 -0.00610
Re4 0.00195 0.00601 -0.00273
Re5 -0.00008 -0.00359 -0.00240
Re6 -0.00448 0.00352 -0.00443
Re7 -0.00150 0.00079 0.00182
Re8 -0.00064 0.00570 -0.00075
Re9 -0.00182 -0.00018 0.00037
Re10 -0.00164 0.00550 -0.00170
Re11 -0.00610 -0.00350 0.00013
Re12 0.00288 -0.00090 -0.00942
Re13 -0.12660 -0.14236 0.23916
Re14 0.00543 0.00259 0.00276
Re15 -0.00506 0.00496 -0.00635
Re16 0.00631 0.00776 -0.01095
Re17 -0.00100 -0.00085 -0.00697
Re18 0.00730 -0.00209 -0.00457
Re19 0.00744 0.01339 -0.02450
Re20 0.00435 0.00272 -0.00026
Re21 0.00126 -0.00177 -0.00017
Re22 0.00295 0.00462 -0.00194
Re23 -0.01003 -0.01520 -0.02079
Re24 0.00000 0.00165 -0.00961
Re25 0.00317 -0.00014 0.00422
Re26 0.04282 0.00710 -0.01467
Re27 -0.00024 -0.00284 0.00285
Re28 0.00359 0.00357 -0.00241
Re29 -0.00521 -0.00365 -0.00179
Re30 0.00004 -0.00114 -0.00273
Re31 -0.00037 0.00010 0.00208
Re32 0.00018 0.00340 0.00118
Re33 -0.00466 -0.00359 0.00146
Re34 0.00608 0.00045 -0.00264
Re35 -0.00184 -0.00600 -0.00009
Re36 0.00318 0.00026 -0.00344
Re37 0.00185 0.00438 0.00471
Re38 -0.01423 0.03310 -0.01071
Re39 -0.00105 -0.00235 0.00354
Re40 0.00288 0.00511 -0.00251
Re41 -0.00173 -0.00305 -0.00546
Re42 -0.00136 -0.00169 -0.00202
Re43 -0.00291 -0.00404 -0.01109
Re44 0.00178 0.00079 -0.00046
Re45 -0.00112 -0.00473 0.00025
Re46 0.01926 0.02620 -0.04775
Re47 -0.00161 -0.00141 -0.00460
Re48 0.00055 0.00208 -0.00500
Au1 0.00091 0.00006 0.00113
Au2 0.00201 -0.00097 0.00089
Au3 0.02554 0.03920 0.00161
Au4 0.03090 -0.01818 -0.02343
Au5 -0.00045 -0.00029 -0.00119
Au6 -0.00215 0.00027 -0.00187
Au7 0.01862 0.02872 0.00077
Au8 -0.00203 0.00008 -0.00038

Re14 moved by 0.01500 -0.00001 0.00000
Co1 0.00119 -0.00282 -0.00273
Co2 -0.00056 0.00251 0.00008
Co3 0.00152 -0.00164 0.00055
Co4 0.00457 0.00788 -0.01235
Co5 0.00380 -0.00654 -0.00301
Co6 0.00234 -0.00189 0.00153
Co7 0.00133 -0.00026 0.00110
Co8 0.00004 0.00086 -0.00025
Re1 0.05704 0.01030 -0.02324
Re2 0.01551 -0.00538 -0.00049
Re3 0.01448 -0.01175 0.00935
Re4 0.00554 0.00565 -0.00470
Re5 -0.00033 -0.00408 -0.00184
Re6 -0.00200 -0.00040 -0.00435
Re7 0.00033 -0.00110 0.00601
Re8 0.00141 0.00264 0.00203
Re9 -0.00396 -0.00203 0.00119
Re10 -0.00092 0.01070 -0.00430
Re11 -0.00101 0.00069 0.00047
Re12 0.01686 -0.00327 -0.00194
Re13 -0.00462 0.00526 0.00426
Re14 -0.31162 -0.02026 -0.01773
Re15 0.01776 0.00131 0.00696
Re16 0.00525 0.00307 -0.00039
Re17 -0.00213 -0.00705 0.00225
Re18 0.00603 -0.00001 -0.00557
Re19 0.00180 -0.00097 0.00442
Re20 0.00388 0.00893 0.00849
Re21 -0.00357 -0.00382 0.00178
Re22 0.01854 0.00696 -0.02526
Re23 -0.00929 0.00591 -0.00681
Re24 0.00887 -0.00251 -0.00541
Re25 -0.00544 0.00574 0.00642
Re26 0.01821 -0.00304 0.00170
Re27 0.00777 -0.01682 -0.00139
Re28 0.00358 0.00566 -0.00400
Re29 -0.00112 -0.00846 -0.00539
Re30 -0.00103 0.00361 -0.00773
Re31 0.00079 -0.00154 0.00580
Re32 0.00107 0.00534 0.00306
Re33 -0.00450 -0.00495 0.00262
Re34 0.03832 -0.02232 0.04022
Re35 -0.01657 0.00283 -0.00189
Re36 0.01126 -0.01780 -0.00304
Re37 -0.00366 -0.00130 0.02085
Re38 0.01606 0.01593 0.00347
Re39 0.01894 0.02167 0.00204
Re40 0.00358 0.00258 -0.00354
Re41 -0.00076 -0.00315 -0.00266
Re42 -0.00005 0.00210 -0.00549
Re43 0.00239 -0.00129 0.00175
Re44 0.00322 0.00531 -0.00065
Re45 -0.00447 -0.00302 0.00339
Re46 -0.00213 0.00578 -0.00237
Re47 -0.00343 -0.00188 -0.00375
Re48 0.00682 0.00744 0.01132
Au1 0.00193 -0.00042 0.00056
Au2 0.00283 -0.00060 0.00029
Au3 0.05882 0.00159 0.01830
Au4 -0.00031 0.00012 -0.00099
Au5 -0.00075 0.00011 0.00022
Au6 -0.00276 -0.00198 0.00002
Au7 0.00181 -0.00014 0.00160
Au8 0.00148 0.00601 -0.01079

Re14 moved by -0.01500 0.00001 0.00000
Co1 -0.00106 0.00519 0.00112
Co2 -0.00139 -0.00053 -0.00205
Co3 -0.00147 -0.00055 0.00251
Co4 -0.00455 -0.00580 0.00933
Co5 -0.00372 0.00389 0.00459
Co6 -0.00038 -0.00017 0.00039
Co7 0.00106 -0.00027 0.00132
Co8 -0.00240 -0.00031 -0.00216
Re1 -0.05162 -0.01293 0.03365
Re2 -0.01089 0.01138 0.00557
Re3 -0.01920 0.00186 -0.00358
Re4 -0.00093 0.00238 -0.00092
Re5 -0.00476 -0.00170 -0.00322
Re6 0.00137 -0.00142 -0.00642
Re7 -0.00263 0.00229 0.00058
Re8 0.00308 0.00303 0.00316
Re9 -0.00025 -0.00510 0.00489
Re10 0.00529 -0.00363 -0.00178
Re11 -0.00361 -0.00749 -0.00474
Re12 -0.01444 0.00433 -0.00495
Re13 0.00040 -0.00428 0.00703
Re14 0.31723 0.02388 0.02450
Re15 -0.02180 -0.00924 0.00026
Re16 -0.00208 0.00431 -0.00704
Re17 -0.00233 0.00135 -0.00922
Re18 -0.00221 -0.00102 -0.00594
Re19 -0.00299 0.00051 0.00481
Re20 0.00059 -0.00284 -0.00499
Re21 -0.00146 -0.00323 0.00281
Re22 -0.01504 0.00026 0.02261
Re23 0.00479 -0.01214 0.00341
Re24 -0.00786 0.00298 -0.00394
Re25 0.00614 -0.00394 0.00426
Re26 -0.01361 0.01248 0.00080
Re27 -0.01244 0.00892 0.00692
Re28 0.00123 0.00427 -0.00165
Re29 -0.00333 -0.00107 0.00297
Re30 0.00036 -0.00116 -0.00470
Re31 -0.00306 0.00053 0.00108
Re32 0.00405 0.00161 0.00144
Re33 0.00034 -0.00467 0.00233
Re34 -0.03211 0.03028 -0.04304
Re35 0.01226 -0.00864 -0.00326
Re36 -0.00928 0.01694 -0.00361
Re37 0.00203 0.00293 -0.01019
Re38 -0.01161 -0.01026 0.00350
Re39 -0.02268 -0.02788 0.00453
Re40 0.00063 0.00505 -0.00304
Re41 -0.00498 -0.00112 -0.00351
Re42 0.00121 -0.00289 -0.00547
Re43 -0.00380 -0.00012 0.00686
Re44 0.00074 0.00111 0.00451
Re45 -0.00032 -0.00335 0.00054
Re46 0.00714 0.00111 -0.00223
Re47 -0.00056 -0.00463 -0.00015
Re48 -0.00554 -0.00575 -0.01939
Au1 0.00015 -0.00010 0.00121
Au2 0.00212 -0.00047 0.00012
Au3 -0.06312 -0.00139 -0.01842
Au4 0.00008 -0.00041 -0.00058
Au5 -0.00127 0.00045 -0.00204
Au6 -0.00215 0.00300 -0.00044
Au7 0.00100 0.00000 -0.00087
Au8 -0.00437 -0.00586 0.00994

Re14 moved by -0.00662 0.01346 0.00000
Co1 -0.00018 0.00270 0.00045
Co2 -0.00276 -0.00075 -0.00208
Co3 -0.00090 -0.00025 0.00190
Co4 0.00314 0.00784 -0.01177
Co5 -0.01024 0.02580 0.00695
Co6 -0.00011 0.00008 0.00033
Co7 0.00051 -0.00044 0.00180
Co8 -0.00116 0.00148 -0.00068
Re1 -0.01299 -0.01024 0.02350
Re2 -0.00907 0.01348 0.00532
Re3 -0.01432 -0.00171 -0.00131
Re4 0.00086 0.00386 -0.00228
Re5 -0.00468 -0.00244 -0.00308
Re6 0.00208 -0.00124 -0.00646
Re7 -0.00299 0.00305 -0.00034
Re8 0.00437 0.00288 0.00345
Re9 -0.00148 -0.00572 0.00380
Re10 0.00586 -0.00020 -0.00383
Re11 0.00191 -0.00397 -0.00205
Re12 -0.01841 0.00351 -0.00401
Re13 0.00443 -0.00311 0.00668
Re14 0.12154 -0.23673 0.02771
Re15 -0.00223 0.01614 0.00676
Re16 0.00042 0.00462 -0.00569
Re17 -0.00601 -0.00192 -0.00954
Re18 0.00287 0.00297 -0.00237
Re19 -0.00108 0.00109 0.00838
Re20 0.00716 0.00801 0.00743
Re21 -0.00257 -0.00425 0.00115
Re22 -0.01416 0.00947 0.02292
Re23 0.00799 -0.01307 -0.00099
Re24 -0.00670 0.00633 -0.00558
Re25 0.00484 0.00184 0.00486
Re26 -0.01114 0.01523 0.00289
Re27 -0.01688 0.01044 0.00695
Re28 -0.00040 0.00711 -0.00131
Re29 -0.00457 -0.00594 0.00236
Re30 -0.00112 -0.00003 -0.00337
Re31 -0.00395 0.00172 0.00325
Re32 0.00302 0.00197 0.00166
Re33 0.00000 -0.00602 0.00212
Re34 -0.02184 0.03063 -0.04326
Re35 0.00923 -0.00374 -0.00896
Re36 -0.00745 0.01216 -0.00322
Re37 -0.01205 0.04173 -0.01842
Re38 0.00593 0.01949 0.00372
Re39 0.01007 0.02358 0.00082
Re40 0.00075 0.00684 -0.00442
Re41 -0.00469 -0.00127 -0.00351
Re42 0.00315 0.00081 -0.00468
Re43 -0.00231 0.00016 0.00640
Re44 0.00438 0.00580 0.00088
Re45 -0.00098 -0.00387 0.00214
Re46 0.01113 0.00317 -0.00431
Re47 -0.00023 0.00095 0.00291
Re48 -0.00016 0.00402 0.00774
Au1 0.00110 0.00055 0.00208
Au2 0.00237 -0.00097 0.00039
Au3 -0.01882 -0.00349 -0.00573
Au4 0.00027 0.00018 -0.00092
Au5 -0.00286 0.00047 -0.00222
Au6 -0.00185 0.00204 -0.00056
Au7 0.00108 0.00076 0.00010
Au8 0.00291 0.00637 -0.01287

Re14 moved by 0.00662 -0.01346 0.00000
Co1 0.00030 -0.00020 -0.00197
Co2 0.00077 0.00276 0.00012
Co3 0.00099 -0.00190 0.00119
Co4 -0.00317 -0.00555 0.00860
Co5 0.01087 -0.02986 -0.00602
Co6 0.00205 -0.00216 0.00154
Co7 0.00186 -0.00007 0.00060
Co8 -0.00120 -0.00095 -0.00174
Re1 0.01514 0.00771 -0.01158
Re2 0.01389 -0.00756 -0.00021
Re3 0.00936 -0.00812 0.00685
Re4 0.00366 0.00409 -0.00327
Re5 -0.00037 -0.00336 -0.00201
Re6 -0.00271 -0.00059 -0.00433
Re7 0.00083 -0.00188 0.00708
Re8 0.00010 0.00289 0.00174
Re9 -0.00275 -0.00138 0.00227
Re10 -0.00169 0.00727 -0.00230
Re11 -0.00696 -0.00300 -0.00242
Re12 0.02090 -0.00252 -0.00287
Re13 -0.00848 0.00427 0.00467
Re14 -0.11616 0.23866 -0.02153
Re15 -0.00182 -0.02427 0.00039
Re16 0.00290 0.00278 -0.00173
Re17 0.00148 -0.00392 0.00255
Re18 0.00098 -0.00412 -0.00937
Re19 -0.00005 -0.00162 0.00097
Re20 -0.00278 -0.00186 -0.00388
Re21 -0.00250 -0.00275 0.00343
Re22 0.01737 -0.00219 -0.02546
Re23 -0.01246 0.00679 -0.00246
Re24 0.00776 -0.00591 -0.00375
Re25 -0.00427 -0.00020 0.00578
Re26 0.01572 -0.00595 -0.00050
Re27 0.01218 -0.01828 -0.00130
Re28 0.00520 0.00269 -0.00432
Re29 0.00023 -0.00350 -0.00479
Re30 0.00056 0.00245 -0.00910
Re31 0.00177 -0.00275 0.00358
Re32 0.00198 0.00497 0.00284
Re33 -0.00417 -0.00358 0.00282
Re34 0.02834 -0.02215 0.04028
Re35 -0.01355 -0.00218 0.00390
Re36 0.00957 -0.01318 -0.00339
Re37 0.00915 -0.03713 0.02799
Re38 -0.00134 -0.01378 0.00330
Re39 -0.01336 -0.03001 0.00573
Re40 0.00344 0.00084 -0.00220
Re41 -0.00100 -0.00301 -0.00262
Re42 -0.00197 -0.00159 -0.00630
Re43 0.00097 -0.00166 0.00206
Re44 -0.00039 0.00061 0.00297
Re45 -0.00385 -0.00250 0.00180
Re46 -0.00618 0.00390 -0.00026
Re47 -0.00383 -0.00699 -0.00664
Re48 0.00155 -0.00224 -0.01580
Au1 0.00089 -0.00117 -0.00024
Au2 0.00255 -0.00010 0.00004
Au3 0.01842 0.00345 0.00698
Au4 -0.00053 -0.00045 -0.00065
Au5 0.00076 0.00009 0.00031
Au6 -0.00311 -0.00094 0.00011
Au7 0.00176 -0.00083 0.00056
Au8 -0.00560 -0.00631 0.01197

Re14 moved by -0.00393 -0.00635 0.01301
Co1 -0.00035 0.00303 0.00055
Co2 -0.00227 0.00080 -0.00259
Co3 0.00009 -0.00037 0.00167
Co4 -0.01055 -0.01752 0.03246
Co5 -0.00282 -0.00313 0.00886
Co6 0.00143 -0.00128 0.00139
Co7 0.00172 -0.00031 0.00050
Co8 -0.00076 0.00069 -0.00250
Re1 -0.02924 -0.00493 0.02323
Re2 0.00378 0.00049 0.00373
Re3 -0.00962 -0.00139 -0.00005
Re4 -0.00155 0.00358 -0.00030
Re5 -0.00265 -0.00269 -0.00227
Re6 0.00032 -0.00129 -0.00628
Re7 -0.00056 -0.00166 0.00692
Re8 0.00246 0.00275 0.00301
Re9 -0.00129 -0.00277 0.00299
Re10 0.00215 0.00425 -0.00156
Re11 -0.00485 -0.00480 -0.00031
Re12 0.00918 -0.00136 -0.00513
Re13 -0.00262 -0.00140 0.00584
Re14 0.07515 0.13782 -0.25516
Re15 -0.01466 -0.01998 0.00021
Re16 0.00196 0.00400 -0.00226
Re17 0.00365 -0.00396 -0.00089
Re18 0.00227 -0.00005 -0.00357
Re19 -0.00053 0.00028 0.00571
Re20 0.00468 0.00711 0.01718
Re21 -0.00245 -0.00261 0.00730
Re22 -0.01945 0.01462 0.01927
Re23 -0.00759 -0.00300 -0.00010
Re24 -0.00097 -0.00279 -0.00330
Re25 -0.00058 -0.00090 0.00532
Re26 0.00159 0.00532 0.00046
Re27 0.00309 -0.00756 -0.00015
Re28 0.00231 0.00528 -0.00188
Re29 -0.00657 0.00152 0.00161
Re30 0.00040 0.00006 -0.00685
Re31 -0.00046 -0.00016 0.00447
Re32 0.00272 0.00397 0.00302
Re33 -0.00176 -0.00426 0.00146
Re34 0.03447 -0.01689 0.03482
Re35 0.00038 -0.01032 -0.00146
Re36 -0.00416 0.00573 -0.00372
Re37 0.00849 -0.02273 0.02221
Re38 -0.00560 -0.01021 0.00672
Re39 -0.01655 -0.02609 0.00226
Re40 0.00301 0.00103 -0.00115
Re41 -0.00262 -0.00229 -0.00215
Re42 -0.00140 -0.00383 -0.00514
Re43 -0.00208 -0.00185 0.00553
Re44 -0.00084 -0.00090 0.01096
Re45 -0.00278 -0.00423 0.00557
Re46 0.00144 0.00379 -0.00137
Re47 -0.00149 -0.00703 -0.00099
Re48 0.01105 0.01808 0.02009
Au1 0.00055 -0.00042 0.00040
Au2 0.00216 -0.00034 0.00028
Au3 -0.00100 0.00023 -0.00027
Au4 -0.00007 0.00000 -0.00006
Au5 -0.00070 0.00059 -0.00053
Au6 -0.00193 -0.00072 -0.00092
Au7 0.00165 -0.00034 -0.00018
Au8 -0.01679 -0.02660 0.04711

Re14 moved by 0.00393 0.00635 -0.01301
Co1 0.00054 -0.00063 -0.00216
Co2 0.00027 0.00127 0.00065
Co3 -0.00005 -0.00171 0.00145
Co4 0.00990 0.01885 -0.03372
Co5 0.00271 0.00072 -0.00745
Co6 0.00060 -0.00080 0.00053
Co7 0.00069 -0.00023 0.00188
Co8 -0.00159 -0.00012 0.00015
Re1 0.03123 0.00254 -0.01131
Re2 0.00136 0.00515 0.00138
Re3 0.00504 -0.00868 0.00576
Re4 0.00626 0.00438 -0.00534
Re5 -0.00238 -0.00308 -0.00276
Re6 -0.00082 -0.00055 -0.00450
Re7 -0.00158 0.00275 -0.00011
Re8 0.00194 0.00299 0.00217
Re9 -0.00293 -0.00432 0.00311
Re10 0.00212 0.00299 -0.00455
Re11 -0.00033 -0.00218 -0.00425
Re12 -0.00671 0.00235 -0.00171
Re13 -0.00141 0.00255 0.00548
Re14 -0.07198 -0.13702 0.26367
Re15 0.01073 0.01189 0.00676
Re16 0.00134 0.00334 -0.00510
Re17 -0.00833 -0.00180 -0.00603
Re18 0.00169 -0.00113 -0.00841
Re19 -0.00059 -0.00083 0.00368
Re20 -0.00027 -0.00094 -0.01387
Re21 -0.00258 -0.00435 -0.00306
Re22 0.02355 -0.00751 -0.02266
Re23 0.00281 -0.00305 -0.00347
Re24 0.00192 0.00302 -0.00578
Re25 0.00118 0.00277 0.00538
Re26 0.00270 0.00431 0.00192
Re27 -0.00789 -0.00028 0.00573
Re28 0.00246 0.00461 -0.00374
Re29 0.00227 -0.01112 -0.00392
Re30 -0.00112 0.00247 -0.00558
Re31 -0.00188 -0.00092 0.00243
Re32 0.00235 0.00295 0.00148
Re33 -0.00237 -0.00538 0.00349
Re34 -0.02896 0.02611 -0.03905
Re35 -0.00450 0.00430 -0.00382
Re36 0.00616 -0.00681 -0.00285
Re37 -0.00987 0.02449 -0.01162
Re38 0.01012 0.01589 0.00040
Re39 0.01298 0.01946 0.00412
Re40 0.00120 0.00671 -0.00554
Re41 -0.00311 -0.00193 -0.00393
Re42 0.00256 0.00311 -0.00593
Re43 0.00060 0.00040 0.00309
Re44 0.00480 0.00731 -0.00692
Re45 -0.00206 -0.00219 -0.00142
Re46 0.00365 0.00330 -0.00326
Re47 -0.00247 0.00044 -0.00296
Re48 -0.00937 -0.01593 -0.02732
Au1 0.00151 -0.00012 0.00140
Au2 0.00275 -0.00070 0.00012
Au3 0.00113 0.00004 0.00163
Au4 -0.00014 -0.00024 -0.00149
Au5 -0.00134 -0.00003 -0.00134
Au6 -0.00299 0.00175 0.00046
Au7 0.00117 0.00031 0.00086
Au8 0.01530 0.02903 -0.05230

Re15 moved by 0.01500 -0.00001 0.00000
Co1 0.00024 -0.00166 0.00043
Co2 -0.00163 -0.00132 0.00041
Co3 0.00010 -0.00175 0.00143
Co4 0.00420 0.00635 0.00780
Co5 0.02891 0.00105 -0.00596
Co6 0.00123 -0.00131 0.00115
Co7 0.00214 -0.00022 0.00049
Co8 -0.00018 0.00007 -0.00125
Re1 -0.00148 0.00264 0.00720
Re2 0.01100 -0.00619 0.00588
Re3 0.01174 -0.01041 0.00130
Re4 0.00370 0.00256 -0.00244
Re5 -0.00192 -0.00386 -0.00277
Re6 -0.00124 0.00126 -0.00414
Re7 0.00100 0.00051 0.00662
Re8 -0.00005 0.00301 0.00161
Re9 -0.00317 -0.00199 0.00203
Re10 -0.00091 0.00766 -0.00318
Re11 -0.00708 -0.00129 -0.00219
Re12 0.01534 -0.00219 -0.00364
Re13 0.02399 0.00953 0.02194
Re14 0.02285 0.01216 -0.00106
Re15 -0.25933 0.00920 -0.01677
Re16 0.00380 0.00107 0.00153
Re17 -0.00111 -0.00328 -0.00153
Re18 0.00548 0.00175 -0.00888
Re19 0.00033 -0.00128 0.00159
Re20 0.00111 0.00209 0.00240
Re21 -0.00100 0.00343 -0.00353
Re22 -0.00991 0.00801 -0.00250
Re23 0.01121 -0.01371 -0.02390
Re24 0.00560 0.00176 -0.01765
Re25 0.00157 -0.02120 -0.01532
Re26 0.01999 -0.00234 -0.00198
Re27 0.01322 -0.01097 0.00170
Re28 0.00215 0.00219 -0.00666
Re29 0.00169 -0.00661 -0.00266
Re30 -0.00155 0.00012 -0.00919
Re31 0.00220 -0.00178 0.00386
Re32 0.00032 0.00486 0.00229
Re33 -0.00329 -0.00530 0.00359
Re34 -0.00325 0.01428 0.00292
Re35 0.03488 -0.01615 0.04354
Re36 0.01224 -0.01591 -0.00376
Re37 -0.00754 0.00411 0.00457
Re38 0.02011 0.02114 0.00651
Re39 0.01164 0.00765 0.00229
Re40 0.00419 0.00318 -0.00304
Re41 0.00079 -0.00174 -0.00144
Re42 -0.00026 0.00173 -0.00652
Re43 0.00123 -0.00158 0.00185
Re44 0.00110 0.00412 0.00198
Re45 -0.00075 -0.00010 0.00331
Re46 0.00542 0.00736 -0.00649
Re47 -0.00607 0.00444 0.00000
Re48 0.00886 -0.00274 -0.00278
Au1 0.00188 0.00052 -0.00014
Au2 0.00351 -0.00067 0.00045
Au3 0.00609 -0.02134 0.00891
Au4 0.00338 0.00686 0.01169
Au5 0.00018 -0.00015 -0.00200
Au6 -0.00033 0.00141 -0.00008
Au7 0.00263 0.00050 0.00030
Au8 -0.00121 0.00041 -0.00014

Re15 moved by -0.01500 0.00001 0.00000
Co1 -0.00006 0.00414 -0.00209
Co2 -0.00030 0.00342 -0.00237
Co3 -0.00008 -0.00038 0.00167
Co4 -0.00431 -0.00430 -0.01096
Co5 -0.02727 -0.00349 0.00693
Co6 0.00073 -0.00075 0.00075
Co7 0.00026 -0.00035 0.00192
Co8 -0.00218 0.00045 -0.00114
Re1 0.00240 -0.00512 0.00513
Re2 -0.00616 0.01214 -0.00093
Re3 -0.01674 0.00067 0.00437
Re4 0.00092 0.00535 -0.00307
Re5 -0.00319 -0.00188 -0.00233
Re6 0.00066 -0.00306 -0.00662
Re7 -0.00314 0.00067 0.00011
Re8 0.00451 0.00270 0.00352
Re9 -0.00110 -0.00520 0.00409
Re10 0.00521 -0.00057 -0.00292
Re11 0.00204 -0.00560 -0.00236
Re12 -0.01333 0.00323 -0.00328
Re13 -0.03143 -0.00850 -0.01176
Re14 -0.01672 -0.00682 0.00696
Re15 0.25663 -0.01503 0.02369
Re16 -0.00046 0.00631 -0.00897
Re17 -0.00349 -0.00255 -0.00542
Re18 -0.00138 -0.00261 -0.00287
Re19 -0.00145 0.00077 0.00776
Re20 0.00332 0.00412 0.00118
Re21 -0.00410 -0.01037 0.00812
Re22 0.01480 -0.00164 -0.00132
Re23 -0.01713 0.00853 0.02169
Re24 -0.00466 -0.00142 0.00873
Re25 -0.00035 0.02166 0.02565
Re26 -0.01578 0.01194 0.00457
Re27 -0.01753 0.00300 0.00377
Re28 0.00254 0.00770 0.00099
Re29 -0.00597 -0.00290 0.00027
Re30 0.00099 0.00229 -0.00327
Re31 -0.00442 0.00072 0.00302
Re32 0.00476 0.00207 0.00219
Re33 -0.00090 -0.00427 0.00136
Re34 0.00774 -0.00476 -0.00776
Re35 -0.03707 0.00885 -0.04667
Re36 -0.01000 0.01460 -0.00280
Re37 0.00637 -0.00338 0.00630
Re38 -0.01630 -0.01667 0.00040
Re39 -0.01575 -0.01530 0.00433
Re40 0.00000 0.00448 -0.00350
Re41 -0.00654 -0.00258 -0.00480
Re42 0.00136 -0.00259 -0.00444
Re43 -0.00252 0.00016 0.00662
Re44 0.00284 0.00231 0.00194
Re45 -0.00402 -0.00629 0.00058
Re46 -0.00069 -0.00048 0.00210
Re47 0.00203 -0.01082 -0.00391
Re48 -0.00749 0.00433 -0.00565
Au1 0.00015 -0.00106 0.00199
Au2 0.00142 -0.00042 -0.00006
Au3 -0.00585 0.02219 -0.00764
Au4 -0.00350 -0.00717 -0.01333
Au5 -0.00224 0.00073 0.00022
Au6 -0.00464 -0.00033 -0.00037
Au7 0.00015 -0.00061 0.00036
Au8 -0.00160 -0.00028 -0.00065

Re15 moved by -0.00662 0.01346 0.00000
Co1 0.00065 0.00241 -0.00171
Co2 0.00006 0.00191 -0.00162
Co3 -0.00025 -0.00096 0.00135
Co4 0.00376 0.00827 0.00997
Co5 -0.00487 0.00027 0.00493
Co6 0.00025 -0.00096 0.00034
Co7 0.00022 0.00067 0.00264
Co8 -0.00106 0.00194 -0.00251
Re1 0.00743 -0.00404 0.00542
Re2 -0.01097 0.01502 -0.00336
Re3 -0.01699 0.00379 0.00460
Re4 0.00007 0.00503 -0.00344
Re5 -0.00288 0.00004 -0.00116
Re6 0.00117 -0.00198 -0.00668
Re7 -0.00234 0.00156 0.00112
Re8 0.00457 0.00142 0.00435
Re9 -0.00267 -0.00483 0.00359
Re10 0.00552 0.00749 -0.00454
Re11 0.00540 -0.00375 -0.00134
Re12 -0.01835 0.00307 -0.00354
Re13 0.00044 -0.00330 -0.00627
Re14 -0.00104 0.02089 0.00074
Re15 0.12288 -0.31109 0.02643
Re16 -0.00167 0.00149 -0.00899
Re17 -0.00418 -0.00031 -0.00640
Re18 0.00030 0.00335 -0.00600
Re19 -0.00235 0.00214 0.00448
Re20 0.00276 0.00322 0.00294
Re21 0.00195 0.00087 -0.00467
Re22 0.01301 0.00068 0.00370
Re23 -0.00671 0.01171 0.02018
Re24 0.00296 0.00911 -0.02241
Re25 -0.01749 0.06286 0.03744
Re26 -0.01245 0.00795 0.00445
Re27 -0.01685 0.00740 0.00210
Re28 -0.00152 0.00434 0.00232
Re29 -0.00315 -0.00322 -0.00083
Re30 0.00229 0.00080 -0.00448
Re31 -0.00252 0.00125 -0.00054
Re32 0.00330 0.00136 0.00273
Re33 0.00030 -0.00449 0.00137
Re34 0.01318 -0.00484 -0.00294
Re35 -0.04070 0.01562 -0.04549
Re36 -0.00788 0.01012 -0.00388
Re37 0.00578 0.00120 0.00643
Re38 0.01265 0.03073 0.00511
Re39 0.00309 0.01421 0.00292
Re40 -0.00026 0.00440 -0.00330
Re41 -0.00500 -0.00168 -0.00333
Re42 0.00373 0.00036 -0.00545
Re43 -0.00293 0.00180 0.00719
Re44 0.00296 0.00190 0.00057
Re45 -0.00079 -0.00081 0.00401
Re46 0.00417 0.00240 -0.00106
Re47 0.00173 -0.00613 -0.00169
Re48 -0.00529 0.00662 -0.00335
Au1 0.00022 0.00007 0.00162
Au2 0.00147 0.00011 -0.00029
Au3 -0.02916 0.06447 -0.02255
Au4 0.00370 0.00543 0.00956
Au5 -0.00426 0.00119 0.00062
Au6 -0.00544 -0.00062 -0.00021
Au7 0.00104 -0.00007 -0.00089
Au8 -0.00101 0.00013 -0.00030

Re15 moved by 0.00662 -0.01346 0.00000
Co1 -0.00047 -0.00002 0.00012
Co2 -0.00198 0.00014 -0.00034
Co3 0.00030 -0.00117 0.00176
Co4 -0.00371 -0.00616 -0.01298
Co5 0.00506 -0.00279 -0.00338
Co6 0.00174 -0.00112 0.00155
Co7 0.00219 -0.00118 -0.00027
Co8 -0.00131 -0.00145 0.00013
Re1 -0.00659 0.00141 0.00692
Re2 0.01597 -0.00923 0.00856
Re3 0.01184 -0.01339 0.00106
Re4 0.00449 0.00294 -0.00207
Re5 -0.00222 -0.00585 -0.00400
Re6 -0.00177 0.00018 -0.00406
Re7 0.00009 -0.00032 0.00546
Re8 -0.00009 0.00429 0.00080
Re9 -0.00149 -0.00230 0.00254
Re10 -0.00111 -0.00093 -0.00137
Re11 -0.01034 -0.00330 -0.00314
Re12 0.02022 -0.00198 -0.00339
Re13 -0.00521 0.00439 0.01736
Re14 0.00695 -0.01579 0.00530
Re15 -0.12634 0.30487 -0.01817
Re16 0.00492 0.00575 0.00157
Re17 -0.00048 -0.00535 -0.00057
Re18 0.00368 -0.00426 -0.00551
Re19 0.00114 -0.00263 0.00475
Re20 0.00170 0.00300 0.00063
Re21 -0.00693 -0.00785 0.00918
Re22 -0.00809 0.00563 -0.00751
Re23 0.00090 -0.01710 -0.02249
Re24 -0.00202 -0.00859 0.01334
Re25 0.02040 -0.06583 -0.02874
Re26 0.01673 0.00163 -0.00202
Re27 0.01238 -0.01546 0.00349
Re28 0.00626 0.00563 -0.00800
Re29 -0.00121 -0.00631 -0.00155
Re30 -0.00292 0.00168 -0.00795
Re31 0.00022 -0.00224 0.00749
Re32 0.00180 0.00552 0.00178
Re33 -0.00446 -0.00517 0.00356
Re34 -0.00883 0.01436 -0.00199
Re35 0.03882 -0.02257 0.04254
Re36 0.00996 -0.01133 -0.00274
Re37 -0.00685 -0.00022 0.00438
Re38 -0.00921 -0.02603 0.00186
Re39 -0.00723 -0.02174 0.00369
Re40 0.00442 0.00332 -0.00325
Re41 -0.00065 -0.00260 -0.00283
Re42 -0.00263 -0.00123 -0.00553
Re43 0.00153 -0.00321 0.00141
Re44 0.00101 0.00450 0.00332
Re45 -0.00401 -0.00558 -0.00015
Re46 0.00097 0.00466 -0.00349
Re47 -0.00556 -0.00023 -0.00225
Re48 0.00658 -0.00500 -0.00512
Au1 0.00177 -0.00074 0.00016
Au2 0.00346 -0.00120 0.00074
Au3 0.02730 -0.05989 0.02226
Au4 -0.00401 -0.00563 -0.01122
Au5 0.00233 -0.00063 -0.00253
Au6 0.00057 0.00170 -0.00022
Au7 0.00181 0.00000 0.00161
Au8 -0.00176 0.00000 -0.00049

Re15 moved by -0.00393 -0.00635 0.01301
Co1 -0.00051 0.00193 -0.00009
Co2 -0.00186 0.00377 -0.00259
Co3 0.00041 -0.00112 0.00124
Co4 0.00286 0.00485 0.01176
Co5 -0.02020 -0.00128 0.01056
Co6 0.00099 -0.00079 0.00094
Co7 0.00019 -0.00162 0.00115
Co8 -0.00227 -0.00164 -0.00056
Re1 -0.00349 -0.00106 0.00597
Re2 0.00058 0.00496 0.00236
Re3 0.00028 -0.00727 0.00382
Re4 0.00284 0.00443 -0.00231
Re5 -0.00363 -0.00170 -0.00122
Re6 0.00019 -0.00161 -0.00567
Re7 -0.00017 0.00061 0.00472
Re8 0.00080 0.00380 0.00077
Re9 -0.00081 -0.00446 0.00434
Re10 0.00143 -0.00145 0.00072
Re11 -0.00601 -0.00495 -0.00236
Re12 -0.00077 0.00294 -0.00443
Re13 -0.01373 -0.00086 0.01479
Re14 -0.00149 -0.00619 0.00576
Re15 0.04432 0.14995 -0.26189
Re16 0.00665 0.00306 -0.00112
Re17 -0.00172 -0.00548 -0.00089
Re18 0.00036 -0.00560 -0.00063
Re19 0.00072 -0.00192 0.00938
Re20 0.00237 0.00332 0.00525
Re21 -0.01301 -0.01874 0.02946
Re22 0.00180 0.00644 -0.00522
Re23 -0.03160 0.00817 0.02004
Re24 -0.01477 -0.02857 0.05420
Re25 0.00366 -0.00618 0.01214
Re26 0.00463 0.00441 -0.00169
Re27 -0.00343 -0.00763 0.00298
Re28 -0.00090 0.00933 -0.00119
Re29 -0.00539 -0.00506 0.00081
Re30 -0.00074 0.00268 -0.00627
Re31 -0.00270 -0.00156 0.00742
Re32 0.00295 0.00344 0.00138
Re33 -0.00380 -0.00474 0.00348
Re34 0.00394 0.00651 -0.00486
Re35 0.03516 -0.02960 0.03451
Re36 0.00534 -0.00412 -0.00406
Re37 0.00147 -0.00211 0.00551
Re38 -0.01297 -0.02220 -0.00228
Re39 -0.01094 -0.01787 0.00723
Re40 0.00216 0.00388 -0.00268
Re41 -0.00069 -0.00305 -0.00170
Re42 0.00034 0.00018 -0.00378
Re43 -0.00004 -0.00012 0.00544
Re44 0.00208 0.00419 0.00636
Re45 -0.00232 -0.00332 0.00789
Re46 0.00054 0.00201 0.00179
Re47 -0.00311 -0.00620 -0.00268
Re48 0.00070 -0.00015 -0.00507
Au1 0.00071 -0.00086 0.00081
Au2 0.00306 -0.00145 0.00111
Au3 0.01995 -0.03785 0.01256
Au4 0.01016 0.01582 0.02738
Au5 -0.00021 0.00000 -0.00051
Au6 0.00051 0.00076 -0.00110
Au7 0.00117 -0.00052 0.00089
Au8 -0.00205 -0.00058 -0.00008

Re15 moved by 0.00393 0.00635 -0.01301
Co1 0.00078 0.00039 -0.00145
Co2 -0.00014 -0.00164 0.00065
Co3 -0.00038 -0.00105 0.00186
Co4 -0.00288 -0.00265 -0.01453
Co5 0.02072 -0.00125 -0.00914
Co6 0.00097 -0.00129 0.00094
Co7 0.00214 0.00116 0.00135
Co8 -0.00020 0.00195 -0.00181
Re1 0.00429 -0.00147 0.00641
Re2 0.00447 0.00083 0.00265
Re3 -0.00495 -0.00267 0.00176
Re4 0.00181 0.00350 -0.00323
Re5 -0.00142 -0.00407 -0.00387
Re6 -0.00073 -0.00018 -0.00512
Re7 -0.00194 0.00054 0.00195
Re8 0.00372 0.00187 0.00440
Re9 -0.00352 -0.00270 0.00184
Re10 0.00302 0.00821 -0.00673
Re11 0.00087 -0.00202 -0.00219
Re12 0.00301 -0.00181 -0.00245
Re13 0.00938 0.00211 -0.00341
Re14 0.00755 0.01105 0.00022
Re15 -0.04580 -0.15530 0.26592
Re16 -0.00356 0.00431 -0.00627
Re17 -0.00289 -0.00016 -0.00614
Re18 0.00446 0.00544 -0.01266
Re19 -0.00182 0.00148 -0.00012
Re20 0.00201 0.00279 -0.00209
Re21 0.00815 0.01192 -0.02544
Re22 0.00295 0.00005 0.00133
Re23 0.02594 -0.01357 -0.02311
Re24 0.01409 0.02662 -0.05782
Re25 -0.00305 0.00790 -0.00131
Re26 -0.00024 0.00518 0.00410
Re27 -0.00127 -0.00018 0.00254
Re28 0.00578 0.00040 -0.00445
Re29 0.00115 -0.00441 -0.00327
Re30 0.00005 -0.00011 -0.00625
Re31 0.00044 0.00057 -0.00056
Re32 0.00210 0.00350 0.00314
Re33 -0.00038 -0.00492 0.00150
Re34 0.00033 0.00309 -0.00011
Re35 -0.03789 0.02285 -0.03901
Re36 -0.00306 0.00287 -0.00245
Re37 -0.00262 0.00300 0.00535
Re38 0.01667 0.02659 0.00886
Re39 0.00687 0.01040 -0.00050
Re40 0.00201 0.00385 -0.00387
Re41 -0.00505 -0.00123 -0.00446
Re42 0.00086 -0.00087 -0.00717
Re43 -0.00138 -0.00126 0.00308
Re44 0.00187 0.00216 -0.00205
Re45 -0.00254 -0.00313 -0.00398
Re46 0.00412 0.00497 -0.00624
Re47 -0.00089 -0.00025 -0.00131
Re48 0.00071 0.00162 -0.00325
Au1 0.00128 0.00025 0.00102
Au2 0.00192 0.00036 -0.00053
Au3 -0.02065 0.03921 -0.01115
Au4 -0.01093 -0.01689 -0.02983
Au5 -0.00189 0.00060 -0.00128
Au6 -0.00537 0.00034 0.00064
Au7 0.00163 0.00042 -0.00018
Au8 -0.00070 0.00078 -0.00074

Re17 moved by 0.01500 -0.00001 0.00000
Co1 0.00069 0.00122 -0.00136
Co2 -0.00069 0.00046 -0.00028
Co3 0.00126 -0.00085 0.00252
Co4 -0.00005 0.00126 -0.00149
Co5 0.00093 -0.00021 0.00145
Co6 0.00043 -0.00412 -0.00045
Co7 0.00550 0.00573 -0.00995
Co8 0.00032 -0.00008 -0.00240
Re1 -0.00108 -0.00004 0.00772
Re2 0.00445 -0.00015 -0.00369
Re3 0.00024 -0.00464 0.00136
Re4 0.02076 -0.00095 0.00358
Re5 0.01212 -0.00770 -0.00083
Re6 0.04476 0.00690 -0.03097
Re7 0.01393 -0.00314 0.00433
Re8 0.00893 0.00859 0.00444
Re9 0.01889 -0.01951 0.03191
Re10 -0.00015 0.00318 -0.00257
Re11 -0.00372 -0.00355 -0.00302
Re12 0.00238 -0.00073 -0.00088
Re13 -0.00264 0.00377 0.00579
Re14 0.00292 -0.00203 0.00800
Re15 -0.00048 -0.00512 0.00400
Re16 0.01961 0.02409 -0.00495
Re17 -0.31655 -0.00054 -0.00420
Re18 -0.00048 -0.00571 0.01099
Re19 0.00521 0.00641 0.02372
Re20 0.00017 0.00501 0.00183
Re21 0.02750 -0.00780 -0.03236
Re22 0.00224 0.00338 -0.00351
Re23 -0.00089 -0.00009 -0.00343
Re24 0.00326 -0.00039 -0.00742
Re25 -0.00152 0.00201 0.00356
Re26 0.00415 0.00322 0.00169
Re27 -0.00087 -0.00518 0.00187
Re28 0.01173 -0.00589 -0.00828
Re29 0.01239 -0.01492 -0.00136
Re30 -0.00681 0.00527 -0.00559
Re31 0.01034 -0.01794 0.00310
Re32 -0.01126 0.00880 0.00386
Re33 -0.00691 0.00181 0.00065
Re34 -0.00033 0.00631 -0.00379
Re35 -0.00277 -0.00059 -0.00133
Re36 0.00283 -0.00055 0.00100
Re37 0.00377 0.00114 0.00280
Re38 0.00361 0.00113 0.00311
Re39 0.00098 -0.00458 0.00547
Re40 0.01710 0.00298 -0.00001
Re41 0.01100 0.00876 -0.00267
Re42 -0.00110 0.00563 -0.00557
Re43 0.00785 -0.00430 0.00318
Re44 -0.00392 0.01170 -0.00514
Re45 -0.00768 -0.00112 0.00166
Re46 0.00157 0.00383 -0.00186
Re47 0.00023 0.00311 0.00533
Re48 0.00358 -0.00013 -0.00390
Au1 0.00186 -0.00164 -0.00002
Au2 0.00288 0.00036 0.00003
Au3 0.00325 0.00614 -0.01137
Au4 0.00062 -0.00029 0.00008
Au5 0.00535 -0.01944 -0.00916
Au6 -0.00140 0.00008 0.00108
Au7 0.00118 0.00038 0.00021
Au8 0.06854 0.00122 0.02349

Re17 moved by -0.01500 0.00001 0.00000
Co1 -0.00047 0.00116 -0.00019
Co2 -0.00132 0.00160 -0.00162
Co3 -0.00123 -0.00126 0.00057
Co4 -0.00001 0.00085 -0.00162
Co5 -0.00117 -0.00219 0.00011
Co6 0.00159 0.00205 0.00238
Co7 -0.00318 -0.00628 0.01233
Co8 -0.00268 0.00069 0.00003
Re1 0.00188 -0.00250 0.00468
Re2 0.00068 0.00588 0.00878
Re3 -0.00505 -0.00529 0.00431
Re4 -0.01626 0.00894 -0.00921
Re5 -0.01742 0.00207 -0.00424
Re6 -0.04973 -0.00893 0.02189
Re7 -0.01623 0.00422 0.00225
Re8 -0.00497 -0.00299 0.00055
Re9 -0.02482 0.01380 -0.02751
Re10 0.00435 0.00393 -0.00352
Re11 -0.00139 -0.00332 -0.00147
Re12 -0.00005 0.00170 -0.00598
Re13 -0.00144 -0.00276 0.00570
Re14 0.00272 0.00623 -0.00184
Re15 -0.00286 -0.00217 0.00337
Re16 -0.01681 -0.01815 -0.00244
Re17 0.31110 -0.00430 -0.00375
Re18 0.00496 0.00382 -0.02196
Re19 -0.00635 -0.00710 -0.01471
Re20 0.00431 0.00125 0.00171
Re21 -0.03070 -0.00056 0.03516
Re22 0.00257 0.00301 -0.00049
Re23 -0.00354 -0.00610 0.00000
Re24 -0.00209 0.00088 -0.00202
Re25 0.00198 -0.00007 0.00721
Re26 0.00026 0.00630 0.00068
Re27 -0.00378 -0.00277 0.00365
Re28 -0.00696 0.01589 0.00264
Re29 -0.01636 0.00523 -0.00108
Re30 0.00601 -0.00278 -0.00680
Re31 -0.01245 0.01671 0.00382
Re32 0.01630 -0.00189 0.00059
Re33 0.00263 -0.01131 0.00430
Re34 0.00449 0.00331 -0.00113
Re35 -0.00170 -0.00516 -0.00382
Re36 -0.00063 -0.00061 -0.00764
Re37 -0.00477 -0.00027 0.00811
Re38 0.00099 0.00462 0.00383
Re39 -0.00503 -0.00312 0.00114
Re40 -0.01264 0.00512 -0.00634
Re41 -0.01666 -0.01294 -0.00351
Re42 0.00246 -0.00632 -0.00527
Re43 -0.00910 0.00291 0.00531
Re44 0.00798 -0.00530 0.00892
Re45 0.00288 -0.00516 0.00236
Re46 0.00346 0.00317 -0.00265
Re47 -0.00418 -0.00946 -0.00915
Re48 -0.00217 0.00152 -0.00449
Au1 0.00013 0.00114 0.00192
Au2 0.00205 -0.00143 0.00041
Au3 -0.00295 -0.00598 0.01303
Au4 -0.00083 0.00011 -0.00160
Au5 -0.00739 0.02075 0.00764
Au6 -0.00351 0.00100 -0.00151
Au7 0.00164 -0.00042 0.00056
Au8 -0.06653 -0.00101 -0.02234

Re17 moved by -0.00662 0.01346 0.00000
Co1 -0.00018 0.00124 0.00006
Co2 -0.00117 0.00117 -0.00111
Co3 0.00000 0.00000 0.00236
Co4 -0.00054 0.00086 -0.00136
Co5 -0.00324 -0.00231 -0.00061
Co6 0.00181 0.00055 0.00207
Co7 0.00487 0.00679 -0.00927
Co8 -0.00194 0.00089 -0.00073
Re1 0.00261 -0.00185 0.00402
Re2 -0.00127 0.00041 0.00845
Re3 -0.00350 -0.00401 0.00293
Re4 -0.01259 0.00659 -0.00851
Re5 -0.01693 0.00558 -0.00477
Re6 -0.00519 -0.00595 0.01209
Re7 -0.02151 0.00303 0.00332
Re8 0.00408 0.00169 0.00212
Re9 -0.01452 0.01477 -0.02572
Re10 0.00446 0.00288 -0.00435
Re11 -0.00027 -0.00377 -0.00127
Re12 -0.00002 0.00306 -0.00696
Re13 0.00073 0.00084 0.00537
Re14 -0.00097 0.00312 -0.00177
Re15 -0.00252 -0.00069 0.00190
Re16 0.01014 0.03058 -0.00530
Re17 0.13827 -0.27177 -0.01866
Re18 -0.00449 0.03647 -0.02880
Re19 0.00344 0.00941 0.02417
Re20 0.00394 0.00769 0.00470
Re21 -0.03433 0.01198 0.03680
Re22 0.00191 0.00247 -0.00276
Re23 -0.00055 -0.00083 -0.00345
Re24 -0.00125 0.00146 -0.00271
Re25 0.00162 0.00010 0.00687
Re26 0.00052 0.00582 0.00099
Re27 -0.00471 -0.00066 0.00562
Re28 -0.01183 0.01843 0.00447
Re29 -0.01366 0.00579 -0.00069
Re30 0.00568 0.00117 -0.00712
Re31 -0.01078 0.01122 0.00426
Re32 0.01507 0.00206 -0.00409
Re33 0.00224 -0.00745 0.00257
Re34 0.00310 0.00231 -0.00167
Re35 -0.00198 -0.00402 -0.00332
Re36 -0.00056 0.00124 -0.00350
Re37 -0.00226 0.00322 0.00197
Re38 0.00014 0.00468 0.00354
Re39 -0.00300 -0.00290 0.00226
Re40 -0.00622 0.01812 0.00014
Re41 0.00281 0.01558 -0.00225
Re42 0.00719 -0.00465 -0.00445
Re43 -0.00828 0.00519 0.00330
Re44 0.01246 -0.00661 0.00340
Re45 0.00536 -0.00291 0.00075
Re46 0.00413 0.00273 -0.00113
Re47 0.00272 0.00117 0.00458
Re48 -0.00076 0.00130 -0.00168
Au1 0.00048 0.00005 0.00184
Au2 0.00108 -0.00146 0.00009
Au3 0.00444 0.00552 -0.01086
Au4 -0.00077 0.00094 -0.00090
Au5 -0.03003 0.06355 0.02205
Au6 -0.00301 0.00140 -0.00118
Au7 0.00159 0.00005 0.00004
Au8 -0.02203 -0.00334 -0.00810

Re17 moved by 0.00662 -0.01346 0.00000
Co1 0.00042 0.00119 -0.00163
Co2 -0.00081 0.00087 -0.00081
Co3 0.00003 -0.00212 0.00070
Co4 0.00049 0.00123 -0.00175
Co5 0.00312 -0.00006 0.00227
Co6 0.00026 -0.00266 -0.00014
Co7 -0.00247 -0.00732 0.01162
Co8 -0.00045 -0.00033 -0.00169
Re1 -0.00180 -0.00068 0.00836
Re2 0.00635 0.00525 -0.00332
Re3 -0.00122 -0.00593 0.00273
Re4 0.01726 0.00132 0.00303
Re5 0.01154 -0.01109 -0.00029
Re6 0.00354 0.00403 -0.02261
Re7 0.01901 -0.00185 0.00329
Re8 0.00038 0.00411 0.00314
Re9 0.00860 -0.02071 0.03033
Re10 -0.00022 0.00424 -0.00173
Re11 -0.00482 -0.00320 -0.00320
Re12 0.00228 -0.00202 -0.00009
Re13 -0.00483 0.00022 0.00605
Re14 0.00665 0.00118 0.00792
Re15 -0.00082 -0.00672 0.00556
Re16 -0.00774 -0.02423 -0.00208
Re17 -0.14188 0.26509 0.01106
Re18 0.01029 -0.04110 0.01895
Re19 -0.00481 -0.00999 -0.01524
Re20 0.00057 -0.00192 -0.00127
Re21 0.03141 -0.02010 -0.03416
Re22 0.00293 0.00389 -0.00124
Re23 -0.00390 -0.00534 0.00003
Re24 0.00234 -0.00086 -0.00661
Re25 -0.00117 0.00183 0.00389
Re26 0.00382 0.00373 0.00137
Re27 0.00004 -0.00716 -0.00007
Re28 0.01668 -0.00865 -0.01023
Re29 0.00957 -0.01538 -0.00173
Re30 -0.00638 0.00151 -0.00520
Re31 0.00856 -0.01236 0.00264
Re32 -0.01006 0.00495 0.00843
Re33 -0.00634 -0.00208 0.00240
Re34 0.00109 0.00730 -0.00324
Re35 -0.00241 -0.00171 -0.00186
Re36 0.00266 -0.00241 -0.00303
Re37 0.00112 -0.00223 0.00898
Re38 0.00443 0.00110 0.00339
Re39 -0.00120 -0.00485 0.00433
Re40 0.01056 -0.00992 -0.00644
Re41 -0.00850 -0.01968 -0.00389
Re42 -0.00598 0.00372 -0.00645
Re43 0.00697 -0.00653 0.00512
Re44 -0.00847 0.01298 0.00045
Re45 -0.01011 -0.00353 0.00320
Re46 0.00094 0.00428 -0.00338
Re47 -0.00660 -0.00759 -0.00847
Re48 0.00212 0.00017 -0.00680
Au1 0.00152 -0.00061 -0.00003
Au2 0.00389 0.00041 0.00035
Au3 -0.00431 -0.00522 0.01248
Au4 0.00056 -0.00121 -0.00055
Au5 0.02604 -0.05867 -0.02207
Au6 -0.00188 -0.00031 0.00081
Au7 0.00125 -0.00010 0.00074
Au8 0.01990 0.00381 0.00769

Re17 moved by -0.00393 -0.00635 0.01301
Co1 0.00017 0.00108 -0.00099
Co2 -0.00142 0.00133 -0.00124
Co3 0.00021 -0.00081 0.00094
Co4 0.00060 0.00115 -0.00208
Co5 0.00156 -0.00079 0.00211
Co6 0.00203 -0.00336 -0.00069
Co7 -0.00894 -0.01537 0.03331
Co8 -0.00131 0.00093 -0.00002
Re1 -0.00033 -0.00164 0.00646
Re2 -0.00104 0.00801 0.00436
Re3 -0.00563 -0.00555 0.00498
Re4 -0.00480 0.00628 -0.00477
Re5 -0.00428 -0.00395 -0.00092
Re6 -0.02744 -0.00096 0.01310
Re7 0.00759 -0.00091 0.00095
Re8 -0.00173 0.00236 0.00299
Re9 0.02038 -0.01871 0.03065
Re10 0.00250 0.00453 -0.00325
Re11 -0.00236 -0.00327 -0.00124
Re12 0.00060 -0.00144 -0.00160
Re13 -0.00525 -0.00369 0.00744
Re14 0.00962 0.00018 0.00541
Re15 -0.00010 -0.00644 0.00664
Re16 -0.00876 -0.01685 -0.00566
Re17 0.08025 0.11039 -0.26362
Re18 0.00801 -0.02158 0.01061
Re19 0.01366 0.01452 0.03447
Re20 0.00135 0.00104 0.00296
Re21 -0.03410 0.01158 0.03155
Re22 0.00319 0.00338 0.00255
Re23 -0.00468 -0.00798 0.00698
Re24 -0.00132 -0.00043 -0.00215
Re25 -0.00051 0.00093 0.00451
Re26 0.00207 0.00504 0.00160
Re27 -0.00179 -0.00302 0.00427
Re28 0.00939 -0.00047 -0.00644
Re29 -0.00163 -0.00611 -0.00014
Re30 -0.00171 -0.00024 -0.00623
Re31 -0.00650 0.00600 0.00214
Re32 0.00373 -0.00170 0.00489
Re33 -0.00143 -0.00518 0.00343
Re34 0.00155 0.00602 -0.00389
Re35 -0.00272 -0.00206 -0.00188
Re36 0.00134 -0.00058 -0.00231
Re37 -0.00355 -0.00297 0.00371
Re38 0.00236 0.00276 0.00436
Re39 -0.00193 -0.00358 0.00420
Re40 -0.00311 -0.00701 -0.00539
Re41 -0.01205 -0.01531 -0.00045
Re42 -0.00058 -0.00181 -0.00588
Re43 -0.00094 -0.00295 0.00612
Re44 -0.00494 0.00265 0.00357
Re45 -0.00174 -0.00240 0.00280
Re46 0.00197 0.00325 0.00144
Re47 0.00021 0.00305 0.01329
Re48 0.00124 0.00087 -0.00199
Au1 0.00116 0.00008 0.00145
Au2 0.00137 -0.00087 -0.00059
Au3 -0.01858 -0.02946 0.05761
Au4 0.00009 -0.00047 -0.00152
Au5 -0.00103 0.00038 -0.00233
Au6 -0.00163 0.00054 0.00039
Au7 0.00185 0.00046 0.00106
Au8 -0.00022 0.00114 -0.00201

Re17 moved by 0.00393 0.00635 -0.01301
Co1 -0.00007 0.00131 -0.00059
Co2 -0.00054 0.00072 -0.00065
Co3 -0.00018 -0.00132 0.00210
Co4 -0.00069 0.00098 -0.00099
Co5 -0.00171 -0.00161 -0.00048
Co6 -0.00005 0.00134 0.00263
Co7 0.01182 0.01567 -0.03277
Co8 -0.00102 -0.00042 -0.00242
Re1 0.00105 -0.00090 0.00597
Re2 0.00601 -0.00217 0.00072
Re3 0.00075 -0.00439 0.00075
Re4 0.00918 0.00179 -0.00085
Re5 -0.00060 -0.00186 -0.00420
Re6 0.02577 -0.00106 -0.02339
Re7 -0.01003 0.00221 0.00562
Re8 0.00632 0.00338 0.00225
Re9 -0.02567 0.01204 -0.02516
Re10 0.00172 0.00256 -0.00284
Re11 -0.00270 -0.00365 -0.00327
Re12 0.00164 0.00258 -0.00544
Re13 0.00108 0.00466 0.00407
Re14 -0.00382 0.00401 0.00065
Re15 -0.00315 -0.00101 0.00087
Re16 0.01152 0.02316 -0.00162
Re17 -0.08248 -0.11244 0.25427
Re18 -0.00358 0.01944 -0.02141
Re19 -0.01531 -0.01576 -0.02629
Re20 0.00307 0.00531 0.00061
Re21 0.02997 -0.01939 -0.02761
Re22 0.00164 0.00297 -0.00624
Re23 0.00021 0.00179 -0.01058
Re24 0.00256 0.00095 -0.00741
Re25 0.00104 0.00092 0.00627
Re26 0.00228 0.00446 0.00070
Re27 -0.00277 -0.00489 0.00124
Re28 -0.00436 0.01025 0.00072
Re29 -0.00290 -0.00327 -0.00222
Re30 0.00095 0.00267 -0.00610
Re31 0.00434 -0.00722 0.00471
Re32 0.00101 0.00887 -0.00032
Re33 -0.00278 -0.00447 0.00157
Re34 0.00261 0.00359 -0.00105
Re35 -0.00175 -0.00364 -0.00331
Re36 0.00083 -0.00062 -0.00435
Re37 0.00247 0.00386 0.00766
Re38 0.00220 0.00298 0.00255
Re39 -0.00225 -0.00406 0.00237
Re40 0.00767 0.01537 -0.00084
Re41 0.00633 0.01116 -0.00579
Re42 0.00168 0.00091 -0.00498
Re43 -0.00030 0.00174 0.00205
Re44 0.00931 0.00357 0.00045
Re45 -0.00316 -0.00408 0.00117
Re46 0.00314 0.00380 -0.00615
Re47 -0.00416 -0.00943 -0.01701
Re48 0.00016 0.00062 -0.00648
Au1 0.00085 -0.00061 0.00042
Au2 0.00360 -0.00019 0.00103
Au3 0.01741 0.02746 -0.05146
Au4 -0.00030 0.00017 0.00004
Au5 -0.00103 0.00025 0.00061
Au6 -0.00334 0.00053 -0.00088
Au7 0.00096 -0.00056 -0.00032
Au8 -0.00246 -0.00105 0.00141

Re19 moved by 0.01500 -0.00001 0.00000
Co1 0.00142 0.00059 -0.00142
Co2 -0.00142 0.00069 -0.00105
Co3 0.00957 0.01326 0.00137
Co4 -0.00079 0.00115 -0.00168
Co5 -0.00057 -0.00139 0.00082
Co6 0.00247 -0.00107 0.00071
Co7 0.01084 0.01224 0.00080
Co8 0.01136 -0.00363 -0.01330
Re1 -0.00023 0.00091 0.00653
Re2 0.00422 0.00154 0.00178
Re3 -0.00010 -0.00469 0.00202
Re4 0.01592 -0.00948 -0.00982
Re5 0.00721 -0.00764 -0.00727
Re6 0.00011 0.00092 -0.00796
Re7 0.01094 -0.00724 -0.00023
Re8 0.04988 0.01551 -0.00708
Re9 -0.00482 -0.01475 0.00089
Re10 0.00213 0.00588 -0.00271
Re11 -0.00337 -0.00482 -0.00266
Re12 -0.00071 -0.00462 -0.00195
Re13 -0.00043 0.00557 -0.00045
Re14 0.00525 0.00273 0.00414
Re15 -0.00076 -0.00520 0.00471
Re16 0.00691 0.00890 -0.01609
Re17 0.00326 0.00474 0.01873
Re18 0.00097 0.00067 -0.00456
Re19 -0.29822 0.00382 -0.03349
Re20 0.00384 -0.02463 0.00933
Re21 0.08235 0.01145 0.02876
Re22 0.00149 0.00599 -0.00170
Re23 -0.00267 -0.00059 -0.00160
Re24 0.00927 0.00141 -0.00776
Re25 -0.00023 0.00134 0.00549
Re26 0.00282 0.00282 0.00260
Re27 0.00059 -0.00393 0.00560
Re28 0.01178 0.00157 0.00092
Re29 0.01174 -0.01907 0.00456
Re30 -0.01025 0.00968 -0.00655
Re31 0.01212 -0.00974 0.00334
Re32 -0.00302 0.00525 0.00019
Re33 -0.00480 0.00114 0.00185
Re34 0.00074 0.00466 -0.00222
Re35 -0.00298 -0.00124 -0.00273
Re36 0.00876 0.00094 -0.00060
Re37 0.00184 0.00645 0.01218
Re38 0.00498 0.00218 0.00169
Re39 -0.00069 -0.00469 0.00289
Re40 0.01075 0.00059 -0.00221
Re41 0.00552 -0.00611 -0.00415
Re42 -0.00981 0.00794 -0.00406
Re43 0.00582 0.00023 0.00317
Re44 0.00055 0.00992 0.00291
Re45 -0.00791 -0.00085 0.00441
Re46 0.00465 0.00615 -0.01061
Re47 -0.00036 -0.00099 0.00448
Re48 -0.00090 -0.00295 -0.00438
Au1 0.00056 -0.00040 0.00119
Au2 0.00724 -0.00072 -0.00105
Au3 0.00118 -0.00076 0.00108
Au4 0.00048 -0.00077 -0.00129
Au5 -0.00079 -0.00039 -0.00061
Au6 0.02361 -0.01669 0.02402
Au7 0.00096 0.00016 0.00032
Au8 -0.00027 0.00009 -0.00027

Re19 moved by -0.01500 0.00001 0.00000
Co1 -0.00128 0.00178 -0.00019
Co2 -0.00053 0.00136 -0.00086
Co3 -0.00983 -0.01590 0.00169
Co4 0.00073 0.00098 -0.00144
Co5 0.00041 -0.00105 0.00077
Co6 -0.00054 -0.00091 0.00127
Co7 -0.00824 -0.01237 0.00161
Co8 -0.01303 0.00372 0.01030
Re1 0.00094 -0.00342 0.00585
Re2 0.00086 0.00427 0.00335
Re3 -0.00471 -0.00522 0.00362
Re4 -0.01160 0.01763 0.00441
Re5 -0.01229 0.00185 0.00217
Re6 -0.00065 -0.00278 -0.00276
Re7 -0.01347 0.00858 0.00687
Re8 -0.04972 -0.00992 0.01366
Re9 0.00017 0.00848 0.00545
Re10 0.00220 0.00122 -0.00345
Re11 -0.00163 -0.00218 -0.00184
Re12 0.00307 0.00567 -0.00482
Re13 -0.00375 -0.00449 0.01189
Re14 0.00046 0.00153 0.00203
Re15 -0.00254 -0.00219 0.00272
Re16 -0.00335 -0.00169 0.00886
Re17 -0.00830 -0.01013 -0.02543
Re18 0.00315 -0.00181 -0.00671
Re19 0.29672 -0.00478 0.04149
Re20 0.00119 0.02942 -0.00544
Re21 -0.08153 -0.01831 -0.02247
Re22 0.00331 0.00038 -0.00235
Re23 -0.00177 -0.00560 -0.00203
Re24 -0.00800 -0.00082 -0.00166
Re25 0.00078 0.00056 0.00529
Re26 0.00148 0.00671 -0.00017
Re27 -0.00522 -0.00398 -0.00012
Re28 -0.00709 0.00840 -0.00661
Re29 -0.01588 0.00937 -0.00675
Re30 0.00955 -0.00716 -0.00583
Re31 -0.01419 0.00854 0.00355
Re32 0.00822 0.00157 0.00423
Re33 0.00044 -0.01077 0.00313
Re34 0.00339 0.00501 -0.00276
Re35 -0.00157 -0.00448 -0.00250
Re36 -0.00660 -0.00220 -0.00605
Re37 -0.00295 -0.00564 -0.00123
Re38 -0.00037 0.00354 0.00520
Re39 -0.00340 -0.00296 0.00372
Re40 -0.00665 0.00716 -0.00436
Re41 -0.01121 0.00178 -0.00202
Re42 0.01102 -0.00881 -0.00685
Re43 -0.00719 -0.00171 0.00530
Re44 0.00367 -0.00344 0.00106
Re45 0.00302 -0.00539 -0.00052
Re46 0.00011 0.00099 0.00567
Re47 -0.00380 -0.00535 -0.00872
Re48 0.00226 0.00433 -0.00396
Au1 0.00145 -0.00015 0.00066
Au2 -0.00231 -0.00034 0.00134
Au3 -0.00093 0.00099 0.00048
Au4 -0.00070 0.00053 -0.00028
Au5 -0.00120 0.00090 -0.00127
Au6 -0.02999 0.01892 -0.02618
Au7 0.00186 -0.00025 0.00042
Au8 -0.00243 0.00003 -0.00043

Re19 moved by -0.00662 0.01346 0.00000
Co1 -0.00056 0.00233 -0.00123
Co2 -0.00091 0.00039 -0.00084
Co3 0.00763 0.01351 0.00219
Co4 0.00030 0.00042 -0.00140
Co5 -0.00003 -0.00156 0.00055
Co6 -0.00328 0.00215 0.00183
Co7 0.00886 0.01303 0.00132
Co8 -0.00987 0.01045 0.01071
Re1 0.00138 -0.00189 0.00655
Re2 0.00180 0.00556 0.00420
Re3 -0.00435 -0.00396 0.00231
Re4 -0.00640 0.01127 0.00254
Re5 -0.02180 0.00326 0.00421
Re6 0.00037 -0.00137 -0.00311
Re7 -0.01229 0.00973 0.00679
Re8 -0.01127 -0.00564 0.00474
Re9 -0.00998 0.03956 0.01514
Re10 0.00176 0.00194 -0.00251
Re11 -0.00071 -0.00279 -0.00238
Re12 0.00025 0.00766 -0.00648
Re13 0.00341 0.00505 -0.00038
Re14 0.00113 0.00290 0.00348
Re15 -0.00295 -0.00108 0.00219
Re16 0.00059 0.01102 -0.02151
Re17 0.00133 0.00645 0.01049
Re18 0.00489 -0.00092 -0.00681
Re19 0.13466 -0.24242 0.03259
Re20 -0.01028 0.06796 -0.01884
Re21 -0.03080 -0.01232 -0.00649
Re22 0.00472 0.00338 -0.00159
Re23 -0.00004 -0.00225 -0.00238
Re24 -0.00224 -0.00337 -0.00500
Re25 0.00232 0.00123 0.00529
Re26 0.00120 0.00744 -0.00128
Re27 -0.00408 -0.00344 0.00136
Re28 -0.01669 0.00992 -0.00884
Re29 -0.01005 0.00222 -0.00567
Re30 0.01145 -0.00503 -0.00530
Re31 -0.01404 0.00814 0.00364
Re32 0.00864 0.00402 0.00233
Re33 0.00186 -0.00920 0.00432
Re34 0.00451 0.00482 -0.00294
Re35 -0.00171 -0.00435 -0.00318
Re36 -0.00391 -0.00478 -0.00437
Re37 0.00300 0.00388 0.01150
Re38 0.00055 0.00402 0.00381
Re39 -0.00368 -0.00203 0.00512
Re40 -0.00587 0.00939 -0.00238
Re41 -0.00904 0.00453 -0.00398
Re42 0.01309 -0.00602 -0.00723
Re43 -0.00174 0.00599 0.00500
Re44 0.00628 -0.00131 0.00008
Re45 0.00410 -0.00247 0.00174
Re46 0.00264 0.00750 -0.01042
Re47 0.00047 0.00017 0.00805
Re48 -0.00175 0.00754 -0.00218
Au1 0.00112 -0.00076 0.00061
Au2 0.00039 -0.00039 0.00081
Au3 -0.00104 0.00050 0.00082
Au4 -0.00108 0.00073 -0.00095
Au5 -0.00139 0.00103 -0.00041
Au6 -0.03096 0.01808 -0.02697
Au7 0.00188 -0.00016 0.00049
Au8 -0.00177 0.00036 0.00025

Re19 moved by 0.00662 -0.01346 0.00000
Co1 0.00078 0.00006 -0.00036
Co2 -0.00104 0.00167 -0.00107
Co3 -0.00786 -0.01603 0.00087
Co4 -0.00037 0.00170 -0.00171
Co5 -0.00014 -0.00086 0.00105
Co6 0.00524 -0.00416 -0.00007
Co7 -0.00618 -0.01306 0.00103
Co8 0.00824 -0.01030 -0.01372
Re1 -0.00066 -0.00068 0.00588
Re2 0.00326 0.00021 0.00093
Re3 -0.00046 -0.00599 0.00332
Re4 0.01094 -0.00329 -0.00811
Re5 0.01643 -0.00891 -0.00913
Re6 -0.00091 -0.00055 -0.00763
Re7 0.00980 -0.00837 -0.00018
Re8 0.01479 0.01149 0.00078
Re9 0.00414 -0.04322 -0.00794
Re10 0.00258 0.00515 -0.00360
Re11 -0.00432 -0.00418 -0.00213
Re12 0.00207 -0.00657 -0.00046
Re13 -0.00753 -0.00399 0.01173
Re14 0.00458 0.00138 0.00266
Re15 -0.00033 -0.00628 0.00526
Re16 0.00225 -0.00342 0.01436
Re17 -0.00570 -0.01236 -0.01741
Re18 -0.00079 -0.00016 -0.00445
Re19 -0.13541 0.24197 -0.02387
Re20 0.01671 -0.06638 0.02383
Re21 0.02726 0.00540 0.01141
Re22 0.00009 0.00300 -0.00247
Re23 -0.00441 -0.00395 -0.00123
Re24 0.00338 0.00395 -0.00427
Re25 -0.00183 0.00064 0.00541
Re26 0.00316 0.00213 0.00359
Re27 -0.00050 -0.00438 0.00421
Re28 0.02183 -0.00012 0.00338
Re29 0.00563 -0.01167 0.00327
Re30 -0.01220 0.00757 -0.00704
Re31 0.01204 -0.00929 0.00321
Re32 -0.00357 0.00309 0.00221
Re33 -0.00593 -0.00045 0.00056
Re34 -0.00039 0.00488 -0.00206
Re35 -0.00285 -0.00136 -0.00201
Re36 0.00612 0.00350 -0.00212
Re37 -0.00412 -0.00302 -0.00048
Re38 0.00405 0.00166 0.00318
Re39 -0.00044 -0.00565 0.00138
Re40 0.01009 -0.00174 -0.00424
Re41 0.00327 -0.00877 -0.00221
Re42 -0.01184 0.00515 -0.00367
Re43 0.00042 -0.00742 0.00346
Re44 -0.00239 0.00774 0.00379
Re45 -0.00895 -0.00413 0.00233
Re46 0.00229 -0.00030 0.00551
Re47 -0.00470 -0.00639 -0.01243
Re48 0.00315 -0.00627 -0.00632
Au1 0.00088 0.00020 0.00124
Au2 0.00451 -0.00068 -0.00038
Au3 0.00129 -0.00028 0.00075
Au4 0.00089 -0.00108 -0.00055
Au5 -0.00062 -0.00039 -0.00142
Au6 0.02439 -0.01624 0.02485
Au7 0.00093 0.00006 0.00026
Au8 -0.00104 -0.00026 -0.00099

Re19 moved by -0.00393 -0.00635 0.01301
Co1 0.00024 0.00150 0.00022
Co2 -0.00112 0.00175 -0.00109
Co3 -0.00550 -0.01047 0.00431
Co4 0.00076 0.00091 -0.00132
Co5 -0.00031 -0.00080 -0.00004
Co6 0.00250 -0.00217 -0.00130
Co7 -0.00928 -0.01635 0.00491
Co8 -0.01726 0.00705 0.01543
Re1 0.00021 -0.00281 0.00746
Re2 0.00487 0.00429 0.00618
Re3 -0.00258 -0.00872 0.00631
Re4 -0.00018 0.00566 -0.00362
Re5 0.00207 -0.00244 -0.00557
Re6 -0.00337 -0.00177 -0.00054
Re7 0.00049 -0.00203 0.00510
Re8 -0.03744 0.00570 0.01893
Re9 -0.00830 -0.00374 0.00970
Re10 0.00014 0.00359 -0.00375
Re11 -0.00461 -0.00195 -0.00213
Re12 0.00240 -0.00340 -0.00488
Re13 -0.01208 -0.01367 0.03325
Re14 0.00238 0.00500 0.00504
Re15 -0.00412 -0.00564 0.00716
Re16 -0.01281 -0.02659 0.05472
Re17 0.01033 0.01697 0.02910
Re18 0.00415 -0.00318 -0.00062
Re19 0.04411 0.12402 -0.28836
Re20 0.02122 -0.03582 0.01968
Re21 0.00241 -0.01027 0.00708
Re22 0.00217 0.00372 -0.00115
Re23 -0.00460 -0.00627 -0.00090
Re24 -0.00470 -0.00022 -0.00662
Re25 -0.00006 0.00110 0.00756
Re26 0.00310 0.00315 0.00334
Re27 -0.00091 -0.00442 0.00406
Re28 0.00747 0.00360 -0.00209
Re29 -0.00520 -0.00075 -0.00302
Re30 -0.00162 0.00067 -0.00551
Re31 -0.00149 0.00045 0.00545
Re32 0.00323 0.00144 0.00308
Re33 -0.00170 -0.00661 0.00182
Re34 0.00404 0.00537 -0.00288
Re35 -0.00151 -0.00513 -0.00325
Re36 0.00242 0.00225 -0.00743
Re37 0.00321 0.00621 0.02185
Re38 -0.00043 0.00335 0.00637
Re39 -0.00335 -0.00256 0.00425
Re40 0.00214 0.00377 -0.00323
Re41 -0.00459 -0.00470 -0.00161
Re42 0.00017 -0.00229 -0.00518
Re43 -0.00291 -0.00444 0.00591
Re44 0.00034 0.00372 0.00266
Re45 -0.00448 -0.00396 0.00161
Re46 0.00025 -0.00304 0.02435
Re47 -0.00098 -0.00268 0.01039
Re48 0.00228 0.00209 -0.00820
Au1 0.00112 0.00025 0.00044
Au2 0.00159 -0.00075 -0.00057
Au3 0.00016 0.00086 0.00390
Au4 -0.00001 -0.00059 0.00039
Au5 -0.00094 -0.00028 -0.00040
Au6 0.02700 -0.01770 0.02318
Au7 0.00133 -0.00017 -0.00025
Au8 -0.00190 -0.00008 0.00033

Re19 moved by 0.00393 0.00635 -0.01301
Co1 -0.00023 0.00087 -0.00182
Co2 -0.00083 0.00028 -0.00077
Co3 0.00537 0.00806 -0.00106
Co4 -0.00084 0.00125 -0.00175
Co5 0.00010 -0.00157 0.00161
Co6 -0.00041 0.00006 0.00325
Co7 0.01203 0.01652 -0.00231
Co8 0.01531 -0.00690 -0.01811
Re1 0.00048 0.00033 0.00502
Re2 0.00016 0.00149 -0.00109
Re3 -0.00222 -0.00118 -0.00078
Re4 0.00477 0.00217 -0.00196
Re5 -0.00714 -0.00327 0.00050
Re6 0.00253 0.00009 -0.00989
Re7 -0.00262 0.00317 0.00148
Re8 0.04009 0.00041 -0.01352
Re9 0.00395 -0.00327 -0.00361
Re10 0.00419 0.00355 -0.00251
Re11 -0.00042 -0.00510 -0.00242
Re12 -0.00031 0.00460 -0.00195
Re13 0.00825 0.01508 -0.02232
Re14 0.00334 -0.00072 0.00108
Re15 0.00083 -0.00172 0.00017
Re16 0.01415 0.03105 -0.05666
Re17 -0.01427 -0.02166 -0.03442
Re18 0.00020 0.00192 -0.01054
Re19 -0.04339 -0.12325 0.29425
Re20 -0.01563 0.04044 -0.01583
Re21 -0.00743 0.00327 -0.00252
Re22 0.00264 0.00266 -0.00279
Re23 0.00039 0.00040 -0.00276
Re24 0.00607 0.00069 -0.00261
Re25 0.00061 0.00077 0.00324
Re26 0.00119 0.00644 -0.00105
Re27 -0.00375 -0.00348 0.00141
Re28 -0.00273 0.00628 -0.00353
Re29 0.00086 -0.00870 0.00065
Re30 0.00090 0.00186 -0.00694
Re31 -0.00089 -0.00144 0.00144
Re32 0.00186 0.00550 0.00145
Re33 -0.00254 -0.00303 0.00319
Re34 0.00006 0.00433 -0.00215
Re35 -0.00305 -0.00062 -0.00195
Re36 -0.00033 -0.00344 0.00082
Re37 -0.00443 -0.00558 -0.01109
Re38 0.00512 0.00236 0.00045
Re39 -0.00080 -0.00517 0.00228
Re40 0.00197 0.00380 -0.00350
Re41 -0.00125 0.00026 -0.00436
Re42 0.00103 0.00145 -0.00576
Re43 0.00152 0.00299 0.00250
Re44 0.00364 0.00270 0.00132
Re45 -0.00029 -0.00248 0.00243
Re46 0.00559 0.01136 -0.03172
Re47 -0.00325 -0.00405 -0.01495
Re48 -0.00083 -0.00073 -0.00024
Au1 0.00094 -0.00084 0.00138
Au2 0.00327 -0.00029 0.00097
Au3 0.00011 -0.00059 -0.00212
Au4 -0.00018 0.00017 -0.00187
Au5 -0.00107 0.00092 -0.00142
Au6 -0.03302 0.01925 -0.02402
Au7 0.00147 0.00008 0.00086
Au8 -0.00084 0.00019 -0.00104

Re20 moved by 0.01500 -0.00001 0.00000
Co1 0.00171 0.00281 -0.00009
Co2 0.00018 -0.00360 -0.00330
Co3 0.02429 0.00283 0.00874
Co4 0.00015 0.00094 -0.00142
Co5 0.00050 -0.00122 0.00100
Co6 0.00228 -0.00440 -0.00256
Co7 0.00113 0.00013 0.00218
Co8 0.00152 0.00296 -0.00716
Re1 0.00156 -0.00157 0.00825
Re2 0.00214 0.00265 0.00222
Re3 -0.00433 -0.00501 0.00271
Re4 -0.00084 0.01104 -0.00358
Re5 -0.01547 0.00149 -0.00037
Re6 0.00994 -0.01646 -0.00495
Re7 -0.00730 0.00559 0.00446
Re8 0.01628 -0.00274 0.00297
Re9 0.00700 -0.01441 0.00048
Re10 0.00645 0.00515 -0.00632
Re11 -0.00220 -0.00662 -0.00629
Re12 0.00030 0.00233 -0.00566
Re13 0.00070 -0.00026 0.00378
Re14 0.00453 0.00843 0.00957
Re15 -0.00274 -0.00364 0.00361
Re16 0.01503 0.00690 -0.03061
Re17 -0.00434 -0.00203 -0.00473
Re18 0.00931 0.00128 0.00686
Re19 0.00034 -0.01408 0.01917
Re20 -0.26135 -0.01996 0.00186
Re21 0.01684 0.02630 0.00236
Re22 0.00663 0.00150 0.00073
Re23 -0.00040 -0.00375 -0.00149
Re24 0.00013 0.00250 -0.00660
Re25 0.00034 -0.00005 0.00670
Re26 0.00105 0.00627 0.00222
Re27 -0.00416 -0.00287 0.00235
Re28 0.02544 -0.01169 0.02743
Re29 -0.00235 -0.00240 0.00059
Re30 0.01308 -0.00122 -0.00495
Re31 0.05962 0.01026 -0.02326
Re32 0.01618 -0.00442 0.00271
Re33 0.01599 -0.01222 0.00731
Re34 0.00368 0.00562 -0.00373
Re35 -0.00042 -0.00406 -0.00282
Re36 0.00043 -0.00136 -0.00171
Re37 0.00169 -0.00034 0.00528
Re38 0.00359 0.00534 0.00235
Re39 -0.00374 -0.00390 0.00434
Re40 -0.00114 0.00714 -0.00348
Re41 -0.00998 0.00584 -0.00732
Re42 0.00976 -0.00360 -0.00582
Re43 -0.00254 0.00261 0.00271
Re44 0.01436 0.01482 0.00186
Re45 0.01517 0.00055 -0.00064
Re46 0.00425 0.00126 -0.00153
Re47 -0.00152 -0.00673 0.00290
Re48 0.00469 0.00203 0.00328
Au1 0.00113 0.00006 0.00087
Au2 0.00376 -0.00032 0.00039
Au3 0.00063 0.00047 0.00059
Au4 0.00300 0.00750 -0.01586
Au5 -0.00110 -0.00161 -0.00103
Au6 -0.00203 0.00105 0.00135
Au7 0.00143 -0.00018 0.00025
Au8 -0.00021 0.00107 0.00086

Re20 moved by -0.01500 0.00001 0.00000
Co1 -0.00142 -0.00046 -0.00159
Co2 -0.00219 0.00560 0.00140
Co3 -0.02612 -0.00500 -0.00615
Co4 -0.00021 0.00110 -0.00172
Co5 -0.00068 -0.00116 0.00069
Co6 -0.00009 0.00211 0.00446
Co7 0.00129 -0.00071 0.00022
Co8 -0.00396 -0.00240 0.00486
Re1 -0.00088 -0.00088 0.00419
Re2 0.00294 0.00306 0.00292
Re3 -0.00043 -0.00493 0.00286
Re4 0.00551 -0.00309 -0.00191
Re5 0.01044 -0.00732 -0.00472
Re6 -0.01060 0.01481 -0.00576
Re7 0.00527 -0.00445 0.00207
Re8 -0.01214 0.00860 0.00213
Re9 -0.01124 0.00729 0.00562
Re10 -0.00211 0.00211 0.00005
Re11 -0.00297 -0.00036 0.00165
Re12 0.00201 -0.00133 -0.00120
Re13 -0.00477 0.00135 0.00771
Re14 0.00125 -0.00425 -0.00331
Re15 -0.00054 -0.00374 0.00381
Re16 -0.01332 0.00145 0.02455
Re17 -0.00021 -0.00375 -0.00234
Re18 -0.00513 -0.00226 -0.01805
Re19 -0.00232 0.01474 -0.01010
Re20 0.26333 0.02529 0.00084
Re21 -0.02139 -0.03180 0.00237
Re22 -0.00196 0.00489 -0.00471
Re23 -0.00406 -0.00246 -0.00211
Re24 0.00103 -0.00192 -0.00275
Re25 0.00005 0.00188 0.00407
Re26 0.00338 0.00327 0.00016
Re27 -0.00042 -0.00504 0.00316
Re28 -0.01895 0.02040 -0.03141
Re29 -0.00164 -0.00708 -0.00285
Re30 -0.01372 0.00371 -0.00745
Re31 -0.05713 -0.01147 0.02843
Re32 -0.01085 0.01128 0.00190
Re33 -0.02004 0.00253 -0.00205
Re34 0.00051 0.00397 -0.00121
Re35 -0.00403 -0.00165 -0.00235
Re36 0.00160 0.00022 -0.00500
Re37 -0.00283 0.00118 0.00558
Re38 0.00094 0.00031 0.00471
Re39 -0.00040 -0.00379 0.00226
Re40 0.00529 0.00047 -0.00313
Re41 0.00411 -0.01002 0.00117
Re42 -0.00863 0.00269 -0.00506
Re43 0.00106 -0.00410 0.00566
Re44 -0.01045 -0.00842 0.00203
Re45 -0.02076 -0.00777 0.00450
Re46 0.00084 0.00573 -0.00309
Re47 -0.00238 0.00039 -0.00687
Re48 -0.00354 -0.00083 -0.01197
Au1 0.00091 -0.00063 0.00098
Au2 0.00125 -0.00068 -0.00003
Au3 -0.00045 -0.00023 0.00095
Au4 -0.00310 -0.00776 0.01455
Au5 -0.00091 0.00213 -0.00086
Au6 -0.00287 0.00000 -0.00170
Au7 0.00140 0.00009 0.00053
Au8 -0.00256 -0.00095 -0.00158

Re20 moved by -0.00662 0.01346 0.00000
Co1 -0.00263 -0.00043 -0.00213
Co2 -0.00048 0.00283 0.00026
Co3 -0.00307 -0.00092 -0.00268
Co4 -0.00013 0.00080 -0.00124
Co5 -0.00087 -0.00054 0.00048
Co6 -0.00644 0.02341 0.00913
Co7 0.00090 0.00038 0.00154
Co8 -0.00019 0.00483 -0.00658
Re1 -0.00193 0.00056 0.00637
Re2 0.00404 0.00291 0.00339
Re3 -0.00044 -0.00647 0.00265
Re4 0.00588 0.00121 -0.00332
Re5 0.00608 -0.00467 -0.00779
Re6 -0.00809 0.01023 -0.00424
Re7 0.00286 0.00154 0.00274
Re8 -0.00973 0.01245 0.00383
Re9 -0.01507 0.00924 0.00610
Re10 -0.00092 0.00374 -0.00193
Re11 -0.00498 -0.00427 0.00200
Re12 0.00023 0.00012 -0.00195
Re13 -0.00279 0.00061 0.00693
Re14 0.00742 0.00684 0.00971
Re15 -0.00206 -0.00405 0.00358
Re16 -0.01543 0.01233 0.02210
Re17 0.00026 0.00260 -0.00182
Re18 0.00083 0.00611 0.00607
Re19 -0.02649 0.06359 -0.02254
Re20 0.09747 -0.25539 0.01072
Re21 0.01946 0.02682 0.00287
Re22 0.00225 0.00471 -0.00337
Re23 -0.00360 -0.00304 -0.00189
Re24 0.00305 0.00127 -0.00566
Re25 -0.00136 0.00238 0.00359
Re26 0.00213 0.00377 0.00072
Re27 -0.00164 -0.00548 0.00247
Re28 -0.00690 0.02541 -0.03312
Re29 0.00022 -0.00517 -0.00120
Re30 -0.01938 0.00359 -0.00684
Re31 -0.01321 -0.00822 0.01771
Re32 -0.00885 0.01389 0.00389
Re33 -0.01476 -0.00171 -0.00006
Re34 -0.00045 0.00699 -0.00019
Re35 -0.00426 -0.00234 -0.00286
Re36 0.00320 -0.00074 -0.00521
Re37 -0.00131 0.00263 0.00892
Re38 0.00435 0.00532 0.00157
Re39 -0.00044 -0.00461 0.00378
Re40 0.00967 0.00208 -0.00574
Re41 0.00833 -0.01160 -0.00162
Re42 -0.00549 0.00642 -0.00563
Re43 0.00538 -0.00324 0.00542
Re44 0.00645 0.01891 0.00252
Re45 -0.00631 0.01350 0.00105
Re46 0.00169 0.00755 -0.00530
Re47 -0.00560 -0.00426 -0.00751
Re48 0.00036 0.00642 0.00411
Au1 0.00088 -0.00063 0.00097
Au2 0.00203 0.00020 0.00112
Au3 -0.00006 0.00010 0.00164
Au4 0.00542 0.00574 -0.01611
Au5 -0.00037 0.00126 -0.00090
Au6 -0.00515 0.00049 -0.00198
Au7 0.00129 0.00016 0.00086
Au8 -0.00122 0.00185 0.00061

Re20 moved by 0.00662 -0.01346 0.00000
Co1 0.00284 0.00279 0.00045
Co2 -0.00159 -0.00067 -0.00208
Co3 0.00284 -0.00108 0.00577
Co4 0.00004 0.00127 -0.00189
Co5 0.00070 -0.00191 0.00117
Co6 0.00925 -0.02728 -0.00783
Co7 0.00153 -0.00091 0.00084
Co8 -0.00212 -0.00429 0.00424
Re1 0.00265 -0.00303 0.00598
Re2 0.00104 0.00288 0.00172
Re3 -0.00433 -0.00347 0.00294
Re4 -0.00132 0.00665 -0.00223
Re5 -0.01098 -0.00118 0.00274
Re6 0.00752 -0.01197 -0.00644
Re7 -0.00497 -0.00058 0.00375
Re8 0.01396 -0.00646 0.00137
Re9 0.01065 -0.01625 0.00024
Re10 0.00512 0.00341 -0.00418
Re11 -0.00001 -0.00256 -0.00652
Re12 0.00220 0.00083 -0.00499
Re13 -0.00124 0.00039 0.00445
Re14 -0.00170 -0.00262 -0.00348
Re15 -0.00121 -0.00332 0.00382
Re16 0.01702 -0.00426 -0.02800
Re17 -0.00494 -0.00791 -0.00498
Re18 0.00319 -0.00702 -0.01734
Re19 0.02314 -0.05962 0.03002
Re20 -0.09326 0.25870 -0.00769
Re21 -0.02327 -0.03259 0.00184
Re22 0.00252 0.00170 -0.00055
Re23 -0.00082 -0.00319 -0.00170
Re24 -0.00184 -0.00068 -0.00373
Re25 0.00187 -0.00050 0.00722
Re26 0.00221 0.00577 0.00169
Re27 -0.00296 -0.00242 0.00307
Re28 0.01367 -0.01646 0.02898
Re29 -0.00460 -0.00438 -0.00117
Re30 0.01880 -0.00114 -0.00560
Re31 0.01230 0.00695 -0.01121
Re32 0.01414 -0.00719 0.00064
Re33 0.01050 -0.00786 0.00506
Re34 0.00465 0.00248 -0.00479
Re35 -0.00018 -0.00341 -0.00232
Re36 -0.00106 -0.00045 -0.00145
Re37 0.00021 -0.00182 0.00202
Re38 0.00013 0.00038 0.00550
Re39 -0.00376 -0.00305 0.00282
Re40 -0.00553 0.00563 -0.00085
Re41 -0.01408 0.00730 -0.00450
Re42 0.00654 -0.00729 -0.00530
Re43 -0.00676 0.00183 0.00298
Re44 -0.00246 -0.01244 0.00143
Re45 0.00093 -0.02078 0.00285
Re46 0.00335 -0.00043 0.00061
Re47 0.00161 -0.00224 0.00346
Re48 0.00090 -0.00529 -0.01279
Au1 0.00113 0.00007 0.00089
Au2 0.00284 -0.00128 -0.00069
Au3 0.00029 0.00015 -0.00006
Au4 -0.00570 -0.00585 0.01477
Au5 -0.00168 -0.00067 -0.00099
Au6 0.00014 0.00058 0.00150
Au7 0.00150 -0.00023 -0.00010
Au8 -0.00156 -0.00173 -0.00136

Re20 moved by -0.00393 -0.00635 0.01301
Co1 -0.00106 0.00144 -0.00175
Co2 -0.00191 0.00279 -0.00001
Co3 -0.00406 -0.00541 0.00910
Co4 -0.00068 0.00060 -0.00167
Co5 0.00010 -0.00116 0.00059
Co6 -0.00095 -0.00437 0.00791
Co7 0.00075 -0.00101 0.00082
Co8 -0.00818 -0.01131 0.03079
Re1 0.00021 -0.00082 0.00762
Re2 0.00317 0.00241 0.00364
Re3 -0.00091 -0.00474 0.00211
Re4 0.00267 0.00332 -0.00168
Re5 0.00133 -0.00952 -0.00213
Re6 -0.00535 0.00560 -0.00771
Re7 -0.00184 -0.00178 0.00325
Re8 0.00109 0.00289 0.00206
Re9 0.00185 -0.00665 0.00146
Re10 0.00037 0.00281 -0.00054
Re11 -0.00564 0.00172 -0.00182
Re12 0.00223 -0.00059 -0.00273
Re13 -0.00442 0.00124 0.00785
Re14 0.00582 0.00525 0.01831
Re15 -0.00038 -0.00214 0.00839
Re16 -0.01745 0.00959 0.01876
Re17 -0.00250 -0.00289 -0.00112
Re18 0.00670 0.01223 0.01342
Re19 0.01661 -0.03939 0.02129
Re20 0.08106 0.14421 -0.26818
Re21 -0.02393 -0.03137 -0.00127
Re22 0.00356 0.00363 -0.00075
Re23 -0.00216 -0.00277 -0.00216
Re24 -0.00017 -0.00167 -0.00255
Re25 0.00235 -0.00119 0.00801
Re26 0.00242 0.00510 0.00178
Re27 -0.00126 -0.00341 0.00319
Re28 0.02137 -0.01486 0.02172
Re29 -0.00108 -0.00640 0.00179
Re30 0.00712 -0.00005 -0.00813
Re31 -0.04041 -0.00625 0.01913
Re32 0.00312 0.00319 0.00304
Re33 -0.00690 -0.00145 -0.00111
Re34 0.00152 0.00569 -0.00184
Re35 -0.00218 -0.00277 -0.00244
Re36 0.00002 -0.00055 -0.00374
Re37 -0.00058 0.00003 0.00570
Re38 -0.00084 -0.00188 0.01213
Re39 -0.00342 -0.00416 0.00767
Re40 0.00087 0.00378 -0.00227
Re41 -0.00938 -0.00283 -0.00217
Re42 -0.00309 -0.00424 -0.00394
Re43 -0.00311 -0.00280 0.00455
Re44 -0.00515 -0.01136 0.00483
Re45 -0.00818 -0.01123 0.00270
Re46 0.00221 0.00092 0.00016
Re47 0.00349 -0.00279 -0.00132
Re48 0.00858 0.01088 0.01703
Au1 0.00122 -0.00064 0.00082
Au2 0.00187 -0.00076 -0.00018
Au3 0.00017 0.00061 0.00066
Au4 -0.01502 -0.02388 0.05299
Au5 -0.00082 0.00007 -0.00154
Au6 -0.00140 0.00029 0.00015
Au7 0.00102 -0.00011 0.00029
Au8 -0.00051 0.00090 -0.00097

Re20 moved by 0.00393 0.00635 -0.01301
Co1 0.00125 0.00098 0.00012
Co2 -0.00007 -0.00075 -0.00186
Co3 0.00407 0.00317 -0.00586
Co4 0.00063 0.00153 -0.00144
Co5 -0.00024 -0.00126 0.00109
Co6 0.00288 0.00217 -0.00587
Co7 0.00161 0.00053 0.00163
Co8 0.00643 0.01282 -0.03512
Re1 0.00049 -0.00172 0.00480
Re2 0.00184 0.00336 0.00145
Re3 -0.00388 -0.00519 0.00351
Re4 0.00200 0.00466 -0.00387
Re5 -0.00609 0.00356 -0.00307
Re6 0.00464 -0.00725 -0.00297
Re7 -0.00036 0.00297 0.00335
Re8 0.00338 0.00285 0.00318
Re9 -0.00625 -0.00039 0.00470
Re10 0.00397 0.00435 -0.00571
Re11 0.00071 -0.00876 -0.00264
Re12 0.00007 0.00161 -0.00417
Re13 0.00026 -0.00015 0.00367
Re14 -0.00003 -0.00100 -0.01214
Re15 -0.00288 -0.00520 -0.00083
Re16 0.02007 -0.00179 -0.02539
Re17 -0.00209 -0.00294 -0.00597
Re18 -0.00248 -0.01296 -0.02367
Re19 -0.01836 0.04011 -0.01207
Re20 -0.07670 -0.13805 0.26711
Re21 0.01960 0.02557 0.00590
Re22 0.00120 0.00271 -0.00319
Re23 -0.00229 -0.00339 -0.00137
Re24 0.00134 0.00226 -0.00681
Re25 -0.00177 0.00301 0.00288
Re26 0.00196 0.00440 0.00058
Re27 -0.00330 -0.00451 0.00234
Re28 -0.01569 0.02433 -0.02647
Re29 -0.00333 -0.00323 -0.00428
Re30 -0.00769 0.00255 -0.00424
Re31 0.03950 0.00515 -0.01239
Re32 0.00187 0.00387 0.00149
Re33 0.00286 -0.00831 0.00615
Re34 0.00264 0.00386 -0.00310
Re35 -0.00223 -0.00294 -0.00272
Re36 0.00218 -0.00064 -0.00293
Re37 -0.00056 0.00079 0.00523
Re38 0.00539 0.00766 -0.00514
Re39 -0.00067 -0.00341 -0.00149
Re40 0.00335 0.00394 -0.00438
Re41 0.00343 -0.00135 -0.00407
Re42 0.00397 0.00314 -0.00678
Re43 0.00182 0.00134 0.00390
Re44 0.00903 0.01761 -0.00080
Re45 0.00287 0.00430 0.00114
Re46 0.00283 0.00626 -0.00491
Re47 -0.00768 -0.00358 -0.00258
Re48 -0.00774 -0.01024 -0.02619
Au1 0.00078 0.00008 0.00103
Au2 0.00313 -0.00026 0.00059
Au3 0.00002 -0.00036 0.00095
Au4 0.01353 0.02164 -0.05008
Au5 -0.00119 0.00049 -0.00033
Au6 -0.00357 0.00077 -0.00057
Au7 0.00180 0.00001 0.00046
Au8 -0.00225 -0.00076 0.00020

Re21 moved by 0.01500 -0.00001 0.00000
Co1 -0.00012 0.00218 -0.00125
Co2 -0.00059 0.00257 -0.00129
Co3 0.00065 -0.00172 0.00154
Co4 -0.00040 0.00059 -0.00132
Co5 0.00071 -0.00114 0.00146
Co6 0.00156 -0.00193 -0.00037
Co7 0.00473 -0.00180 0.00455
Co8 0.00228 0.00181 0.00329
Re1 0.00288 -0.00279 0.00840
Re2 0.00019 0.00433 0.00385
Re3 -0.00265 -0.00345 0.00186
Re4 -0.00412 0.01165 0.00330
Re5 -0.00619 0.00015 -0.00247
Re6 0.01301 -0.00409 -0.00709
Re7 -0.00262 0.00684 0.00401
Re8 0.02086 -0.00336 -0.00293
Re9 0.01146 -0.01007 0.00297
Re10 0.00235 -0.00049 -0.00923
Re11 -0.00048 -0.00681 -0.00339
Re12 -0.00103 0.00289 -0.00076
Re13 0.00053 0.00101 0.00237
Re14 0.00183 0.00157 0.00254
Re15 -0.00008 0.00207 -0.00524
Re16 0.00445 0.00692 -0.00314
Re17 0.02587 -0.02441 -0.04151
Re18 0.01119 0.00480 -0.02045
Re19 0.07843 0.00764 0.03789
Re20 0.02119 0.03546 -0.00123
Re21 -0.32920 -0.03073 0.02383
Re22 0.00400 0.00163 -0.00210
Re23 -0.00054 -0.00318 -0.00165
Re24 0.00301 0.00159 -0.00634
Re25 0.00256 0.00015 0.00493
Re26 0.00061 0.00456 0.00119
Re27 -0.00314 -0.00435 0.00317
Re28 0.00152 0.00456 -0.00128
Re29 0.00728 0.00539 0.01560
Re30 0.00992 -0.01657 -0.00567
Re31 -0.00332 -0.00344 -0.00880
Re32 0.01183 -0.00838 0.00586
Re33 0.01225 -0.01382 0.00360
Re34 0.00386 0.00362 -0.00288
Re35 0.00099 -0.00246 -0.00641
Re36 0.00053 -0.00036 -0.00405
Re37 0.00003 -0.00031 0.00410
Re38 0.00133 0.00423 0.00319
Re39 -0.00156 -0.00133 0.00496
Re40 -0.01176 0.00893 -0.00460
Re41 -0.00753 0.00523 -0.00213
Re42 0.00984 -0.00341 -0.00579
Re43 -0.00670 0.00359 0.00330
Re44 0.01517 -0.00019 0.00160
Re45 0.01002 0.00810 0.00385
Re46 0.00360 -0.00048 0.00336
Re47 0.00223 -0.00207 0.00117
Re48 0.00007 0.00460 -0.00187
Au1 0.00096 -0.00050 0.00084
Au2 0.07220 0.00073 -0.02141
Au3 0.00032 -0.00042 0.00026
Au4 0.00116 0.00089 -0.00208
Au5 -0.00052 -0.00230 -0.00092
Au6 -0.00061 -0.00205 0.00138
Au7 0.00152 0.00002 -0.00022
Au8 0.00219 0.00811 0.01567

Re21 moved by -0.01500 0.00001 0.00000
Co1 0.00026 0.00028 -0.00042
Co2 -0.00145 -0.00049 -0.00055
Co3 -0.00058 -0.00043 0.00151
Co4 0.00037 0.00158 -0.00181
Co5 -0.00085 -0.00121 0.00014
Co6 0.00037 -0.00003 0.00227
Co7 -0.00259 0.00164 -0.00219
Co8 -0.00462 -0.00130 -0.00561
Re1 -0.00219 0.00029 0.00409
Re2 0.00485 0.00146 0.00121
Re3 -0.00216 -0.00646 0.00374
Re4 0.00868 -0.00378 -0.00883
Re5 0.00118 -0.00583 -0.00260
Re6 -0.01351 0.00220 -0.00364
Re7 0.00061 -0.00555 0.00249
Re8 -0.01652 0.00917 0.00834
Re9 -0.01601 0.00306 0.00316
Re10 0.00180 0.00747 0.00311
Re11 -0.00468 -0.00009 -0.00114
Re12 0.00329 -0.00183 -0.00611
Re13 -0.00459 0.00005 0.00905
Re14 0.00394 0.00269 0.00357
Re15 -0.00317 -0.00935 0.01262
Re16 -0.00166 0.00035 -0.00407
Re17 -0.03231 0.02025 0.03664
Re18 -0.00702 -0.00594 0.00910
Re19 -0.08546 -0.00824 -0.03079
Re20 -0.01705 -0.03093 0.00495
Re21 0.32492 0.02409 -0.01888
Re22 0.00081 0.00473 -0.00187
Re23 -0.00395 -0.00300 -0.00190
Re24 -0.00153 -0.00104 -0.00286
Re25 -0.00201 0.00167 0.00574
Re26 0.00373 0.00498 0.00115
Re27 -0.00147 -0.00352 0.00244
Re28 0.00326 0.00542 -0.00444
Re29 -0.01037 -0.01567 -0.01685
Re30 -0.01047 0.01881 -0.00678
Re31 0.00166 0.00171 0.01544
Re32 -0.00666 0.01523 -0.00127
Re33 -0.01607 0.00402 0.00140
Re34 0.00031 0.00598 -0.00208
Re35 -0.00528 -0.00325 0.00118
Re36 0.00179 -0.00086 -0.00259
Re37 -0.00105 0.00110 0.00680
Re38 0.00322 0.00161 0.00382
Re39 -0.00261 -0.00623 0.00171
Re40 0.01584 -0.00120 -0.00197
Re41 0.00172 -0.00950 -0.00398
Re42 -0.00863 0.00265 -0.00518
Re43 0.00522 -0.00497 0.00510
Re44 -0.01055 0.00699 0.00228
Re45 -0.01478 -0.01440 0.00010
Re46 0.00151 0.00746 -0.00800
Re47 -0.00631 -0.00440 -0.00523
Re48 0.00130 -0.00324 -0.00663
Au1 0.00103 -0.00008 0.00103
Au2 -0.06228 -0.00166 0.02018
Au3 -0.00011 0.00067 0.00135
Au4 -0.00143 -0.00115 0.00053
Au5 -0.00150 0.00292 -0.00096
Au6 -0.00437 0.00319 -0.00188
Au7 0.00126 -0.00011 0.00098
Au8 -0.00507 -0.00796 -0.01613

Re21 moved by -0.00662 0.01346 0.00000
Co1 -0.00090 -0.00008 0.00023
Co2 -0.00440 0.00014 0.00073
Co3 0.00001 -0.00038 0.00075
Co4 -0.00012 0.00153 -0.00205
Co5 -0.00005 -0.00092 0.00065
Co6 0.00077 0.00024 0.00038
Co7 -0.00993 0.02327 -0.00608
Co8 0.00031 0.00431 0.00594
Re1 -0.00025 -0.00087 0.00485
Re2 0.00352 0.00111 0.00156
Re3 -0.00270 -0.00559 0.00365
Re4 0.01175 -0.00527 -0.00537
Re5 0.00550 -0.00421 -0.00014
Re6 -0.01951 0.00221 -0.00544
Re7 0.00505 -0.00411 0.00216
Re8 -0.01052 0.00627 0.00599
Re9 -0.01409 0.00673 0.00160
Re10 -0.00131 0.00318 0.00132
Re11 -0.00333 0.00094 0.00081
Re12 0.00092 -0.00090 -0.00560
Re13 -0.00437 0.00193 0.00579
Re14 0.00309 0.00150 0.00368
Re15 0.00391 0.00121 -0.00270
Re16 0.00378 0.00282 -0.00410
Re17 -0.01950 0.02206 0.03673
Re18 -0.00010 0.00620 -0.01894
Re19 -0.02418 -0.00600 -0.01474
Re20 0.01932 0.03040 0.00244
Re21 0.11767 -0.22630 -0.01881
Re22 0.00068 0.00406 -0.00196
Re23 -0.00501 0.00000 -0.00376
Re24 0.00199 0.00487 -0.00824
Re25 -0.00055 0.00209 0.00279
Re26 0.00370 0.00386 0.00147
Re27 -0.00042 -0.00445 0.00155
Re28 0.00392 0.00891 -0.00578
Re29 -0.01235 0.00047 -0.01716
Re30 -0.00798 0.01317 -0.00740
Re31 -0.01325 0.03935 0.02200
Re32 -0.01112 0.01672 -0.00102
Re33 -0.01132 0.00467 0.00099
Re34 0.00041 0.00600 -0.00230
Re35 -0.00263 -0.00226 -0.00063
Re36 0.00360 -0.00083 -0.00034
Re37 -0.00213 0.00170 0.00778
Re38 0.00300 0.00166 0.00313
Re39 0.00027 -0.00170 0.00399
Re40 0.01241 0.00277 0.00147
Re41 0.00129 -0.00471 -0.00228
Re42 -0.00657 0.00555 -0.00482
Re43 0.00335 -0.00057 0.00451
Re44 -0.00488 0.01545 0.00215
Re45 0.00251 0.01305 0.00154
Re46 -0.00153 0.00275 -0.00813
Re47 -0.00447 -0.00285 -0.00287
Re48 0.00325 0.00090 -0.00270
Au1 0.00102 -0.00012 0.00088
Au2 -0.01871 -0.00370 0.00813
Au3 -0.00007 0.00094 0.00059
Au4 0.00005 0.00141 -0.00218
Au5 -0.00125 0.00211 -0.00092
Au6 -0.00265 0.00115 -0.00083
Au7 0.00128 -0.00018 0.00057
Au8 0.00377 0.00635 0.01454

Re21 moved by 0.00662 -0.01346 0.00000
Co1 0.00111 0.00256 -0.00190
Co2 0.00248 0.00197 -0.00267
Co3 0.00011 -0.00175 0.00235
Co4 0.00016 0.00063 -0.00108
Co5 -0.00016 -0.00147 0.00100
Co6 0.00118 -0.00228 0.00148
Co7 0.01147 -0.02211 0.00799
Co8 -0.00276 -0.00370 -0.00822
Re1 0.00092 -0.00149 0.00760
Re2 0.00155 0.00465 0.00349
Re3 -0.00204 -0.00434 0.00200
Re4 -0.00720 0.01321 -0.00013
Re5 -0.01055 -0.00158 -0.00493
Re6 0.01888 -0.00404 -0.00527
Re7 -0.00724 0.00524 0.00442
Re8 0.01513 -0.00061 -0.00085
Re9 0.00966 -0.01362 0.00444
Re10 0.00552 0.00399 -0.00748
Re11 -0.00181 -0.00800 -0.00546
Re12 0.00122 0.00203 -0.00135
Re13 0.00027 -0.00084 0.00558
Re14 0.00269 0.00276 0.00245
Re15 -0.00711 -0.00856 0.01015
Re16 -0.00056 0.00451 -0.00334
Re17 0.01266 -0.02653 -0.04196
Re18 0.00420 -0.00745 0.00774
Re19 0.02143 0.00561 0.02374
Re20 -0.01596 -0.02536 0.00131
Re21 -0.12159 0.22062 0.02248
Re22 0.00409 0.00237 -0.00203
Re23 0.00050 -0.00608 0.00014
Re24 -0.00065 -0.00407 -0.00122
Re25 0.00103 -0.00022 0.00796
Re26 0.00067 0.00566 0.00088
Re27 -0.00420 -0.00352 0.00402
Re28 0.00095 0.00071 0.00023
Re29 0.00926 -0.01072 0.01602
Re30 0.00737 -0.01084 -0.00500
Re31 0.01283 -0.04402 -0.01651
Re32 0.01644 -0.00992 0.00579
Re33 0.00737 -0.01441 0.00399
Re34 0.00372 0.00360 -0.00265
Re35 -0.00184 -0.00349 -0.00454
Re36 -0.00131 -0.00038 -0.00627
Re37 0.00099 -0.00091 0.00321
Re38 0.00158 0.00408 0.00386
Re39 -0.00437 -0.00589 0.00266
Re40 -0.00849 0.00509 -0.00802
Re41 -0.00699 0.00046 -0.00388
Re42 0.00784 -0.00633 -0.00607
Re43 -0.00477 -0.00070 0.00391
Re44 0.00935 -0.00830 0.00165
Re45 -0.00735 -0.01941 0.00237
Re46 0.00652 0.00413 0.00350
Re47 0.00054 -0.00360 -0.00109
Re48 -0.00194 0.00048 -0.00580
Au1 0.00099 -0.00048 0.00097
Au2 0.02414 0.00297 -0.00791
Au3 0.00027 -0.00067 0.00095
Au4 -0.00030 -0.00164 0.00063
Au5 -0.00072 -0.00158 -0.00096
Au6 -0.00223 -0.00013 0.00050
Au7 0.00153 0.00007 0.00020
Au8 -0.00650 -0.00636 -0.01508

Re21 moved by -0.00393 -0.00635 0.01301
Co1 0.00226 0.00128 -0.00225
Co2 -0.00002 0.00085 -0.00106
Co3 0.00003 -0.00049 0.00190
Co4 0.00074 0.00200 -0.00144
Co5 -0.00123 -0.00179 -0.00001
Co6 0.00124 -0.00085 0.00176
Co7 0.00994 -0.01631 0.01128
Co8 0.00269 0.00672 0.02221
Re1 0.00140 -0.00103 0.00767
Re2 0.00374 0.00180 0.00118
Re3 -0.00149 -0.00601 0.00389
Re4 0.00524 0.00566 -0.00557
Re5 -0.00519 -0.00458 -0.00342
Re6 -0.00420 0.00057 -0.00584
Re7 -0.00365 0.00155 0.00355
Re8 0.00537 0.00303 0.00274
Re9 -0.00490 -0.00624 0.00396
Re10 0.00025 0.00812 -0.00183
Re11 -0.00425 -0.00267 -0.00156
Re12 0.00230 0.00099 -0.00375
Re13 -0.00232 -0.00103 0.00920
Re14 0.00280 0.00135 0.00751
Re15 -0.00998 -0.01774 0.03209
Re16 -0.00475 0.00189 -0.00115
Re17 -0.03842 0.01652 0.02717
Re18 -0.01402 -0.02392 0.04673
Re19 -0.00618 0.00098 0.01024
Re20 -0.01562 -0.02599 -0.00048
Re21 0.11348 0.10465 -0.26347
Re22 0.00234 0.00351 -0.00213
Re23 -0.00108 -0.00692 0.00057
Re24 -0.00776 -0.01282 0.01691
Re25 -0.00141 0.00133 0.00945
Re26 0.00188 0.00507 0.00063
Re27 -0.00363 -0.00297 0.00392
Re28 0.00295 0.00036 0.00048
Re29 0.01723 -0.02248 0.01568
Re30 0.00172 0.00064 -0.00672
Re31 0.00270 -0.00891 0.01044
Re32 0.00241 0.00553 -0.00075
Re33 -0.00576 -0.00487 0.00528
Re34 0.00210 0.00420 -0.00238
Re35 -0.00590 -0.00394 -0.00010
Re36 0.00006 -0.00050 -0.00450
Re37 -0.00117 0.00163 0.00681
Re38 0.00271 0.00406 0.00809
Re39 -0.00214 -0.00348 0.00867
Re40 0.00250 0.00762 -0.00531
Re41 -0.00269 -0.00639 -0.00394
Re42 0.00087 0.00038 -0.00409
Re43 0.00138 -0.00241 0.00436
Re44 -0.00079 -0.00034 0.00442
Re45 -0.01079 -0.01646 0.00446
Re46 0.00873 0.00252 -0.00126
Re47 -0.00117 -0.00353 -0.00143
Re48 0.00061 -0.00052 -0.00521
Au1 0.00143 -0.00046 0.00083
Au2 -0.04072 0.00076 0.01177
Au3 -0.00034 -0.00024 0.00150
Au4 -0.00208 -0.00358 0.00124
Au5 -0.00201 0.00236 -0.00152
Au6 -0.00309 0.00112 -0.00002
Au7 0.00116 0.00035 0.00066
Au8 0.00447 0.01009 0.02199

Re21 moved by 0.00393 0.00635 -0.01301
Co1 -0.00201 0.00117 0.00059
Co2 -0.00208 0.00124 -0.00077
Co3 -0.00002 -0.00169 0.00119
Co4 -0.00072 0.00020 -0.00165
Co5 0.00117 -0.00063 0.00174
Co6 0.00074 -0.00122 0.00010
Co7 -0.00771 0.01623 -0.00890
Co8 -0.00542 -0.00688 -0.02505
Re1 -0.00064 -0.00150 0.00479
Re2 0.00123 0.00402 0.00392
Re3 -0.00333 -0.00394 0.00172
Re4 -0.00054 0.00224 0.00003
Re5 0.00011 -0.00122 -0.00170
Re6 0.00365 -0.00241 -0.00479
Re7 0.00153 -0.00031 0.00307
Re8 -0.00084 0.00268 0.00237
Re9 0.00080 -0.00090 0.00215
Re10 0.00414 -0.00116 -0.00426
Re11 -0.00079 -0.00431 -0.00292
Re12 -0.00003 0.00012 -0.00323
Re13 -0.00176 0.00217 0.00216
Re14 0.00290 0.00287 -0.00118
Re15 0.00680 0.01061 -0.02526
Re16 0.00761 0.00549 -0.00620
Re17 0.03228 -0.02132 -0.03333
Re18 0.01676 0.02028 -0.05267
Re19 0.00499 -0.00157 -0.00087
Re20 0.01905 0.03059 0.00382
Re21 -0.11837 -0.11050 0.26425
Re22 0.00240 0.00293 -0.00187
Re23 -0.00344 0.00091 -0.00418
Re24 0.00977 0.01501 -0.02892
Re25 0.00199 0.00057 0.00124
Re26 0.00253 0.00442 0.00178
Re27 -0.00097 -0.00503 0.00166
Re28 0.00199 0.00920 -0.00602
Re29 -0.02044 0.01228 -0.01747
Re30 -0.00239 0.00188 -0.00569
Re31 -0.00487 0.00780 -0.00357
Re32 0.00270 0.00145 0.00528
Re33 0.00153 -0.00467 -0.00034
Re34 0.00212 0.00539 -0.00257
Re35 0.00166 -0.00176 -0.00515
Re36 0.00222 -0.00067 -0.00213
Re37 -0.00002 -0.00078 0.00413
Re38 0.00181 0.00164 -0.00159
Re39 -0.00200 -0.00409 -0.00207
Re40 0.00160 0.00013 -0.00131
Re41 -0.00302 0.00208 -0.00223
Re42 0.00024 -0.00121 -0.00675
Re43 -0.00278 0.00107 0.00410
Re44 0.00510 0.00728 -0.00047
Re45 0.00612 0.01029 -0.00048
Re46 -0.00393 0.00452 -0.00330
Re47 -0.00280 -0.00287 -0.00247
Re48 0.00083 0.00212 -0.00316
Au1 0.00058 -0.00013 0.00102
Au2 0.04686 -0.00203 -0.01130
Au3 0.00050 0.00055 0.00019
Au4 0.00176 0.00321 -0.00276
Au5 0.00001 -0.00173 -0.00038
Au6 -0.00179 -0.00012 -0.00034
Au7 0.00164 -0.00045 0.00008
Au8 -0.00697 -0.00955 -0.02206

Re22 moved by 0.01500 -0.00001 0.00000
Co1 0.00044 0.00098 -0.00045
Co2 0.02156 0.00495 -0.00868
Co3 0.00295 0.00217 0.00739
Co4 0.00177 -0.00441 0.00416
Co5 -0.00014 -0.00443 0.00208
Co6 0.00196 -0.00533 0.00298
Co7 0.00100 -0.00057 0.00089
Co8 -0.00004 0.00059 -0.00162
Re1 0.01370 -0.00407 0.00547
Re2 0.02442 0.00291 0.03615
Re3 -0.00788 0.00216 0.00655
Re4 0.00152 0.00559 -0.00407
Re5 -0.00443 -0.00254 -0.00250
Re6 0.00145 -0.00152 -0.00320
Re7 -0.00180 0.00268 0.00506
Re8 0.00355 0.00034 0.00145
Re9 -0.00083 -0.00457 0.00310
Re10 0.01615 -0.00182 -0.00437
Re11 0.01426 -0.01012 -0.00523
Re12 -0.00081 0.00343 -0.00277
Re13 0.00638 -0.00198 0.00637
Re14 0.02031 -0.00779 -0.02191
Re15 -0.01401 0.00199 0.00206
Re16 0.00325 0.00623 -0.00186
Re17 -0.00245 -0.00354 -0.00297
Re18 0.00249 -0.00099 -0.00721
Re19 -0.00143 0.00193 0.00521
Re20 0.00658 0.00513 0.00549
Re21 -0.00094 -0.00462 0.00220
Re22 -0.25965 -0.01937 -0.00243
Re23 0.01540 0.00123 -0.00033
Re24 -0.00489 0.00485 -0.00647
Re25 0.01073 -0.01401 0.00493
Re26 -0.00131 0.00749 0.00104
Re27 -0.00442 -0.00190 0.00295
Re28 0.00206 0.00414 -0.00205
Re29 -0.00445 -0.00382 -0.00104
Re30 0.00217 0.00035 -0.00631
Re31 -0.00235 -0.00120 0.00224
Re32 0.00626 0.00220 -0.00014
Re33 -0.00167 -0.00799 -0.00218
Re34 0.01580 -0.00148 -0.00271
Re35 0.00684 -0.01274 -0.00038
Re36 0.00321 -0.01909 -0.02026
Re37 0.00740 0.00259 -0.00874
Re38 -0.00297 0.00890 0.00565
Re39 0.00134 0.00099 0.00242
Re40 0.00423 0.01014 -0.01027
Re41 -0.00494 -0.00156 -0.00385
Re42 0.00207 -0.00077 -0.00848
Re43 0.00449 0.00201 -0.00437
Re44 0.00310 0.00392 0.00361
Re45 -0.00230 -0.00678 0.00585
Re46 0.01495 0.01510 -0.00261
Re47 0.01488 0.02744 -0.00264
Re48 0.05720 0.00713 0.01725
Au1 0.00231 0.00056 0.00084
Au2 0.00345 -0.00027 -0.00105
Au3 0.00273 0.00718 0.01484
Au4 0.00030 -0.00021 -0.00113
Au5 -0.00041 0.00085 -0.00098
Au6 -0.00166 0.00063 -0.00099
Au7 0.00269 0.00040 -0.00067
Au8 -0.00158 0.00029 -0.00129

Re22 moved by -0.01500 0.00001 0.00000
Co1 -0.00024 0.00143 -0.00117
Co2 -0.02548 -0.00294 0.00732
Co3 -0.00298 -0.00428 -0.00442
Co4 -0.00163 0.00644 -0.00736
Co5 -0.00010 0.00203 -0.00039
Co6 -0.00001 0.00321 -0.00108
Co7 0.00137 -0.00003 0.00156
Co8 -0.00232 -0.00001 -0.00077
Re1 -0.01278 0.00160 0.00689
Re2 -0.02114 0.00413 -0.03244
Re3 0.00288 -0.01198 -0.00099
Re4 0.00310 0.00236 -0.00146
Re5 -0.00062 -0.00322 -0.00258
Re6 -0.00198 -0.00035 -0.00761
Re7 -0.00037 -0.00151 0.00158
Re8 0.00091 0.00537 0.00374
Re9 -0.00342 -0.00256 0.00302
Re10 -0.01226 0.00901 -0.00169
Re11 -0.01914 0.00305 0.00046
Re12 0.00285 -0.00240 -0.00403
Re13 -0.01045 0.00295 0.00499
Re14 -0.01326 0.01084 0.02666
Re15 0.01069 -0.00938 0.00531
Re16 -0.00001 0.00103 -0.00564
Re17 -0.00211 -0.00223 -0.00402
Re18 0.00148 -0.00013 -0.00419
Re19 0.00038 -0.00234 0.00420
Re20 -0.00202 0.00121 -0.00175
Re21 -0.00413 -0.00238 0.00238
Re22 0.26303 0.02411 -0.00059
Re23 -0.02053 -0.00837 -0.00315
Re24 0.00604 -0.00431 -0.00280
Re25 -0.01025 0.01596 0.00578
Re26 0.00566 0.00202 0.00138
Re27 -0.00024 -0.00596 0.00259
Re28 0.00275 0.00576 -0.00361
Re29 0.00005 -0.00570 -0.00131
Re30 -0.00287 0.00214 -0.00607
Re31 -0.00008 0.00024 0.00471
Re32 -0.00132 0.00472 0.00466
Re33 -0.00237 -0.00155 0.00714
Re34 -0.01132 0.01101 -0.00230
Re35 -0.01115 0.00692 -0.00482
Re36 -0.00196 0.01912 0.01396
Re37 -0.00840 -0.00177 0.01947
Re38 0.00759 -0.00314 0.00132
Re39 -0.00512 -0.00852 0.00404
Re40 -0.00003 -0.00248 0.00360
Re41 -0.00078 -0.00270 -0.00232
Re42 -0.00096 0.00001 -0.00245
Re43 -0.00614 -0.00367 0.01304
Re44 0.00089 0.00248 0.00026
Re45 -0.00256 0.00033 -0.00175
Re46 -0.00986 -0.00807 -0.00194
Re47 -0.01829 -0.03226 -0.00142
Re48 -0.05142 -0.00578 -0.02402
Au1 -0.00028 -0.00115 0.00103
Au2 0.00154 -0.00082 0.00140
Au3 -0.00238 -0.00695 -0.01348
Au4 -0.00050 -0.00003 -0.00043
Au5 -0.00163 -0.00027 -0.00088
Au6 -0.00324 0.00038 0.00055
Au7 0.00014 -0.00045 0.00140
Au8 -0.00122 -0.00019 0.00049

Re22 moved by -0.00662 0.01346 0.00000
Co1 -0.00005 0.00120 -0.00138
Co2 -0.00259 0.00146 0.00233
Co3 0.00123 0.00315 0.00642
Co4 -0.00743 0.02908 -0.01229
Co5 0.00030 0.00084 0.00049
Co6 0.00167 0.00054 -0.00045
Co7 0.00098 -0.00006 0.00122
Co8 -0.00131 0.00034 -0.00240
Re1 -0.01750 0.00164 0.00602
Re2 -0.02204 0.01425 -0.03052
Re3 0.00740 -0.01447 0.00172
Re4 0.00186 0.00306 -0.00219
Re5 -0.00049 -0.00477 -0.00221
Re6 -0.00106 -0.00033 -0.00658
Re7 -0.00162 0.00045 0.00156
Re8 0.00156 0.00702 0.00547
Re9 -0.00362 -0.00353 0.00366
Re10 -0.01131 0.01279 -0.00421
Re11 -0.01546 -0.00017 0.00016
Re12 0.00814 -0.00228 -0.00423
Re13 -0.00918 0.00741 0.00566
Re14 -0.00075 0.01302 0.02907
Re15 0.00817 -0.00654 0.00885
Re16 0.00366 0.00624 -0.00200
Re17 -0.00205 -0.00323 -0.00377
Re18 -0.00001 0.00129 -0.00325
Re19 0.00239 0.00027 0.00647
Re20 -0.00122 0.00303 0.00060
Re21 -0.00460 -0.00286 0.00229
Re22 0.09858 -0.25534 0.00029
Re23 -0.00663 0.01327 -0.00001
Re24 0.00499 0.00002 -0.00306
Re25 -0.00680 0.01051 0.00490
Re26 0.01009 0.00453 0.00207
Re27 0.00048 -0.00214 0.00171
Re28 0.00404 0.00557 -0.00409
Re29 -0.00185 -0.00652 -0.00080
Re30 -0.00104 0.00268 -0.00933
Re31 0.00190 -0.00076 0.00565
Re32 0.00200 0.00487 0.00338
Re33 -0.00600 -0.00567 0.00759
Re34 -0.00970 0.01501 -0.00439
Re35 -0.01719 0.01071 -0.00669
Re36 -0.02290 0.06830 0.02867
Re37 -0.00206 0.00852 -0.01119
Re38 0.00639 0.00141 0.00452
Re39 -0.00050 -0.00526 0.00396
Re40 0.00611 0.00822 -0.00962
Re41 -0.00181 -0.00298 -0.00406
Re42 -0.00106 0.00147 -0.00564
Re43 0.00004 0.00283 -0.00407
Re44 -0.00056 0.00627 -0.00063
Re45 -0.00560 -0.00469 -0.00206
Re46 0.00717 0.01955 -0.00255
Re47 0.01652 0.02763 -0.00129
Re48 -0.00935 -0.00511 -0.01639
Au1 -0.00109 -0.00118 0.00114
Au2 -0.00134 -0.00001 0.00234
Au3 0.00532 0.00595 0.01603
Au4 -0.00013 -0.00019 -0.00068
Au5 -0.00102 0.00016 -0.00102
Au6 -0.00293 0.00130 -0.00008
Au7 0.00184 0.00159 -0.00097
Au8 -0.00099 0.00067 -0.00013

Re22 moved by 0.00662 -0.01346 0.00000
Co1 0.00020 0.00124 -0.00024
Co2 0.00026 0.00066 -0.00417
Co3 -0.00116 -0.00529 -0.00342
Co4 0.00818 -0.02876 0.00977
Co5 -0.00059 -0.00316 0.00121
Co6 0.00024 -0.00254 0.00226
Co7 0.00133 -0.00052 0.00122
Co8 -0.00112 0.00020 -0.00001
Re1 0.01849 -0.00415 0.00635
Re2 0.02512 -0.00744 0.03387
Re3 -0.01231 0.00455 0.00387
Re4 0.00269 0.00486 -0.00338
Re5 -0.00458 -0.00098 -0.00287
Re6 0.00057 -0.00163 -0.00414
Re7 -0.00044 0.00067 0.00511
Re8 0.00289 -0.00117 -0.00017
Re9 -0.00056 -0.00360 0.00245
Re10 0.01538 -0.00548 -0.00193
Re11 0.01041 -0.00677 -0.00471
Re12 -0.00596 0.00340 -0.00260
Re13 0.00506 -0.00640 0.00572
Re14 0.00805 -0.00982 -0.02423
Re15 -0.01139 -0.00084 -0.00147
Re16 -0.00046 0.00104 -0.00548
Re17 -0.00254 -0.00256 -0.00322
Re18 0.00407 -0.00236 -0.00822
Re19 -0.00343 -0.00070 0.00290
Re20 0.00561 0.00324 0.00301
Re21 -0.00041 -0.00417 0.00229
Re22 -0.09287 0.25825 -0.00361
Re23 0.00175 -0.02045 -0.00350
Re24 -0.00390 0.00040 -0.00616
Re25 0.00741 -0.00869 0.00584
Re26 -0.00572 0.00509 0.00029
Re27 -0.00529 -0.00530 0.00372
Re28 0.00074 0.00439 -0.00152
Re29 -0.00256 -0.00296 -0.00154
Re30 0.00040 -0.00023 -0.00315
Re31 -0.00423 -0.00025 0.00123
Re32 0.00306 0.00207 0.00111
Re33 0.00186 -0.00404 -0.00254
Re34 0.01411 -0.00561 -0.00054
Re35 0.01271 -0.01647 0.00122
Re36 0.02261 -0.06464 -0.03342
Re37 0.00094 -0.00760 0.02197
Re38 -0.00190 0.00431 0.00242
Re39 -0.00369 -0.00238 0.00274
Re40 -0.00197 -0.00053 0.00293
Re41 -0.00395 -0.00126 -0.00212
Re42 0.00225 -0.00225 -0.00522
Re43 -0.00163 -0.00451 0.01276
Re44 0.00459 -0.00003 0.00454
Re45 0.00089 -0.00160 0.00609
Re46 -0.00209 -0.01260 -0.00197
Re47 -0.01935 -0.03292 -0.00281
Re48 0.01200 0.00637 0.00827
Au1 0.00306 0.00059 0.00077
Au2 0.00619 -0.00104 -0.00184
Au3 -0.00518 -0.00561 -0.01471
Au4 -0.00009 -0.00003 -0.00090
Au5 -0.00098 0.00043 -0.00089
Au6 -0.00197 -0.00014 -0.00029
Au7 0.00099 -0.00163 0.00168
Au8 -0.00179 -0.00062 -0.00064

Re22 moved by -0.00393 -0.00635 0.01301
Co1 0.00011 0.00127 -0.00107
Co2 -0.01939 0.00061 0.01016
Co3 0.00417 0.00491 0.02419
Co4 0.00837 -0.01680 0.01072
Co5 -0.00129 0.00086 -0.00071
Co6 0.00059 0.00009 0.00112
Co7 0.00179 0.00038 0.00123
Co8 -0.00145 0.00063 -0.00048
Re1 -0.00172 0.00106 0.00456
Re2 0.02695 -0.01601 0.02473
Re3 0.00118 -0.00257 0.00123
Re4 0.00341 0.00297 -0.00159
Re5 -0.00404 -0.00189 -0.00342
Re6 0.00139 -0.00138 -0.00381
Re7 -0.00007 -0.00046 0.00366
Re8 0.00211 0.00303 0.00304
Re9 -0.00212 -0.00299 0.00251
Re10 0.00167 -0.00051 -0.00152
Re11 -0.00169 -0.00350 -0.00367
Re12 -0.00178 0.00171 -0.00323
Re13 -0.00159 0.00054 0.00654
Re14 -0.02310 0.01391 0.02268
Re15 -0.00092 0.00010 0.00113
Re16 0.00104 0.00376 0.00211
Re17 -0.00362 -0.00377 -0.00040
Re18 0.00136 0.00043 -0.00410
Re19 -0.00125 -0.00098 0.00475
Re20 0.00421 0.00202 0.00247
Re21 -0.00236 -0.00332 0.00217
Re22 0.07917 0.13561 -0.27233
Re23 -0.01113 -0.01559 -0.00423
Re24 0.00318 -0.00108 -0.00390
Re25 0.00201 -0.00065 0.00397
Re26 -0.00069 0.00232 0.00127
Re27 -0.00162 -0.00773 0.00635
Re28 0.00097 0.00525 -0.00141
Re29 -0.00076 -0.00572 -0.00185
Re30 -0.00248 0.00090 -0.00199
Re31 -0.00160 0.00034 0.00281
Re32 -0.00153 0.00344 0.00427
Re33 -0.00519 -0.00039 0.00300
Re34 -0.00053 0.00275 -0.00040
Re35 -0.00190 -0.00278 -0.00370
Re36 0.00502 -0.00251 0.00095
Re37 -0.01345 -0.02015 0.05569
Re38 0.00250 -0.00058 0.00203
Re39 -0.00725 -0.00655 0.00651
Re40 -0.00683 -0.01099 0.02546
Re41 -0.00110 -0.00117 0.00227
Re42 0.00178 -0.00175 -0.00177
Re43 -0.01447 -0.01958 0.04461
Re44 0.00357 -0.00197 0.00455
Re45 0.00251 -0.00313 0.00306
Re46 -0.00392 -0.00924 0.00115
Re47 -0.01898 -0.02881 -0.00590
Re48 -0.00376 0.00279 0.00131
Au1 0.00262 -0.00042 0.00040
Au2 0.00352 -0.00100 -0.00014
Au3 0.00626 0.00865 0.02238
Au4 -0.00053 0.00012 -0.00066
Au5 -0.00182 -0.00066 -0.00082
Au6 -0.00276 0.00033 0.00001
Au7 -0.00076 -0.00292 0.00192
Au8 -0.00202 -0.00126 0.00012

Re22 moved by 0.00393 0.00635 -0.01301
Co1 0.00008 0.00115 -0.00055
Co2 0.01699 0.00142 -0.01206
Co3 -0.00370 -0.00639 -0.02064
Co4 -0.00821 0.01865 -0.01389
Co5 0.00110 -0.00334 0.00237
Co6 0.00130 -0.00203 0.00070
Co7 0.00052 -0.00102 0.00116
Co8 -0.00090 -0.00007 -0.00192
Re1 0.00246 -0.00357 0.00784
Re2 -0.02324 0.02274 -0.02037
Re3 -0.00607 -0.00735 0.00443
Re4 0.00127 0.00500 -0.00401
Re5 -0.00110 -0.00381 -0.00168
Re6 -0.00201 -0.00047 -0.00697
Re7 -0.00219 0.00157 0.00306
Re8 0.00229 0.00270 0.00215
Re9 -0.00217 -0.00411 0.00363
Re10 0.00264 0.00752 -0.00456
Re11 -0.00346 -0.00345 -0.00083
Re12 0.00393 -0.00070 -0.00365
Re13 -0.00247 0.00055 0.00475
Re14 0.03003 -0.01041 -0.01726
Re15 -0.00229 -0.00757 0.00628
Re16 0.00215 0.00348 -0.00958
Re17 -0.00093 -0.00194 -0.00682
Re18 0.00278 -0.00158 -0.00733
Re19 0.00008 0.00036 0.00454
Re20 0.00032 0.00417 0.00108
Re21 -0.00264 -0.00373 0.00242
Re22 -0.07486 -0.13038 0.27225
Re23 0.00627 0.00878 0.00046
Re24 -0.00202 0.00153 -0.00538
Re25 -0.00149 0.00253 0.00665
Re26 0.00516 0.00723 0.00116
Re27 -0.00328 0.00027 -0.00094
Re28 0.00381 0.00473 -0.00421
Re29 -0.00358 -0.00384 -0.00050
Re30 0.00174 0.00157 -0.01040
Re31 -0.00077 -0.00139 0.00414
Re32 0.00639 0.00347 0.00031
Re33 0.00088 -0.00904 0.00195
Re34 0.00460 0.00687 -0.00459
Re35 -0.00247 -0.00302 -0.00144
Re36 -0.00279 0.00125 -0.00770
Re37 0.01387 0.02348 -0.05045
Re38 0.00205 0.00638 0.00493
Re39 0.00356 -0.00111 0.00002
Re40 0.01086 0.01844 -0.03140
Re41 -0.00452 -0.00298 -0.00786
Re42 -0.00063 0.00090 -0.00909
Re43 0.01178 0.01631 -0.03293
Re44 0.00048 0.00812 -0.00055
Re45 -0.00703 -0.00331 0.00096
Re46 0.00887 0.01606 -0.00575
Re47 0.01589 0.02393 0.00215
Re48 0.00534 -0.00139 -0.00976
Au1 -0.00067 -0.00020 0.00150
Au2 0.00151 -0.00010 0.00049
Au3 -0.00634 -0.00886 -0.02160
Au4 0.00030 -0.00035 -0.00088
Au5 -0.00029 0.00125 -0.00118
Au6 -0.00212 0.00079 -0.00044
Au7 0.00368 0.00304 -0.00120
Au8 -0.00073 0.00126 -0.00102

Re26 moved by 0.01500 -0.00001 0.00000
Co1 0.00475 0.00427 -0.00582
Co2 -0.00029 0.00176 -0.00040
Co3 0.00005 -0.00122 0.00193
Co4 0.00112 0.00293 -0.00053
Co5 0.02863 0.00148 0.00696
Co6 0.00222 -0.00152 0.00086
Co7 0.00196 -0.00015 0.00183
Co8 -0.00217 -0.00172 -0.00209
Re1 0.00496 -0.02337 0.02496
Re2 0.01586 0.01383 0.00356
Re3 0.01593 0.02580 0.00118
Re4 0.00348 0.00126 -0.00177
Re5 -0.00099 -0.00488 -0.00325
Re6 -0.00087 0.00194 -0.00560
Re7 0.00133 0.00017 0.00126
Re8 0.00359 0.00638 0.00112
Re9 -0.00245 -0.00285 0.00269
Re10 -0.00195 0.00584 -0.00409
Re11 -0.00496 -0.00017 -0.00368
Re12 0.00830 -0.00238 0.00552
Re13 0.05926 0.00705 -0.02208
Re14 0.01864 -0.00497 0.00374
Re15 0.01630 -0.01117 0.00835
Re16 0.00553 0.00451 -0.00598
Re17 -0.00034 -0.00377 -0.00344
Re18 0.00089 -0.00156 -0.00317
Re19 0.00005 -0.00103 0.00559
Re20 0.00108 0.00246 0.00140
Re21 -0.00408 -0.00258 0.00187
Re22 -0.00104 0.01029 -0.00294
Re23 -0.00240 -0.00057 0.00073
Re24 0.01445 -0.00170 -0.00495
Re25 -0.00151 0.00436 0.00520
Re26 -0.26429 0.00535 0.02378
Re27 0.01248 -0.00295 0.00363
Re28 0.00538 0.00386 -0.00056
Re29 -0.00221 -0.00796 0.00438
Re30 0.00425 0.00352 -0.00292
Re31 0.00195 -0.00177 0.00320
Re32 0.00441 0.01074 0.00865
Re33 -0.00336 -0.00547 0.00268
Re34 0.01848 0.00609 -0.03231
Re35 -0.00815 0.00547 -0.00811
Re36 0.00983 -0.00503 -0.00350
Re37 -0.00711 0.00477 0.00591
Re38 0.01678 -0.00309 0.00571
Re39 0.00671 -0.01383 -0.00060
Re40 0.00337 0.00392 -0.00538
Re41 -0.00181 -0.00426 -0.00892
Re42 -0.00091 0.00183 -0.00658
Re43 0.00138 -0.00094 0.00747
Re44 0.00132 0.00505 0.00241
Re45 -0.00464 -0.00390 0.00258
Re46 0.01198 -0.00457 0.01902
Re47 -0.01491 0.00211 -0.00125
Re48 0.01091 -0.01398 -0.00444
Au1 0.00177 -0.00003 0.00201
Au2 0.00251 -0.00105 0.00047
Au3 0.00140 0.00042 0.00065
Au4 0.00110 -0.00253 -0.00257
Au5 -0.00068 0.00057 -0.00048
Au6 0.00070 0.00903 -0.01870
Au7 0.00660 -0.01977 -0.00620
Au8 -0.00054 -0.00035 0.00096

Re26 moved by -0.01500 0.00001 0.00000
Co1 -0.00463 -0.00185 0.00425
Co2 -0.00170 0.00032 -0.00151
Co3 0.00004 -0.00089 0.00114
Co4 -0.00102 -0.00085 -0.00262
Co5 -0.03080 -0.00398 -0.00590
Co6 -0.00030 -0.00059 0.00097
Co7 0.00037 -0.00038 0.00060
Co8 -0.00027 0.00222 -0.00038
Re1 -0.00507 0.02231 -0.01297
Re2 -0.01078 -0.00803 0.00155
Re3 -0.02008 -0.03421 0.00451
Re4 0.00118 0.00664 -0.00378
Re5 -0.00410 -0.00090 -0.00186
Re6 0.00035 -0.00373 -0.00517
Re7 -0.00349 0.00097 0.00544
Re8 0.00083 -0.00073 0.00413
Re9 -0.00179 -0.00432 0.00336
Re10 0.00612 0.00123 -0.00205
Re11 -0.00012 -0.00670 -0.00084
Re12 -0.00576 0.00340 -0.01221
Re13 -0.05838 -0.00596 0.03185
Re14 -0.01319 0.00932 0.00238
Re15 -0.01946 0.00377 -0.00078
Re16 -0.00213 0.00290 -0.00153
Re17 -0.00423 -0.00200 -0.00351
Re18 0.00305 0.00054 -0.00828
Re19 -0.00129 0.00050 0.00372
Re20 0.00342 0.00370 0.00218
Re21 -0.00097 -0.00443 0.00267
Re22 0.00592 -0.00391 -0.00102
Re23 -0.00168 -0.00559 -0.00411
Re24 -0.01317 0.00221 -0.00440
Re25 0.00184 -0.00253 0.00547
Re26 0.26628 0.00304 -0.02133
Re27 -0.01759 -0.00585 0.00175
Re28 -0.00071 0.00605 -0.00507
Re29 -0.00209 -0.00150 -0.00683
Re30 -0.00506 -0.00132 -0.00971
Re31 -0.00424 0.00081 0.00361
Re32 0.00069 -0.00386 -0.00418
Re33 -0.00077 -0.00415 0.00229
Re34 -0.01615 0.00460 0.02897
Re35 0.00356 -0.01110 0.00301
Re36 -0.00766 0.00372 -0.00310
Re37 0.00604 -0.00392 0.00497
Re38 -0.01198 0.00867 0.00127
Re39 -0.01073 0.00608 0.00712
Re40 0.00085 0.00378 -0.00119
Re41 -0.00402 0.00000 0.00270
Re42 0.00207 -0.00272 -0.00435
Re43 -0.00277 -0.00053 0.00102
Re44 0.00269 0.00143 0.00153
Re45 -0.00014 -0.00247 0.00138
Re46 -0.00565 0.01084 -0.02226
Re47 0.01091 -0.00860 -0.00259
Re48 -0.00966 0.01559 -0.00400
Au1 0.00026 -0.00057 -0.00016
Au2 0.00243 -0.00003 -0.00005
Au3 -0.00112 -0.00012 0.00082
Au4 -0.00128 0.00220 0.00095
Au5 -0.00133 -0.00005 -0.00139
Au6 -0.00545 -0.00794 0.01842
Au7 -0.00384 0.01901 0.00671
Au8 -0.00220 0.00044 -0.00162

Re26 moved by -0.00662 0.01346 0.00000
Co1 -0.00002 0.00607 -0.00536
Co2 -0.00097 0.00207 -0.00031
Co3 -0.00038 -0.00073 0.00186
Co4 -0.00181 -0.00094 -0.00246
Co5 -0.00643 -0.00038 -0.00291
Co6 0.00000 -0.00012 0.00199
Co7 0.00011 0.00023 0.00076
Co8 0.00015 0.00127 -0.00034
Re1 -0.03154 0.08157 -0.03142
Re2 0.00735 0.02040 0.00326
Re3 0.02049 0.02933 0.00374
Re4 0.00224 0.00893 -0.00546
Re5 -0.00478 -0.00137 -0.00131
Re6 0.00258 -0.00007 -0.00589
Re7 -0.00162 -0.00031 0.00429
Re8 0.00384 0.00457 0.00082
Re9 -0.00188 -0.00477 0.00264
Re10 0.00963 0.00327 -0.00385
Re11 0.00070 -0.00107 0.00052
Re12 -0.00231 0.00826 0.00735
Re13 -0.00875 -0.00260 0.02079
Re14 -0.01123 0.01257 0.00475
Re15 -0.01596 -0.00038 -0.00064
Re16 -0.00171 0.00407 -0.00322
Re17 -0.00453 -0.00213 -0.00344
Re18 0.00474 0.00013 -0.00719
Re19 -0.00261 0.00188 0.00294
Re20 0.00410 0.00306 0.00256
Re21 -0.00203 -0.00490 0.00227
Re22 0.00639 0.00094 -0.00293
Re23 0.00001 -0.00358 -0.00354
Re24 -0.01814 0.00178 -0.00398
Re25 0.00822 -0.00143 0.00575
Re26 0.11996 -0.30417 -0.00159
Re27 -0.01113 0.00863 0.00469
Re28 0.00209 0.00672 -0.00442
Re29 -0.00505 -0.00679 -0.00664
Re30 -0.00157 0.00616 -0.00397
Re31 -0.00268 0.00089 0.00607
Re32 0.00785 0.00813 0.00952
Re33 -0.00098 -0.00595 0.00294
Re34 -0.02074 0.01844 0.02960
Re35 0.00845 -0.01242 -0.00146
Re36 -0.00516 0.00624 -0.00374
Re37 0.00601 0.00097 0.00432
Re38 -0.01293 0.01149 0.00128
Re39 -0.01685 0.00954 0.00960
Re40 0.00055 0.00643 0.00062
Re41 -0.00668 -0.00397 0.00363
Re42 0.00229 -0.00169 -0.00483
Re43 -0.00283 0.00107 0.00378
Re44 0.00183 0.00229 0.00185
Re45 -0.00057 -0.00425 0.00032
Re46 0.00869 0.01676 -0.02092
Re47 0.00808 -0.00598 -0.00706
Re48 -0.00872 0.01198 -0.00320
Au1 0.00010 0.00092 0.00028
Au2 0.00231 0.00005 0.00035
Au3 -0.00071 0.00018 0.00192
Au4 0.00002 0.00021 0.00055
Au5 -0.00087 0.00012 -0.00076
Au6 0.00379 0.00815 -0.01898
Au7 -0.02320 0.05339 0.01696
Au8 -0.00521 0.00084 -0.00278

Re26 moved by 0.00662 -0.01346 0.00000
Co1 0.00023 -0.00375 0.00379
Co2 -0.00101 0.00001 -0.00160
Co3 0.00043 -0.00136 0.00124
Co4 0.00183 0.00304 -0.00067
Co5 0.00598 -0.00190 0.00452
Co6 0.00196 -0.00197 -0.00008
Co7 0.00222 -0.00083 0.00161
Co8 -0.00260 -0.00069 -0.00215
Re1 0.02946 -0.07860 0.04149
Re2 -0.00230 -0.01469 0.00182
Re3 -0.02399 -0.03823 0.00194
Re4 0.00240 -0.00086 -0.00018
Re5 -0.00030 -0.00441 -0.00376
Re6 -0.00308 -0.00173 -0.00487
Re7 -0.00053 0.00137 0.00230
Re8 0.00054 0.00109 0.00447
Re9 -0.00235 -0.00239 0.00340
Re10 -0.00545 0.00395 -0.00224
Re11 -0.00588 -0.00542 -0.00480
Re12 0.00470 -0.00728 -0.01405
Re13 0.00585 0.00337 -0.00963
Re14 0.01673 -0.00808 0.00151
Re15 0.01263 -0.00700 0.00804
Re16 0.00499 0.00333 -0.00421
Re17 -0.00005 -0.00365 -0.00354
Re18 -0.00069 -0.00125 -0.00421
Re19 0.00147 -0.00240 0.00645
Re20 0.00038 0.00320 0.00100
Re21 -0.00302 -0.00210 0.00232
Re22 -0.00160 0.00535 -0.00109
Re23 -0.00450 -0.00264 -0.00002
Re24 0.01956 -0.00130 -0.00540
Re25 -0.00775 0.00340 0.00493
Re26 -0.11604 0.31264 0.00498
Re27 0.00633 -0.01749 0.00074
Re28 0.00267 0.00323 -0.00120
Re29 0.00069 -0.00281 0.00413
Re30 0.00103 -0.00403 -0.00843
Re31 0.00040 -0.00191 0.00082
Re32 -0.00285 -0.00119 -0.00510
Re33 -0.00322 -0.00367 0.00201
Re34 0.02311 -0.00810 -0.03281
Re35 -0.01297 0.00670 -0.00366
Re36 0.00730 -0.00751 -0.00287
Re37 -0.00710 -0.00040 0.00651
Re38 0.01784 -0.00598 0.00564
Re39 0.01261 -0.01711 -0.00287
Re40 0.00371 0.00113 -0.00723
Re41 0.00093 -0.00015 -0.00979
Re42 -0.00110 0.00079 -0.00610
Re43 0.00148 -0.00253 0.00460
Re44 0.00210 0.00415 0.00210
Re45 -0.00423 -0.00214 0.00362
Re46 -0.00243 -0.01054 0.01754
Re47 -0.01201 -0.00048 0.00327
Re48 0.01002 -0.01041 -0.00526
Au1 0.00194 -0.00136 0.00151
Au2 0.00261 -0.00111 0.00005
Au3 0.00085 0.00010 -0.00037
Au4 -0.00025 -0.00044 -0.00205
Au5 -0.00118 0.00042 -0.00111
Au6 -0.00882 -0.00695 0.01878
Au7 0.02798 -0.05776 -0.01775
Au8 0.00231 -0.00073 0.00195

Re26 moved by -0.00393 -0.00635 0.01301
Co1 -0.00766 -0.01307 0.02713
Co2 -0.00085 0.00124 -0.00179
Co3 0.00053 -0.00151 0.00041
Co4 -0.00153 0.00103 -0.00324
Co5 -0.00279 -0.00459 0.00902
Co6 0.00085 -0.00118 -0.00006
Co7 0.00124 -0.00013 0.00036
Co8 -0.00091 -0.00046 -0.00276
Re1 0.01807 -0.04962 0.02709
Re2 -0.00565 -0.01073 0.00352
Re3 -0.02181 -0.03559 0.00063
Re4 0.00249 0.00098 -0.00017
Re5 -0.00215 -0.00265 -0.00244
Re6 -0.00140 -0.00247 -0.00405
Re7 -0.00424 0.00142 0.00658
Re8 -0.00110 -0.00204 0.01136
Re9 -0.00229 -0.00288 0.00835
Re10 0.00127 0.00303 -0.00213
Re11 -0.00314 -0.00325 0.00138
Re12 0.00617 0.00960 0.00892
Re13 -0.04050 -0.00192 0.02227
Re14 0.00241 0.00244 0.00230
Re15 -0.00609 -0.00004 0.00072
Re16 0.00021 0.00288 -0.00145
Re17 -0.00169 -0.00278 -0.00290
Re18 0.00076 -0.00065 -0.00593
Re19 0.00129 -0.00271 0.00680
Re20 0.00279 0.00339 0.00245
Re21 -0.00200 -0.00298 0.00206
Re22 0.00204 0.00172 -0.00074
Re23 -0.00166 -0.00337 0.00172
Re24 0.00796 -0.00148 -0.00614
Re25 -0.00207 -0.00098 0.00547
Re26 0.09108 0.15624 -0.25658
Re27 -0.00586 -0.01017 0.00400
Re28 0.00305 0.00495 -0.00199
Re29 0.00394 -0.00509 0.00173
Re30 0.00426 0.01053 0.00800
Re31 -0.00120 0.00010 0.00387
Re32 0.00546 0.00735 0.01778
Re33 -0.00256 -0.00527 0.00672
Re34 -0.01718 0.01130 0.02167
Re35 -0.00983 -0.00266 -0.00175
Re36 -0.00099 -0.00414 -0.00168
Re37 -0.00228 -0.00222 0.00584
Re38 0.00259 0.00199 0.00469
Re39 0.00575 -0.00916 0.00018
Re40 0.00202 0.00399 -0.00275
Re41 -0.00515 0.00139 -0.00101
Re42 -0.00040 -0.00038 -0.00565
Re43 -0.00057 -0.00055 0.00501
Re44 0.00155 0.00362 0.00263
Re45 -0.00209 -0.00193 0.00204
Re46 0.01009 -0.00862 0.01383
Re47 0.00103 -0.00875 -0.00015
Re48 -0.00411 0.00646 -0.00606
Au1 0.00112 -0.00092 0.00114
Au2 0.00198 -0.00065 0.00020
Au3 -0.00016 -0.00012 0.00058
Au4 -0.00075 0.00088 -0.00009
Au5 -0.00143 -0.00031 -0.00078
Au6 -0.02017 -0.02918 0.06286
Au7 0.00174 0.00094 0.00004
Au8 0.00048 -0.00030 0.00093

Re26 moved by 0.00393 0.00635 -0.01301
Co1 0.00856 0.01654 -0.03059
Co2 -0.00111 0.00087 -0.00009
Co3 -0.00052 -0.00058 0.00267
Co4 0.00150 0.00110 0.00014
Co5 0.00254 0.00209 -0.00734
Co6 0.00109 -0.00087 0.00200
Co7 0.00115 -0.00043 0.00209
Co8 -0.00147 0.00101 0.00034
Re1 -0.01810 0.04854 -0.01479
Re2 0.01063 0.01635 0.00174
Re3 0.01769 0.02665 0.00511
Re4 0.00210 0.00709 -0.00551
Re5 -0.00293 -0.00308 -0.00262
Re6 0.00091 0.00067 -0.00683
Re7 0.00195 -0.00024 0.00017
Re8 0.00556 0.00776 -0.00612
Re9 -0.00196 -0.00429 -0.00203
Re10 0.00303 0.00414 -0.00401
Re11 -0.00195 -0.00372 -0.00600
Re12 -0.00363 -0.00822 -0.01477
Re13 0.03765 0.00298 -0.01102
Re14 0.00340 0.00180 0.00391
Re15 0.00290 -0.00741 0.00674
Re16 0.00319 0.00455 -0.00611
Re17 -0.00284 -0.00296 -0.00402
Re18 0.00334 -0.00043 -0.00548
Re19 -0.00241 0.00212 0.00262
Re20 0.00166 0.00280 0.00111
Re21 -0.00303 -0.00402 0.00251
Re22 0.00283 0.00474 -0.00331
Re23 -0.00284 -0.00290 -0.00534
Re24 -0.00665 0.00196 -0.00316
Re25 0.00263 0.00284 0.00525
Re26 -0.08631 -0.14679 0.25422
Re27 0.00090 0.00162 0.00155
Re28 0.00169 0.00497 -0.00359
Re29 -0.00854 -0.00438 -0.00410
Re30 -0.00525 -0.00870 -0.02126
Re31 -0.00111 -0.00116 0.00303
Re32 -0.00038 -0.00042 -0.01336
Re33 -0.00152 -0.00427 -0.00206
Re34 0.02057 -0.00117 -0.02577
Re35 0.00511 -0.00295 -0.00351
Re36 0.00293 0.00261 -0.00474
Re37 0.00114 0.00308 0.00505
Re38 0.00184 0.00382 0.00227
Re39 -0.01010 0.00155 0.00649
Re40 0.00216 0.00365 -0.00374
Re41 -0.00046 -0.00575 -0.00511
Re42 0.00151 -0.00040 -0.00529
Re43 -0.00082 -0.00092 0.00346
Re44 0.00245 0.00276 0.00131
Re45 -0.00270 -0.00443 0.00192
Re46 -0.00447 0.01523 -0.01766
Re47 -0.00477 0.00216 -0.00382
Re48 0.00535 -0.00484 -0.00234
Au1 0.00089 0.00042 0.00070
Au2 0.00296 -0.00042 0.00019
Au3 0.00044 0.00040 0.00093
Au4 0.00054 -0.00118 -0.00147
Au5 -0.00056 0.00092 -0.00108
Au6 0.01393 0.02792 -0.05851
Au7 0.00105 -0.00119 0.00072
Au8 -0.00334 0.00038 -0.00169

Re33 moved by 0.01500 -0.00001 0.00000
Co1 0.00464 0.00621 0.00572
Co2 0.00171 0.00410 0.00532
Co3 0.02821 0.00099 -0.00643
Co4 0.00083 0.00183 -0.00217
Co5 0.00042 -0.00169 0.00111
Co6 0.00242 -0.00104 0.00062
Co7 0.00191 0.00026 0.00040
Co8 -0.00003 -0.00294 0.00044
Re1 0.00153 -0.00242 0.00455
Re2 0.00183 0.00281 0.00252
Re3 -0.00135 -0.00187 0.00382
Re4 -0.01095 0.00891 -0.00497
Re5 -0.00652 0.00428 -0.00009
Re6 0.00824 -0.00499 -0.00429
Re7 -0.00744 0.00403 0.00140
Re8 0.02014 0.00962 -0.00073
Re9 0.01000 0.00816 0.00388
Re10 0.00363 0.00138 0.00218
Re11 0.00081 -0.00294 0.00029
Re12 0.00040 0.00314 -0.00126
Re13 0.00046 -0.00048 0.00894
Re14 0.00044 0.00326 0.00324
Re15 -0.00286 -0.00164 0.00240
Re16 -0.00370 0.01320 0.00144
Re17 -0.00705 -0.00042 -0.00296
Re18 0.01613 -0.00253 -0.00700
Re19 -0.00311 0.00280 0.00581
Re20 0.02018 -0.00204 -0.00083
Re21 0.01155 -0.00689 0.00068
Re22 0.00273 -0.00108 -0.00748
Re23 -0.00067 -0.00514 -0.00298
Re24 -0.00080 0.00239 -0.00176
Re25 0.00136 0.00052 0.00247
Re26 0.00088 0.00539 0.00047
Re27 -0.00066 0.00232 -0.00459
Re28 0.00644 0.00836 -0.00573
Re29 0.01424 -0.02014 -0.02474
Re30 0.00343 0.00469 -0.01922
Re31 0.03685 0.00621 0.02076
Re32 0.01974 0.02803 0.00209
Re33 -0.26856 0.00731 -0.00224
Re34 0.00374 0.00405 -0.00220
Re35 -0.00037 -0.00378 -0.00067
Re36 0.00446 0.00541 -0.00886
Re37 0.00195 -0.00084 0.00566
Re38 -0.00013 0.00282 0.00208
Re39 -0.00291 -0.00380 0.00390
Re40 -0.00005 0.00516 -0.00454
Re41 0.03349 -0.01356 0.03995
Re42 0.01333 -0.01812 -0.00406
Re43 0.00231 -0.02037 -0.01278
Re44 0.01036 -0.00852 0.00579
Re45 0.01129 -0.00986 -0.00012
Re46 0.00433 0.00253 -0.00223
Re47 0.00169 -0.00481 -0.00306
Re48 0.00018 -0.00081 -0.00673
Au1 0.00094 -0.00015 0.00076
Au2 0.00794 -0.01873 0.00770
Au3 -0.00015 0.00011 0.00113
Au4 0.00151 0.00030 0.00006
Au5 0.00018 0.00112 -0.00228
Au6 -0.00270 0.00102 -0.00010
Au7 0.00251 0.00018 0.00031
Au8 -0.00136 -0.00134 -0.00078

Re33 moved by -0.01500 0.00001 0.00000
Co1 -0.00446 -0.00381 -0.00730
Co2 -0.00363 -0.00206 -0.00712
Co3 -0.02625 -0.00312 0.00888
Co4 -0.00101 0.00033 -0.00080
Co5 -0.00056 -0.00077 0.00054
Co6 -0.00038 -0.00105 0.00123
Co7 0.00046 -0.00074 0.00200
Co8 -0.00234 0.00353 -0.00288
Re1 -0.00072 -0.00005 0.00791
Re2 0.00319 0.00298 0.00262
Re3 -0.00341 -0.00801 0.00181
Re4 0.01556 -0.00102 -0.00051
Re5 0.00141 -0.01001 -0.00499
Re6 -0.00876 0.00323 -0.00644
Re7 0.00520 -0.00285 0.00520
Re8 -0.01528 -0.00296 0.00573
Re9 -0.01419 -0.01525 0.00223
Re10 0.00067 0.00577 -0.00833
Re11 -0.00594 -0.00407 -0.00491
Re12 0.00184 -0.00217 -0.00567
Re13 -0.00452 0.00155 0.00257
Re14 0.00528 0.00100 0.00290
Re15 -0.00048 -0.00578 0.00505
Re16 0.00728 -0.00594 -0.00875
Re17 0.00250 -0.00529 -0.00401
Re18 -0.01216 0.00149 -0.00438
Re19 0.00213 -0.00331 0.00345
Re20 -0.01586 0.00840 0.00462
Re21 -0.01678 0.00002 0.00389
Re22 0.00203 0.00734 0.00343
Re23 -0.00384 -0.00102 -0.00063
Re24 0.00185 -0.00178 -0.00759
Re25 -0.00080 0.00131 0.00831
Re26 0.00348 0.00417 0.00184
Re27 -0.00401 -0.01019 0.01026
Re28 -0.00191 0.00148 0.00019
Re29 -0.02037 0.01172 0.02392
Re30 -0.00430 -0.00232 0.00708
Re31 -0.04313 -0.00723 -0.01520
Re32 -0.01537 -0.02255 0.00250
Re33 0.26535 -0.01578 0.00625
Re34 0.00046 0.00553 -0.00275
Re35 -0.00410 -0.00200 -0.00454
Re36 -0.00221 -0.00627 0.00195
Re37 -0.00303 0.00160 0.00523
Re38 0.00469 0.00296 0.00483
Re39 -0.00131 -0.00380 0.00268
Re40 0.00418 0.00254 -0.00206
Re41 -0.03695 0.00774 -0.04415
Re42 -0.01209 0.01716 -0.00681
Re43 -0.00291 0.01764 0.02083
Re44 -0.00642 0.01502 -0.00195
Re45 -0.01583 0.00335 0.00403
Re46 0.00077 0.00447 -0.00234
Re47 -0.00553 -0.00157 -0.00091
Re48 0.00135 0.00217 -0.00181
Au1 0.00104 -0.00042 0.00109
Au2 -0.00295 0.01831 -0.00754
Au3 0.00036 0.00014 0.00044
Au4 -0.00180 -0.00051 -0.00164
Au5 -0.00218 -0.00058 0.00043
Au6 -0.00222 0.00011 -0.00033
Au7 0.00031 -0.00031 0.00046
Au8 -0.00145 0.00150 -0.00002

Re33 moved by -0.00662 0.01346 0.00000
Co1 0.00278 0.00707 0.00603
Co2 -0.00035 0.00476 0.00436
Co3 -0.00312 0.00054 0.00531
Co4 -0.00424 0.00094 0.00012
Co5 -0.00097 0.00006 0.00160
Co6 -0.00016 -0.00067 0.00048
Co7 0.00028 0.00017 0.00165
Co8 -0.00022 0.00125 -0.00180
Re1 -0.00176 0.00060 0.00856
Re2 0.00350 0.00274 0.00213
Re3 -0.00066 -0.00366 0.00481
Re4 0.01316 0.00234 0.00361
Re5 0.00166 -0.00598 -0.00283
Re6 -0.00698 0.00500 -0.00471
Re7 0.00393 0.00078 0.00450
Re8 -0.00105 0.02093 -0.00016
Re9 0.00288 0.01249 0.00564
Re10 -0.00211 0.00153 -0.00974
Re11 -0.00587 -0.00258 -0.00331
Re12 0.00454 0.00139 -0.00035
Re13 -0.00338 0.00114 0.00305
Re14 0.00381 0.00034 0.00289
Re15 -0.00155 -0.00448 0.00433
Re16 0.01265 -0.00599 -0.00421
Re17 0.00577 -0.00378 -0.00219
Re18 -0.01870 0.00118 -0.00459
Re19 0.00598 -0.00339 0.00303
Re20 -0.01238 0.00527 0.00444
Re21 -0.01696 0.00376 0.00323
Re22 -0.00065 0.00283 0.00289
Re23 -0.00222 0.00039 0.00112
Re24 0.00094 -0.00072 -0.00554
Re25 -0.00122 0.00276 0.00516
Re26 0.00217 0.00307 0.00006
Re27 0.00226 -0.00014 -0.00688
Re28 0.00234 0.00405 -0.00233
Re29 -0.00999 0.01630 0.02353
Re30 0.00437 0.01085 -0.02157
Re31 -0.00472 -0.00384 -0.00923
Re32 0.01921 0.03381 -0.00234
Re33 0.12629 -0.31032 0.03816
Re34 0.00069 0.00616 -0.00326
Re35 -0.00441 0.00025 -0.00553
Re36 0.00272 0.00377 -0.00632
Re37 -0.00175 0.00197 0.00273
Re38 0.00470 0.00108 0.00484
Re39 0.00001 -0.00373 0.00261
Re40 0.00427 0.01025 -0.00354
Re41 -0.04073 0.01684 -0.04272
Re42 -0.00880 0.01097 -0.00800
Re43 -0.02127 0.06119 0.03021
Re44 -0.01047 0.01801 -0.00398
Re45 -0.01391 0.00719 0.00277
Re46 0.00067 0.00462 -0.00291
Re47 -0.00296 -0.00171 -0.00160
Re48 0.00331 0.00047 -0.00138
Au1 0.00104 -0.00048 0.00096
Au2 -0.02563 0.05874 -0.02022
Au3 -0.00001 0.00026 0.00028
Au4 -0.00312 -0.00074 -0.00129
Au5 -0.00087 0.00190 -0.00249
Au6 -0.00213 -0.00004 -0.00012
Au7 0.00059 -0.00016 -0.00024
Au8 -0.00119 0.00038 0.00029

Re33 moved by 0.00662 -0.01346 0.00000
Co1 -0.00255 -0.00456 -0.00747
Co2 -0.00164 -0.00272 -0.00622
Co3 0.00354 -0.00271 -0.00227
Co4 0.00421 0.00122 -0.00321
Co5 0.00084 -0.00244 0.00002
Co6 0.00225 -0.00138 0.00139
Co7 0.00206 -0.00070 0.00073
Co8 -0.00211 -0.00077 -0.00055
Re1 0.00245 -0.00310 0.00396
Re2 0.00162 0.00305 0.00301
Re3 -0.00407 -0.00624 0.00083
Re4 -0.00864 0.00561 -0.00909
Re5 -0.00662 0.00028 -0.00227
Re6 0.00645 -0.00675 -0.00610
Re7 -0.00612 0.00059 0.00203
Re8 0.00568 -0.01445 0.00524
Re9 -0.00707 -0.01948 0.00052
Re10 0.00626 0.00544 0.00363
Re11 0.00085 -0.00438 -0.00123
Re12 -0.00231 -0.00041 -0.00658
Re13 -0.00074 0.00003 0.00837
Re14 0.00193 0.00390 0.00322
Re15 -0.00167 -0.00288 0.00314
Re16 -0.00928 0.01325 -0.00315
Re17 -0.01021 -0.00205 -0.00476
Re18 0.02250 -0.00219 -0.00682
Re19 -0.00702 0.00279 0.00625
Re20 0.01675 0.00102 -0.00088
Re21 0.01155 -0.01049 0.00140
Re22 0.00544 0.00359 -0.00693
Re23 -0.00232 -0.00668 -0.00482
Re24 0.00009 0.00133 -0.00384
Re25 0.00169 -0.00089 0.00553
Re26 0.00221 0.00646 0.00224
Re27 -0.00684 -0.00777 0.01244
Re28 0.00256 0.00589 -0.00335
Re29 0.00393 -0.02495 -0.02455
Re30 -0.00523 -0.00833 0.00935
Re31 0.00151 0.00300 0.01588
Re32 -0.01544 -0.02802 0.00687
Re33 -0.12983 0.30086 -0.03311
Re34 0.00346 0.00348 -0.00170
Re35 -0.00009 -0.00585 0.00028
Re36 -0.00064 -0.00462 -0.00029
Re37 0.00058 -0.00116 0.00821
Re38 -0.00011 0.00468 0.00210
Re39 -0.00417 -0.00396 0.00395
Re40 -0.00007 -0.00302 -0.00282
Re41 0.03753 -0.02213 0.03873
Re42 0.00993 -0.01181 -0.00286
Re43 0.02218 -0.06717 -0.02385
Re44 0.01461 -0.01172 0.00810
Re45 0.00927 -0.01375 0.00122
Re46 0.00435 0.00241 -0.00166
Re47 -0.00100 -0.00471 -0.00232
Re48 -0.00187 0.00095 -0.00707
Au1 0.00097 -0.00009 0.00092
Au2 0.02850 -0.05542 0.01895
Au3 0.00025 -0.00004 0.00127
Au4 0.00295 0.00049 -0.00027
Au5 -0.00114 -0.00137 0.00065
Au6 -0.00276 0.00115 -0.00032
Au7 0.00222 0.00004 0.00106
Au8 -0.00159 -0.00028 -0.00107

Re33 moved by -0.00393 -0.00635 0.01301
Co1 0.00157 0.00308 0.00932
Co2 0.00338 0.00784 0.01928
Co3 -0.01975 -0.00105 0.01193
Co4 0.00088 0.00079 -0.00131
Co5 0.00001 -0.00251 0.00019
Co6 0.00110 -0.00100 0.00124
Co7 0.00120 -0.00073 0.00127
Co8 -0.00224 0.00091 -0.00116
Re1 0.00050 -0.00038 0.00714
Re2 0.00292 0.00385 0.00727
Re3 -0.00247 -0.00555 0.00733
Re4 0.00268 0.00647 -0.00568
Re5 -0.00337 -0.00622 -0.00310
Re6 0.00003 -0.00041 -0.00439
Re7 0.00121 -0.00067 0.00342
Re8 -0.00365 -0.00710 0.00676
Re9 -0.01099 -0.01813 0.00375
Re10 0.00691 0.00393 -0.00192
Re11 -0.00099 -0.00476 -0.00177
Re12 -0.00011 -0.00087 -0.00532
Re13 -0.00143 0.00106 0.00697
Re14 0.00366 0.00217 0.00198
Re15 -0.00018 -0.00488 0.00505
Re16 0.00372 0.00555 -0.00596
Re17 -0.00540 -0.00433 -0.00423
Re18 -0.00015 0.00103 -0.00634
Re19 -0.00291 0.00130 0.00477
Re20 0.00470 0.00410 -0.00084
Re21 -0.00146 -0.00623 0.00523
Re22 -0.00031 0.00813 -0.00102
Re23 -0.00407 -0.00210 -0.00148
Re24 0.00119 -0.00051 -0.00612
Re25 0.00059 -0.00049 0.00975
Re26 0.00297 0.00578 0.00683
Re27 -0.01076 -0.01615 0.03272
Re28 -0.00097 0.00397 0.00014
Re29 -0.03434 0.01058 0.02330
Re30 -0.01794 -0.03101 0.05168
Re31 -0.00906 -0.00168 0.01127
Re32 -0.01391 -0.02352 0.00196
Re33 0.06008 0.16720 -0.26823
Re34 0.00219 0.00391 -0.00213
Re35 -0.00156 -0.00580 -0.00063
Re36 -0.00897 -0.01861 0.01803
Re37 -0.00147 -0.00060 0.00891
Re38 0.00117 0.00392 0.00182
Re39 -0.00349 -0.00349 0.00401
Re40 0.00234 -0.00278 -0.00097
Re41 0.03602 -0.02945 0.03362
Re42 0.00357 -0.00292 -0.00605
Re43 0.00291 -0.00648 0.01039
Re44 0.00049 0.00645 0.00201
Re45 -0.00352 -0.00694 0.00370
Re46 0.00223 0.00342 -0.00203
Re47 -0.00575 -0.00332 -0.00017
Re48 0.00002 0.00182 -0.00454
Au1 0.00085 -0.00009 0.00105
Au2 0.02207 -0.03625 0.01082
Au3 0.00061 0.00018 0.00111
Au4 0.00302 -0.00001 -0.00120
Au5 -0.00258 -0.00260 0.00108
Au6 -0.00228 0.00105 -0.00078
Au7 0.00131 -0.00055 0.00125
Au8 -0.00197 0.00164 -0.00101

Re33 moved by 0.00393 0.00635 -0.01301
Co1 -0.00138 -0.00064 -0.01062
Co2 -0.00574 -0.00630 -0.02165
Co3 0.02033 -0.00102 -0.00891
Co4 -0.00106 0.00134 -0.00173
Co5 -0.00026 0.00021 0.00155
Co6 0.00087 -0.00109 0.00060
Co7 0.00113 0.00012 0.00110
Co8 -0.00006 -0.00047 -0.00119
Re1 0.00015 -0.00212 0.00533
Re2 0.00211 0.00185 -0.00263
Re3 -0.00228 -0.00435 -0.00172
Re4 0.00190 0.00153 0.00012
Re5 -0.00173 0.00043 -0.00201
Re6 -0.00054 -0.00147 -0.00630
Re7 -0.00341 0.00193 0.00318
Re8 0.00847 0.01349 -0.00157
Re9 0.00694 0.01131 0.00246
Re10 -0.00289 0.00324 -0.00419
Re11 -0.00413 -0.00215 -0.00270
Re12 0.00248 0.00204 -0.00151
Re13 -0.00259 -0.00002 0.00445
Re14 0.00202 0.00210 0.00420
Re15 -0.00318 -0.00252 0.00237
Re16 -0.00035 0.00183 -0.00148
Re17 0.00082 -0.00146 -0.00274
Re18 0.00421 -0.00206 -0.00501
Re19 0.00187 -0.00184 0.00455
Re20 -0.00021 0.00216 0.00438
Re21 -0.00350 -0.00079 -0.00066
Re22 0.00523 -0.00201 -0.00296
Re23 -0.00035 -0.00408 -0.00203
Re24 -0.00012 0.00110 -0.00328
Re25 -0.00006 0.00241 0.00094
Re26 0.00138 0.00368 -0.00427
Re27 0.00627 0.00841 -0.02780
Re28 0.00539 0.00591 -0.00563
Re29 0.02848 -0.01910 -0.02496
Re30 0.01549 0.03112 -0.05817
Re31 0.00662 0.00073 -0.00446
Re32 0.01790 0.02869 0.00235
Re33 -0.06297 -0.17576 0.26954
Re34 0.00194 0.00574 -0.00282
Re35 -0.00290 0.00021 -0.00462
Re36 0.01221 0.01892 -0.02739
Re37 0.00041 0.00141 0.00198
Re38 0.00348 0.00177 0.00516
Re39 -0.00069 -0.00422 0.00253
Re40 0.00196 0.01013 -0.00557
Re41 -0.03992 0.02416 -0.03884
Re42 -0.00236 0.00209 -0.00477
Re43 -0.00414 0.00495 -0.00211
Re44 0.00349 0.00001 0.00189
Re45 -0.00134 0.00063 0.00030
Re46 0.00287 0.00356 -0.00254
Re47 0.00194 -0.00305 -0.00383
Re48 0.00142 -0.00033 -0.00400
Au1 0.00115 -0.00049 0.00081
Au2 -0.01790 0.03619 -0.01040
Au3 -0.00040 0.00005 0.00043
Au4 -0.00316 -0.00021 -0.00041
Au5 0.00048 0.00301 -0.00292
Au6 -0.00257 0.00015 0.00031
Au7 0.00160 0.00041 -0.00031
Au8 -0.00084 -0.00148 0.00019

Re37 moved by 0.01500 -0.00001 0.00000
Co1 -0.00096 0.00143 -0.00061
Co2 0.00056 0.00072 -0.00111
Co3 0.00078 -0.00224 0.00155
Co4 0.00127 -0.00074 -0.00185
Co5 0.00010 -0.00046 0.00068
Co6 0.00002 -0.00077 0.00082
Co7 0.00097 0.00011 0.00139
Co8 0.00045 0.00033 -0.00107
Re1 0.01459 -0.01151 0.00938
Re2 0.05149 0.02177 -0.00627
Re3 -0.00487 0.00134 0.00271
Re4 0.00123 0.00594 -0.00331
Re5 -0.00397 -0.00165 -0.00213
Re6 0.00838 -0.00076 -0.00275
Re7 -0.00190 0.00124 0.00364
Re8 0.00374 0.00121 0.00234
Re9 0.00037 -0.00368 0.00584
Re10 0.01649 -0.01281 -0.00992
Re11 0.01284 -0.01967 0.00471
Re12 -0.00998 0.00948 -0.00430
Re13 0.00593 0.00111 0.00562
Re14 0.00006 -0.01154 0.00650
Re15 -0.00865 0.00003 0.00565
Re16 0.00082 0.00679 -0.00275
Re17 0.00203 -0.00257 -0.00561
Re18 -0.00016 -0.00530 -0.00636
Re19 0.00187 0.00486 0.01228
Re20 0.00449 0.00336 0.00260
Re21 -0.00195 -0.00499 0.00109
Re22 0.01051 0.00532 -0.01421
Re23 0.00697 -0.00538 -0.00416
Re24 -0.00982 0.00900 -0.00400
Re25 0.01459 -0.00885 0.00155
Re26 -0.00432 0.00875 -0.00085
Re27 -0.00326 -0.01686 0.00062
Re28 0.00094 0.00592 -0.00200
Re29 -0.00365 -0.00361 -0.00218
Re30 -0.00301 -0.00321 -0.00561
Re31 -0.00205 0.00114 0.00314
Re32 0.00342 0.00186 0.00333
Re33 0.00040 -0.00485 0.00212
Re34 0.01482 0.00064 0.00273
Re35 0.00926 -0.00708 -0.00757
Re36 0.00089 0.00087 -0.00933
Re37 -0.32545 -0.03538 0.00611
Re38 0.00062 0.00934 0.00483
Re39 0.05445 0.01274 0.01493
Re40 0.00529 0.00405 -0.00254
Re41 -0.00347 0.00045 -0.00434
Re42 0.00974 -0.00033 -0.00868
Re43 0.00143 0.00484 -0.00235
Re44 0.00371 0.00331 -0.00076
Re45 -0.00089 -0.00430 0.00332
Re46 0.01176 0.00009 -0.00086
Re47 0.00453 0.00176 0.01207
Re48 -0.00112 0.00181 -0.00170
Au1 0.00311 0.00018 0.00051
Au2 0.00196 -0.00078 0.00066
Au3 0.02304 0.03854 0.00161
Au4 -0.00040 -0.00009 -0.00085
Au5 0.02839 -0.01801 0.02656
Au6 -0.00225 -0.00052 -0.00008
Au7 0.02359 0.03837 -0.00010
Au8 0.03024 -0.02073 -0.03066

Re37 moved by -0.01500 0.00001 0.00000
Co1 0.00117 0.00097 -0.00101
Co2 -0.00257 0.00132 -0.00088
Co3 -0.00074 0.00014 0.00154
Co4 -0.00135 0.00290 -0.00126
Co5 -0.00029 -0.00196 0.00100
Co6 0.00199 -0.00131 0.00108
Co7 0.00140 -0.00063 0.00098
Co8 -0.00279 0.00024 -0.00142
Re1 -0.01359 0.00887 0.00304
Re2 -0.05101 -0.01631 0.01284
Re3 -0.00013 -0.01126 0.00297
Re4 0.00343 0.00195 -0.00222
Re5 -0.00115 -0.00409 -0.00302
Re6 -0.00897 -0.00115 -0.00800
Re7 -0.00030 -0.00004 0.00296
Re8 0.00074 0.00454 0.00287
Re9 -0.00466 -0.00342 0.00022
Re10 -0.01254 0.02018 0.00396
Re11 -0.01768 0.01253 -0.00908
Re12 0.01218 -0.00838 -0.00254
Re13 -0.01005 -0.00001 0.00576
Re14 0.00577 0.01492 -0.00006
Re15 0.00526 -0.00720 0.00161
Re16 0.00244 0.00050 -0.00474
Re17 -0.00651 -0.00299 -0.00144
Re18 0.00421 0.00421 -0.00491
Re19 -0.00292 -0.00543 -0.00300
Re20 -0.00003 0.00283 0.00100
Re21 -0.00303 -0.00203 0.00353
Re22 -0.00528 0.00088 0.01031
Re23 -0.01141 -0.00101 0.00056
Re24 0.01101 -0.00854 -0.00528
Re25 -0.01435 0.01086 0.00917
Re26 0.00883 0.00061 0.00309
Re27 -0.00153 0.00997 0.00517
Re28 0.00381 0.00401 -0.00362
Re29 -0.00067 -0.00592 -0.00020
Re30 0.00231 0.00575 -0.00669
Re31 -0.00022 -0.00214 0.00368
Re32 0.00158 0.00506 0.00123
Re33 -0.00458 -0.00471 0.00285
Re34 -0.01060 0.00901 -0.00771
Re35 -0.01370 0.00129 0.00239
Re36 0.00127 -0.00200 0.00284
Re37 0.32427 0.03621 0.00507
Re38 0.00417 -0.00359 0.00221
Re39 -0.05394 -0.02020 -0.00686
Re40 -0.00119 0.00347 -0.00411
Re41 -0.00222 -0.00465 -0.00188
Re42 -0.00858 -0.00047 -0.00223
Re43 -0.00281 -0.00631 0.01070
Re44 0.00030 0.00313 0.00462
Re45 -0.00392 -0.00210 0.00070
Re46 -0.00670 0.00706 -0.00376
Re47 -0.00889 -0.00803 -0.01590
Re48 0.00254 -0.00043 -0.00668
Au1 -0.00111 -0.00075 0.00122
Au2 0.00296 -0.00027 -0.00022
Au3 -0.02329 -0.03972 -0.00006
Au4 0.00017 -0.00016 -0.00071
Au5 -0.03193 0.01972 -0.03020
Au6 -0.00267 0.00154 -0.00037
Au7 -0.02032 -0.03707 0.00084
Au8 -0.03154 0.01963 0.02804

Re37 moved by -0.00662 0.01346 0.00000
Co1 0.00070 0.00040 -0.00099
Co2 -0.00234 0.00210 -0.00133
Co3 -0.00145 -0.00113 0.00154
Co4 -0.00099 0.00252 -0.00167
Co5 -0.00249 0.00014 0.00083
Co6 0.00146 -0.00193 0.00083
Co7 0.00163 0.00003 0.00103
Co8 -0.00294 0.00102 -0.00060
Re1 -0.01346 0.00855 0.00327
Re2 -0.01288 -0.00548 0.00662
Re3 0.00370 -0.00921 0.00413
Re4 0.00407 0.00324 -0.00178
Re5 -0.00075 -0.00370 -0.00357
Re6 -0.00380 -0.00570 -0.00542
Re7 0.00090 0.00046 0.00371
Re8 0.00134 0.00524 0.00350
Re9 -0.00415 -0.00286 0.00139
Re10 -0.00656 0.01309 0.00187
Re11 -0.01178 0.00542 -0.00776
Re12 0.01432 -0.00552 -0.00255
Re13 -0.00486 0.00801 0.00560
Re14 0.00296 0.04458 -0.00399
Re15 0.00479 -0.00301 0.00239
Re16 0.00393 0.00402 -0.00219
Re17 -0.00349 0.00011 -0.00450
Re18 -0.00197 0.00695 -0.00293
Re19 0.00383 0.00358 0.01200
Re20 0.00055 0.00488 0.00177
Re21 -0.00339 -0.00187 0.00433
Re22 0.00078 0.01136 -0.01412
Re23 -0.00914 0.00330 -0.00278
Re24 0.01272 -0.00553 -0.00551
Re25 -0.01407 0.01062 0.00883
Re26 0.00900 0.00567 0.00180
Re27 -0.00584 0.04318 0.01268
Re28 0.00487 0.00407 -0.00340
Re29 0.00054 -0.00553 -0.00023
Re30 -0.00346 0.00940 -0.01022
Re31 0.00005 -0.00128 0.00375
Re32 0.00176 0.00576 0.00034
Re33 -0.00426 -0.00375 0.00177
Re34 -0.01917 0.01021 -0.01032
Re35 -0.02397 0.00284 0.00479
Re36 0.00208 -0.00190 0.00209
Re37 0.11061 -0.28600 0.00164
Re38 0.00837 -0.00150 0.00231
Re39 -0.01712 -0.01072 -0.00116
Re40 0.00044 0.00789 -0.00239
Re41 -0.00033 -0.00093 -0.00434
Re42 -0.00343 -0.00505 -0.00532
Re43 0.00331 0.00351 -0.00359
Re44 0.00041 0.00293 0.00374
Re45 -0.00341 -0.00101 0.00078
Re46 -0.00421 0.00966 -0.00072
Re47 -0.00314 0.00648 0.01060
Re48 0.00372 0.00061 -0.00692
Au1 0.00033 -0.00056 0.00115
Au2 0.00249 -0.00107 -0.00028
Au3 0.02439 0.03631 0.00189
Au4 -0.00004 -0.00038 -0.00075
Au5 -0.03195 0.01952 -0.03066
Au6 -0.00287 0.00233 0.00071
Au7 0.02578 0.03566 -0.00037
Au8 -0.03213 0.01996 0.02873

Re37 moved by 0.00662 -0.01346 0.00000
Co1 -0.00049 0.00199 -0.00063
Co2 0.00042 -0.00005 -0.00057
Co3 0.00150 -0.00099 0.00156
Co4 0.00095 -0.00044 -0.00150
Co5 0.00230 -0.00254 0.00064
Co6 0.00055 -0.00015 0.00108
Co7 0.00073 -0.00056 0.00133
Co8 0.00051 -0.00047 -0.00181
Re1 0.01446 -0.01120 0.00912
Re2 0.01702 0.01106 -0.00115
Re3 -0.00838 -0.00078 0.00138
Re4 0.00057 0.00463 -0.00374
Re5 -0.00438 -0.00203 -0.00155
Re6 0.00326 0.00378 -0.00523
Re7 -0.00313 0.00073 0.00281
Re8 0.00307 0.00050 0.00171
Re9 -0.00010 -0.00416 0.00480
Re10 0.01077 -0.00588 -0.00805
Re11 0.00673 -0.01242 0.00322
Re12 -0.01216 0.00666 -0.00428
Re13 0.00074 -0.00692 0.00579
Re14 0.00421 -0.04410 0.01133
Re15 -0.00808 -0.00454 0.00512
Re16 -0.00066 0.00330 -0.00529
Re17 -0.00098 -0.00576 -0.00260
Re18 0.00605 -0.00808 -0.00845
Re19 -0.00491 -0.00411 -0.00272
Re20 0.00391 0.00134 0.00183
Re21 -0.00165 -0.00516 0.00018
Re22 0.00382 -0.00473 0.01017
Re23 0.00462 -0.00957 -0.00086
Re24 -0.01150 0.00599 -0.00377
Re25 0.01434 -0.00863 0.00190
Re26 -0.00461 0.00406 0.00065
Re27 -0.00044 -0.04715 -0.00605
Re28 -0.00012 0.00589 -0.00226
Re29 -0.00485 -0.00403 -0.00213
Re30 0.00274 -0.00684 -0.00221
Re31 -0.00233 0.00024 0.00313
Re32 0.00327 0.00119 0.00410
Re33 0.00012 -0.00586 0.00319
Re34 0.02370 -0.00070 0.00553
Re35 0.01921 -0.00845 -0.00976
Re36 0.00002 0.00066 -0.00860
Re37 -0.11164 0.28659 0.01019
Re38 -0.00392 0.00731 0.00456
Re39 0.01384 0.00324 0.00807
Re40 0.00363 -0.00032 -0.00429
Re41 -0.00536 -0.00328 -0.00185
Re42 0.00453 0.00429 -0.00549
Re43 -0.00469 -0.00501 0.01196
Re44 0.00363 0.00342 0.00025
Re45 -0.00137 -0.00535 0.00324
Re46 0.00938 -0.00261 -0.00393
Re47 -0.00058 -0.01317 -0.01455
Re48 -0.00233 0.00084 -0.00144
Au1 0.00168 0.00000 0.00071
Au2 0.00243 0.00002 0.00070
Au3 -0.02518 -0.03709 -0.00036
Au4 -0.00019 0.00014 -0.00081
Au5 0.02829 -0.01814 0.02706
Au6 -0.00206 -0.00119 -0.00115
Au7 -0.02195 -0.03474 0.00110
Au8 0.03102 -0.02066 -0.03132

Re37 moved by -0.00393 -0.00635 0.01301
Co1 -0.00016 0.00171 -0.00072
Co2 -0.00070 0.00153 0.00012
Co3 0.00037 0.00014 0.00418
Co4 0.00015 0.00190 -0.00079
Co5 0.00076 -0.00236 -0.00055
Co6 0.00107 -0.00071 0.00052
Co7 0.00103 -0.00044 0.00076
Co8 -0.00169 -0.00092 -0.00086
Re1 -0.00316 0.00183 0.00683
Re2 -0.04104 0.00267 0.02046
Re3 -0.00359 -0.00655 0.00233
Re4 0.00093 0.00390 -0.00304
Re5 -0.00125 -0.00417 -0.00313
Re6 -0.00082 0.00205 -0.00918
Re7 -0.00165 0.00054 0.00451
Re8 0.00484 0.00420 0.00556
Re9 -0.00024 -0.00338 0.00490
Re10 -0.00179 0.00642 -0.00380
Re11 -0.00417 0.00037 -0.00484
Re12 -0.00081 -0.00012 -0.00345
Re13 -0.00375 -0.00354 0.00656
Re14 0.01837 -0.02894 0.01846
Re15 -0.00214 -0.00516 0.00357
Re16 0.00004 0.00161 -0.00363
Re17 -0.00597 -0.00884 -0.00712
Re18 0.00476 0.00096 -0.00870
Re19 0.00202 0.00405 0.01991
Re20 0.00183 0.00540 0.00320
Re21 -0.00351 -0.00198 0.00364
Re22 -0.01365 -0.02512 0.05079
Re23 -0.00368 -0.00551 0.00100
Re24 0.00100 -0.00230 -0.00447
Re25 0.00332 -0.00171 0.00607
Re26 0.00249 0.00161 0.00196
Re27 -0.01263 -0.00108 0.01261
Re28 0.00340 0.00432 -0.00338
Re29 -0.00370 -0.00484 -0.00159
Re30 0.00226 -0.00259 -0.00609
Re31 -0.00114 -0.00094 0.00486
Re32 0.00283 0.00155 0.00406
Re33 -0.00203 -0.00782 0.00521
Re34 0.00741 0.00229 -0.00240
Re35 0.00191 -0.00243 -0.00505
Re36 -0.00312 0.00010 0.00465
Re37 0.10091 0.14923 -0.24406
Re38 0.00012 0.00282 0.00337
Re39 0.00558 -0.01424 0.01444
Re40 0.00408 0.00501 -0.00866
Re41 -0.00365 -0.00297 -0.00120
Re42 -0.00461 0.00043 -0.00592
Re43 -0.00885 -0.01412 0.03297
Re44 -0.00017 0.00383 0.00468
Re45 -0.00525 -0.00517 0.00406
Re46 0.00108 0.00268 -0.00232
Re47 0.00960 0.01492 0.02962
Re48 0.00194 -0.00134 0.00133
Au1 0.00043 -0.00027 0.00045
Au2 0.00288 -0.00024 -0.00062
Au3 -0.01919 -0.02967 -0.00126
Au4 0.00030 -0.00024 -0.00044
Au5 0.02963 -0.01908 0.02391
Au6 -0.00282 0.00013 0.00033
Au7 -0.02351 -0.03945 0.00075
Au8 -0.03289 0.02005 0.02463

Re37 moved by 0.00393 0.00635 -0.01301
Co1 0.00035 0.00068 -0.00086
Co2 -0.00136 0.00048 -0.00200
Co3 -0.00028 -0.00222 -0.00097
Co4 -0.00019 0.00011 -0.00233
Co5 -0.00087 -0.00010 0.00218
Co6 0.00089 -0.00131 0.00133
Co7 0.00134 -0.00009 0.00157
Co8 -0.00060 0.00150 -0.00156
Re1 0.00381 -0.00423 0.00549
Re2 0.04438 0.00346 -0.01514
Re3 -0.00130 -0.00336 0.00333
Re4 0.00378 0.00401 -0.00254
Re5 -0.00391 -0.00161 -0.00199
Re6 0.00020 -0.00391 -0.00149
Re7 -0.00051 0.00066 0.00211
Re8 -0.00046 0.00152 -0.00041
Re9 -0.00406 -0.00371 0.00115
Re10 0.00597 0.00066 -0.00233
Re11 -0.00087 -0.00728 0.00034
Re12 0.00302 0.00116 -0.00346
Re13 -0.00034 0.00465 0.00477
Re14 -0.01179 0.03204 -0.01221
Re15 -0.00112 -0.00228 0.00388
Re16 0.00325 0.00571 -0.00369
Re17 0.00147 0.00319 -0.00019
Re18 -0.00062 -0.00212 -0.00260
Re19 -0.00323 -0.00478 -0.01086
Re20 0.00262 0.00078 0.00034
Re21 -0.00148 -0.00508 0.00089
Re22 0.01686 0.02869 -0.04940
Re23 -0.00086 -0.00086 -0.00445
Re24 0.00021 0.00278 -0.00489
Re25 -0.00272 0.00354 0.00453
Re26 0.00192 0.00792 0.00046
Re27 0.00794 -0.00660 -0.00716
Re28 0.00131 0.00570 -0.00229
Re29 -0.00063 -0.00475 -0.00082
Re30 -0.00308 0.00515 -0.00617
Re31 -0.00117 -0.00007 0.00206
Re32 0.00217 0.00539 0.00038
Re33 -0.00213 -0.00178 -0.00036
Re34 -0.00326 0.00729 -0.00256
Re35 -0.00639 -0.00324 -0.00009
Re36 0.00509 -0.00111 -0.01096
Re37 -0.10084 -0.14701 0.25146
Re38 0.00450 0.00295 0.00363
Re39 -0.00962 0.00653 -0.00783
Re40 0.00034 0.00319 0.00061
Re41 -0.00185 -0.00100 -0.00508
Re42 0.00586 -0.00132 -0.00487
Re43 0.00764 0.01291 -0.02499
Re44 0.00419 0.00252 -0.00085
Re45 0.00044 -0.00118 -0.00016
Re46 0.00388 0.00425 -0.00240
Re47 -0.01296 -0.02017 -0.03225
Re48 -0.00033 0.00262 -0.00949
Au1 0.00154 -0.00029 0.00137
Au2 0.00209 -0.00085 0.00102
Au3 0.01885 0.02903 0.00256
Au4 -0.00053 0.00001 -0.00111
Au5 -0.03280 0.02025 -0.02639
Au6 -0.00211 0.00097 -0.00077
Au7 0.02720 0.04079 0.00058
Au8 0.03115 -0.02080 -0.02604

Re39 moved by 0.01500 -0.00001 0.00000
Co1 0.00085 0.00194 -0.00172
Co2 -0.00045 0.00244 -0.00162
Co3 0.00125 -0.00191 0.00137
Co4 0.00110 0.00179 -0.00259
Co5 0.00011 -0.00185 -0.00038
Co6 0.00254 -0.00121 0.00208
Co7 0.00137 -0.00077 0.00066
Co8 0.00420 0.00711 0.01018
Re1 -0.00303 -0.00458 -0.00806
Re2 0.02182 -0.00431 -0.00411
Re3 0.01126 -0.01498 0.00421
Re4 0.00172 -0.00051 -0.00850
Re5 0.00074 -0.00324 -0.00530
Re6 -0.00155 -0.00023 -0.00689
Re7 0.00134 -0.00020 0.00358
Re8 0.00052 0.00462 0.00410
Re9 -0.00328 -0.00418 0.00341
Re10 -0.00491 0.01386 0.00355
Re11 0.01788 -0.00448 0.02540
Re12 0.01240 -0.01697 -0.00309
Re13 -0.00863 0.00518 0.00478
Re14 0.02344 0.02474 0.00373
Re15 0.01212 0.00884 0.00369
Re16 0.00376 0.00210 -0.00374
Re17 0.00072 -0.00242 -0.00217
Re18 0.00149 0.00281 -0.00517
Re19 0.00084 -0.00141 0.00303
Re20 0.00055 0.00415 0.00015
Re21 -0.00199 -0.00065 0.00370
Re22 0.00540 0.00650 -0.00552
Re23 -0.00550 0.00381 -0.00081
Re24 0.00932 -0.00433 -0.00419
Re25 -0.00254 0.00676 0.00613
Re26 0.01093 -0.00738 0.00704
Re27 0.01251 -0.00966 0.00096
Re28 0.00390 0.00342 -0.00257
Re29 -0.00097 -0.00587 -0.00147
Re30 -0.00201 0.00293 -0.00407
Re31 0.00228 -0.00148 0.00734
Re32 -0.00022 0.00323 0.00146
Re33 -0.00290 -0.00287 0.00155
Re34 -0.00002 0.00623 -0.00224
Re35 -0.00696 -0.00043 -0.00198
Re36 0.01556 -0.00358 -0.00367
Re37 0.05119 0.00977 0.03437
Re38 0.01734 0.00100 0.00063
Re39 -0.31990 -0.00331 0.01359
Re40 0.00443 0.00042 0.00253
Re41 -0.00141 -0.00292 -0.00198
Re42 0.00386 -0.00054 -0.00242
Re43 0.00118 -0.00050 0.00089
Re44 0.00178 0.00327 0.00334
Re45 -0.00027 0.00242 -0.00487
Re46 -0.01133 0.00838 -0.00352
Re47 0.02406 -0.02508 -0.03776
Re48 0.00672 0.00716 -0.02175
Au1 0.07469 0.00290 -0.02402
Au2 0.00239 -0.00068 0.00003
Au3 0.00099 -0.00037 0.00130
Au4 -0.00006 0.00022 -0.00059
Au5 0.00082 -0.00159 0.00036
Au6 -0.00254 -0.00149 -0.00023
Au7 0.00696 -0.01784 0.00685
Au8 0.00214 0.00584 0.01102

Re39 moved by -0.01500 0.00001 0.00000
Co1 -0.00072 0.00044 0.00016
Co2 -0.00163 -0.00034 -0.00032
Co3 -0.00115 -0.00022 0.00174
Co4 -0.00113 0.00033 -0.00049
Co5 -0.00029 -0.00049 0.00195
Co6 -0.00056 -0.00076 -0.00025
Co7 0.00096 0.00024 0.00175
Co8 -0.00661 -0.00654 -0.01250
Re1 0.00412 0.00120 0.02013
Re2 -0.01680 0.01004 0.00929
Re3 -0.01568 0.00490 0.00142
Re4 0.00280 0.00837 0.00293
Re5 -0.00568 -0.00254 0.00019
Re6 0.00111 -0.00168 -0.00387
Re7 -0.00348 0.00127 0.00293
Re8 0.00391 0.00111 0.00104
Re9 -0.00098 -0.00287 0.00269
Re10 0.00913 -0.00673 -0.00955
Re11 -0.02134 -0.00343 -0.02840
Re12 -0.00992 0.01765 -0.00382
Re13 0.00442 -0.00406 0.00659
Re14 -0.01818 -0.02181 0.00243
Re15 -0.01528 -0.01612 0.00374
Re16 -0.00043 0.00526 -0.00362
Re17 -0.00529 -0.00337 -0.00482
Re18 0.00259 -0.00390 -0.00626
Re19 -0.00186 0.00087 0.00627
Re20 0.00389 0.00209 0.00333
Re21 -0.00304 -0.00635 0.00076
Re22 -0.00106 -0.00023 0.00170
Re23 0.00092 -0.00997 -0.00274
Re24 -0.00806 0.00490 -0.00514
Re25 0.00322 -0.00478 0.00453
Re26 -0.00651 0.01689 -0.00466
Re27 -0.01732 0.00193 0.00460
Re28 0.00093 0.00649 -0.00303
Re29 -0.00349 -0.00359 -0.00095
Re30 0.00121 -0.00034 -0.00833
Re31 -0.00453 0.00044 -0.00029
Re32 0.00527 0.00371 0.00300
Re33 -0.00130 -0.00674 0.00338
Re34 0.00420 0.00346 -0.00275
Re35 0.00254 -0.00517 -0.00320
Re36 -0.01340 0.00239 -0.00297
Re37 -0.05720 -0.00901 -0.02515
Re38 -0.01240 0.00509 0.00606
Re39 0.31579 -0.00412 -0.00586
Re40 -0.00017 0.00720 -0.00908
Re41 -0.00436 -0.00137 -0.00422
Re42 -0.00263 -0.00018 -0.00852
Re43 -0.00252 -0.00094 0.00760
Re44 0.00218 0.00317 0.00062
Re45 -0.00453 -0.00869 0.00879
Re46 0.01626 -0.00133 -0.00096
Re47 -0.03003 0.02005 0.03581
Re48 -0.00534 -0.00593 0.01361
Au1 -0.06785 -0.00329 0.02396
Au2 0.00254 -0.00038 0.00041
Au3 -0.00079 0.00059 0.00015
Au4 -0.00014 -0.00042 -0.00098
Au5 -0.00288 0.00224 -0.00227
Au6 -0.00241 0.00260 -0.00021
Au7 -0.00416 0.01860 -0.00647
Au8 -0.00485 -0.00583 -0.01189

Re39 moved by -0.00662 0.01346 0.00000
Co1 -0.00283 0.00037 0.00080
Co2 -0.00322 -0.00096 0.00002
Co3 -0.00121 -0.00002 0.00232
Co4 -0.00069 0.00228 -0.00224
Co5 -0.00033 -0.00024 0.00131
Co6 -0.00016 -0.00032 -0.00003
Co7 0.00111 -0.00030 0.00124
Co8 0.00241 0.00650 0.00922
Re1 -0.00923 0.03490 0.02675
Re2 -0.01208 0.00711 0.00754
Re3 -0.01242 0.00535 0.00185
Re4 -0.00112 0.00432 0.00260
Re5 -0.00335 -0.00236 -0.00108
Re6 0.00190 -0.00065 -0.00369
Re7 -0.00237 0.00171 0.00017
Re8 0.00316 0.00062 0.00123
Re9 -0.00005 -0.00375 0.00238
Re10 0.01289 -0.00635 -0.00439
Re11 -0.02611 0.00882 -0.03034
Re12 -0.00888 0.01286 -0.00461
Re13 0.00372 0.00045 0.00624
Re14 0.01539 0.02905 0.00437
Re15 0.00264 0.01389 0.00347
Re16 0.00013 0.00464 -0.00370
Re17 -0.00424 -0.00246 -0.00369
Re18 0.00465 -0.00017 -0.00568
Re19 -0.00196 0.00168 0.00725
Re20 0.00292 0.00184 0.00165
Re21 -0.00055 -0.00157 0.00413
Re22 0.00525 0.00238 -0.00159
Re23 0.00219 -0.00642 -0.00155
Re24 -0.00618 0.00647 -0.00378
Re25 0.00688 -0.00343 0.00460
Re26 -0.01051 0.01897 -0.00519
Re27 -0.01688 0.00420 0.00409
Re28 0.00061 0.00659 -0.00350
Re29 -0.00271 -0.00160 0.00038
Re30 0.00085 -0.00004 -0.00753
Re31 -0.00305 0.00065 0.00060
Re32 0.00489 0.00202 0.00365
Re33 -0.00170 -0.00555 0.00333
Re34 0.00420 0.01123 -0.00530
Re35 0.00595 -0.00438 -0.00063
Re36 -0.01932 0.00155 -0.00328
Re37 -0.01027 -0.00342 -0.01396
Re38 -0.00509 0.01758 -0.00072
Re39 0.13938 -0.27331 0.00641
Re40 -0.00197 0.00253 -0.00894
Re41 -0.00466 0.00071 -0.00567
Re42 -0.00062 0.00400 -0.00371
Re43 -0.00290 0.00093 0.00400
Re44 0.00248 0.00218 0.00319
Re45 0.00237 0.00155 -0.00504
Re46 0.01308 0.00252 0.00414
Re47 -0.01925 0.02362 0.03462
Re48 0.00406 0.00898 -0.02187
Au1 -0.02127 -0.00428 0.00979
Au2 0.00203 -0.00034 -0.00003
Au3 -0.00035 0.00089 -0.00002
Au4 0.00014 -0.00013 -0.00051
Au5 -0.00168 0.00064 -0.00155
Au6 -0.00220 0.00202 -0.00029
Au7 -0.02656 0.05805 -0.02032
Au8 0.00269 0.00541 0.01113

Re39 moved by 0.00662 -0.01346 0.00000
Co1 0.00306 0.00206 -0.00245
Co2 0.00120 0.00304 -0.00195
Co3 0.00133 -0.00210 0.00073
Co4 0.00066 -0.00014 -0.00086
Co5 0.00012 -0.00215 0.00025
Co6 0.00211 -0.00170 0.00191
Co7 0.00127 -0.00024 0.00118
Co8 -0.00479 -0.00603 -0.01161
Re1 0.01161 -0.04093 -0.01600
Re2 0.01731 -0.00136 -0.00250
Re3 0.00784 -0.01538 0.00378
Re4 0.00568 0.00365 -0.00809
Re5 -0.00174 -0.00345 -0.00401
Re6 -0.00233 -0.00125 -0.00708
Re7 0.00019 -0.00055 0.00641
Re8 0.00129 0.00511 0.00390
Re9 -0.00419 -0.00341 0.00373
Re10 -0.00871 0.01343 -0.00165
Re11 0.02289 -0.01653 0.02750
Re12 0.01125 -0.01208 -0.00228
Re13 -0.00782 0.00087 0.00508
Re14 -0.01073 -0.02587 0.00176
Re15 -0.00588 -0.02116 0.00395
Re16 0.00313 0.00274 -0.00368
Re17 -0.00027 -0.00333 -0.00325
Re18 -0.00061 -0.00093 -0.00579
Re19 0.00079 -0.00218 0.00219
Re20 0.00155 0.00436 0.00184
Re21 -0.00449 -0.00541 0.00036
Re22 -0.00044 0.00404 -0.00237
Re23 -0.00662 0.00027 -0.00204
Re24 0.00738 -0.00584 -0.00557
Re25 -0.00634 0.00521 0.00611
Re26 0.01505 -0.00961 0.00773
Re27 0.01190 -0.01183 0.00146
Re28 0.00418 0.00334 -0.00210
Re29 -0.00172 -0.00796 -0.00285
Re30 -0.00163 0.00261 -0.00489
Re31 0.00072 -0.00158 0.00630
Re32 0.00021 0.00491 0.00082
Re33 -0.00241 -0.00407 0.00164
Re34 -0.00001 -0.00198 0.00054
Re35 -0.01026 -0.00139 -0.00454
Re36 0.02129 -0.00264 -0.00335
Re37 0.00800 0.00429 0.02457
Re38 0.00994 -0.01132 0.00739
Re39 -0.14166 0.26466 0.00093
Re40 0.00615 0.00503 0.00236
Re41 -0.00114 -0.00489 -0.00053
Re42 0.00171 -0.00464 -0.00721
Re43 0.00147 -0.00235 0.00439
Re44 0.00152 0.00422 0.00078
Re45 -0.00708 -0.00788 0.00894
Re46 -0.00819 0.00464 -0.00855
Re47 0.01325 -0.02898 -0.03674
Re48 -0.00287 -0.00763 0.01380
Au1 0.02386 0.00401 -0.00820
Au2 0.00291 -0.00075 0.00044
Au3 0.00063 -0.00062 0.00157
Au4 -0.00031 -0.00008 -0.00106
Au5 -0.00031 -0.00009 -0.00026
Au6 -0.00271 -0.00093 -0.00017
Au7 0.02741 -0.05397 0.01928
Au8 -0.00558 -0.00528 -0.01198

Re39 moved by -0.00393 -0.00635 0.01301
Co1 0.00085 0.00109 -0.00010
Co2 0.00281 0.00156 -0.00274
Co3 -0.00023 -0.00145 0.00168
Co4 -0.00101 -0.00118 -0.00103
Co5 0.00007 -0.00159 0.00113
Co6 0.00052 -0.00214 0.00120
Co7 0.00123 -0.00037 0.00105
Co8 0.00097 0.00531 0.01212
Re1 0.00541 -0.01438 0.01590
Re2 0.00629 0.00206 0.00079
Re3 -0.00540 -0.00353 0.00406
Re4 -0.00035 0.00858 -0.00074
Re5 -0.00528 -0.00337 -0.00013
Re6 -0.00085 -0.00097 -0.00576
Re7 -0.00216 -0.00002 0.00718
Re8 0.00260 0.00263 0.00157
Re9 -0.00344 -0.00301 0.00402
Re10 0.00416 0.00403 -0.00662
Re11 0.02713 -0.02812 0.02665
Re12 0.00480 -0.00089 -0.00403
Re13 -0.00067 -0.00212 0.00562
Re14 -0.01469 -0.02540 -0.00077
Re15 -0.01088 -0.01847 0.00710
Re16 0.00155 0.00407 -0.00297
Re17 -0.00089 -0.00337 -0.00256
Re18 0.00271 0.00034 -0.00497
Re19 -0.00094 0.00100 0.00595
Re20 0.00357 0.00410 0.00803
Re21 -0.00231 -0.00446 0.00708
Re22 -0.00134 0.00223 0.00275
Re23 -0.00296 -0.00724 -0.00257
Re24 0.00062 0.00089 -0.00418
Re25 -0.00257 0.00164 0.00540
Re26 0.00082 0.00811 -0.00052
Re27 -0.00113 -0.00624 0.00341
Re28 0.00260 0.00451 -0.00221
Re29 -0.00435 -0.00283 -0.00046
Re30 0.00005 0.00068 -0.00706
Re31 -0.00079 0.00035 0.00524
Re32 0.00255 0.00407 0.00092
Re33 -0.00137 -0.00577 0.00322
Re34 0.00105 0.00001 0.00037
Re35 -0.00491 -0.00469 -0.00329
Re36 -0.00266 0.00151 -0.00327
Re37 -0.01234 -0.00199 0.01462
Re38 0.00170 0.00173 0.00731
Re39 0.09027 0.13083 -0.26614
Re40 0.00788 0.00304 -0.00045
Re41 -0.00294 -0.00423 -0.00086
Re42 0.00045 -0.00075 -0.01217
Re43 -0.00088 -0.00259 0.00858
Re44 0.00171 0.00364 0.00397
Re45 -0.01161 -0.01695 0.03046
Re46 0.00282 0.00578 -0.00507
Re47 -0.04079 0.01594 0.02971
Re48 -0.01977 -0.03349 0.06065
Au1 -0.04467 0.00020 0.01397
Au2 0.00263 -0.00040 0.00048
Au3 -0.00006 -0.00020 0.00050
Au4 -0.00045 -0.00086 -0.00069
Au5 -0.00165 0.00081 -0.00058
Au6 -0.00294 0.00242 -0.00125
Au7 0.02076 -0.03560 0.01135
Au8 0.00868 0.01551 0.02915

Re39 moved by 0.00393 0.00635 -0.01301
Co1 -0.00078 0.00135 -0.00146
Co2 -0.00473 0.00049 0.00079
Co3 0.00027 -0.00060 0.00150
Co4 0.00086 0.00315 -0.00203
Co5 -0.00023 -0.00085 0.00041
Co6 0.00153 0.00008 0.00080
Co7 0.00111 -0.00019 0.00137
Co8 -0.00330 -0.00468 -0.01419
Re1 -0.00450 0.01177 -0.00367
Re2 -0.00127 0.00375 0.00426
Re3 0.00059 -0.00631 0.00153
Re4 0.00499 -0.00084 -0.00472
Re5 0.00033 -0.00235 -0.00502
Re6 0.00037 -0.00090 -0.00503
Re7 0.00001 0.00130 -0.00066
Re8 0.00178 0.00313 0.00364
Re9 -0.00078 -0.00419 0.00210
Re10 0.00020 0.00305 0.00052
Re11 -0.03064 0.02048 -0.03059
Re12 -0.00246 0.00193 -0.00284
Re13 -0.00344 0.00328 0.00577
Re14 0.01940 0.02825 0.00643
Re15 0.00780 0.01144 0.00044
Re16 0.00171 0.00333 -0.00443
Re17 -0.00369 -0.00236 -0.00440
Re18 0.00148 -0.00130 -0.00643
Re19 -0.00024 -0.00150 0.00347
Re20 0.00084 0.00207 -0.00415
Re21 -0.00277 -0.00264 -0.00264
Re22 0.00579 0.00413 -0.00658
Re23 -0.00151 0.00096 -0.00107
Re24 0.00054 -0.00035 -0.00504
Re25 0.00316 0.00021 0.00535
Re26 0.00365 0.00143 0.00293
Re27 -0.00338 -0.00169 0.00205
Re28 0.00224 0.00542 -0.00340
Re29 0.00000 -0.00671 -0.00190
Re30 -0.00083 0.00186 -0.00541
Re31 -0.00144 -0.00142 0.00170
Re32 0.00256 0.00285 0.00363
Re33 -0.00286 -0.00387 0.00174
Re34 0.00320 0.00928 -0.00524
Re35 0.00047 -0.00108 -0.00191
Re36 0.00477 -0.00265 -0.00323
Re37 0.01115 0.00284 -0.00372
Re38 0.00310 0.00439 -0.00062
Re39 -0.09305 -0.13635 0.26911
Re40 -0.00386 0.00463 -0.00606
Re41 -0.00278 0.00005 -0.00534
Re42 0.00105 0.00067 0.00001
Re43 -0.00043 0.00121 -0.00019
Re44 0.00225 0.00271 -0.00036
Re45 0.00691 0.01078 -0.02699
Re46 0.00215 0.00129 0.00048
Re47 0.03526 -0.02116 -0.03313
Re48 0.01942 0.03212 -0.06308
Au1 0.04828 -0.00100 -0.01236
Au2 0.00229 -0.00068 -0.00007
Au3 0.00026 0.00041 0.00102
Au4 0.00028 0.00071 -0.00092
Au5 -0.00029 -0.00030 -0.00121
Au6 -0.00198 -0.00132 0.00078
Au7 -0.01878 0.03678 -0.01085
Au8 -0.01202 -0.01627 -0.03090

Re43 moved by 0.01500 -0.00001 0.00000
Co1 0.00153 0.00078 -0.00049
Co2 0.00886 -0.00035 0.01040
Co3 0.00881 0.01303 0.00058
Co4 0.01151 -0.00010 -0.01396
Co5 -0.00091 -0.00088 0.00031
Co6 0.00664 -0.00346 0.00143
Co7 0.01022 0.01176 0.00212
Co8 -0.00193 0.00022 -0.00107
Re1 -0.00060 -0.00062 0.00631
Re2 0.00364 0.00194 0.00318
Re3 0.00012 -0.00517 0.00377
Re4 0.01214 -0.00036 0.00189
Re5 0.01047 -0.01725 0.00300
Re6 -0.01057 0.00641 -0.00634
Re7 0.01232 -0.00659 0.00446
Re8 -0.00305 0.00443 0.00076
Re9 -0.00390 0.00211 0.00170
Re10 0.00104 0.00217 -0.00290
Re11 -0.00280 -0.00132 -0.00227
Re12 0.00736 0.00171 -0.00064
Re13 -0.00072 0.00711 0.01177
Re14 0.00597 0.00179 0.00228
Re15 0.00028 -0.00521 0.00430
Re16 0.00979 0.00111 -0.00251
Re17 0.00622 -0.00721 -0.00342
Re18 -0.00869 0.00773 -0.00471
Re19 0.00595 0.00172 0.00504
Re20 0.00052 0.00905 0.00130
Re21 -0.00853 -0.00188 0.00362
Re22 0.00775 0.00678 -0.01406
Re23 0.00185 -0.00146 0.00945
Re24 -0.00104 -0.00326 -0.00504
Re25 -0.00034 0.00271 0.00513
Re26 0.00427 0.00337 0.00129
Re27 0.00083 -0.00370 0.00096
Re28 0.01519 -0.00853 -0.00812
Re29 0.00809 -0.01014 -0.00617
Re30 -0.00259 0.00326 -0.00629
Re31 0.01180 -0.00776 0.00315
Re32 0.05665 0.01789 -0.01693
Re33 0.00021 -0.02723 -0.00370
Re34 0.00154 0.00741 -0.00221
Re35 -0.00394 -0.00484 -0.00282
Re36 -0.00090 -0.00548 -0.00329
Re37 0.00152 0.00588 -0.00067
Re38 0.00516 0.00267 0.00490
Re39 -0.00024 -0.00537 0.00283
Re40 0.00827 0.01056 -0.02057
Re41 0.00319 0.00005 0.01172
Re42 -0.00128 0.00207 -0.00345
Re43 -0.26516 -0.00234 0.00645
Re44 0.00411 -0.02041 0.00894
Re45 0.05412 0.01173 0.02105
Re46 0.00190 0.00608 -0.00136
Re47 -0.00277 -0.00012 -0.00293
Re48 0.00629 0.00180 -0.00766
Au1 0.00072 -0.00064 0.00092
Au2 0.00375 -0.00311 0.00031
Au3 -0.00020 0.00045 0.00045
Au4 0.00103 -0.00058 -0.00068
Au5 -0.00005 0.00009 -0.00102
Au6 -0.00255 0.00042 -0.00016
Au7 0.00219 -0.00094 0.00057
Au8 -0.00103 0.00002 -0.00088

Re43 moved by -0.01500 0.00001 0.00000
Co1 -0.00132 0.00161 -0.00108
Co2 -0.01153 0.00288 -0.01292
Co3 -0.00849 -0.01469 0.00248
Co4 -0.01092 0.00179 0.01031
Co5 0.00071 -0.00153 0.00130
Co6 -0.00465 0.00139 0.00034
Co7 -0.00812 -0.01278 0.00028
Co8 -0.00047 0.00034 -0.00135
Re1 0.00133 -0.00188 0.00610
Re2 0.00135 0.00379 0.00193
Re3 -0.00493 -0.00474 0.00178
Re4 -0.00755 0.00826 -0.00744
Re5 -0.01522 0.01121 -0.00792
Re6 0.00994 -0.00823 -0.00437
Re7 -0.01426 0.00760 0.00213
Re8 0.00756 0.00124 0.00435
Re9 -0.00053 -0.00932 0.00450
Re10 0.00310 0.00504 -0.00319
Re11 -0.00235 -0.00559 -0.00221
Re12 -0.00517 -0.00073 -0.00638
Re13 -0.00336 -0.00592 -0.00035
Re14 -0.00021 0.00241 0.00381
Re15 -0.00348 -0.00208 0.00316
Re16 -0.00655 0.00631 -0.00491
Re17 -0.01074 0.00144 -0.00359
Re18 0.01285 -0.00888 -0.00662
Re19 -0.00705 -0.00226 0.00428
Re20 0.00412 -0.00272 0.00232
Re21 0.00338 -0.00507 0.00087
Re22 -0.00288 -0.00029 0.00951
Re23 -0.00638 -0.00490 -0.01353
Re24 0.00212 0.00376 -0.00424
Re25 0.00085 -0.00087 0.00558
Re26 0.00012 0.00614 0.00110
Re27 -0.00540 -0.00421 0.00461
Re28 -0.01064 0.01870 0.00269
Re29 -0.01249 0.00063 0.00377
Re30 0.00189 -0.00076 -0.00607
Re31 -0.01434 0.00692 0.00373
Re32 -0.05602 -0.01109 0.02271
Re33 -0.00500 0.01867 0.00901
Re34 0.00272 0.00221 -0.00277
Re35 -0.00043 -0.00098 -0.00237
Re36 0.00316 0.00428 -0.00322
Re37 -0.00271 -0.00511 0.01169
Re38 -0.00059 0.00306 0.00210
Re39 -0.00394 -0.00232 0.00372
Re40 -0.00380 -0.00309 0.01424
Re41 -0.00916 -0.00412 -0.01759
Re42 0.00238 -0.00287 -0.00738
Re43 0.26388 0.00103 0.00017
Re44 0.00052 0.02559 -0.00469
Re45 -0.05451 -0.01790 -0.01578
Re46 0.00314 0.00090 -0.00326
Re47 -0.00119 -0.00626 -0.00105
Re48 -0.00483 -0.00032 -0.00090
Au1 0.00131 0.00007 0.00093
Au2 0.00120 0.00205 0.00013
Au3 0.00041 -0.00020 0.00109
Au4 -0.00115 0.00034 -0.00083
Au5 -0.00206 0.00045 -0.00078
Au6 -0.00237 0.00064 -0.00025
Au7 0.00061 0.00083 0.00021
Au8 -0.00179 0.00010 0.00013

Re43 moved by -0.00662 0.01346 0.00000
Co1 -0.00143 0.00267 -0.00044
Co2 -0.00668 0.00966 -0.01221
Co3 0.00823 0.01391 0.00026
Co4 -0.00551 0.00881 0.00985
Co5 0.00032 -0.00197 0.00113
Co6 -0.00145 0.00020 0.00071
Co7 0.00863 0.01320 0.00170
Co8 -0.00084 -0.00050 -0.00126
Re1 0.00231 -0.00091 0.00570
Re2 0.00097 0.00521 0.00033
Re3 -0.00396 -0.00526 0.00285
Re4 -0.01521 0.00991 -0.00751
Re5 -0.01027 0.00360 -0.00676
Re6 0.01078 -0.00574 -0.00491
Re7 -0.01469 0.00812 0.00214
Re8 0.00819 0.00425 0.00412
Re9 0.00231 -0.00758 0.00562
Re10 0.00422 0.00468 -0.00247
Re11 -0.00390 -0.00451 -0.00230
Re12 -0.00068 -0.00273 -0.00365
Re13 0.00189 0.00551 0.01158
Re14 0.00096 0.00287 0.00245
Re15 -0.00322 -0.00087 0.00482
Re16 -0.00510 0.00908 -0.00403
Re17 -0.00931 0.00331 -0.00484
Re18 0.01423 -0.00655 -0.00641
Re19 -0.00255 0.00599 0.00440
Re20 0.00596 -0.00051 0.00021
Re21 0.00398 -0.00236 0.00200
Re22 0.00266 0.00657 -0.01242
Re23 -0.00280 0.00256 0.00740
Re24 -0.00200 0.00705 -0.00150
Re25 0.00049 0.00048 0.00559
Re26 0.00108 0.00708 0.00213
Re27 -0.00450 -0.00317 0.00423
Re28 -0.00560 0.01144 0.00115
Re29 -0.02018 0.00234 0.00519
Re30 0.00333 0.00171 -0.00620
Re31 -0.01440 0.00696 0.00405
Re32 -0.01514 -0.00622 0.00890
Re33 -0.02130 0.06337 0.02228
Re34 0.00106 0.00276 -0.00233
Re35 0.00036 -0.00185 -0.00331
Re36 -0.00114 0.00667 -0.00623
Re37 0.00350 0.00468 -0.00095
Re38 0.00027 0.00318 0.00287
Re39 -0.00270 -0.00142 0.00243
Re40 0.00510 0.01210 -0.02215
Re41 0.00051 0.00290 0.01296
Re42 0.00239 -0.00110 -0.00785
Re43 0.11434 -0.25905 0.01093
Re44 -0.01478 0.06776 -0.01893
Re45 -0.01987 -0.01260 -0.00349
Re46 0.00630 0.00427 -0.00209
Re47 0.00121 -0.00256 -0.00259
Re48 -0.00082 -0.00254 -0.00294
Au1 0.00094 -0.00072 0.00121
Au2 0.00010 0.00387 0.00004
Au3 0.00050 -0.00022 0.00110
Au4 -0.00078 0.00019 -0.00052
Au5 -0.00185 0.00036 -0.00146
Au6 -0.00264 0.00041 -0.00031
Au7 0.00001 0.00039 0.00004
Au8 -0.00183 0.00086 -0.00032

Re43 moved by 0.00662 -0.01346 0.00000
Co1 0.00162 -0.00020 -0.00114
Co2 0.00400 -0.00718 0.00969
Co3 -0.00786 -0.01561 0.00285
Co4 0.00609 -0.00712 -0.01350
Co5 -0.00051 -0.00043 0.00047
Co6 0.00341 -0.00227 0.00129
Co7 -0.00656 -0.01420 0.00071
Co8 -0.00156 0.00106 -0.00117
Re1 -0.00157 -0.00157 0.00668
Re2 0.00405 0.00057 0.00473
Re3 -0.00086 -0.00460 0.00279
Re4 0.02011 -0.00216 0.00215
Re5 0.00516 -0.00933 0.00160
Re6 -0.01136 0.00385 -0.00582
Re7 0.01273 -0.00709 0.00447
Re8 -0.00382 0.00171 0.00113
Re9 -0.00639 0.00042 0.00039
Re10 -0.00003 0.00252 -0.00364
Re11 -0.00128 -0.00239 -0.00218
Re12 0.00297 0.00374 -0.00315
Re13 -0.00601 -0.00431 -0.00010
Re14 0.00475 0.00130 0.00379
Re15 0.00000 -0.00649 0.00255
Re16 0.00846 -0.00172 -0.00338
Re17 0.00463 -0.00906 -0.00214
Re18 -0.01007 0.00542 -0.00494
Re19 0.00144 -0.00652 0.00494
Re20 -0.00165 0.00679 0.00325
Re21 -0.00897 -0.00486 0.00259
Re22 0.00226 -0.00014 0.00792
Re23 -0.00173 -0.00889 -0.01141
Re24 0.00313 -0.00664 -0.00798
Re25 0.00003 0.00140 0.00518
Re26 0.00329 0.00244 0.00028
Re27 -0.00009 -0.00479 0.00132
Re28 0.01043 -0.00153 -0.00677
Re29 0.01544 -0.01175 -0.00742
Re30 -0.00404 0.00084 -0.00615
Re31 0.01188 -0.00780 0.00288
Re32 0.01895 0.01310 -0.00416
Re33 0.01506 -0.06848 -0.01571
Re34 0.00322 0.00684 -0.00264
Re35 -0.00478 -0.00398 -0.00193
Re36 0.00334 -0.00779 -0.00047
Re37 -0.00464 -0.00391 0.01197
Re38 0.00429 0.00261 0.00410
Re39 -0.00146 -0.00624 0.00415
Re40 -0.00133 -0.00426 0.01585
Re41 -0.00588 -0.00734 -0.01878
Re42 -0.00123 0.00032 -0.00299
Re43 -0.11590 0.25792 -0.00505
Re44 0.02098 -0.06604 0.02440
Re45 0.01647 0.00625 0.00776
Re46 -0.00128 0.00269 -0.00253
Re47 -0.00516 -0.00385 -0.00141
Re48 0.00219 0.00402 -0.00543
Au1 0.00109 0.00015 0.00063
Au2 0.00484 -0.00494 0.00026
Au3 -0.00027 0.00047 0.00044
Au4 0.00052 -0.00045 -0.00105
Au5 -0.00011 0.00021 -0.00040
Au6 -0.00228 0.00065 -0.00012
Au7 0.00279 -0.00049 0.00072
Au8 -0.00096 -0.00086 -0.00037

Re43 moved by -0.00393 -0.00635 0.01301
Co1 0.00010 0.00040 -0.00089
Co2 0.00937 -0.00958 0.01384
Co3 -0.00981 -0.01762 0.00586
Co4 -0.01565 0.00504 0.01349
Co5 -0.00027 -0.00099 0.00034
Co6 -0.00065 -0.00050 -0.00097
Co7 -0.00468 -0.00961 0.00411
Co8 -0.00025 0.00016 -0.00088
Re1 0.00008 -0.00177 0.00806
Re2 0.00506 0.00060 0.00556
Re3 -0.00083 -0.00585 0.00372
Re4 0.00517 0.00342 -0.00445
Re5 -0.00446 0.00076 -0.00405
Re6 -0.00124 -0.00193 -0.00500
Re7 -0.00115 -0.00006 0.00569
Re8 0.00329 0.00147 0.00300
Re9 -0.00269 -0.00499 0.00284
Re10 0.00322 0.00278 -0.00370
Re11 -0.00007 -0.00505 -0.00200
Re12 0.00197 0.00225 -0.00686
Re13 0.00157 0.00464 0.02173
Re14 0.00015 0.00288 0.00474
Re15 -0.00379 -0.00252 0.00429
Re16 0.00222 0.00375 -0.00400
Re17 -0.00396 -0.00518 -0.00172
Re18 0.00145 -0.00173 -0.00507
Re19 -0.00359 -0.00386 0.00618
Re20 0.00000 0.00263 0.00297
Re21 -0.00354 -0.00497 0.00164
Re22 -0.00725 -0.01122 0.03734
Re23 0.00256 0.00456 0.01720
Re24 0.00236 0.00057 -0.00912
Re25 0.00060 0.00036 0.00735
Re26 0.00454 0.00529 0.00280
Re27 -0.00330 -0.00780 0.00605
Re28 -0.00105 0.00862 -0.00338
Re29 0.00120 -0.00463 -0.00329
Re30 -0.00164 0.00194 -0.00274
Re31 -0.00013 -0.00056 0.00521
Re32 -0.03636 0.00535 0.01809
Re33 -0.00933 -0.00623 0.00764
Re34 0.00077 0.00624 -0.00283
Re35 -0.00499 -0.00098 -0.00213
Re36 0.00303 -0.00472 -0.00548
Re37 -0.00903 -0.01432 0.03340
Re38 0.00214 0.00543 0.00669
Re39 -0.00555 -0.00587 0.00657
Re40 -0.01866 -0.02965 0.06193
Re41 0.00641 0.01287 0.01984
Re42 0.00290 -0.00290 0.00021
Re43 0.07267 0.13232 -0.29221
Re44 0.02605 -0.03928 0.02051
Re45 -0.00143 -0.00886 0.00541
Re46 0.00307 0.00442 -0.00197
Re47 -0.00398 -0.00721 0.00012
Re48 -0.00401 0.00150 -0.00587
Au1 0.00156 0.00000 0.00011
Au2 0.00306 -0.00138 -0.00065
Au3 0.00030 0.00020 0.00023
Au4 -0.00034 0.00023 -0.00038
Au5 -0.00054 0.00036 0.00021
Au6 -0.00271 0.00101 0.00022
Au7 0.00151 -0.00007 0.00379
Au8 -0.00146 -0.00014 0.00070

Re43 moved by 0.00393 0.00635 -0.01301
Co1 0.00007 0.00211 -0.00071
Co2 -0.01178 0.01179 -0.01592
Co3 0.01025 0.01611 -0.00246
Co4 0.01587 -0.00314 -0.01675
Co5 0.00015 -0.00143 0.00124
Co6 0.00253 -0.00148 0.00293
Co7 0.00687 0.00879 -0.00151
Co8 -0.00217 0.00040 -0.00151
Re1 0.00066 -0.00073 0.00440
Re2 -0.00013 0.00526 -0.00061
Re3 -0.00403 -0.00406 0.00186
Re4 -0.00059 0.00443 -0.00110
Re5 -0.00053 -0.00649 -0.00103
Re6 0.00067 0.00012 -0.00578
Re7 -0.00113 0.00124 0.00089
Re8 0.00113 0.00429 0.00225
Re9 -0.00162 -0.00212 0.00333
Re10 0.00096 0.00437 -0.00250
Re11 -0.00514 -0.00183 -0.00251
Re12 0.00023 -0.00119 -0.00006
Re13 -0.00580 -0.00371 -0.01051
Re14 0.00570 0.00130 0.00130
Re15 0.00059 -0.00488 0.00306
Re16 0.00102 0.00348 -0.00355
Re17 -0.00072 -0.00075 -0.00512
Re18 0.00265 0.00063 -0.00634
Re19 0.00249 0.00333 0.00316
Re20 0.00445 0.00362 0.00064
Re21 -0.00148 -0.00210 0.00296
Re22 0.01307 0.01901 -0.04476
Re23 -0.00729 -0.01125 -0.02145
Re24 -0.00120 -0.00009 -0.00024
Re25 -0.00009 0.00155 0.00340
Re26 -0.00014 0.00422 -0.00044
Re27 -0.00128 -0.00010 -0.00058
Re28 0.00583 0.00125 -0.00222
Re29 -0.00554 -0.00485 0.00094
Re30 0.00063 0.00077 -0.00943
Re31 -0.00207 -0.00055 0.00166
Re32 0.03964 0.00192 -0.01327
Re33 0.00508 -0.00350 -0.00260
Re34 0.00347 0.00337 -0.00225
Re35 0.00061 -0.00488 -0.00309
Re36 -0.00100 0.00380 -0.00106
Re37 0.00814 0.01552 -0.02298
Re38 0.00244 0.00032 0.00025
Re39 0.00142 -0.00180 -0.00010
Re40 0.02077 0.03411 -0.06264
Re41 -0.01141 -0.01621 -0.02437
Re42 -0.00142 0.00193 -0.01081
Re43 -0.07308 -0.13151 0.29696
Re44 -0.02081 0.04397 -0.01620
Re45 -0.00325 0.00241 -0.00142
Re46 0.00193 0.00258 -0.00253
Re47 0.00020 0.00120 -0.00420
Re48 0.00567 -0.00013 -0.00250
Au1 0.00038 -0.00054 0.00170
Au2 0.00194 0.00025 0.00108
Au3 -0.00010 0.00003 0.00114
Au4 0.00016 -0.00045 -0.00116
Au5 -0.00167 0.00014 -0.00202
Au6 -0.00219 0.00005 -0.00066
Au7 0.00132 0.00005 -0.00280
Au8 -0.00134 0.00004 -0.00138

Re44 moved by 0.01500 -0.00001 0.00000
Co1 -0.00082 -0.00040 -0.00223
Co2 -0.00002 0.00226 -0.00038
Co3 0.00075 -0.00111 0.00266
Co4 0.00349 0.00440 -0.00759
Co5 -0.00018 -0.00136 0.00133
Co6 0.00186 -0.00104 0.00154
Co7 0.02869 0.00149 0.01058
Co8 -0.00076 0.00030 -0.00100
Re1 0.00133 -0.00196 0.00739
Re2 0.00189 0.00449 0.00410
Re3 -0.00432 -0.00404 0.00264
Re4 0.01058 -0.00373 0.01576
Re5 0.00186 0.00140 -0.00042
Re6 0.01366 -0.00273 -0.00439
Re7 0.05352 0.00649 -0.02256
Re8 0.01533 -0.00167 0.00489
Re9 0.01646 -0.00992 0.00639
Re10 0.00313 0.00297 -0.00442
Re11 -0.00147 -0.00485 -0.00283
Re12 0.00082 0.00033 -0.00106
Re13 0.00034 -0.00071 0.00603
Re14 0.00407 0.00535 0.00184
Re15 -0.00251 -0.00303 0.00390
Re16 -0.00241 0.00573 -0.00519
Re17 -0.00834 0.00590 -0.00921
Re18 0.01096 -0.00519 -0.00572
Re19 -0.00222 0.00377 0.00423
Re20 0.01463 0.01418 0.00273
Re21 0.01014 -0.00549 0.00196
Re22 0.00354 0.00084 -0.00102
Re23 -0.00177 -0.00684 0.00289
Re24 0.00224 0.00382 -0.00108
Re25 0.00218 0.00135 0.00878
Re26 0.00152 0.00426 0.00023
Re27 -0.00409 -0.00433 0.00340
Re28 -0.00230 0.01174 -0.00469
Re29 -0.01513 0.00008 0.00064
Re30 0.01096 -0.01498 -0.00660
Re31 -0.00741 0.00306 0.00436
Re32 0.01717 -0.00307 0.00458
Re33 0.00635 -0.01472 -0.00154
Re34 0.00575 0.00550 -0.00554
Re35 -0.00088 -0.00626 -0.00851
Re36 -0.00098 0.00112 -0.00600
Re37 0.00115 -0.00056 0.00302
Re38 0.00448 0.00914 0.00976
Re39 -0.00228 -0.00341 0.00313
Re40 0.02803 -0.00025 -0.04048
Re41 -0.00429 -0.00081 -0.00232
Re42 0.00735 0.00146 0.01051
Re43 0.00073 -0.01914 0.02229
Re44 -0.25706 0.00302 0.02245
Re45 0.01445 0.02568 0.00075
Re46 0.00671 0.00280 -0.00041
Re47 -0.00028 -0.00504 -0.00238
Re48 -0.00010 0.00394 -0.00536
Au1 0.00090 0.00005 0.00139
Au2 0.00889 -0.01860 -0.00637
Au3 -0.00007 0.00017 0.00062
Au4 0.00106 0.00080 0.00049
Au5 0.00027 0.00080 -0.00126
Au6 -0.00145 -0.00133 -0.00155
Au7 0.00210 0.00054 0.00033
Au8 0.00178 0.00735 -0.01549

Re44 moved by -0.01500 0.00001 0.00000
Co1 0.00094 0.00276 0.00054
Co2 -0.00183 -0.00022 -0.00141
Co3 -0.00070 -0.00107 0.00044
Co4 -0.00361 -0.00223 0.00461
Co5 0.00005 -0.00105 0.00029
Co6 0.00007 -0.00098 0.00031
Co7 -0.02833 -0.00207 -0.00872
Co8 -0.00163 0.00016 -0.00143
Re1 -0.00071 -0.00054 0.00502
Re2 0.00322 0.00132 0.00102
Re3 -0.00050 -0.00588 0.00296
Re4 -0.00468 0.01076 -0.02001
Re5 -0.00648 -0.00710 -0.00458
Re6 -0.01410 0.00090 -0.00633
Re7 -0.05108 -0.00526 0.02764
Re8 -0.01061 0.00728 0.00027
Re9 -0.02058 0.00265 -0.00007
Re10 0.00113 0.00417 -0.00168
Re11 -0.00363 -0.00204 -0.00170
Re12 0.00131 0.00079 -0.00585
Re13 -0.00442 0.00182 0.00533
Re14 0.00160 -0.00119 0.00439
Re15 -0.00077 -0.00435 0.00353
Re16 0.00570 0.00158 -0.00220
Re17 0.00357 -0.01157 0.00229
Re18 -0.00686 0.00399 -0.00566
Re19 0.00091 -0.00436 0.00502
Re20 -0.01018 -0.00794 0.00076
Re21 -0.01558 -0.00227 0.00255
Re22 0.00134 0.00550 -0.00297
Re23 -0.00263 0.00077 -0.00654
Re24 -0.00120 -0.00364 -0.00839
Re25 -0.00168 0.00054 0.00203
Re26 0.00289 0.00523 0.00216
Re27 -0.00050 -0.00360 0.00211
Re28 0.00713 -0.00183 -0.00095
Re29 0.01069 -0.00962 -0.00298
Re30 -0.01172 0.01757 -0.00577
Re31 0.00517 -0.00408 0.00253
Re32 -0.01235 0.01010 -0.00008
Re33 -0.01043 0.00499 0.00649
Re34 -0.00147 0.00414 0.00048
Re35 -0.00363 0.00054 0.00326
Re36 0.00320 -0.00239 -0.00064
Re37 -0.00226 0.00136 0.00796
Re38 0.00008 -0.00340 -0.00273
Re39 -0.00188 -0.00429 0.00345
Re40 -0.02608 0.00939 0.03560
Re41 -0.00142 -0.00341 -0.00386
Re42 -0.00607 -0.00227 -0.02135
Re43 -0.00286 0.01899 -0.01425
Re44 0.25964 0.00196 -0.01916
Re45 -0.01871 -0.03057 0.00342
Re46 -0.00183 0.00418 -0.00420
Re47 -0.00373 -0.00137 -0.00156
Re48 0.00148 -0.00237 -0.00316
Au1 0.00109 -0.00061 0.00048
Au2 -0.00398 0.01687 0.00655
Au3 0.00030 0.00009 0.00095
Au4 -0.00130 -0.00101 -0.00202
Au5 -0.00222 -0.00025 -0.00062
Au6 -0.00346 0.00233 0.00106
Au7 0.00065 -0.00061 0.00045
Au8 -0.00445 -0.00729 0.01492

Re44 moved by -0.00662 0.01346 0.00000
Co1 0.00104 0.00178 -0.00003
Co2 -0.00509 -0.00010 -0.00266
Co3 -0.00086 -0.00024 0.00158
Co4 0.00047 0.00426 -0.00661
Co5 -0.00038 -0.00089 0.00069
Co6 0.00018 -0.00078 0.00179
Co7 -0.00397 0.00160 -0.00292
Co8 -0.00156 -0.00028 -0.00137
Re1 -0.00153 0.00075 0.00398
Re2 0.00266 0.00233 0.00221
Re3 -0.00199 -0.00626 0.00281
Re4 0.00759 0.01584 -0.02009
Re5 -0.00265 -0.00389 -0.00455
Re6 -0.02014 0.00042 -0.00534
Re7 -0.00538 -0.00259 0.01835
Re8 -0.01072 0.01163 0.00076
Re9 -0.01689 -0.00004 -0.00026
Re10 0.00050 0.00728 0.00071
Re11 -0.00376 -0.00201 -0.00186
Re12 0.00373 -0.00034 -0.00620
Re13 -0.00290 0.00174 0.00838
Re14 0.00415 0.00418 0.00173
Re15 -0.00047 -0.00489 0.00449
Re16 0.01026 0.00322 -0.00382
Re17 0.00793 -0.01277 -0.00208
Re18 -0.00520 0.00615 -0.00632
Re19 0.00606 -0.00359 0.00639
Re20 0.00717 0.01899 -0.00035
Re21 -0.01146 0.00710 0.00250
Re22 0.00261 0.00777 -0.00584
Re23 -0.00560 -0.00402 -0.00574
Re24 0.00184 0.00268 -0.00283
Re25 -0.00125 0.00248 0.00581
Re26 0.00412 0.00486 0.00248
Re27 -0.00041 -0.00520 0.00122
Re28 0.00688 0.00348 -0.00253
Re29 0.00834 -0.00731 -0.00633
Re30 -0.00965 0.01227 -0.00444
Re31 0.00453 0.00033 0.00263
Re32 -0.00947 0.01279 0.00161
Re33 -0.01642 0.00925 0.00925
Re34 -0.00098 0.00530 -0.00135
Re35 -0.00663 -0.00457 0.00418
Re36 0.00212 -0.00157 -0.00297
Re37 -0.00121 0.00057 0.00715
Re38 0.00692 0.00725 0.01239
Re39 -0.00195 -0.00504 0.00336
Re40 -0.03119 0.02276 0.03557
Re41 -0.00104 0.00210 -0.00459
Re42 0.00205 0.01072 0.01289
Re43 -0.02325 0.06678 -0.02646
Re44 0.11614 -0.28592 -0.02667
Re45 0.01771 0.02834 0.00471
Re46 0.00167 0.00471 -0.00269
Re47 -0.00440 -0.00175 -0.00182
Re48 0.00381 0.00136 -0.00631
Au1 0.00134 0.00005 0.00045
Au2 -0.02347 0.05253 0.01751
Au3 0.00012 0.00046 0.00110
Au4 0.00008 0.00116 0.00080
Au5 -0.00329 -0.00037 -0.00086
Au6 -0.00226 0.00082 0.00067
Au7 0.00137 -0.00013 0.00107
Au8 0.00404 0.00646 -0.01530

Re44 moved by 0.00662 -0.01346 0.00000
Co1 -0.00093 0.00064 -0.00163
Co2 0.00307 0.00211 0.00075
Co3 0.00092 -0.00186 0.00148
Co4 -0.00049 -0.00220 0.00362
Co5 0.00020 -0.00148 0.00093
Co6 0.00171 -0.00126 0.00011
Co7 0.00597 -0.00208 0.00536
Co8 -0.00085 0.00077 -0.00108
Re1 0.00223 -0.00324 0.00850
Re2 0.00236 0.00344 0.00296
Re3 -0.00282 -0.00364 0.00278
Re4 -0.00175 -0.00880 0.01557
Re5 -0.00240 -0.00189 -0.00064
Re6 0.01985 -0.00228 -0.00539
Re7 0.00425 0.00347 -0.01191
Re8 0.01553 -0.00611 0.00441
Re9 0.01270 -0.00710 0.00640
Re10 0.00380 -0.00031 -0.00686
Re11 -0.00129 -0.00491 -0.00267
Re12 -0.00149 0.00137 -0.00065
Re13 -0.00113 -0.00067 0.00303
Re14 0.00148 0.00001 0.00451
Re15 -0.00286 -0.00249 0.00294
Re16 -0.00701 0.00421 -0.00353
Re17 -0.01257 0.00703 -0.00490
Re18 0.00924 -0.00730 -0.00508
Re19 -0.00730 0.00315 0.00289
Re20 -0.00276 -0.01286 0.00386
Re21 0.00633 -0.01491 0.00202
Re22 0.00229 -0.00123 0.00168
Re23 0.00117 -0.00222 0.00206
Re24 -0.00056 -0.00252 -0.00636
Re25 0.00181 -0.00064 0.00488
Re26 0.00026 0.00469 -0.00013
Re27 -0.00419 -0.00272 0.00430
Re28 -0.00210 0.00638 -0.00311
Re29 -0.01266 -0.00226 0.00403
Re30 0.00894 -0.00970 -0.00795
Re31 -0.00681 -0.00160 0.00417
Re32 0.01431 -0.00565 0.00296
Re33 0.01211 -0.01878 -0.00401
Re34 0.00511 0.00433 -0.00362
Re35 0.00224 -0.00101 -0.00939
Re36 0.00013 0.00027 -0.00368
Re37 0.00012 0.00013 0.00377
Re38 -0.00242 -0.00151 -0.00542
Re39 -0.00222 -0.00265 0.00321
Re40 0.03316 -0.01416 -0.04013
Re41 -0.00477 -0.00590 -0.00141
Re42 -0.00082 -0.01161 -0.02371
Re43 0.01957 -0.06355 0.03289
Re44 -0.11263 0.29222 0.03050
Re45 -0.02125 -0.03373 -0.00057
Re46 0.00336 0.00232 -0.00184
Re47 0.00042 -0.00467 -0.00212
Re48 -0.00240 0.00016 -0.00219
Au1 0.00066 -0.00066 0.00139
Au2 0.03043 -0.05791 -0.01859
Au3 0.00009 -0.00020 0.00046
Au4 -0.00030 -0.00134 -0.00233
Au5 0.00122 0.00092 -0.00101
Au6 -0.00271 0.00026 -0.00103
Au7 0.00143 0.00006 -0.00026
Au8 -0.00693 -0.00632 0.01479

Re44 moved by -0.00393 -0.00635 0.01301
Co1 0.00087 0.00011 -0.00162
Co2 0.00132 0.00078 0.00031
Co3 -0.00009 -0.00178 0.00067
Co4 -0.00767 -0.01268 0.03295
Co5 0.00034 -0.00152 0.00000
Co6 0.00076 -0.00189 0.00033
Co7 -0.00012 -0.00373 0.00805
Co8 -0.00169 -0.00044 -0.00111
Re1 0.00224 -0.00341 0.00835
Re2 0.00177 0.00323 0.00309
Re3 -0.00291 -0.00353 0.00177
Re4 0.01223 -0.00871 0.01449
Re5 -0.00133 -0.00377 -0.00075
Re6 0.00806 -0.00220 -0.00740
Re7 -0.03590 -0.00105 0.01883
Re8 0.00229 0.00227 0.00421
Re9 -0.00753 -0.00148 0.00069
Re10 0.00189 0.00434 -0.00209
Re11 -0.00222 -0.00324 -0.00222
Re12 -0.00043 0.00059 -0.00244
Re13 -0.00176 0.00055 0.00697
Re14 -0.00060 -0.00251 0.01155
Re15 -0.00174 -0.00468 0.00665
Re16 0.00121 0.00406 -0.00256
Re17 -0.01058 -0.00381 -0.00257
Re18 0.00082 -0.00388 -0.00375
Re19 -0.00217 -0.00197 0.00426
Re20 -0.00608 -0.00921 0.00536
Re21 -0.00480 -0.00816 0.00471
Re22 0.00326 0.00046 0.00136
Re23 0.00329 -0.00404 -0.00180
Re24 0.00473 0.00957 0.01313
Re25 -0.00056 0.00076 0.00679
Re26 0.00198 0.00501 0.00183
Re27 -0.00100 -0.00260 0.00254
Re28 0.00294 0.00377 -0.00205
Re29 -0.00039 -0.01063 0.00008
Re30 -0.00588 0.00819 -0.00880
Re31 -0.00216 -0.00330 0.00326
Re32 0.00111 0.00420 0.00249
Re33 0.00396 -0.01094 0.00032
Re34 0.00097 0.00418 -0.00019
Re35 -0.00459 0.00114 -0.00302
Re36 0.00106 -0.00124 -0.00332
Re37 -0.00342 0.00130 0.00824
Re38 0.00534 0.00728 0.01797
Re39 -0.00087 -0.00173 0.00678
Re40 -0.02778 0.01652 0.02815
Re41 -0.00463 -0.00082 -0.00036
Re42 0.00899 0.01171 0.02243
Re43 0.01414 -0.03985 0.02088
Re44 0.08772 0.12053 -0.26736
Re45 -0.01953 -0.03003 -0.00250
Re46 0.00365 0.00375 -0.00135
Re47 -0.00201 -0.00303 -0.00194
Re48 -0.00119 -0.00196 -0.00132
Au1 0.00145 0.00038 0.00085
Au2 0.00255 -0.00067 -0.00038
Au3 -0.00016 0.00014 0.00069
Au4 0.00047 0.00087 -0.00133
Au5 -0.00246 0.00024 -0.00140
Au6 -0.00316 0.00136 0.00026
Au7 0.00143 0.00041 0.00044
Au8 -0.01544 -0.02318 0.05190

Re44 moved by 0.00393 0.00635 -0.01301
Co1 -0.00069 0.00229 0.00000
Co2 -0.00335 0.00128 -0.00219
Co3 0.00010 -0.00029 0.00242
Co4 0.00823 0.01568 -0.03790
Co5 -0.00056 -0.00088 0.00162
Co6 0.00126 -0.00015 0.00157
Co7 0.00231 0.00302 -0.00545
Co8 -0.00067 0.00098 -0.00130
Re1 -0.00152 0.00085 0.00418
Re2 0.00333 0.00250 0.00203
Re3 -0.00187 -0.00640 0.00386
Re4 -0.00708 0.01624 -0.01932
Re5 -0.00380 -0.00202 -0.00446
Re6 -0.00836 0.00028 -0.00331
Re7 0.03493 0.00221 -0.01240
Re8 0.00200 0.00352 0.00095
Re9 0.00347 -0.00575 0.00548
Re10 0.00232 0.00272 -0.00395
Re11 -0.00282 -0.00366 -0.00224
Re12 0.00271 0.00045 -0.00447
Re13 -0.00234 0.00051 0.00439
Re14 0.00630 0.00676 -0.00543
Re15 -0.00146 -0.00255 0.00040
Re16 0.00215 0.00334 -0.00484
Re17 0.00569 -0.00179 -0.00455
Re18 0.00310 0.00252 -0.00738
Re19 0.00106 0.00146 0.00508
Re20 0.01043 0.01526 -0.00176
Re21 -0.00050 0.00053 -0.00015
Re22 0.00154 0.00609 -0.00551
Re23 -0.00797 -0.00203 -0.00172
Re24 -0.00398 -0.00991 -0.02301
Re25 0.00112 0.00112 0.00399
Re26 0.00239 0.00449 0.00054
Re27 -0.00361 -0.00529 0.00298
Re28 0.00191 0.00621 -0.00362
Re29 -0.00378 0.00096 -0.00253
Re30 0.00505 -0.00549 -0.00355
Re31 -0.00014 0.00239 0.00362
Re32 0.00411 0.00265 0.00204
Re33 -0.00832 0.00138 0.00473
Re34 0.00335 0.00550 -0.00496
Re35 0.00033 -0.00700 -0.00212
Re36 0.00112 0.00007 -0.00334
Re37 0.00222 -0.00048 0.00286
Re38 -0.00074 -0.00147 -0.01102
Re39 -0.00329 -0.00593 -0.00004
Re40 0.03105 -0.00816 -0.03384
Re41 -0.00110 -0.00351 -0.00593
Re42 -0.00760 -0.01221 -0.03219
Re43 -0.01618 0.03976 -0.01262
Re44 -0.08350 -0.11443 0.26649
Re45 0.01552 0.02481 0.00664
Re46 0.00132 0.00323 -0.00318
Re47 -0.00196 -0.00333 -0.00198
Re48 0.00263 0.00353 -0.00717
Au1 0.00059 -0.00097 0.00106
Au2 0.00236 -0.00059 0.00086
Au3 0.00038 0.00011 0.00085
Au4 -0.00067 -0.00105 -0.00022
Au5 0.00041 0.00031 -0.00044
Au6 -0.00177 -0.00034 -0.00069
Au7 0.00133 -0.00049 0.00040
Au8 0.01147 0.02123 -0.04826

Au1 moved by 0.01500 -0.00001 0.00000
Co1 -0.00074 -0.00025 -0.00072
Co2 -0.00135 -0.00040 0.00055
Co3 0.00084 -0.00115 0.00138
Co4 0.00048 0.00059 -0.00158
Co5 0.00178 0.00295 0.00076
Co6 0.00106 0.00043 -0.00112
Co7 0.00195 -0.00057 0.00116
Co8 -0.00159 -0.00109 -0.00282
Re1 0.01635 0.02675 0.00374
Re2 0.07043 0.01164 0.02957
Re3 0.00324 -0.03220 0.01467
Re4 0.00636 0.01216 0.01556
Re5 0.00044 0.00295 -0.01785
Re6 0.02919 -0.02028 -0.04308
Re7 -0.00039 -0.00039 0.00357
Re8 0.00297 0.00299 0.00342
Re9 -0.00153 -0.00321 0.00205
Re10 0.00612 0.01198 0.01057
Re11 -0.00002 0.00279 -0.01286
Re12 0.00171 0.00015 -0.00324
Re13 -0.00217 -0.00010 0.00545
Re14 0.00370 0.00271 0.00308
Re15 -0.00077 -0.00414 0.00341
Re16 0.00287 0.00055 -0.00387
Re17 -0.00141 -0.00304 -0.00313
Re18 0.00169 -0.00034 -0.00634
Re19 -0.00101 -0.00033 0.00460
Re20 0.00234 0.00303 0.00204
Re21 -0.00256 -0.00351 0.00277
Re22 0.00374 0.00149 -0.00050
Re23 -0.00230 -0.00242 -0.00124
Re24 0.00076 -0.00009 -0.00469
Re25 0.01809 0.03160 0.00992
Re26 0.00295 0.00414 0.00122
Re27 -0.00089 -0.00292 0.00285
Re28 0.00204 0.00494 -0.00285
Re29 -0.00189 -0.00446 -0.00145
Re30 -0.00058 0.00184 -0.00529
Re31 -0.00110 -0.00019 0.00349
Re32 0.00227 0.00348 0.00165
Re33 -0.00214 -0.00480 0.00231
Re34 0.00325 0.00552 -0.00353
Re35 -0.00082 -0.00171 -0.00157
Re36 0.00211 -0.00090 -0.00373
Re37 0.00155 0.00069 0.00557
Re38 0.00854 -0.02509 -0.00832
Re39 0.06677 0.00594 -0.02303
Re40 0.00394 0.00399 -0.00345
Re41 -0.00260 -0.00399 -0.00355
Re42 0.02993 -0.01859 0.02977
Re43 -0.00099 -0.00095 0.00472
Re44 0.00188 0.00355 0.00260
Re45 -0.00179 -0.00292 0.00145
Re46 0.00300 0.00346 -0.00331
Re47 -0.00079 -0.00507 -0.00415
Re48 0.00166 0.00026 -0.00351
Au1 -0.28454 -0.00787 -0.00394
Au2 0.00253 0.00065 0.00176
Au3 0.00145 -0.00043 0.00065
Au4 -0.00106 -0.00126 -0.00052
Au5 0.00261 0.00124 -0.00281
Au6 -0.00213 -0.00024 -0.00030
Au7 0.00270 -0.00060 0.00055
Au8 0.00185 0.00107 0.00147

Au1 moved by -0.01500 0.00001 0.00000
Co1 0.00089 0.00267 -0.00089
Co2 -0.00063 0.00244 -0.00244
Co3 -0.00080 -0.00097 0.00171
Co4 -0.00053 0.00153 -0.00152
Co5 -0.00195 -0.00534 0.00082
Co6 0.00094 -0.00249 0.00303
Co7 0.00042 0.00004 0.00125
Co8 -0.00078 0.00162 0.00044
Re1 -0.01605 -0.03030 0.00872
Re2 -0.06067 -0.00574 -0.02265
Re3 -0.00789 0.02205 -0.00903
Re4 -0.00170 -0.00421 -0.02096
Re5 -0.00558 -0.00864 0.01279
Re6 -0.02824 0.01728 0.03088
Re7 -0.00180 0.00157 0.00306
Re8 0.00147 0.00272 0.00180
Re9 -0.00267 -0.00391 0.00408
Re10 -0.00206 -0.00497 -0.01675
Re11 -0.00492 -0.00965 0.00832
Re12 0.00057 0.00092 -0.00366
Re13 -0.00192 0.00117 0.00589
Re14 0.00193 0.00159 0.00312
Re15 -0.00250 -0.00326 0.00397
Re16 0.00044 0.00670 -0.00354
Re17 -0.00314 -0.00273 -0.00386
Re18 0.00238 -0.00072 -0.00508
Re19 -0.00012 -0.00017 0.00474
Re20 0.00212 0.00320 0.00154
Re21 -0.00248 -0.00350 0.00182
Re22 0.00114 0.00483 -0.00345
Re23 -0.00211 -0.00379 -0.00228
Re24 0.00034 0.00056 -0.00465
Re25 -0.01713 -0.02862 0.00088
Re26 0.00144 0.00545 0.00114
Re27 -0.00359 -0.00503 0.00272
Re28 0.00277 0.00504 -0.00280
Re29 -0.00253 -0.00513 -0.00096
Re30 -0.00013 0.00065 -0.00716
Re31 -0.00117 -0.00083 0.00344
Re32 0.00282 0.00343 0.00287
Re33 -0.00204 -0.00483 0.00266
Re34 0.00089 0.00406 -0.00144
Re35 -0.00359 -0.00397 -0.00361
Re36 0.00015 -0.00031 -0.00283
Re37 -0.00268 0.00011 0.00530
Re38 -0.00420 0.03118 0.01531
Re39 -0.07579 -0.01385 0.03146
Re40 0.00023 0.00369 -0.00314
Re41 -0.00312 -0.00020 -0.00259
Re42 -0.03040 0.01889 -0.04222
Re43 -0.00040 -0.00050 0.00375
Re44 0.00207 0.00288 0.00135
Re45 -0.00300 -0.00347 0.00258
Re46 0.00202 0.00357 -0.00123
Re47 -0.00328 -0.00127 0.00027
Re48 -0.00035 0.00121 -0.00495
Au1 0.28683 0.00718 0.00482
Au2 0.00238 -0.00172 -0.00131
Au3 -0.00123 0.00067 0.00090
Au4 0.00084 0.00102 -0.00104
Au5 -0.00449 -0.00063 0.00088
Au6 -0.00280 0.00132 -0.00013
Au7 0.00010 0.00050 0.00020
Au8 -0.00477 -0.00101 -0.00231

Au1 moved by -0.00662 0.01346 0.00000
Co1 -0.00068 0.00373 0.00074
Co2 -0.00235 0.00022 -0.00262
Co3 -0.00066 -0.00050 0.00165
Co4 -0.00066 0.00122 -0.00158
Co5 0.00306 0.00239 0.00087
Co6 0.00219 -0.00020 -0.00106
Co7 0.00067 0.00036 0.00133
Co8 -0.00218 -0.00059 0.00036
Re1 0.01858 0.02673 0.00286
Re2 -0.02532 -0.00332 -0.00968
Re3 -0.02208 0.05548 -0.02236
Re4 0.00746 0.01163 0.01684
Re5 0.00187 0.00268 -0.01761
Re6 -0.03032 0.01726 0.03136
Re7 -0.00245 0.00102 0.00361
Re8 0.00226 0.00312 0.00331
Re9 -0.00244 -0.00264 0.00257
Re10 0.00740 0.01013 0.01078
Re11 0.00237 0.00246 -0.01348
Re12 0.00033 0.00189 -0.00297
Re13 -0.00293 0.00268 0.00600
Re14 0.00235 0.00268 0.00325
Re15 -0.00135 -0.00269 0.00386
Re16 0.00072 0.00574 -0.00371
Re17 -0.00387 -0.00307 -0.00381
Re18 0.00234 -0.00092 -0.00492
Re19 -0.00049 -0.00076 0.00497
Re20 0.00248 0.00295 0.00130
Re21 -0.00269 -0.00343 0.00190
Re22 0.00261 0.00341 -0.00276
Re23 -0.00382 -0.00329 -0.00265
Re24 -0.00013 0.00085 -0.00524
Re25 0.02014 0.03041 0.00907
Re26 0.00215 0.00627 0.00119
Re27 -0.00290 -0.00374 0.00268
Re28 0.00265 0.00498 -0.00284
Re29 -0.00208 -0.00494 -0.00166
Re30 -0.00037 0.00095 -0.00705
Re31 -0.00085 -0.00034 0.00399
Re32 0.00236 0.00346 0.00253
Re33 -0.00193 -0.00495 0.00275
Re34 0.00231 0.00647 -0.00372
Re35 -0.00195 -0.00113 -0.00179
Re36 0.00111 -0.00015 -0.00354
Re37 -0.00108 0.00020 0.00547
Re38 -0.01952 0.06973 0.02974
Re39 -0.03093 -0.01097 0.01541
Re40 -0.00049 0.00328 -0.00340
Re41 -0.00313 -0.00118 -0.00254
Re42 -0.03050 0.01882 -0.04244
Re43 -0.00088 -0.00122 0.00391
Re44 0.00234 0.00355 0.00275
Re45 -0.00218 -0.00319 0.00147
Re46 -0.00008 0.00425 -0.00005
Re47 -0.00209 -0.00277 -0.00107
Re48 0.00011 0.00094 -0.00449
Au1 0.12028 -0.25995 -0.00803
Au2 0.00362 0.00012 0.00176
Au3 -0.00106 0.00103 0.00081
Au4 -0.00058 0.00352 -0.00291
Au5 -0.00174 -0.00084 -0.00085
Au6 -0.00334 0.00045 -0.00013
Au7 0.00027 0.00078 0.00030
Au8 -0.00193 -0.00103 -0.00044

Au1 moved by 0.00662 -0.01346 0.00000
Co1 0.00089 -0.00139 -0.00240
Co2 0.00038 0.00185 0.00076
Co3 0.00071 -0.00162 0.00145
Co4 0.00062 0.00091 -0.00152
Co5 -0.00324 -0.00481 0.00071
Co6 -0.00021 -0.00185 0.00298
Co7 0.00169 -0.00089 0.00107
Co8 -0.00020 0.00111 -0.00274
Re1 -0.01864 -0.03012 0.00961
Re2 0.03074 0.00906 0.01481
Re3 0.01914 -0.06964 0.02968
Re4 -0.00296 -0.00361 -0.02229
Re5 -0.00686 -0.00845 0.01254
Re6 0.03147 -0.02010 -0.04368
Re7 0.00026 0.00017 0.00302
Re8 0.00223 0.00259 0.00188
Re9 -0.00180 -0.00447 0.00358
Re10 -0.00320 -0.00322 -0.01699
Re11 -0.00748 -0.00923 0.00895
Re12 0.00199 -0.00092 -0.00391
Re13 -0.00116 -0.00161 0.00532
Re14 0.00342 0.00159 0.00287
Re15 -0.00200 -0.00458 0.00359
Re16 0.00258 0.00159 -0.00371
Re17 -0.00062 -0.00264 -0.00316
Re18 0.00172 -0.00017 -0.00649
Re19 -0.00065 0.00024 0.00437
Re20 0.00196 0.00327 0.00227
Re21 -0.00235 -0.00361 0.00270
Re22 0.00221 0.00295 -0.00120
Re23 -0.00055 -0.00296 -0.00087
Re24 0.00121 -0.00028 -0.00408
Re25 -0.01882 -0.02765 0.00171
Re26 0.00232 0.00317 0.00124
Re27 -0.00174 -0.00421 0.00282
Re28 0.00218 0.00499 -0.00281
Re29 -0.00237 -0.00463 -0.00075
Re30 -0.00033 0.00155 -0.00540
Re31 -0.00143 -0.00069 0.00294
Re32 0.00273 0.00347 0.00200
Re33 -0.00222 -0.00466 0.00223
Re34 0.00183 0.00310 -0.00126
Re35 -0.00248 -0.00456 -0.00340
Re36 0.00106 -0.00107 -0.00307
Re37 -0.00005 0.00060 0.00540
Re38 0.02214 -0.05959 -0.02097
Re39 0.02641 0.00333 -0.00883
Re40 0.00458 0.00437 -0.00318
Re41 -0.00259 -0.00307 -0.00362
Re42 0.02997 -0.01873 0.03001
Re43 -0.00050 -0.00022 0.00456
Re44 0.00165 0.00284 0.00123
Re45 -0.00266 -0.00318 0.00252
Re46 0.00504 0.00281 -0.00446
Re47 -0.00192 -0.00361 -0.00283
Re48 0.00132 0.00053 -0.00398
Au1 -0.11815 0.25929 0.00924
Au2 0.00130 -0.00120 -0.00133
Au3 0.00129 -0.00080 0.00075
Au4 0.00034 -0.00363 0.00128
Au5 -0.00027 0.00143 -0.00100
Au6 -0.00160 0.00064 -0.00030
Au7 0.00253 -0.00087 0.00044
Au8 -0.00086 0.00112 -0.00031

Au1 moved by -0.00393 -0.00635 0.01301
Co1 0.00088 0.00177 -0.00342
Co2 0.00132 0.00131 0.00039
Co3 0.00002 -0.00111 0.00230
Co4 -0.00010 0.00112 -0.00138
Co5 -0.00248 -0.00500 0.00036
Co6 -0.00143 -0.00490 0.00899
Co7 0.00096 -0.00038 0.00195
Co8 -0.00185 0.00235 0.00020
Re1 -0.01591 -0.02763 0.00798
Re2 0.00449 0.00256 0.00132
Re3 0.01213 -0.03910 0.01520
Re4 0.00966 0.01695 0.02761
Re5 -0.01499 -0.02242 0.05087
Re6 -0.02377 0.01431 0.01900
Re7 -0.00117 0.00081 0.00624
Re8 0.00131 0.00249 0.00203
Re9 -0.00255 -0.00382 0.00405
Re10 0.01380 0.02160 0.02963
Re11 -0.01904 -0.03037 0.04536
Re12 0.00093 -0.00045 -0.00275
Re13 -0.00122 -0.00078 0.00520
Re14 0.00239 0.00261 0.00290
Re15 -0.00314 -0.00367 0.00351
Re16 0.00056 0.00517 -0.00301
Re17 -0.00277 -0.00221 -0.00300
Re18 0.00200 -0.00050 -0.00557
Re19 -0.00015 -0.00019 0.00406
Re20 0.00199 0.00324 0.00178
Re21 -0.00251 -0.00364 0.00210
Re22 0.00159 0.00402 -0.00284
Re23 -0.00150 -0.00335 -0.00223
Re24 0.00107 0.00080 -0.00344
Re25 -0.01709 -0.02665 0.00174
Re26 0.00285 0.00419 0.00164
Re27 -0.00220 -0.00548 0.00294
Re28 0.00253 0.00505 -0.00267
Re29 -0.00200 -0.00445 -0.00039
Re30 -0.00027 0.00108 -0.00621
Re31 -0.00145 -0.00123 0.00316
Re32 0.00269 0.00330 0.00259
Re33 -0.00227 -0.00480 0.00251
Re34 0.00019 0.00149 -0.00072
Re35 -0.00141 -0.00206 -0.00279
Re36 0.00128 0.00014 -0.00202
Re37 -0.00167 0.00042 0.00481
Re38 0.00172 0.00332 0.00205
Re39 -0.04343 -0.00653 0.01664
Re40 0.00352 0.00395 -0.00253
Re41 -0.00187 -0.00243 -0.00277
Re42 0.02483 -0.01596 0.01937
Re43 -0.00047 -0.00010 0.00349
Re44 0.00225 0.00262 0.00118
Re45 -0.00285 -0.00336 0.00255
Re46 0.00354 0.00319 -0.00341
Re47 -0.00280 -0.00258 -0.00194
Re48 0.00034 0.00025 -0.00356
Au1 0.07588 0.11634 -0.25091
Au2 0.00334 0.00063 0.00362
Au3 0.00006 -0.00021 0.00064
Au4 0.00053 -0.00289 -0.00087
Au5 -0.00388 -0.00032 -0.00107
Au6 -0.00234 0.00104 -0.00048
Au7 0.00114 -0.00019 0.00014
Au8 -0.00121 0.00062 -0.00210

Au1 moved by 0.00393 0.00635 -0.01301
Co1 -0.00069 0.00059 0.00180
Co2 -0.00324 0.00076 -0.00226
Co3 0.00003 -0.00101 0.00080
Co4 0.00005 0.00102 -0.00172
Co5 0.00228 0.00256 0.00124
Co6 0.00344 0.00286 -0.00710
Co7 0.00140 -0.00014 0.00046
Co8 -0.00054 -0.00176 -0.00259
Re1 0.01628 0.02459 0.00426
Re2 0.00069 0.00299 0.00372
Re3 -0.01624 0.02836 -0.00936
Re4 -0.00532 -0.00940 -0.03368
Re5 0.01099 0.01836 -0.06048
Re6 0.02402 -0.01667 -0.03012
Re7 -0.00096 0.00046 0.00013
Re8 0.00315 0.00318 0.00308
Re9 -0.00162 -0.00326 0.00192
Re10 -0.00930 -0.01401 -0.03512
Re11 0.01264 0.02129 -0.04597
Re12 0.00134 0.00135 -0.00400
Re13 -0.00285 0.00180 0.00611
Re14 0.00328 0.00168 0.00327
Re15 -0.00016 -0.00371 0.00389
Re16 0.00274 0.00213 -0.00438
Re17 -0.00181 -0.00354 -0.00397
Re18 0.00206 -0.00059 -0.00586
Re19 -0.00096 -0.00035 0.00527
Re20 0.00243 0.00298 0.00178
Re21 -0.00254 -0.00338 0.00250
Re22 0.00317 0.00238 -0.00117
Re23 -0.00298 -0.00286 -0.00132
Re24 0.00006 -0.00025 -0.00583
Re25 0.01795 0.02907 0.00913
Re26 0.00159 0.00530 0.00077
Re27 -0.00242 -0.00247 0.00259
Re28 0.00226 0.00486 -0.00297
Re29 -0.00236 -0.00501 -0.00194
Re30 -0.00045 0.00141 -0.00624
Re31 -0.00083 0.00018 0.00373
Re32 0.00240 0.00359 0.00193
Re33 -0.00189 -0.00482 0.00247
Re34 0.00388 0.00796 -0.00410
Re35 -0.00302 -0.00368 -0.00238
Re36 0.00093 -0.00131 -0.00452
Re37 0.00046 0.00038 0.00602
Re38 0.00261 0.00242 0.00488
Re39 0.03812 -0.00090 -0.00980
Re40 0.00060 0.00370 -0.00403
Re41 -0.00384 -0.00185 -0.00339
Re42 -0.02451 0.01570 -0.03073
Re43 -0.00092 -0.00134 0.00496
Re44 0.00169 0.00378 0.00271
Re45 -0.00197 -0.00294 0.00128
Re46 0.00156 0.00377 -0.00120
Re47 -0.00115 -0.00386 -0.00200
Re48 0.00092 0.00112 -0.00474
Au1 -0.07284 -0.11551 0.25397
Au2 0.00156 -0.00174 -0.00322
Au3 0.00015 0.00050 0.00095
Au4 -0.00078 0.00275 -0.00069
Au5 0.00197 0.00091 -0.00079
Au6 -0.00259 0.00005 0.00006
Au7 0.00171 0.00009 0.00064
Au8 -0.00161 -0.00054 0.00134

Au2 moved by 0.01500 -0.00001 0.00000
Co1 -0.00008 -0.00017 0.00086
Co2 -0.00173 -0.00021 -0.00081
Co3 0.00064 -0.00103 0.00121
Co4 -0.00118 -0.00015 -0.00151
Co5 -0.00001 -0.00007 -0.00082
Co6 0.00275 0.00298 0.00099
Co7 0.00177 -0.00035 0.00126
Co8 0.00150 0.00073 0.00040
Re1 0.00010 -0.00089 0.00622
Re2 0.00321 0.00287 0.00241
Re3 -0.00202 -0.00496 0.00265
Re4 0.00728 0.01482 0.01610
Re5 -0.00129 -0.00168 -0.00138
Re6 0.00143 -0.00138 -0.00535
Re7 0.01499 0.03125 0.00650
Re8 0.06837 0.01264 0.02732
Re9 -0.00051 -0.00290 0.00317
Re10 0.00587 0.01214 0.01833
Re11 -0.00271 -0.00283 -0.00245
Re12 0.00109 0.00075 -0.00262
Re13 -0.00296 0.00062 0.00597
Re14 0.00323 0.00222 0.00288
Re15 -0.00060 -0.00428 0.00440
Re16 0.00385 0.00136 -0.00072
Re17 -0.00191 -0.00422 -0.00527
Re18 0.00385 -0.00086 -0.00572
Re19 0.00420 -0.00021 0.00513
Re20 0.00342 0.00328 0.00155
Re21 0.06230 0.00558 -0.02267
Re22 0.00338 -0.00059 -0.00236
Re23 -0.00182 -0.00578 -0.00174
Re24 0.02659 -0.01685 0.02874
Re25 0.00065 0.00019 0.00544
Re26 0.00224 0.00461 0.00057
Re27 -0.00132 -0.00396 0.00152
Re28 0.00361 0.00610 -0.00393
Re29 0.00097 0.00380 -0.01577
Re30 0.00059 0.00047 -0.00581
Re31 0.01477 0.02795 0.00096
Re32 0.00351 0.00295 0.00266
Re33 0.00343 -0.03242 0.01373
Re34 0.00186 0.00508 -0.00229
Re35 0.00041 0.00402 -0.01973
Re36 0.02941 -0.01937 -0.03815
Re37 -0.00106 0.00019 0.00567
Re38 0.00332 0.00278 0.00474
Re39 -0.00217 -0.00436 0.00321
Re40 0.00202 0.00410 -0.00370
Re41 -0.00314 -0.00158 -0.00224
Re42 0.00076 -0.00076 -0.00598
Re43 0.00059 -0.00274 0.00422
Re44 0.00834 -0.02356 -0.00912
Re45 -0.00162 -0.00337 0.00178
Re46 0.00439 0.00419 -0.00215
Re47 -0.00097 -0.00246 -0.00212
Re48 0.00059 0.00048 -0.00468
Au1 0.00107 0.00104 0.00263
Au2 -0.27779 -0.01432 -0.00872
Au3 0.00084 0.00018 0.00085
Au4 0.00029 -0.00089 -0.00076
Au5 -0.00067 -0.00050 -0.00108
Au6 0.00106 0.00180 -0.00237
Au7 0.00212 -0.00035 0.00033
Au8 -0.00109 -0.00112 -0.00237

Au2 moved by -0.01500 0.00001 0.00000
Co1 0.00028 0.00256 -0.00244
Co2 -0.00027 0.00229 -0.00110
Co3 -0.00060 -0.00109 0.00186
Co4 0.00116 0.00227 -0.00159
Co5 -0.00015 -0.00234 0.00246
Co6 -0.00076 -0.00505 0.00088
Co7 0.00059 -0.00018 0.00113
Co8 -0.00393 -0.00019 -0.00284
Re1 0.00062 -0.00161 0.00628
Re2 0.00185 0.00290 0.00273
Re3 -0.00280 -0.00498 0.00299
Re4 -0.00297 -0.00701 -0.02172
Re5 -0.00374 -0.00407 -0.00373
Re6 -0.00186 -0.00050 -0.00540
Re7 -0.01678 -0.02894 0.00009
Re8 -0.05918 -0.00684 -0.02057
Re9 -0.00363 -0.00423 0.00300
Re10 -0.00150 -0.00505 -0.02426
Re11 -0.00240 -0.00418 -0.00210
Re12 0.00118 0.00028 -0.00429
Re13 -0.00111 0.00044 0.00544
Re14 0.00252 0.00207 0.00327
Re15 -0.00269 -0.00309 0.00303
Re16 -0.00046 0.00594 -0.00657
Re17 -0.00274 -0.00150 -0.00161
Re18 0.00016 -0.00019 -0.00567
Re19 -0.00535 -0.00032 0.00412
Re20 0.00092 0.00295 0.00208
Re21 -0.07219 -0.01278 0.02875
Re22 0.00148 0.00686 -0.00163
Re23 -0.00266 -0.00031 -0.00183
Re24 -0.02701 0.01849 -0.03946
Re25 -0.00014 0.00167 0.00534
Re26 0.00217 0.00491 0.00183
Re27 -0.00325 -0.00399 0.00402
Re28 0.00116 0.00380 -0.00171
Re29 -0.00519 -0.01327 0.01332
Re30 -0.00129 0.00207 -0.00664
Re31 -0.01746 -0.03012 0.00593
Re32 0.00155 0.00401 0.00183
Re33 -0.00746 0.02259 -0.00882
Re34 0.00234 0.00461 -0.00271
Re35 -0.00493 -0.00970 0.01473
Re36 -0.02576 0.01706 0.03022
Re37 -0.00006 0.00061 0.00527
Re38 0.00121 0.00301 0.00223
Re39 -0.00201 -0.00331 0.00338
Re40 0.00214 0.00359 -0.00281
Re41 -0.00253 -0.00270 -0.00383
Re42 0.00034 -0.00006 -0.00494
Re43 -0.00197 0.00130 0.00414
Re44 -0.00453 0.03021 0.01303
Re45 -0.00321 -0.00307 0.00218
Re46 0.00062 0.00282 -0.00247
Re47 -0.00298 -0.00395 -0.00184
Re48 0.00077 0.00097 -0.00379
Au1 0.00092 -0.00162 -0.00076
Au2 0.28296 0.01339 0.00847
Au3 -0.00062 0.00006 0.00069
Au4 -0.00051 0.00064 -0.00080
Au5 -0.00134 0.00109 -0.00079
Au6 -0.00586 -0.00071 0.00188
Au7 0.00068 0.00026 0.00043
Au8 -0.00173 0.00124 0.00167

Au2 moved by -0.00662 0.01346 0.00000
Co1 -0.00115 0.00056 -0.00260
Co2 -0.00167 0.00355 0.00061
Co3 -0.00021 -0.00042 0.00174
Co4 -0.00051 0.00349 -0.00329
Co5 0.00128 -0.00037 -0.00159
Co6 0.00414 0.00237 0.00099
Co7 0.00090 0.00044 0.00113
Co8 -0.00229 -0.00085 -0.00107
Re1 0.00088 -0.00135 0.00668
Re2 0.00220 0.00340 0.00370
Re3 -0.00266 -0.00509 0.00311
Re4 0.01000 0.01205 0.01510
Re5 -0.00199 -0.00099 -0.00149
Re6 -0.00073 -0.00064 -0.00580
Re7 0.01897 0.03057 0.00670
Re8 -0.02600 -0.00333 -0.00903
Re9 -0.00241 -0.00313 0.00264
Re10 0.00845 0.01073 0.01806
Re11 -0.00202 -0.00334 -0.00284
Re12 0.00082 0.00006 -0.00417
Re13 -0.00180 -0.00035 0.00558
Re14 0.00264 0.00164 0.00311
Re15 -0.00223 -0.00281 0.00273
Re16 0.00149 0.00390 -0.00488
Re17 -0.00168 -0.00282 -0.00302
Re18 0.00159 -0.00037 -0.00534
Re19 -0.00285 -0.00023 0.00414
Re20 0.00187 0.00386 0.00207
Re21 -0.03124 -0.01034 0.01400
Re22 0.00224 0.00545 -0.00192
Re23 -0.00195 -0.00169 -0.00183
Re24 -0.02806 0.01779 -0.03981
Re25 -0.00049 0.00119 0.00551
Re26 0.00173 0.00519 0.00139
Re27 -0.00289 -0.00324 0.00332
Re28 0.00252 0.00656 -0.00406
Re29 0.00404 0.00289 -0.01650
Re30 -0.00156 0.00302 -0.00641
Re31 0.01781 0.02636 0.00088
Re32 0.00232 0.00502 0.00217
Re33 -0.02013 0.05412 -0.02039
Re34 0.00263 0.00434 -0.00220
Re35 0.00261 0.00300 -0.02089
Re36 -0.02791 0.01714 0.03085
Re37 -0.00058 -0.00017 0.00531
Re38 0.00140 0.00357 0.00314
Re39 -0.00219 -0.00348 0.00350
Re40 0.00024 0.00432 -0.00138
Re41 -0.00491 -0.00202 -0.00513
Re42 -0.00048 0.00109 -0.00530
Re43 -0.00357 0.00344 0.00420
Re44 -0.01772 0.06459 0.02586
Re45 -0.00267 -0.00229 0.00228
Re46 -0.00072 0.00267 -0.00270
Re47 -0.00403 -0.00404 -0.00178
Re48 0.00062 0.00065 -0.00365
Au1 0.00203 0.00030 0.00232
Au2 0.11359 -0.25660 -0.00472
Au3 -0.00061 0.00072 0.00076
Au4 -0.00091 -0.00007 -0.00095
Au5 -0.00186 0.00020 -0.00077
Au6 -0.00287 -0.00079 0.00009
Au7 0.00115 0.00061 0.00020
Au8 -0.00263 -0.00007 0.00161

Au2 moved by 0.00662 -0.01346 0.00000
Co1 0.00134 0.00185 0.00103
Co2 -0.00027 -0.00154 -0.00255
Co3 0.00026 -0.00171 0.00133
Co4 0.00043 -0.00129 0.00017
Co5 -0.00146 -0.00202 0.00322
Co6 -0.00215 -0.00442 0.00088
Co7 0.00146 -0.00097 0.00126
Co8 -0.00006 0.00136 -0.00135
Re1 -0.00018 -0.00116 0.00580
Re2 0.00290 0.00235 0.00140
Re3 -0.00212 -0.00484 0.00253
Re4 -0.00543 -0.00439 -0.02079
Re5 -0.00306 -0.00474 -0.00361
Re6 0.00017 -0.00127 -0.00498
Re7 -0.02030 -0.02842 -0.00014
Re8 0.03078 0.00904 0.01418
Re9 -0.00187 -0.00397 0.00345
Re10 -0.00427 -0.00349 -0.02395
Re11 -0.00312 -0.00364 -0.00170
Re12 0.00147 0.00097 -0.00272
Re13 -0.00228 0.00143 0.00582
Re14 0.00306 0.00263 0.00305
Re15 -0.00109 -0.00453 0.00468
Re16 0.00183 0.00343 -0.00245
Re17 -0.00292 -0.00294 -0.00388
Re18 0.00253 -0.00069 -0.00606
Re19 0.00171 -0.00030 0.00511
Re20 0.00265 0.00237 0.00146
Re21 0.02594 0.00338 -0.00947
Re22 0.00258 0.00089 -0.00208
Re23 -0.00252 -0.00447 -0.00176
Re24 0.02754 -0.01641 0.02912
Re25 0.00100 0.00067 0.00527
Re26 0.00267 0.00435 0.00100
Re27 -0.00170 -0.00467 0.00223
Re28 0.00227 0.00333 -0.00158
Re29 -0.00848 -0.01218 0.01407
Re30 0.00090 -0.00059 -0.00602
Re31 -0.02091 -0.02827 0.00600
Re32 0.00281 0.00180 0.00241
Re33 0.01789 -0.06799 0.02684
Re34 0.00160 0.00533 -0.00281
Re35 -0.00693 -0.00875 0.01581
Re36 0.03178 -0.01928 -0.03888
Re37 -0.00055 0.00097 0.00563
Re38 0.00316 0.00218 0.00385
Re39 -0.00198 -0.00422 0.00307
Re40 0.00386 0.00340 -0.00510
Re41 -0.00071 -0.00231 -0.00090
Re42 0.00156 -0.00183 -0.00560
Re43 0.00218 -0.00488 0.00413
Re44 0.01977 -0.05393 -0.02051
Re45 -0.00220 -0.00398 0.00176
Re46 0.00564 0.00431 -0.00191
Re47 0.00014 -0.00233 -0.00216
Re48 0.00074 0.00078 -0.00481
Au1 -0.00003 -0.00089 -0.00044
Au2 -0.10881 0.25544 0.00485
Au3 0.00084 -0.00048 0.00080
Au4 0.00069 -0.00017 -0.00061
Au5 -0.00017 0.00038 -0.00109
Au6 -0.00207 0.00187 -0.00051
Au7 0.00165 -0.00070 0.00054
Au8 -0.00021 0.00017 -0.00232

Au2 moved by -0.00393 -0.00635 0.01301
Co1 0.00231 0.00140 0.00053
Co2 -0.00043 0.00184 -0.00333
Co3 0.00005 -0.00168 0.00231
Co4 0.00099 -0.00112 -0.00227
Co5 -0.00255 -0.00442 0.00888
Co6 -0.00134 -0.00465 0.00088
Co7 0.00104 -0.00068 0.00179
Co8 -0.00057 0.00096 -0.00338
Re1 -0.00031 -0.00181 0.00612
Re2 0.00174 0.00348 0.00304
Re3 -0.00276 -0.00532 0.00288
Re4 0.01662 0.02655 0.03306
Re5 -0.00219 -0.00252 -0.00277
Re6 -0.00011 -0.00013 -0.00442
Re7 -0.01843 -0.02836 -0.00035
Re8 0.00407 0.00203 0.00214
Re9 -0.00256 -0.00488 0.00314
Re10 0.01208 0.01915 0.03132
Re11 -0.00234 -0.00334 -0.00181
Re12 0.00117 0.00051 -0.00329
Re13 -0.00203 0.00129 0.00501
Re14 0.00285 0.00254 0.00336
Re15 -0.00165 -0.00415 0.00445
Re16 0.00080 0.00472 -0.00532
Re17 -0.00292 -0.00250 -0.00379
Re18 0.00095 -0.00105 -0.00451
Re19 -0.00282 -0.00024 0.00358
Re20 0.00197 0.00363 0.00192
Re21 -0.03917 -0.00553 0.01442
Re22 0.00098 0.00532 -0.00176
Re23 -0.00123 -0.00352 -0.00154
Re24 0.02242 -0.01356 0.01862
Re25 0.00044 0.00082 0.00920
Re26 0.00264 0.00489 0.00159
Re27 -0.00347 -0.00434 0.00367
Re28 0.00065 0.00196 -0.00124
Re29 -0.02345 -0.03983 0.05821
Re30 -0.00059 0.00033 -0.00542
Re31 -0.01685 -0.02561 0.00453
Re32 0.00302 0.00299 0.00248
Re33 0.01129 -0.03665 0.01331
Re34 0.00206 0.00507 -0.00319
Re35 -0.01616 -0.02747 0.05985
Re36 -0.02060 0.01346 0.02059
Re37 0.00007 0.00047 0.00460
Re38 0.00330 0.00220 0.00380
Re39 -0.00218 -0.00408 0.00329
Re40 0.00298 0.00342 -0.00501
Re41 -0.00155 -0.00268 -0.00319
Re42 0.00108 0.00005 -0.00421
Re43 0.00017 -0.00185 0.00328
Re44 0.00206 0.00253 0.00100
Re45 -0.00332 -0.00372 0.00188
Re46 0.00451 0.00360 -0.00156
Re47 -0.00262 -0.00288 -0.00173
Re48 0.00079 0.00079 -0.00389
Au1 0.00180 0.00093 0.00434
Au2 0.07493 0.11925 -0.27666
Au3 0.00011 -0.00027 0.00124
Au4 0.00017 0.00007 -0.00125
Au5 -0.00083 0.00076 -0.00120
Au6 -0.00569 -0.00004 -0.00034
Au7 0.00133 -0.00008 0.00101
Au8 -0.00275 0.00194 0.00209

Au2 moved by 0.00393 0.00635 -0.01301
Co1 -0.00206 0.00100 -0.00210
Co2 -0.00154 0.00018 0.00143
Co3 0.00001 -0.00042 0.00079
Co4 -0.00107 0.00333 -0.00081
Co5 0.00239 0.00205 -0.00726
Co6 0.00332 0.00255 0.00098
Co7 0.00135 0.00017 0.00063
Co8 -0.00183 -0.00043 0.00097
Re1 0.00099 -0.00072 0.00634
Re2 0.00336 0.00227 0.00199
Re3 -0.00204 -0.00464 0.00276
Re4 -0.01173 -0.01817 -0.03802
Re5 -0.00287 -0.00325 -0.00230
Re6 -0.00039 -0.00172 -0.00629
Re7 0.01662 0.03021 0.00705
Re8 0.00043 0.00335 0.00287
Re9 -0.00166 -0.00221 0.00301
Re10 -0.00814 -0.01252 -0.03792
Re11 -0.00268 -0.00349 -0.00264
Re12 0.00110 0.00050 -0.00363
Re13 -0.00207 -0.00021 0.00637
Re14 0.00284 0.00174 0.00280
Re15 -0.00164 -0.00312 0.00278
Re16 0.00242 0.00266 -0.00212
Re17 -0.00161 -0.00331 -0.00318
Re18 0.00304 -0.00009 -0.00676
Re19 0.00159 -0.00028 0.00569
Re20 0.00241 0.00256 0.00167
Re21 0.03314 -0.00113 -0.00977
Re22 0.00383 0.00098 -0.00222
Re23 -0.00321 -0.00271 -0.00204
Re24 -0.02211 0.01462 -0.02818
Re25 0.00011 0.00109 0.00133
Re26 0.00177 0.00463 0.00079
Re27 -0.00105 -0.00356 0.00171
Re28 0.00405 0.00782 -0.00422
Re29 0.01760 0.02771 -0.05598
Re30 -0.00013 0.00203 -0.00685
Re31 0.01422 0.02404 0.00216
Re32 0.00206 0.00386 0.00206
Re33 -0.01472 0.02641 -0.00828
Re34 0.00212 0.00453 -0.00183
Re35 0.01285 0.02392 -0.06994
Re36 0.02364 -0.01519 -0.02744
Re37 -0.00117 0.00031 0.00632
Re38 0.00121 0.00357 0.00310
Re39 -0.00202 -0.00361 0.00327
Re40 0.00124 0.00421 -0.00159
Re41 -0.00423 -0.00156 -0.00297
Re42 0.00006 -0.00083 -0.00667
Re43 -0.00150 0.00032 0.00511
Re44 0.00162 0.00381 0.00275
Re45 -0.00147 -0.00262 0.00212
Re46 0.00046 0.00337 -0.00302
Re47 -0.00139 -0.00352 -0.00221
Re48 0.00057 0.00064 -0.00460
Au1 0.00017 -0.00155 -0.00250
Au2 -0.06906 -0.11900 0.27825
Au3 0.00012 0.00051 0.00032
Au4 -0.00038 -0.00030 -0.00029
Au5 -0.00117 -0.00017 -0.00066
Au6 0.00087 0.00113 -0.00009
Au7 0.00147 -0.00001 -0.00025
Au8 -0.00010 -0.00178 -0.00277

Au3 moved by 0.01500 -0.00001 0.00000
Co1 0.00260 0.00188 0.00058
Co2 -0.00110 -0.00044 -0.00268
Co3 0.00004 0.00052 0.00332
Co4 -0.00006 -0.00031 0.00010
Co5 0.00089 -0.00111 0.00106
Co6 0.00164 -0.00122 0.00101
Co7 0.00138 0.00117 -0.00062
Co8 -0.00073 -0.00016 -0.00142
Re1 0.00328 -0.00098 0.00619
Re2 0.00868 -0.02556 -0.00898
Re3 0.05843 0.00491 -0.02171
Re4 0.00395 0.00404 -0.00267
Re5 -0.00174 -0.00439 -0.00276
Re6 0.02918 -0.02034 0.03150
Re7 -0.00165 0.00058 0.00344
Re8 0.00281 0.00306 0.00364
Re9 -0.00123 -0.00347 0.00256
Re10 0.00226 0.00406 -0.00388
Re11 -0.00195 -0.00508 -0.00307
Re12 0.00289 0.00073 -0.00319
Re13 0.01984 0.03721 0.00179
Re14 0.06607 0.01141 0.02561
Re15 0.00440 -0.03235 0.01499
Re16 0.00513 0.00963 0.01240
Re17 0.00078 0.00354 -0.02014
Re18 0.03281 -0.01818 -0.04091
Re19 0.00049 -0.00104 0.00465
Re20 0.00276 0.00318 0.00209
Re21 -0.00229 -0.00360 0.00183
Re22 0.00491 0.01026 0.00950
Re23 0.00090 0.00462 -0.01355
Re24 0.00115 -0.00052 -0.00480
Re25 0.00056 -0.00022 0.00509
Re26 0.00340 0.00452 0.00113
Re27 -0.00211 -0.00404 0.00287
Re28 0.00307 0.00145 -0.00300
Re29 -0.00100 -0.00403 -0.00123
Re30 -0.00063 0.00077 -0.00694
Re31 -0.00143 -0.00076 0.00317
Re32 0.00270 0.00349 0.00245
Re33 -0.00235 -0.00506 0.00286
Re34 0.00379 0.00220 0.00038
Re35 -0.00168 -0.00278 -0.00104
Re36 0.00152 -0.00055 -0.00373
Re37 0.02284 0.04002 0.00962
Re38 0.00299 0.00251 0.00372
Re39 -0.00114 -0.00395 0.00334
Re40 0.00214 0.00414 -0.00357
Re41 -0.00306 -0.00181 -0.00294
Re42 0.00027 -0.00046 -0.00511
Re43 -0.00099 -0.00044 0.00453
Re44 0.00182 0.00312 0.00158
Re45 -0.00201 -0.00302 0.00173
Re46 0.00380 0.00432 -0.00371
Re47 -0.00080 -0.00241 -0.00058
Re48 0.00180 0.00052 -0.00428
Au1 0.00234 -0.00093 0.00098
Au2 0.00319 -0.00098 0.00022
Au3 -0.28536 -0.02038 0.00041
Au4 -0.00098 -0.00107 -0.00082
Au5 -0.00194 -0.00069 -0.00094
Au6 -0.00206 -0.00016 -0.00011
Au7 0.00262 0.00334 0.00048
Au8 0.00217 0.00127 -0.00245

Au3 moved by -0.01500 0.00001 0.00000
Co1 -0.00250 0.00051 -0.00223
Co2 -0.00090 0.00252 0.00080
Co3 -0.00001 -0.00264 -0.00022
Co4 0.00003 0.00241 -0.00318
Co5 -0.00106 -0.00131 0.00056
Co6 0.00035 -0.00084 0.00088
Co7 0.00100 -0.00170 0.00305
Co8 -0.00163 0.00069 -0.00099
Re1 -0.00257 -0.00152 0.00615
Re2 -0.00381 0.03160 0.01408
Re3 -0.06785 -0.01503 0.02904
Re4 0.00061 0.00389 -0.00287
Re5 -0.00333 -0.00130 -0.00236
Re6 -0.03128 0.01955 -0.04376
Re7 -0.00054 0.00060 0.00316
Re8 0.00160 0.00270 0.00155
Re9 -0.00299 -0.00365 0.00358
Re10 0.00195 0.00306 -0.00219
Re11 -0.00320 -0.00177 -0.00140
Re12 -0.00069 0.00032 -0.00367
Re13 -0.02441 -0.03731 0.00963
Re14 -0.05589 -0.00706 -0.01785
Re15 -0.00753 0.02474 -0.00760
Re16 -0.00174 -0.00234 -0.01982
Re17 -0.00541 -0.00924 0.01319
Re18 -0.02728 0.01604 0.02813
Re19 -0.00161 0.00052 0.00472
Re20 0.00167 0.00304 0.00152
Re21 -0.00273 -0.00343 0.00275
Re22 -0.00022 -0.00396 -0.01350
Re23 -0.00521 -0.01077 0.00997
Re24 -0.00002 0.00110 -0.00456
Re25 -0.00003 0.00207 0.00562
Re26 0.00087 0.00502 0.00130
Re27 -0.00245 -0.00392 0.00263
Re28 0.00174 0.00837 -0.00265
Re29 -0.00339 -0.00549 -0.00118
Re30 -0.00007 0.00174 -0.00550
Re31 -0.00083 -0.00026 0.00373
Re32 0.00240 0.00344 0.00208
Re33 -0.00184 -0.00453 0.00211
Re34 0.00048 0.00733 -0.00524
Re35 -0.00271 -0.00297 -0.00407
Re36 0.00065 -0.00068 -0.00289
Re37 -0.02350 -0.03797 0.00133
Re38 0.00154 0.00328 0.00321
Re39 -0.00293 -0.00372 0.00328
Re40 0.00205 0.00360 -0.00302
Re41 -0.00268 -0.00253 -0.00325
Re42 0.00084 -0.00035 -0.00583
Re43 -0.00038 -0.00100 0.00398
Re44 0.00219 0.00327 0.00238
Re45 -0.00282 -0.00337 0.00226
Re46 0.00121 0.00266 -0.00088
Re47 -0.00316 -0.00398 -0.00337
Re48 -0.00038 0.00091 -0.00417
Au1 -0.00034 0.00036 0.00089
Au2 0.00173 -0.00009 0.00021
Au3 0.28580 0.02069 0.00057
Au4 0.00075 0.00082 -0.00073
Au5 -0.00004 0.00127 -0.00093
Au6 -0.00286 0.00123 -0.00031
Au7 0.00018 -0.00345 0.00025
Au8 -0.00484 -0.00113 0.00162

Au3 moved by -0.00662 0.01346 0.00000
Co1 -0.00077 -0.00027 -0.00061
Co2 -0.00230 0.00009 0.00069
Co3 0.00114 -0.00077 0.00329
Co4 -0.00124 0.00028 -0.00304
Co5 -0.00017 -0.00047 0.00067
Co6 0.00044 -0.00049 0.00087
Co7 0.00241 0.00048 -0.00036
Co8 -0.00177 0.00044 -0.00101
Re1 -0.00098 -0.00145 0.00618
Re2 -0.01879 0.06838 0.02859
Re3 -0.02926 -0.01277 0.01428
Re4 -0.00107 0.00343 -0.00305
Re5 -0.00298 -0.00254 -0.00223
Re6 -0.03057 0.01821 -0.04281
Re7 -0.00107 -0.00010 0.00326
Re8 0.00168 0.00389 0.00271
Re9 -0.00213 -0.00296 0.00219
Re10 -0.00006 0.00359 -0.00135
Re11 -0.00198 -0.00317 -0.00184
Re12 0.00065 0.00089 -0.00325
Re13 0.02094 0.03499 0.00274
Re14 -0.02255 -0.00479 -0.00737
Re15 -0.02278 0.05932 -0.02054
Re16 0.00639 0.00967 0.01222
Re17 0.00183 0.00231 -0.01995
Re18 -0.02549 0.01708 0.02778
Re19 -0.00181 0.00009 0.00522
Re20 0.00230 0.00320 0.00232
Re21 -0.00311 -0.00290 0.00224
Re22 0.00762 0.00889 0.00827
Re23 0.00328 0.00275 -0.01358
Re24 -0.00025 0.00121 -0.00489
Re25 -0.00048 0.00382 0.00614
Re26 0.00189 0.00504 0.00109
Re27 -0.00281 -0.00286 0.00282
Re28 0.00165 0.00735 -0.00288
Re29 -0.00479 -0.00579 -0.00110
Re30 -0.00026 0.00128 -0.00561
Re31 -0.00125 -0.00111 0.00389
Re32 0.00252 0.00329 0.00185
Re33 -0.00199 -0.00455 0.00245
Re34 0.00174 0.00549 -0.00369
Re35 -0.00483 -0.00260 -0.00583
Re36 0.00066 0.00090 -0.00313
Re37 0.02478 0.03761 0.01028
Re38 0.00181 0.00400 0.00349
Re39 -0.00293 -0.00324 0.00308
Re40 0.00238 0.00385 -0.00385
Re41 -0.00256 -0.00189 -0.00275
Re42 0.00072 -0.00061 -0.00587
Re43 -0.00026 -0.00104 0.00421
Re44 0.00212 0.00359 0.00235
Re45 -0.00266 -0.00339 0.00228
Re46 0.00286 0.00510 -0.00394
Re47 -0.00169 -0.00188 -0.00054
Re48 -0.00023 0.00091 -0.00392
Au1 -0.00008 0.00067 0.00072
Au2 0.00219 0.00029 0.00012
Au3 0.10752 -0.26974 0.00274
Au4 -0.00056 0.00334 0.00108
Au5 -0.00162 0.00386 -0.00269
Au6 -0.00332 0.00055 -0.00042
Au7 0.00380 0.00243 0.00028
Au8 -0.00190 -0.00117 -0.00026

Au3 moved by 0.00662 -0.01346 0.00000
Co1 0.00096 0.00265 -0.00099
Co2 0.00029 0.00198 -0.00258
Co3 -0.00108 -0.00137 -0.00017
Co4 0.00121 0.00183 -0.00004
Co5 0.00000 -0.00194 0.00095
Co6 0.00155 -0.00157 0.00104
Co7 -0.00006 -0.00099 0.00279
Co8 -0.00060 0.00009 -0.00140
Re1 0.00169 -0.00105 0.00618
Re2 0.02190 -0.05831 -0.02168
Re3 0.02419 0.00290 -0.00866
Re4 0.00555 0.00449 -0.00250
Re5 -0.00209 -0.00323 -0.00289
Re6 0.02836 -0.01927 0.03063
Re7 -0.00110 0.00129 0.00334
Re8 0.00276 0.00184 0.00252
Re9 -0.00213 -0.00414 0.00394
Re10 0.00418 0.00357 -0.00471
Re11 -0.00311 -0.00372 -0.00263
Re12 0.00164 0.00016 -0.00366
Re13 -0.02589 -0.03477 0.00867
Re14 0.02858 0.00898 0.01354
Re15 0.02153 -0.07103 0.02967
Re16 -0.00316 -0.00230 -0.01962
Re17 -0.00632 -0.00813 0.01304
Re18 0.03118 -0.01909 -0.04054
Re19 0.00069 -0.00061 0.00414
Re20 0.00216 0.00300 0.00125
Re21 -0.00194 -0.00411 0.00239
Re22 -0.00280 -0.00264 -0.01222
Re23 -0.00773 -0.00879 0.01001
Re24 0.00143 -0.00074 -0.00445
Re25 0.00101 -0.00198 0.00456
Re26 0.00253 0.00449 0.00126
Re27 -0.00184 -0.00497 0.00275
Re28 0.00315 0.00258 -0.00278
Re29 0.00050 -0.00372 -0.00128
Re30 -0.00045 0.00122 -0.00683
Re31 -0.00102 0.00007 0.00301
Re32 0.00254 0.00363 0.00267
Re33 -0.00219 -0.00507 0.00252
Re34 0.00247 0.00409 -0.00121
Re35 0.00051 -0.00319 0.00076
Re36 0.00148 -0.00203 -0.00345
Re37 -0.02503 -0.03591 0.00070
Re38 0.00281 0.00169 0.00352
Re39 -0.00128 -0.00443 0.00346
Re40 0.00184 0.00387 -0.00275
Re41 -0.00320 -0.00244 -0.00343
Re42 0.00041 -0.00017 -0.00507
Re43 -0.00111 -0.00040 0.00430
Re44 0.00188 0.00283 0.00159
Re45 -0.00214 -0.00299 0.00173
Re46 0.00217 0.00188 -0.00065
Re47 -0.00227 -0.00449 -0.00340
Re48 0.00155 0.00051 -0.00455
Au1 0.00209 -0.00124 0.00114
Au2 0.00273 -0.00136 0.00029
Au3 -0.10747 0.27013 -0.00219
Au4 0.00036 -0.00371 -0.00271
Au5 -0.00041 -0.00315 0.00076
Au6 -0.00160 0.00052 -0.00001
Au7 -0.00099 -0.00252 0.00046
Au8 -0.00090 0.00127 -0.00049

Au3 moved by -0.00393 -0.00635 0.01301
Co1 0.00076 0.00219 -0.00340
Co2 -0.00170 0.00299 0.00038
Co3 0.00115 0.00126 0.00573
Co4 0.00194 0.00125 -0.00027
Co5 -0.00054 -0.00175 0.00115
Co6 0.00089 -0.00128 0.00164
Co7 -0.00141 -0.00456 0.00889
Co8 -0.00108 0.00029 -0.00107
Re1 -0.00060 -0.00114 0.00565
Re2 0.00273 0.00462 0.00151
Re3 -0.03728 -0.00783 0.01426
Re4 0.00475 0.00379 -0.00201
Re5 -0.00181 -0.00292 -0.00196
Re6 0.02308 -0.01557 0.01849
Re7 -0.00103 0.00107 0.00258
Re8 0.00272 0.00198 0.00308
Re9 -0.00200 -0.00414 0.00384
Re10 0.00315 0.00363 -0.00401
Re11 -0.00315 -0.00296 -0.00245
Re12 0.00028 -0.00015 -0.00250
Re13 -0.02431 -0.03443 0.00779
Re14 0.00218 0.00255 0.00246
Re15 0.01359 -0.03950 0.01551
Re16 0.00851 0.01322 0.02033
Re17 -0.01569 -0.02393 0.05310
Re18 -0.02201 0.01259 0.01637
Re19 -0.00019 0.00013 0.00748
Re20 0.00179 0.00375 0.00154
Re21 -0.00277 -0.00413 0.00278
Re22 0.01116 0.01822 0.02399
Re23 -0.02018 -0.03198 0.04844
Re24 0.00024 -0.00029 -0.00363
Re25 0.00038 -0.00032 0.00457
Re26 0.00165 0.00583 0.00160
Re27 -0.00316 -0.00506 0.00262
Re28 0.00172 0.00693 -0.00191
Re29 -0.00305 -0.00411 -0.00075
Re30 -0.00045 0.00158 -0.00611
Re31 -0.00102 0.00009 0.00275
Re32 0.00269 0.00335 0.00256
Re33 -0.00172 -0.00513 0.00260
Re34 0.00218 0.00557 -0.00347
Re35 -0.00091 -0.00369 -0.00195
Re36 0.00154 -0.00065 -0.00177
Re37 -0.02234 -0.03361 0.00034
Re38 0.00292 0.00269 0.00292
Re39 -0.00163 -0.00459 0.00299
Re40 0.00211 0.00405 -0.00257
Re41 -0.00307 -0.00261 -0.00273
Re42 0.00056 -0.00028 -0.00515
Re43 -0.00104 -0.00054 0.00367
Re44 0.00190 0.00329 0.00198
Re45 -0.00277 -0.00323 0.00199
Re46 0.00056 0.00036 -0.00004
Re47 -0.00158 -0.00212 -0.00253
Re48 0.00068 0.00102 -0.00376
Au1 0.00080 -0.00046 0.00083
Au2 0.00231 -0.00070 0.00074
Au3 0.08414 0.14040 -0.24104
Au4 0.00047 0.00046 -0.00244
Au5 -0.00005 -0.00277 -0.00107
Au6 -0.00222 0.00070 -0.00071
Au7 -0.00033 -0.00273 0.00043
Au8 -0.00442 -0.00071 -0.00027

Au3 moved by 0.00393 0.00635 -0.01301
Co1 -0.00064 0.00021 0.00177
Co2 -0.00032 -0.00087 -0.00224
Co3 -0.00113 -0.00344 -0.00267
Co4 -0.00191 0.00087 -0.00279
Co5 0.00037 -0.00064 0.00050
Co6 0.00110 -0.00078 0.00027
Co7 0.00378 0.00405 -0.00647
Co8 -0.00127 0.00023 -0.00133
Re1 0.00127 -0.00138 0.00672
Re2 0.00208 0.00104 0.00352
Re3 0.03149 -0.00185 -0.00841
Re4 -0.00024 0.00412 -0.00351
Re5 -0.00324 -0.00286 -0.00315
Re6 -0.02438 0.01415 -0.02960
Re7 -0.00117 0.00013 0.00400
Re8 0.00165 0.00376 0.00203
Re9 -0.00223 -0.00288 0.00211
Re10 0.00113 0.00347 -0.00214
Re11 -0.00192 -0.00401 -0.00206
Re12 0.00187 0.00109 -0.00423
Re13 0.01983 0.03496 0.00336
Re14 0.00359 0.00139 0.00366
Re15 -0.01604 0.03136 -0.00791
Re16 -0.00546 -0.00625 -0.02828
Re17 0.01227 0.02002 -0.06476
Re18 0.02685 -0.01412 -0.02799
Re19 -0.00090 -0.00059 0.00163
Re20 0.00267 0.00242 0.00197
Re21 -0.00217 -0.00283 0.00166
Re22 -0.00609 -0.01146 -0.02735
Re23 0.01430 0.02357 -0.04795
Re24 0.00087 0.00068 -0.00554
Re25 0.00017 0.00211 0.00609
Re26 0.00268 0.00370 0.00079
Re27 -0.00141 -0.00286 0.00293
Re28 0.00309 0.00293 -0.00372
Re29 -0.00137 -0.00541 -0.00165
Re30 -0.00026 0.00091 -0.00635
Re31 -0.00122 -0.00113 0.00413
Re32 0.00235 0.00357 0.00194
Re33 -0.00246 -0.00447 0.00238
Re34 0.00191 0.00408 -0.00153
Re35 -0.00359 -0.00202 -0.00323
Re36 0.00066 -0.00052 -0.00478
Re37 0.02155 0.03495 0.01073
Re38 0.00167 0.00303 0.00408
Re39 -0.00256 -0.00308 0.00358
Re40 0.00206 0.00361 -0.00402
Re41 -0.00259 -0.00159 -0.00337
Re42 0.00056 -0.00054 -0.00581
Re43 -0.00036 -0.00094 0.00479
Re44 0.00212 0.00309 0.00197
Re45 -0.00204 -0.00316 0.00201
Re46 0.00437 0.00650 -0.00437
Re47 -0.00238 -0.00426 -0.00143
Re48 0.00073 0.00046 -0.00462
Au1 0.00125 -0.00011 0.00106
Au2 0.00261 -0.00037 -0.00032
Au3 -0.08303 -0.13857 0.24376
Au4 -0.00070 -0.00072 0.00089
Au5 -0.00197 0.00345 -0.00079
Au6 -0.00269 0.00038 0.00029
Au7 0.00312 0.00259 0.00029
Au8 0.00173 0.00084 -0.00050

Au7 moved by 0.01500 -0.00001 0.00000
Co1 -0.00055 0.00011 -0.00096
Co2 -0.00051 0.00053 -0.00063
Co3 0.00009 0.00007 0.00012
Co4 0.00043 0.00056 -0.00186
Co5 0.00070 -0.00081 0.00058
Co6 0.00178 -0.00124 0.00091
Co7 0.00096 0.00112 0.00316
Co8 -0.00177 -0.00107 0.00046
Re1 0.00098 -0.00332 0.00646
Re2 0.00334 0.00299 0.00243
Re3 -0.00175 -0.00524 0.00264
Re4 0.00252 0.00206 -0.00273
Re5 -0.00107 -0.00297 -0.00225
Re6 -0.00004 -0.00068 -0.00585
Re7 -0.00120 0.00010 0.00321
Re8 0.00248 0.00317 0.00255
Re9 -0.00227 -0.00385 0.00317
Re10 0.00339 0.00165 -0.00154
Re11 -0.00198 -0.00326 -0.00129
Re12 0.00124 -0.00007 -0.00329
Re13 0.01745 0.03619 0.00857
Re14 0.00324 0.00196 0.00336
Re15 -0.00036 -0.00349 0.00391
Re16 0.00186 0.00422 -0.00418
Re17 -0.00252 -0.00284 -0.00301
Re18 0.00171 -0.00061 -0.00512
Re19 -0.00101 0.00005 0.00462
Re20 0.00225 0.00299 0.00129
Re21 -0.00239 -0.00359 0.00202
Re22 0.00368 0.00427 -0.00363
Re23 -0.00104 -0.00233 -0.00006
Re24 0.00168 0.00037 -0.00488
Re25 0.00423 0.00109 0.00594
Re26 0.00733 -0.02110 -0.00951
Re27 0.06060 0.00400 -0.02118
Re28 0.00392 0.00534 -0.00307
Re29 -0.00139 -0.00848 -0.00060
Re30 0.02660 -0.01507 0.02690
Re31 -0.00164 -0.00095 0.00394
Re32 0.00286 0.00349 0.00283
Re33 -0.00098 -0.00517 0.00250
Re34 0.00212 0.00505 -0.00298
Re35 -0.00186 -0.00439 -0.00468
Re36 0.00187 -0.00069 -0.00349
Re37 0.02117 0.03717 0.00116
Re38 0.07223 0.01283 0.03092
Re39 0.00358 -0.03133 0.01443
Re40 0.00559 0.01012 0.01277
Re41 0.00003 0.00404 -0.01762
Re42 0.03222 -0.02097 -0.04358
Re43 0.00011 -0.00188 0.00402
Re44 0.00271 0.00353 0.00243
Re45 -0.00258 -0.00284 0.00138
Re46 0.00607 0.01097 0.00909
Re47 0.00119 0.00448 -0.01279
Re48 0.00107 0.00044 -0.00435
Au1 0.00230 -0.00090 0.00068
Au2 0.00319 -0.00046 0.00038
Au3 0.00133 0.00339 0.00074
Au4 0.00346 0.00106 -0.00273
Au5 0.00225 0.00130 0.00078
Au6 -0.00215 -0.00064 -0.00220
Au7 -0.28633 -0.01959 0.00010
Au8 -0.00242 -0.00088 -0.00039

Au7 moved by -0.01500 0.00001 0.00000
Co1 0.00075 0.00230 -0.00064
Co2 -0.00147 0.00153 -0.00127
Co3 -0.00003 -0.00220 0.00299
Co4 -0.00049 0.00158 -0.00123
Co5 -0.00089 -0.00159 0.00103
Co6 0.00022 -0.00083 0.00099
Co7 0.00138 -0.00164 -0.00073
Co8 -0.00059 0.00159 -0.00285
Re1 -0.00028 0.00084 0.00592
Re2 0.00161 0.00280 0.00270
Re3 -0.00305 -0.00473 0.00295
Re4 0.00209 0.00579 -0.00280
Re5 -0.00399 -0.00282 -0.00287
Re6 -0.00049 -0.00117 -0.00492
Re7 -0.00097 0.00108 0.00339
Re8 0.00197 0.00257 0.00262
Re9 -0.00197 -0.00325 0.00297
Re10 0.00094 0.00539 -0.00452
Re11 -0.00307 -0.00367 -0.00318
Re12 0.00103 0.00107 -0.00359
Re13 -0.02115 -0.03405 0.00287
Re14 0.00244 0.00232 0.00275
Re15 -0.00283 -0.00386 0.00353
Re16 0.00147 0.00318 -0.00325
Re17 -0.00206 -0.00299 -0.00398
Re18 0.00236 -0.00047 -0.00628
Re19 -0.00011 -0.00056 0.00476
Re20 0.00222 0.00322 0.00229
Re21 -0.00265 -0.00344 0.00256
Re22 0.00112 0.00207 -0.00036
Re23 -0.00339 -0.00386 -0.00352
Re24 -0.00048 0.00013 -0.00444
Re25 -0.00372 0.00075 0.00475
Re26 -0.00312 0.03082 0.01190
Re27 -0.06986 -0.01203 0.02834
Re28 0.00087 0.00458 -0.00260
Re29 -0.00305 -0.00092 -0.00180
Re30 -0.02873 0.01863 -0.04066
Re31 -0.00064 -0.00008 0.00295
Re32 0.00220 0.00343 0.00169
Re33 -0.00318 -0.00444 0.00252
Re34 0.00203 0.00456 -0.00194
Re35 -0.00265 -0.00128 -0.00044
Re36 0.00025 -0.00047 -0.00309
Re37 -0.02275 -0.03758 0.00981
Re38 -0.06286 -0.00686 -0.02215
Re39 -0.00753 0.02337 -0.00785
Re40 -0.00139 -0.00252 -0.01935
Re41 -0.00582 -0.00830 0.01153
Re42 -0.02956 0.01906 0.03117
Re43 -0.00147 0.00044 0.00446
Re44 0.00126 0.00288 0.00155
Re45 -0.00222 -0.00356 0.00262
Re46 -0.00119 -0.00404 -0.01361
Re47 -0.00505 -0.01081 0.00885
Re48 0.00031 0.00104 -0.00415
Au1 -0.00030 0.00034 0.00117
Au2 0.00175 -0.00061 0.00003
Au3 -0.00111 -0.00315 0.00079
Au4 -0.00355 -0.00127 0.00110
Au5 -0.00438 -0.00076 -0.00270
Au6 -0.00279 0.00174 0.00182
Au7 0.28902 0.01973 -0.00025
Au8 -0.00039 0.00096 -0.00036

Au7 moved by -0.00662 0.01346 0.00000
Co1 -0.00053 0.00370 -0.00214
Co2 -0.00161 0.00125 -0.00118
Co3 0.00147 -0.00057 -0.00068
Co4 -0.00067 0.00129 -0.00125
Co5 -0.00037 -0.00034 0.00117
Co6 0.00037 -0.00068 0.00076
Co7 0.00234 0.00046 0.00265
Co8 -0.00212 -0.00082 -0.00293
Re1 -0.00135 0.00265 0.00555
Re2 0.00194 0.00326 0.00282
Re3 -0.00289 -0.00423 0.00281
Re4 0.00234 0.00446 -0.00294
Re5 -0.00493 -0.00320 -0.00256
Re6 -0.00057 -0.00107 -0.00486
Re7 -0.00153 0.00034 0.00334
Re8 0.00205 0.00250 0.00247
Re9 -0.00220 -0.00340 0.00303
Re10 0.00219 0.00372 -0.00394
Re11 -0.00521 -0.00332 -0.00355
Re12 0.00059 0.00137 -0.00354
Re13 0.02139 0.03734 0.00904
Re14 0.00265 0.00292 0.00299
Re15 -0.00171 -0.00353 0.00337
Re16 0.00190 0.00369 -0.00401
Re17 -0.00184 -0.00269 -0.00294
Re18 0.00207 -0.00092 -0.00623
Re19 -0.00019 -0.00042 0.00463
Re20 0.00211 0.00330 0.00197
Re21 -0.00251 -0.00357 0.00280
Re22 0.00220 0.00448 -0.00336
Re23 -0.00182 -0.00119 -0.00032
Re24 0.00009 0.00052 -0.00456
Re25 -0.00155 0.00082 0.00476
Re26 -0.01844 0.06530 0.02548
Re27 -0.03032 -0.01022 0.01442
Re28 -0.00001 0.00429 -0.00272
Re29 -0.00292 -0.00246 -0.00163
Re30 -0.02949 0.01935 -0.04140
Re31 -0.00112 -0.00082 0.00302
Re32 0.00197 0.00422 0.00245
Re33 -0.00236 -0.00462 0.00206
Re34 0.00075 0.00442 -0.00114
Re35 -0.00202 -0.00248 -0.00171
Re36 0.00086 -0.00070 -0.00340
Re37 0.02320 0.03531 0.00145
Re38 -0.02635 -0.00456 -0.00829
Re39 -0.01996 0.05412 -0.01977
Re40 0.00576 0.00899 0.01155
Re41 0.00123 0.00409 -0.01944
Re42 -0.03035 0.01942 0.03151
Re43 -0.00183 -0.00016 0.00406
Re44 0.00220 0.00322 0.00248
Re45 -0.00211 -0.00258 0.00141
Re46 0.00813 0.01001 0.00986
Re47 0.00322 0.00313 -0.01345
Re48 0.00051 0.00167 -0.00387
Au1 -0.00007 0.00056 0.00103
Au2 0.00187 -0.00005 0.00027
Au3 0.00261 0.00265 0.00088
Au4 -0.00058 -0.00132 -0.00075
Au5 -0.00153 -0.00079 -0.00112
Au6 -0.00368 0.00042 0.00199
Au7 0.11052 -0.26208 0.00003
Au8 -0.00177 0.00354 0.00157

Au7 moved by 0.00662 -0.01346 0.00000
Co1 0.00068 -0.00122 0.00049
Co2 -0.00038 0.00081 -0.00072
Co3 -0.00143 -0.00154 0.00378
Co4 0.00060 0.00084 -0.00185
Co5 0.00018 -0.00206 0.00045
Co6 0.00163 -0.00139 0.00113
Co7 0.00003 -0.00099 -0.00021
Co8 -0.00023 0.00135 0.00054
Re1 0.00205 -0.00510 0.00679
Re2 0.00317 0.00251 0.00224
Re3 -0.00196 -0.00559 0.00287
Re4 0.00225 0.00346 -0.00260
Re5 -0.00006 -0.00254 -0.00255
Re6 0.00004 -0.00080 -0.00590
Re7 -0.00065 0.00083 0.00325
Re8 0.00235 0.00323 0.00273
Re9 -0.00204 -0.00374 0.00309
Re10 0.00206 0.00337 -0.00212
Re11 0.00024 -0.00363 -0.00091
Re12 0.00164 -0.00030 -0.00333
Re13 -0.02459 -0.03524 0.00235
Re14 0.00312 0.00123 0.00321
Re15 -0.00161 -0.00379 0.00400
Re16 0.00145 0.00372 -0.00341
Re17 -0.00276 -0.00312 -0.00404
Re18 0.00201 -0.00015 -0.00518
Re19 -0.00095 -0.00011 0.00474
Re20 0.00235 0.00292 0.00159
Re21 -0.00251 -0.00345 0.00178
Re22 0.00258 0.00186 -0.00063
Re23 -0.00260 -0.00498 -0.00325
Re24 0.00100 -0.00002 -0.00481
Re25 0.00207 0.00105 0.00596
Re26 0.02095 -0.05166 -0.02159
Re27 0.02543 0.00235 -0.00889
Re28 0.00472 0.00560 -0.00292
Re29 -0.00148 -0.00703 -0.00079
Re30 0.02723 -0.01598 0.02761
Re31 -0.00115 -0.00019 0.00387
Re32 0.00312 0.00269 0.00209
Re33 -0.00183 -0.00496 0.00290
Re34 0.00334 0.00523 -0.00377
Re35 -0.00243 -0.00324 -0.00342
Re36 0.00135 -0.00046 -0.00319
Re37 -0.02516 -0.03541 0.00952
Re38 0.03124 0.01028 0.01525
Re39 0.01763 -0.06596 0.02805
Re40 -0.00164 -0.00127 -0.01805
Re41 -0.00685 -0.00838 0.01324
Re42 0.03311 -0.02105 -0.04394
Re43 0.00046 -0.00128 0.00442
Re44 0.00182 0.00319 0.00147
Re45 -0.00271 -0.00378 0.00260
Re46 -0.00310 -0.00317 -0.01446
Re47 -0.00719 -0.00937 0.00954
Re48 0.00091 -0.00029 -0.00457
Au1 0.00207 -0.00114 0.00083
Au2 0.00306 -0.00102 0.00015
Au3 -0.00239 -0.00241 0.00065
Au4 0.00036 0.00109 -0.00081
Au5 -0.00048 0.00135 -0.00074
Au6 -0.00128 0.00065 -0.00237
Au7 -0.10789 0.26180 0.00021
Au8 -0.00101 -0.00358 -0.00240

Au7 moved by -0.00393 -0.00635 0.01301
Co1 0.00066 -0.00099 -0.00169
Co2 -0.00073 0.00112 -0.00096
Co3 -0.00302 -0.00459 0.00945
Co4 0.00010 0.00123 -0.00142
Co5 -0.00017 -0.00189 0.00099
Co6 0.00112 -0.00104 0.00180
Co7 0.00247 0.00185 0.00540
Co8 0.00094 0.00052 0.00015
Re1 0.00052 -0.00129 0.00543
Re2 0.00212 0.00337 0.00191
Re3 -0.00317 -0.00502 0.00270
Re4 0.00133 0.00533 -0.00222
Re5 -0.00330 -0.00255 -0.00199
Re6 -0.00023 -0.00103 -0.00524
Re7 -0.00096 0.00099 0.00238
Re8 0.00260 0.00288 0.00277
Re9 -0.00183 -0.00379 0.00312
Re10 0.00185 0.00452 -0.00392
Re11 -0.00125 -0.00382 -0.00258
Re12 0.00147 0.00060 -0.00291
Re13 -0.02177 -0.03292 0.00232
Re14 0.00386 0.00209 0.00294
Re15 -0.00223 -0.00504 0.00370
Re16 0.00167 0.00363 -0.00285
Re17 -0.00253 -0.00341 -0.00351
Re18 0.00230 -0.00034 -0.00570
Re19 -0.00059 -0.00025 0.00420
Re20 0.00217 0.00346 0.00200
Re21 -0.00310 -0.00353 0.00229
Re22 0.00095 0.00025 -0.00004
Re23 -0.00190 -0.00288 -0.00285
Re24 0.00035 0.00072 -0.00357
Re25 -0.00138 0.00060 0.00448
Re26 0.00330 0.00337 -0.00011
Re27 -0.03758 -0.00567 0.01507
Re28 0.00412 0.00484 -0.00194
Re29 -0.00111 -0.00582 -0.00048
Re30 0.02243 -0.01292 0.01493
Re31 -0.00061 -0.00025 0.00304
Re32 0.00302 0.00338 0.00170
Re33 -0.00254 -0.00532 0.00304
Re34 0.00236 0.00537 -0.00333
Re35 -0.00312 -0.00239 -0.00268
Re36 0.00054 -0.00089 -0.00226
Re37 -0.02291 -0.03513 0.00884
Re38 0.00395 0.00377 0.00187
Re39 0.01024 -0.03596 0.01435
Re40 0.00854 0.01432 0.02277
Re41 -0.01463 -0.02346 0.04824
Re42 -0.02402 0.01570 0.01980
Re43 -0.00035 -0.00066 0.00753
Re44 0.00153 0.00363 0.00180
Re45 -0.00319 -0.00375 0.00275
Re46 0.01208 0.01813 0.02339
Re47 -0.01976 -0.03198 0.04633
Re48 0.00016 0.00013 -0.00344
Au1 0.00105 -0.00037 0.00081
Au2 0.00237 -0.00098 0.00062
Au3 -0.00156 -0.00268 0.00080
Au4 -0.00325 -0.00085 -0.00069
Au5 -0.00068 0.00105 -0.00252
Au6 -0.00382 0.00222 0.00215
Au7 0.08587 0.13367 -0.23675
Au8 -0.00076 0.00070 -0.00220

Au7 moved by 0.00393 0.00635 -0.01301
Co1 -0.00051 0.00347 0.00008
Co2 -0.00126 0.00094 -0.00092
Co3 0.00308 0.00247 -0.00635
Co4 -0.00015 0.00090 -0.00167
Co5 0.00002 -0.00051 0.00065
Co6 0.00088 -0.00102 0.00011
Co7 -0.00014 -0.00243 -0.00304
Co8 -0.00324 0.00001 -0.00253
Re1 0.00023 -0.00127 0.00694
Re2 0.00290 0.00240 0.00320
Re3 -0.00162 -0.00491 0.00293
Re4 0.00328 0.00254 -0.00330
Re5 -0.00179 -0.00321 -0.00311
Re6 -0.00030 -0.00084 -0.00556
Re7 -0.00120 0.00019 0.00421
Re8 0.00180 0.00285 0.00242
Re9 -0.00241 -0.00332 0.00301
Re10 0.00233 0.00262 -0.00221
Re11 -0.00386 -0.00311 -0.00195
Re12 0.00082 0.00047 -0.00393
Re13 0.01803 0.03460 0.00924
Re14 0.00187 0.00211 0.00321
Re15 -0.00105 -0.00230 0.00372
Re16 0.00163 0.00371 -0.00457
Re17 -0.00200 -0.00230 -0.00342
Re18 0.00177 -0.00073 -0.00573
Re19 -0.00057 -0.00028 0.00514
Re20 0.00230 0.00272 0.00156
Re21 -0.00193 -0.00350 0.00232
Re22 0.00377 0.00598 -0.00376
Re23 -0.00254 -0.00332 -0.00075
Re24 0.00080 -0.00018 -0.00570
Re25 0.00182 0.00126 0.00620
Re26 0.00081 0.00611 0.00240
Re27 0.03199 -0.00191 -0.00936
Re28 0.00062 0.00506 -0.00368
Re29 -0.00325 -0.00375 -0.00191
Re30 -0.02387 0.01590 -0.02754
Re31 -0.00169 -0.00075 0.00384
Re32 0.00200 0.00352 0.00277
Re33 -0.00162 -0.00418 0.00175
Re34 0.00184 0.00422 -0.00166
Re35 -0.00130 -0.00338 -0.00250
Re36 0.00155 -0.00035 -0.00418
Re37 0.02141 0.03527 0.00191
Re38 0.00060 0.00175 0.00503
Re39 -0.01380 0.02752 -0.00753
Re40 -0.00456 -0.00700 -0.02988
Re41 0.00994 0.02112 -0.05886
Re42 0.02595 -0.01702 -0.03117
Re43 -0.00099 -0.00072 0.00070
Re44 0.00250 0.00272 0.00208
Re45 -0.00153 -0.00258 0.00106
Re46 -0.00680 -0.01079 -0.02744
Re47 0.01450 0.02323 -0.04635
Re48 0.00120 0.00115 -0.00484
Au1 0.00096 -0.00016 0.00107
Au2 0.00257 -0.00008 -0.00020
Au3 0.00176 0.00287 0.00072
Au4 0.00314 0.00063 -0.00088
Au5 -0.00134 -0.00048 0.00066
Au6 -0.00115 -0.00108 -0.00250
Au7 -0.08210 -0.13220 0.23863
Au8 -0.00205 -0.00063 0.00143
```

### The stretched cell

Its vectors, as rows in Å, are:

```
10.3598   0.0019  -0.0001
-4.5684   9.3034  -0.0001
-2.8761  -4.6446   9.5122
```

It returned this stress in GPa, positive in tension:

```
 4.0992  -0.0155  -0.0014
-0.0155   4.0845  -0.0057
-0.0014  -0.0057   4.0639
```

So its pressure is -4.0832 GPa from the relaxed cell's 0.0006, at a volume +1.20% from it. The largest force left on an atom is 5.9 meV/Å. Its displaced cells returned these forces in eV/Å, with the shifts in Å:

```
at rest
Co1 -0.00005 0.00082 -0.00127
Co2 -0.00048 0.00086 -0.00164
Co3 0.00017 -0.00030 0.00167
Co4 -0.00017 0.00030 -0.00167
Co5 0.00005 -0.00082 0.00127
Co6 0.00048 -0.00086 0.00164
Co7 0.00118 -0.00012 0.00147
Co8 -0.00118 0.00012 -0.00147
Re1 0.00074 -0.00112 0.00205
Re2 0.00224 0.00283 0.00461
Re3 -0.00179 -0.00401 0.00358
Re4 0.00197 0.00281 -0.00314
Re5 -0.00224 -0.00283 -0.00461
Re6 -0.00078 -0.00134 -0.00334
Re7 -0.00086 0.00170 0.00386
Re8 0.00251 0.00276 0.00409
Re9 -0.00175 -0.00289 0.00188
Re10 0.00175 0.00289 -0.00188
Re11 -0.00178 -0.00296 -0.00156
Re12 0.00076 0.00032 -0.00187
Re13 -0.00195 0.00164 0.00240
Re14 0.00238 0.00152 0.00380
Re15 -0.00052 -0.00309 0.00418
Re16 0.00052 0.00309 -0.00418
Re17 -0.00212 -0.00272 -0.00470
Re18 0.00195 -0.00164 -0.00240
Re19 0.00003 -0.00037 0.00404
Re20 0.00288 0.00363 0.00235
Re21 -0.00265 -0.00316 0.00205
Re22 0.00147 0.00367 -0.00159
Re23 -0.00288 -0.00363 -0.00235
Re24 -0.00003 0.00037 -0.00404
Re25 0.00078 0.00134 0.00334
Re26 0.00110 0.00360 0.00198
Re27 -0.00197 -0.00281 0.00314
Re28 0.00179 0.00401 -0.00358
Re29 -0.00110 -0.00360 -0.00198
Re30 -0.00074 0.00112 -0.00205
Re31 -0.00076 -0.00032 0.00187
Re32 0.00178 0.00296 0.00156
Re33 -0.00156 -0.00419 0.00243
Re34 0.00156 0.00419 -0.00243
Re35 -0.00251 -0.00276 -0.00409
Re36 0.00086 -0.00170 -0.00386
Re37 0.00025 0.00076 0.00294
Re38 0.00212 0.00272 0.00470
Re39 -0.00195 -0.00280 0.00381
Re40 0.00195 0.00280 -0.00381
Re41 -0.00238 -0.00152 -0.00380
Re42 -0.00025 -0.00076 -0.00294
Re43 -0.00100 -0.00006 0.00339
Re44 0.00185 0.00413 0.00285
Re45 -0.00147 -0.00367 0.00159
Re46 0.00265 0.00316 -0.00205
Re47 -0.00185 -0.00413 -0.00285
Re48 0.00100 0.00006 -0.00339
Au1 0.00147 0.00039 0.00036
Au2 0.00245 0.00003 -0.00043
Au3 0.00019 0.00044 0.00051
Au4 -0.00019 -0.00044 -0.00051
Au5 -0.00147 -0.00039 -0.00036
Au6 -0.00245 -0.00003 0.00043
Au7 0.00105 0.00043 0.00036
Au8 -0.00105 -0.00043 -0.00036

Co1 moved by 0.01500 0.00000 0.00000
Co1 -0.14436 -0.02130 0.00057
Co2 -0.00106 0.00190 0.00007
Co3 -0.00043 -0.00184 0.00053
Co4 0.00073 0.00013 -0.00195
Co5 0.00193 -0.00045 -0.00015
Co6 0.00101 -0.00084 0.00156
Co7 0.00179 -0.00021 0.00159
Co8 -0.00027 -0.00060 -0.00164
Re1 0.01298 -0.00203 -0.01225
Re2 0.00240 0.00246 0.00472
Re3 0.00199 -0.00182 0.00921
Re4 0.00526 -0.00586 0.00318
Re5 -0.00198 -0.00274 -0.00491
Re6 0.00890 0.01157 -0.00720
Re7 0.00000 0.00151 0.00413
Re8 0.00781 0.00783 -0.00065
Re9 -0.00043 -0.00264 0.00059
Re10 0.00158 0.00267 -0.00182
Re11 -0.00029 -0.00300 -0.00120
Re12 0.00165 -0.00066 -0.00187
Re13 0.01216 -0.00124 0.01838
Re14 0.00339 0.00177 0.00374
Re15 -0.00045 -0.00244 0.00390
Re16 0.02591 0.01094 -0.01414
Re17 -0.00150 -0.00276 -0.00446
Re18 0.00452 -0.00041 -0.00224
Re19 0.00144 -0.00041 0.00447
Re20 0.00436 0.00155 0.00052
Re21 -0.00293 -0.00421 0.00371
Re22 0.00186 0.00373 -0.00149
Re23 -0.00236 -0.00426 -0.00229
Re24 -0.00052 0.00020 -0.00451
Re25 0.00014 0.00090 0.00401
Re26 0.00564 0.00533 -0.00366
Re27 -0.00192 -0.00258 0.00311
Re28 0.00283 0.00369 -0.00358
Re29 0.02299 0.00372 0.00600
Re30 0.00888 0.01355 0.00084
Re31 0.00036 -0.00100 0.00142
Re32 0.00301 0.00341 0.00226
Re33 0.00287 0.00031 0.00722
Re34 0.00197 0.00341 -0.00251
Re35 -0.00247 -0.00310 -0.00371
Re36 0.00090 -0.00145 -0.00414
Re37 -0.00074 0.00089 0.00252
Re38 0.00305 -0.00006 0.00544
Re39 -0.00130 -0.00532 0.00359
Re40 0.00216 0.00268 -0.00369
Re41 0.00113 -0.00986 -0.01002
Re42 -0.00010 -0.00316 -0.00317
Re43 0.00037 -0.00107 0.00343
Re44 0.00089 0.00472 0.00367
Re45 -0.00157 -0.00321 0.00051
Re46 0.00340 0.00348 -0.00281
Re47 -0.00191 -0.00453 -0.00262
Re48 0.00016 0.00011 -0.00385
Au1 0.00064 -0.00090 0.00038
Au2 0.00223 -0.00137 0.00128
Au3 0.00276 0.00076 0.00224
Au4 0.00075 -0.00009 -0.00054
Au5 0.00017 0.00376 -0.00038
Au6 -0.00249 0.00142 -0.00148
Au7 0.00038 -0.00056 0.00037
Au8 -0.00028 -0.00041 -0.00021

Co1 moved by -0.01500 0.00000 0.00000
Co1 0.14431 0.02301 -0.00258
Co2 0.00013 -0.00017 -0.00336
Co3 0.00078 0.00123 0.00283
Co4 -0.00106 0.00046 -0.00140
Co5 -0.00189 -0.00117 0.00270
Co6 -0.00006 -0.00088 0.00173
Co7 0.00059 -0.00002 0.00136
Co8 -0.00211 0.00085 -0.00129
Re1 -0.01264 0.00032 0.01694
Re2 0.00210 0.00323 0.00454
Re3 -0.00545 -0.00608 -0.00192
Re4 -0.00202 0.01187 -0.00946
Re5 -0.00250 -0.00293 -0.00428
Re6 -0.01011 -0.01368 0.00045
Re7 -0.00173 0.00184 0.00359
Re8 -0.00276 -0.00230 0.00874
Re9 -0.00309 -0.00315 0.00321
Re10 0.00194 0.00314 -0.00195
Re11 -0.00326 -0.00291 -0.00190
Re12 -0.00012 0.00129 -0.00192
Re13 -0.01498 0.00394 -0.01302
Re14 0.00137 0.00128 0.00389
Re15 -0.00058 -0.00377 0.00446
Re16 -0.02244 -0.00482 0.00495
Re17 -0.00260 -0.00268 -0.00499
Re18 -0.00062 -0.00287 -0.00254
Re19 -0.00128 -0.00032 0.00357
Re20 0.00151 0.00564 0.00413
Re21 -0.00249 -0.00205 0.00033
Re22 0.00110 0.00359 -0.00169
Re23 -0.00337 -0.00301 -0.00242
Re24 0.00047 0.00053 -0.00356
Re25 0.00140 0.00180 0.00267
Re26 -0.00352 0.00180 0.00768
Re27 -0.00205 -0.00309 0.00321
Re28 0.00061 0.00437 -0.00364
Re29 -0.02764 -0.01096 -0.01058
Re30 -0.01075 -0.01187 -0.00495
Re31 -0.00195 0.00036 0.00232
Re32 0.00055 0.00249 0.00086
Re33 -0.00601 -0.00878 -0.00251
Re34 0.00111 0.00501 -0.00236
Re35 -0.00258 -0.00242 -0.00448
Re36 0.00082 -0.00196 -0.00363
Re37 0.00125 0.00061 0.00338
Re38 0.00119 0.00541 0.00399
Re39 -0.00261 -0.00016 0.00405
Re40 0.00171 0.00293 -0.00391
Re41 -0.00523 0.00651 0.00238
Re42 -0.00040 0.00161 -0.00271
Re43 -0.00235 0.00101 0.00336
Re44 0.00281 0.00348 0.00203
Re45 -0.00138 -0.00408 0.00265
Re46 0.00189 0.00281 -0.00128
Re47 -0.00179 -0.00375 -0.00310
Re48 0.00184 0.00000 -0.00293
Au1 0.00229 0.00170 0.00032
Au2 0.00267 0.00148 -0.00217
Au3 -0.00227 0.00014 -0.00116
Au4 -0.00113 -0.00078 -0.00047
Au5 -0.00311 -0.00454 -0.00032
Au6 -0.00243 -0.00149 0.00231
Au7 0.00173 0.00140 0.00035
Au8 -0.00183 -0.00045 -0.00053

Co1 moved by -0.00661 0.01346 0.00000
Co1 0.04371 -0.13902 0.00290
Co2 0.00103 0.00088 0.00058
Co3 -0.00105 -0.00173 0.00281
Co4 -0.00103 0.00077 -0.00133
Co5 -0.00047 -0.00171 0.00099
Co6 0.00028 -0.00033 0.00167
Co7 0.00082 0.00044 0.00131
Co8 -0.00178 0.00082 -0.00145
Re1 -0.00676 0.00774 0.01726
Re2 0.00161 0.00249 0.00475
Re3 -0.00184 0.00045 0.00865
Re4 -0.00345 0.03093 -0.01344
Re5 -0.00264 -0.00262 -0.00431
Re6 0.00645 0.01373 -0.00712
Re7 -0.00166 0.00171 0.00454
Re8 0.00489 0.01024 -0.00119
Re9 -0.00194 -0.00186 0.00103
Re10 0.00165 0.00285 -0.00207
Re11 -0.00253 -0.00250 -0.00158
Re12 -0.00050 0.00047 -0.00231
Re13 -0.01062 0.01239 -0.01283
Re14 -0.00138 0.00114 0.00451
Re15 -0.00285 -0.00349 0.00431
Re16 -0.00782 0.00197 0.00177
Re17 -0.00234 -0.00260 -0.00478
Re18 -0.00057 -0.00256 -0.00223
Re19 -0.00115 0.00041 0.00427
Re20 0.00364 0.00363 0.00336
Re21 -0.00169 -0.00360 0.00120
Re22 0.00111 0.00355 -0.00171
Re23 -0.00321 -0.00273 -0.00218
Re24 0.00006 0.00001 -0.00368
Re25 0.00121 0.00117 0.00258
Re26 0.00143 0.00865 -0.00513
Re27 -0.00237 -0.00235 0.00337
Re28 0.00162 0.00461 -0.00302
Re29 -0.01022 -0.00466 -0.00734
Re30 0.00679 0.01560 0.00058
Re31 -0.00199 0.00013 0.00178
Re32 0.00163 0.00403 0.00267
Re33 0.00038 0.00106 0.00627
Re34 0.00082 0.00549 -0.00328
Re35 -0.00252 -0.00279 -0.00424
Re36 0.00116 -0.00156 -0.00424
Re37 0.00085 0.00001 0.00333
Re38 0.00254 0.00327 0.00469
Re39 -0.00163 -0.00215 0.00381
Re40 0.00134 0.00343 -0.00417
Re41 -0.00666 0.02326 0.00631
Re42 0.00032 0.00191 -0.00295
Re43 -0.00197 0.00159 0.00320
Re44 0.00094 0.00374 0.00093
Re45 -0.00403 -0.00337 0.00350
Re46 0.00240 0.00316 -0.00210
Re47 -0.00191 -0.00365 -0.00318
Re48 0.00166 -0.00060 -0.00319
Au1 0.00058 0.00290 0.00152
Au2 0.00135 -0.00055 -0.00194
Au3 -0.00031 -0.00084 0.00041
Au4 -0.00056 0.00016 -0.00064
Au5 0.00132 0.00278 -0.00049
Au6 -0.00148 0.00047 -0.00096
Au7 0.00043 0.00276 -0.00123
Au8 -0.00110 0.00048 -0.00051

Co1 moved by 0.00661 -0.01346 0.00000
Co1 -0.04381 0.14051 -0.00480
Co2 -0.00200 0.00086 -0.00388
Co3 0.00140 0.00113 0.00056
Co4 0.00070 -0.00018 -0.00202
Co5 0.00056 0.00008 0.00152
Co6 0.00067 -0.00137 0.00163
Co7 0.00154 -0.00069 0.00164
Co8 -0.00060 -0.00057 -0.00149
Re1 0.00717 -0.00932 -0.01260
Re2 0.00292 0.00320 0.00452
Re3 -0.00170 -0.00830 -0.00135
Re4 0.00631 -0.02312 0.00642
Re5 -0.00194 -0.00292 -0.00496
Re6 -0.00765 -0.01580 0.00039
Re7 -0.00008 0.00175 0.00315
Re8 0.00012 -0.00465 0.00928
Re9 -0.00157 -0.00394 0.00277
Re10 0.00183 0.00294 -0.00170
Re11 -0.00104 -0.00339 -0.00155
Re12 0.00203 0.00017 -0.00150
Re13 0.00776 -0.00985 0.01822
Re14 0.00604 0.00188 0.00312
Re15 0.00189 -0.00267 0.00404
Re16 0.00949 0.00378 -0.01017
Re17 -0.00191 -0.00282 -0.00459
Re18 0.00450 -0.00075 -0.00256
Re19 0.00119 -0.00123 0.00383
Re20 0.00208 0.00362 0.00133
Re21 -0.00360 -0.00270 0.00288
Re22 0.00187 0.00380 -0.00148
Re23 -0.00252 -0.00450 -0.00249
Re24 -0.00012 0.00071 -0.00441
Re25 0.00032 0.00150 0.00410
Re26 0.00076 -0.00155 0.00915
Re27 -0.00160 -0.00331 0.00296
Re28 0.00197 0.00345 -0.00411
Re29 0.00740 -0.00210 0.00340
Re30 -0.00864 -0.01389 -0.00473
Re31 0.00052 -0.00075 0.00197
Re32 0.00192 0.00190 0.00045
Re33 -0.00357 -0.00949 -0.00158
Re34 0.00227 0.00290 -0.00157
Re35 -0.00252 -0.00276 -0.00393
Re36 0.00055 -0.00185 -0.00355
Re37 -0.00032 0.00151 0.00258
Re38 0.00171 0.00218 0.00474
Re39 -0.00229 -0.00343 0.00384
Re40 0.00265 0.00207 -0.00350
Re41 0.00300 -0.02839 -0.01476
Re42 -0.00080 -0.00346 -0.00290
Re43 -0.00001 -0.00181 0.00354
Re44 0.00268 0.00458 0.00474
Re45 0.00122 -0.00405 -0.00038
Re46 0.00293 0.00314 -0.00203
Re47 -0.00178 -0.00461 -0.00254
Re48 0.00034 0.00069 -0.00359
Au1 0.00233 -0.00203 -0.00077
Au2 0.00351 0.00062 0.00107
Au3 0.00072 0.00172 0.00061
Au4 0.00017 -0.00104 -0.00038
Au5 -0.00424 -0.00355 -0.00021
Au6 -0.00342 -0.00054 0.00179
Au7 0.00170 -0.00198 0.00202
Au8 -0.00100 -0.00135 -0.00021

Co1 moved by -0.00393 -0.00635 0.01301
Co1 0.04819 0.08097 -0.14586
Co2 0.00128 0.00334 0.00198
Co3 -0.00056 0.00182 0.00265
Co4 -0.00042 0.00003 -0.00088
Co5 -0.00185 -0.00143 0.00003
Co6 0.00018 -0.00103 0.00241
Co7 0.00112 -0.00030 0.00246
Co8 -0.00156 0.00034 -0.00042
Re1 -0.00906 -0.00065 0.01346
Re2 0.00148 0.00211 0.00489
Re3 -0.00084 -0.00254 0.01779
Re4 0.00580 -0.00966 0.00807
Re5 -0.00146 -0.00273 -0.00492
Re6 -0.01001 -0.01658 0.00487
Re7 -0.00100 0.00163 0.00357
Re8 -0.00649 -0.01184 0.02311
Re9 -0.00353 -0.00526 0.00246
Re10 0.00159 0.00311 -0.00215
Re11 -0.00221 -0.00330 -0.00224
Re12 0.00073 0.00067 0.00037
Re13 0.00422 -0.00708 0.01527
Re14 0.00208 0.00189 0.00449
Re15 0.00155 -0.00350 0.00505
Re16 -0.01102 0.00092 0.00577
Re17 -0.00273 -0.00220 -0.00492
Re18 0.00303 -0.00167 -0.00373
Re19 -0.00043 -0.00139 0.00415
Re20 0.00240 0.00369 0.00152
Re21 -0.00329 -0.00162 0.00060
Re22 0.00182 0.00332 -0.00196
Re23 -0.00280 -0.00394 -0.00271
Re24 0.00023 0.00034 -0.00495
Re25 0.00102 0.00163 0.00356
Re26 -0.00518 -0.00557 0.03061
Re27 -0.00151 -0.00295 0.00374
Re28 0.00164 0.00317 -0.00394
Re29 -0.00449 -0.00717 0.00573
Re30 -0.00855 -0.01018 -0.00169
Re31 -0.00100 -0.00038 0.00234
Re32 0.00212 0.00381 0.00057
Re33 0.00015 -0.00116 0.01190
Re34 0.00189 0.00471 -0.00202
Re35 -0.00256 -0.00235 -0.00443
Re36 0.00148 -0.00157 -0.00488
Re37 0.00057 0.00100 0.00313
Re38 0.00204 0.00272 0.00531
Re39 -0.00317 -0.00075 0.00487
Re40 0.00117 0.00253 -0.00370
Re41 -0.00412 -0.00626 0.00310
Re42 -0.00074 -0.00083 -0.00403
Re43 -0.00089 0.00000 0.00354
Re44 0.00157 0.00415 0.00229
Re45 0.00080 -0.00379 0.00009
Re46 0.00289 0.00307 -0.00220
Re47 -0.00137 -0.00412 -0.00345
Re48 0.00059 0.00046 -0.00378
Au1 0.00234 0.00139 -0.00194
Au2 0.00444 -0.00004 0.00061
Au3 0.00048 0.00167 -0.00200
Au4 -0.00028 -0.00090 -0.00008
Au5 -0.00354 -0.00372 -0.00062
Au6 -0.00425 -0.00380 0.00762
Au7 0.00154 -0.00159 -0.00038
Au8 -0.00154 -0.00065 -0.00014

Co1 moved by 0.00393 0.00635 -0.01301
Co1 -0.04897 -0.08047 0.14243
Co2 -0.00222 -0.00159 -0.00521
Co3 0.00091 -0.00244 0.00068
Co4 0.00006 0.00057 -0.00246
Co5 0.00193 -0.00021 0.00251
Co6 0.00076 -0.00069 0.00087
Co7 0.00125 0.00005 0.00048
Co8 -0.00081 -0.00011 -0.00253
Re1 0.01005 -0.00144 -0.00912
Re2 0.00297 0.00347 0.00433
Re3 -0.00268 -0.00540 -0.01002
Re4 -0.00218 0.01579 -0.01462
Re5 -0.00304 -0.00287 -0.00432
Re6 0.00868 0.01430 -0.01174
Re7 -0.00073 0.00188 0.00401
Re8 0.01248 0.01869 -0.01699
Re9 0.00007 -0.00044 0.00117
Re10 0.00190 0.00268 -0.00161
Re11 -0.00133 -0.00255 -0.00080
Re12 0.00078 -0.00006 -0.00397
Re13 -0.00774 0.01005 -0.01017
Re14 0.00269 0.00112 0.00312
Re15 -0.00253 -0.00267 0.00328
Re16 0.01261 0.00514 -0.01442
Re17 -0.00146 -0.00321 -0.00450
Re18 0.00093 -0.00161 -0.00101
Re19 0.00062 0.00069 0.00377
Re20 0.00335 0.00359 0.00317
Re21 -0.00197 -0.00470 0.00349
Re22 0.00113 0.00400 -0.00121
Re23 -0.00291 -0.00330 -0.00191
Re24 -0.00026 0.00039 -0.00313
Re25 0.00056 0.00104 0.00314
Re26 0.00670 0.01191 -0.02407
Re27 -0.00243 -0.00270 0.00255
Re28 0.00193 0.00486 -0.00321
Re29 0.00205 0.00014 -0.00961
Re30 0.00683 0.01205 -0.00228
Re31 -0.00056 -0.00027 0.00131
Re32 0.00144 0.00214 0.00260
Re33 -0.00331 -0.00734 -0.00745
Re34 0.00113 0.00362 -0.00266
Re35 -0.00247 -0.00314 -0.00372
Re36 0.00023 -0.00182 -0.00287
Re37 -0.00008 0.00055 0.00279
Re38 0.00216 0.00271 0.00410
Re39 -0.00072 -0.00476 0.00272
Re40 0.00272 0.00304 -0.00391
Re41 -0.00033 0.00319 -0.01077
Re42 0.00022 -0.00063 -0.00176
Re43 -0.00110 -0.00013 0.00314
Re44 0.00214 0.00407 0.00338
Re45 -0.00378 -0.00351 0.00309
Re46 0.00241 0.00315 -0.00176
Re47 -0.00231 -0.00413 -0.00223
Re48 0.00137 -0.00033 -0.00297
Au1 0.00059 -0.00056 0.00266
Au2 0.00041 0.00012 -0.00152
Au3 -0.00004 -0.00077 0.00304
Au4 -0.00013 0.00001 -0.00096
Au5 0.00065 0.00301 -0.00009
Au6 -0.00066 0.00374 -0.00680
Au7 0.00057 0.00236 0.00113
Au8 -0.00056 -0.00024 -0.00060

Co2 moved by 0.01500 0.00000 0.00000
Co1 -0.00064 0.00222 0.00124
Co2 -0.12897 -0.03278 0.00137
Co3 0.00232 0.00005 0.00297
Co4 0.00020 0.00162 -0.00192
Co5 0.00059 -0.00077 0.00113
Co6 0.00193 -0.00057 0.00026
Co7 0.00084 -0.00157 0.00101
Co8 -0.00115 0.00087 -0.00163
Re1 0.00244 -0.00230 0.00162
Re2 0.00703 0.01019 -0.00168
Re3 0.00176 0.00115 0.00995
Re4 0.00251 0.00240 -0.00277
Re5 -0.00178 -0.00351 -0.00430
Re6 -0.00078 -0.00079 -0.00349
Re7 -0.00164 0.00113 0.00407
Re8 0.00178 0.00239 0.00375
Re9 -0.00149 -0.00218 0.00211
Re10 0.00334 -0.00399 0.00373
Re11 0.01980 0.00649 0.00435
Re12 0.01006 0.01346 0.00013
Re13 -0.00047 0.00115 0.00201
Re14 0.00279 -0.00006 0.00172
Re15 -0.00126 -0.00231 0.00344
Re16 0.00084 0.00245 -0.00447
Re17 -0.00180 -0.00282 -0.00513
Re18 0.00135 -0.00183 -0.00249
Re19 -0.00039 -0.00056 0.00376
Re20 0.00396 0.00480 0.00220
Re21 -0.00234 -0.00640 0.00157
Re22 0.02264 0.01318 -0.00959
Re23 -0.00185 -0.01029 -0.00764
Re24 0.00131 -0.00335 -0.00382
Re25 0.00232 0.00070 0.00344
Re26 0.00173 0.00404 0.00258
Re27 -0.00075 -0.00202 0.00180
Re28 0.00257 0.00339 -0.00370
Re29 0.00018 -0.00408 -0.00203
Re30 -0.00024 0.00008 -0.00206
Re31 0.00968 -0.00021 -0.01091
Re32 0.00512 0.00579 -0.00520
Re33 0.00105 -0.00253 0.00820
Re34 0.00285 0.00350 -0.00219
Re35 -0.00211 -0.00292 -0.00412
Re36 0.01073 0.01209 -0.00764
Re37 0.00186 -0.00003 0.00337
Re38 0.00152 0.00325 0.00590
Re39 -0.00150 -0.00477 0.00704
Re40 0.00348 0.00223 -0.00418
Re41 -0.00113 -0.00212 -0.00328
Re42 -0.00126 -0.00072 -0.00316
Re43 0.00809 -0.00014 0.01654
Re44 0.00267 0.00031 0.00386
Re45 -0.00060 -0.00250 0.00217
Re46 0.00328 0.00317 -0.00155
Re47 -0.00088 -0.00452 -0.00310
Re48 0.00628 0.00019 -0.00350
Au1 0.00110 -0.00122 0.00203
Au2 0.00169 -0.00111 -0.00056
Au3 0.00008 -0.00099 -0.00108
Au4 0.00044 -0.00072 -0.00058
Au5 -0.00151 0.00091 -0.00236
Au6 -0.00091 0.00411 0.00040
Au7 0.00157 0.00007 0.00058
Au8 -0.00031 -0.00072 -0.00014

Co2 moved by -0.01500 0.00000 0.00000
Co1 0.00055 -0.00057 -0.00380
Co2 0.12831 0.03429 -0.00432
Co3 -0.00192 -0.00069 0.00035
Co4 -0.00053 -0.00102 -0.00141
Co5 -0.00049 -0.00086 0.00142
Co6 -0.00105 -0.00110 0.00302
Co7 0.00156 0.00128 0.00190
Co8 -0.00123 -0.00062 -0.00129
Re1 -0.00105 0.00007 0.00249
Re2 -0.00259 -0.00451 0.01094
Re3 -0.00532 -0.00922 -0.00287
Re4 0.00145 0.00323 -0.00351
Re5 -0.00272 -0.00212 -0.00494
Re6 -0.00079 -0.00189 -0.00324
Re7 -0.00009 0.00228 0.00365
Re8 0.00327 0.00321 0.00446
Re9 -0.00205 -0.00367 0.00168
Re10 -0.00047 0.01016 -0.00748
Re11 -0.02578 -0.01244 -0.00795
Re12 -0.00889 -0.01340 -0.00390
Re13 -0.00340 0.00219 0.00280
Re14 0.00208 0.00304 0.00580
Re15 0.00023 -0.00386 0.00488
Re16 0.00023 0.00372 -0.00389
Re17 -0.00245 -0.00262 -0.00427
Re18 0.00254 -0.00146 -0.00231
Re19 0.00047 -0.00019 0.00432
Re20 0.00178 0.00248 0.00252
Re21 -0.00301 0.00019 0.00253
Re22 -0.01733 -0.00589 0.00595
Re23 -0.00333 0.00277 0.00300
Re24 -0.00141 0.00410 -0.00422
Re25 -0.00080 0.00193 0.00325
Re26 0.00048 0.00315 0.00139
Re27 -0.00321 -0.00358 0.00451
Re28 0.00095 0.00465 -0.00347
Re29 -0.00239 -0.00312 -0.00194
Re30 -0.00124 0.00216 -0.00210
Re31 -0.01236 0.00013 0.01522
Re32 -0.00164 0.00012 0.00823
Re33 -0.00413 -0.00579 -0.00339
Re34 0.00014 0.00491 -0.00272
Re35 -0.00288 -0.00261 -0.00400
Re36 -0.00870 -0.01490 -0.00011
Re37 -0.00128 0.00155 0.00251
Re38 0.00272 0.00215 0.00349
Re39 -0.00253 -0.00077 0.00045
Re40 0.00041 0.00334 -0.00346
Re41 -0.00358 -0.00092 -0.00433
Re42 0.00077 -0.00081 -0.00272
Re43 -0.00902 -0.00051 -0.00931
Re44 0.00107 0.00782 0.00187
Re45 -0.00229 -0.00485 0.00102
Re46 0.00203 0.00317 -0.00247
Re47 -0.00266 -0.00375 -0.00264
Re48 -0.00431 -0.00007 -0.00322
Au1 0.00182 0.00204 -0.00136
Au2 0.00321 0.00120 -0.00030
Au3 0.00033 0.00183 0.00207
Au4 -0.00082 -0.00017 -0.00045
Au5 -0.00144 -0.00169 0.00162
Au6 -0.00399 -0.00415 0.00047
Au7 0.00053 0.00081 0.00016
Au8 -0.00179 -0.00014 -0.00056

Co2 moved by -0.00661 0.01346 0.00000
Co1 0.00113 0.00068 0.00066
Co2 0.02633 -0.13067 0.00140
Co3 -0.00044 -0.00143 0.00211
Co4 0.00046 0.00043 -0.00152
Co5 -0.00017 -0.00030 0.00142
Co6 0.00005 -0.00132 0.00105
Co7 0.00073 0.00205 0.00019
Co8 -0.00018 0.00076 -0.00115
Re1 -0.00116 -0.00007 0.00198
Re2 0.00609 0.00960 -0.00303
Re3 0.00166 0.00233 0.00942
Re4 0.00148 0.00321 -0.00327
Re5 -0.00254 -0.00232 -0.00478
Re6 -0.00035 -0.00129 -0.00367
Re7 -0.00072 0.00141 0.00354
Re8 0.00231 0.00282 0.00416
Re9 -0.00166 -0.00295 0.00208
Re10 -0.00063 0.02983 -0.01030
Re11 -0.00886 -0.00518 -0.00597
Re12 0.00907 0.01546 0.00088
Re13 -0.00360 0.00299 0.00216
Re14 0.00353 0.00113 0.00432
Re15 -0.00204 -0.00362 0.00642
Re16 0.00014 0.00336 -0.00386
Re17 -0.00271 -0.00273 -0.00437
Re18 0.00223 -0.00220 -0.00244
Re19 -0.00012 -0.00109 0.00434
Re20 -0.00148 0.00288 0.00292
Re21 -0.00152 -0.00195 0.00237
Re22 -0.00357 0.00147 0.00357
Re23 -0.00443 0.01911 0.00617
Re24 -0.00066 0.00501 -0.00374
Re25 -0.00073 0.00174 0.00399
Re26 0.00151 0.00478 0.00283
Re27 -0.00175 -0.00231 0.00223
Re28 0.00099 0.00473 -0.00423
Re29 -0.00209 -0.00281 -0.00198
Re30 -0.00189 0.00096 -0.00225
Re31 -0.00655 0.00744 0.01552
Re32 0.00237 0.00650 -0.00568
Re33 -0.00034 -0.00006 0.00871
Re34 0.00091 0.00492 -0.00231
Re35 -0.00356 -0.00241 -0.00390
Re36 0.00902 0.01292 -0.00667
Re37 -0.00073 0.00194 0.00349
Re38 -0.00026 0.00269 0.00105
Re39 -0.00093 -0.00326 0.00257
Re40 0.00107 0.00347 -0.00446
Re41 -0.00376 -0.00053 -0.00425
Re42 0.00047 -0.00157 -0.00277
Re43 -0.00476 0.00663 -0.00885
Re44 0.00251 0.00519 0.00219
Re45 -0.00527 -0.00452 0.00108
Re46 0.00162 0.00390 -0.00193
Re47 -0.00230 -0.00368 -0.00340
Re48 -0.00333 0.00014 -0.00337
Au1 0.00038 -0.00029 -0.00122
Au2 0.00167 0.00255 0.00112
Au3 -0.00100 -0.00049 0.00200
Au4 -0.00061 0.00012 -0.00056
Au5 -0.00023 0.00034 -0.00218
Au6 0.00031 0.00293 0.00029
Au7 0.00044 0.00069 0.00025
Au8 -0.00156 -0.00004 -0.00041

Co2 moved by 0.00661 -0.01346 0.00000
Co1 -0.00125 0.00097 -0.00324
Co2 -0.02691 0.13225 -0.00422
Co3 0.00079 0.00082 0.00121
Co4 -0.00079 0.00016 -0.00181
Co5 0.00027 -0.00132 0.00113
Co6 0.00088 -0.00038 0.00222
Co7 0.00171 -0.00234 0.00275
Co8 -0.00219 -0.00049 -0.00177
Re1 0.00267 -0.00214 0.00214
Re2 -0.00161 -0.00397 0.01225
Re3 -0.00535 -0.01034 -0.00233
Re4 0.00245 0.00241 -0.00302
Re5 -0.00196 -0.00335 -0.00444
Re6 -0.00122 -0.00139 -0.00306
Re7 -0.00100 0.00202 0.00419
Re8 0.00276 0.00277 0.00406
Re9 -0.00190 -0.00289 0.00170
Re10 0.00303 -0.02191 0.00599
Re11 0.00469 -0.00037 0.00286
Re12 -0.00799 -0.01535 -0.00466
Re13 -0.00024 0.00022 0.00265
Re14 0.00120 0.00189 0.00327
Re15 0.00110 -0.00265 0.00183
Re16 0.00093 0.00286 -0.00449
Re17 -0.00150 -0.00271 -0.00505
Re18 0.00166 -0.00109 -0.00236
Re19 0.00020 0.00032 0.00375
Re20 0.00713 0.00440 0.00178
Re21 -0.00383 -0.00435 0.00175
Re22 0.00705 0.00549 -0.00670
Re23 -0.00026 -0.02847 -0.01137
Re24 0.00059 -0.00427 -0.00432
Re25 0.00225 0.00100 0.00267
Re26 0.00068 0.00243 0.00113
Re27 -0.00222 -0.00331 0.00411
Re28 0.00256 0.00331 -0.00295
Re29 -0.00015 -0.00437 -0.00199
Re30 0.00041 0.00129 -0.00191
Re31 0.00394 -0.00736 -0.01124
Re32 0.00116 -0.00061 0.00868
Re33 -0.00279 -0.00821 -0.00389
Re34 0.00223 0.00348 -0.00249
Re35 -0.00154 -0.00302 -0.00430
Re36 -0.00695 -0.01577 -0.00111
Re37 0.00123 -0.00049 0.00238
Re38 0.00441 0.00282 0.00825
Re39 -0.00297 -0.00231 0.00501
Re40 0.00286 0.00209 -0.00318
Re41 -0.00098 -0.00251 -0.00338
Re42 -0.00098 0.00003 -0.00311
Re43 0.00379 -0.00748 0.01610
Re44 0.00121 0.00305 0.00355
Re45 0.00248 -0.00281 0.00210
Re46 0.00377 0.00231 -0.00220
Re47 -0.00138 -0.00459 -0.00223
Re48 0.00535 -0.00002 -0.00335
Au1 0.00251 0.00108 0.00190
Au2 0.00318 -0.00240 -0.00194
Au3 0.00143 0.00138 -0.00102
Au4 0.00023 -0.00101 -0.00045
Au5 -0.00270 -0.00113 0.00146
Au6 -0.00524 -0.00301 0.00058
Au7 0.00165 0.00018 0.00048
Au8 -0.00054 -0.00082 -0.00033

Co2 moved by -0.00393 -0.00635 0.01301
Co1 0.00116 0.00314 0.00210
Co2 0.04955 0.08196 -0.16691
Co3 0.00112 0.00111 -0.00079
Co4 -0.00063 -0.00041 -0.00066
Co5 -0.00018 -0.00109 0.00201
Co6 -0.00124 -0.00192 0.00131
Co7 0.00127 -0.00219 0.00089
Co8 -0.00137 -0.00059 -0.00033
Re1 0.00040 -0.00115 0.00293
Re2 -0.00930 -0.01657 0.02957
Re3 0.00261 0.00252 0.01652
Re4 0.00160 0.00246 -0.00349
Re5 -0.00231 -0.00203 -0.00485
Re6 -0.00082 -0.00094 -0.00440
Re7 -0.00029 0.00230 0.00376
Re8 0.00201 0.00195 0.00417
Re9 -0.00168 -0.00311 0.00205
Re10 0.00446 -0.01057 0.00893
Re11 -0.00465 -0.00625 0.00639
Re12 -0.00768 -0.01311 -0.00147
Re13 -0.00173 0.00105 0.00331
Re14 0.00246 0.00177 0.00293
Re15 0.00178 -0.00318 0.00226
Re16 0.00072 0.00280 -0.00440
Re17 -0.00144 -0.00248 -0.00473
Re18 0.00185 -0.00134 -0.00292
Re19 0.00022 0.00011 0.00397
Re20 0.00248 0.00352 0.00259
Re21 -0.00365 -0.00073 0.00261
Re22 -0.01117 -0.00022 0.00824
Re23 -0.00472 -0.00599 0.00508
Re24 -0.00065 0.00071 -0.00602
Re25 0.00058 0.00114 0.00336
Re26 0.00108 0.00373 0.00107
Re27 -0.00368 -0.00433 0.00402
Re28 0.00085 0.00408 -0.00274
Re29 -0.00127 -0.00282 -0.00251
Re30 -0.00022 0.00123 0.00037
Re31 -0.01269 0.00159 0.01563
Re32 -0.00517 -0.00858 0.03428
Re33 0.00121 -0.00013 0.01987
Re34 0.00100 0.00363 -0.00271
Re35 -0.00207 -0.00218 -0.00445
Re36 -0.00792 -0.01629 0.00283
Re37 -0.00005 0.00017 0.00314
Re38 0.00231 0.00286 0.00413
Re39 -0.00316 -0.00092 0.00131
Re40 0.00259 0.00224 -0.00293
Re41 -0.00177 -0.00203 -0.00341
Re42 -0.00015 -0.00065 -0.00351
Re43 0.00597 -0.00834 0.01714
Re44 0.00161 0.00408 0.00343
Re45 0.00161 -0.00421 0.00210
Re46 0.00178 0.00176 -0.00244
Re47 -0.00153 -0.00318 -0.00245
Re48 0.00109 -0.00006 -0.00493
Au1 0.00336 0.00053 0.00140
Au2 0.00329 0.00097 -0.00262
Au3 -0.00062 0.00234 0.00170
Au4 -0.00024 -0.00062 0.00015
Au5 -0.00373 -0.00403 0.00701
Au6 -0.00441 -0.00326 0.00050
Au7 0.00134 0.00041 0.00041
Au8 -0.00119 -0.00067 0.00022

Co2 moved by 0.00393 0.00635 -0.01301
Co1 -0.00125 -0.00146 -0.00459
Co2 -0.05122 -0.08144 0.16266
Co3 -0.00075 -0.00171 0.00413
Co4 0.00029 0.00101 -0.00269
Co5 0.00027 -0.00053 0.00053
Co6 0.00216 0.00019 0.00198
Co7 0.00110 0.00190 0.00203
Co8 -0.00100 0.00083 -0.00260
Re1 0.00104 -0.00111 0.00109
Re2 0.01471 0.02372 -0.02256
Re3 -0.00626 -0.01066 -0.00989
Re4 0.00235 0.00319 -0.00278
Re5 -0.00218 -0.00360 -0.00436
Re6 -0.00073 -0.00173 -0.00231
Re7 -0.00141 0.00110 0.00398
Re8 0.00297 0.00352 0.00397
Re9 -0.00184 -0.00271 0.00176
Re10 -0.00143 0.01686 -0.01286
Re11 0.00098 0.00057 -0.00930
Re12 0.00891 0.01329 -0.00225
Re13 -0.00219 0.00222 0.00143
Re14 0.00226 0.00127 0.00468
Re15 -0.00282 -0.00298 0.00610
Re16 0.00034 0.00340 -0.00393
Re17 -0.00278 -0.00296 -0.00467
Re18 0.00202 -0.00192 -0.00186
Re19 -0.00016 -0.00084 0.00412
Re20 0.00331 0.00372 0.00211
Re21 -0.00167 -0.00551 0.00146
Re22 0.01477 0.00737 -0.01150
Re23 -0.00075 -0.00128 -0.00956
Re24 0.00054 0.00010 -0.00201
Re25 0.00096 0.00163 0.00314
Re26 0.00113 0.00353 0.00297
Re27 -0.00021 -0.00119 0.00208
Re28 0.00262 0.00390 -0.00425
Re29 -0.00095 -0.00435 -0.00138
Re30 -0.00127 0.00098 -0.00431
Re31 0.01051 -0.00196 -0.01168
Re32 0.00807 0.01346 -0.02855
Re33 -0.00420 -0.00810 -0.01444
Re34 0.00207 0.00472 -0.00214
Re35 -0.00292 -0.00329 -0.00374
Re36 0.00992 0.01326 -0.01072
Re37 0.00064 0.00141 0.00261
Re38 0.00197 0.00254 0.00530
Re39 -0.00070 -0.00468 0.00632
Re40 0.00130 0.00326 -0.00452
Re41 -0.00296 -0.00100 -0.00412
Re42 -0.00032 -0.00090 -0.00235
Re43 -0.00739 0.00785 -0.01017
Re44 0.00205 0.00419 0.00225
Re45 -0.00447 -0.00308 0.00104
Re46 0.00351 0.00450 -0.00165
Re47 -0.00211 -0.00503 -0.00325
Re48 0.00096 0.00017 -0.00181
Au1 -0.00048 0.00027 -0.00077
Au2 0.00162 -0.00086 0.00178
Au3 0.00105 -0.00150 -0.00077
Au4 -0.00015 -0.00027 -0.00117
Au5 0.00079 0.00324 -0.00774
Au6 -0.00049 0.00324 0.00037
Au7 0.00075 0.00045 0.00029
Au8 -0.00092 -0.00021 -0.00095

Co3 moved by 0.01500 0.00000 0.00000
Co1 -0.00066 -0.00083 -0.00311
Co2 0.00161 0.00125 0.00026
Co3 -0.13153 -0.02376 0.00209
Co4 -0.00023 -0.00144 -0.00161
Co5 0.00095 -0.00134 0.00101
Co6 0.00084 0.00001 0.00165
Co7 0.00269 0.00469 0.00154
Co8 0.00141 0.00015 -0.00305
Re1 -0.00030 -0.00079 0.00168
Re2 0.00298 0.00236 0.00546
Re3 -0.00141 -0.00437 0.00366
Re4 0.00098 0.00341 -0.00394
Re5 -0.00297 -0.00177 -0.00323
Re6 0.00076 -0.00160 -0.00388
Re7 0.00010 -0.00163 0.00280
Re8 0.00583 -0.00562 -0.00166
Re9 -0.00169 -0.00337 0.00187
Re10 0.00206 0.00358 -0.00211
Re11 -0.00047 -0.00171 -0.00168
Re12 -0.00045 0.00010 -0.00275
Re13 -0.00185 0.00228 0.00257
Re14 0.00384 0.00107 0.00408
Re15 -0.00041 -0.00338 0.00454
Re16 0.00478 0.00863 0.00253
Re17 -0.00083 -0.00200 -0.00376
Re18 0.00349 -0.00277 -0.00331
Re19 0.00886 0.01138 0.00686
Re20 0.02503 0.01246 0.00866
Re21 -0.00192 -0.00299 0.00236
Re22 0.00439 0.00599 0.00389
Re23 -0.00276 -0.00372 -0.00314
Re24 -0.00074 0.00033 -0.00345
Re25 -0.00008 0.00139 0.00276
Re26 0.00111 0.00310 0.00239
Re27 -0.00116 -0.00250 0.00269
Re28 0.00244 0.00199 -0.00064
Re29 -0.00023 -0.00487 -0.00394
Re30 0.00152 0.00004 -0.00099
Re31 0.00369 -0.00085 0.00151
Re32 0.00308 0.00364 0.00122
Re33 0.02077 0.00512 -0.00613
Re34 0.00238 0.00026 -0.00314
Re35 -0.00212 -0.00450 -0.00367
Re36 0.01308 -0.00472 0.01142
Re37 0.00094 -0.00053 0.00294
Re38 0.00213 0.00219 0.00517
Re39 -0.00081 -0.00368 0.00356
Re40 0.00310 0.00266 -0.00470
Re41 0.00207 0.00355 -0.01031
Re42 0.00098 -0.00116 -0.00270
Re43 0.00641 0.01089 0.00127
Re44 0.00261 0.00350 0.00269
Re45 -0.00019 -0.00982 0.00714
Re46 0.00229 0.00275 -0.00140
Re47 0.00169 -0.00221 -0.00840
Re48 0.01081 0.00002 -0.01693
Au1 0.00225 0.00010 0.00042
Au2 0.00314 0.00000 -0.00023
Au3 0.00013 0.00163 0.00236
Au4 -0.00026 -0.00178 0.00104
Au5 -0.00099 -0.00079 -0.00048
Au6 -0.00361 -0.00114 0.00072
Au7 0.00101 0.00196 -0.00215
Au8 -0.00057 -0.00082 -0.00034

Co3 moved by -0.01500 0.00000 0.00000
Co1 0.00055 0.00250 0.00059
Co2 -0.00263 0.00053 -0.00354
Co3 0.13223 0.02295 0.00100
Co4 -0.00009 0.00202 -0.00171
Co5 -0.00084 -0.00030 0.00153
Co6 0.00011 -0.00174 0.00163
Co7 -0.00030 -0.00492 0.00136
Co8 -0.00372 0.00007 0.00012
Re1 0.00177 -0.00145 0.00242
Re2 0.00146 0.00331 0.00380
Re3 -0.00217 -0.00364 0.00350
Re4 0.00300 0.00217 -0.00232
Re5 -0.00149 -0.00387 -0.00599
Re6 -0.00240 -0.00111 -0.00283
Re7 -0.00182 0.00506 0.00489
Re8 -0.00149 0.01152 0.00983
Re9 -0.00180 -0.00244 0.00185
Re10 0.00140 0.00223 -0.00165
Re11 -0.00303 -0.00423 -0.00145
Re12 0.00196 0.00055 -0.00102
Re13 -0.00207 0.00101 0.00230
Re14 0.00092 0.00195 0.00355
Re15 -0.00067 -0.00283 0.00382
Re16 -0.00371 -0.00242 -0.01090
Re17 -0.00338 -0.00341 -0.00566
Re18 0.00047 -0.00053 -0.00150
Re19 -0.00839 -0.01146 0.00122
Re20 -0.01705 -0.00517 -0.00352
Re21 -0.00326 -0.00337 0.00178
Re22 -0.00150 0.00130 -0.00699
Re23 -0.00304 -0.00362 -0.00160
Re24 0.00070 0.00040 -0.00466
Re25 0.00163 0.00127 0.00390
Re26 0.00111 0.00413 0.00159
Re27 -0.00275 -0.00308 0.00359
Re28 0.00125 0.00598 -0.00643
Re29 -0.00208 -0.00228 0.00007
Re30 -0.00310 0.00220 -0.00311
Re31 -0.00521 0.00022 0.00219
Re32 0.00033 0.00232 0.00194
Re33 -0.02640 -0.01353 0.01161
Re34 0.00080 0.00801 -0.00174
Re35 -0.00293 -0.00094 -0.00451
Re36 -0.01262 0.00190 -0.01973
Re37 -0.00044 0.00205 0.00301
Re38 0.00213 0.00322 0.00426
Re39 -0.00303 -0.00193 0.00407
Re40 0.00078 0.00291 -0.00293
Re41 -0.00678 -0.00661 0.00271
Re42 -0.00147 -0.00032 -0.00318
Re43 -0.00873 -0.01161 0.00553
Re44 0.00112 0.00482 0.00297
Re45 -0.00221 0.00218 -0.00404
Re46 0.00304 0.00365 -0.00274
Re47 -0.00533 -0.00593 0.00278
Re48 -0.00774 -0.00049 0.00961
Au1 0.00068 0.00068 0.00029
Au2 0.00178 0.00004 -0.00064
Au3 0.00024 -0.00076 -0.00132
Au4 -0.00010 0.00085 -0.00201
Au5 -0.00194 0.00000 -0.00024
Au6 -0.00131 0.00111 0.00013
Au7 0.00111 -0.00108 0.00289
Au8 -0.00154 -0.00003 -0.00039

Co3 moved by -0.00661 0.01346 0.00000
Co1 -0.00117 -0.00055 0.00030
Co2 -0.00108 -0.00024 -0.00138
Co3 0.03750 -0.13457 0.00520
Co4 -0.00165 0.00248 -0.00005
Co5 -0.00049 -0.00019 0.00125
Co6 0.00150 -0.00053 0.00161
Co7 0.00415 0.00287 0.00108
Co8 -0.00187 -0.00108 -0.00184
Re1 0.00149 -0.00226 0.00230
Re2 0.00146 0.00372 0.00489
Re3 -0.00230 -0.00384 0.00351
Re4 0.00012 0.00348 -0.00070
Re5 -0.00412 -0.00335 -0.00803
Re6 -0.00265 0.00052 -0.00372
Re7 -0.00139 0.00597 0.00513
Re8 -0.00130 0.03112 0.01370
Re9 -0.00185 -0.00215 0.00182
Re10 -0.00174 0.00257 -0.00221
Re11 -0.00552 -0.00388 -0.00115
Re12 0.00138 -0.00022 -0.00100
Re13 -0.00158 0.00156 0.00231
Re14 0.00121 0.00218 0.00441
Re15 -0.00111 -0.00313 0.00369
Re16 0.00293 0.00949 0.00160
Re17 -0.00244 -0.00179 -0.00415
Re18 0.00065 -0.00090 -0.00279
Re19 0.00760 0.01341 0.00691
Re20 -0.00262 0.00139 -0.00281
Re21 -0.00357 -0.00286 0.00246
Re22 0.00259 0.00778 0.00359
Re23 -0.00313 -0.00404 -0.00284
Re24 0.00030 -0.00025 -0.00482
Re25 0.00137 0.00056 0.00413
Re26 0.00102 0.00414 0.00140
Re27 -0.00266 -0.00233 0.00271
Re28 0.00293 0.00376 -0.00456
Re29 0.00013 -0.00417 -0.00114
Re30 -0.00201 0.00258 -0.00152
Re31 -0.00429 -0.00006 0.00207
Re32 0.00077 0.00298 0.00132
Re33 -0.01047 -0.00561 0.00813
Re34 0.00186 0.00613 -0.00209
Re35 -0.00158 -0.00289 -0.00428
Re36 -0.00816 0.00822 -0.01977
Re37 -0.00112 0.00061 0.00355
Re38 0.00231 0.00294 0.00469
Re39 -0.00331 -0.00179 0.00368
Re40 0.00217 0.00443 -0.00481
Re41 0.00113 0.00536 -0.01177
Re42 -0.00239 -0.00002 -0.00256
Re43 0.00610 0.01295 0.00134
Re44 0.00155 0.00522 0.00270
Re45 -0.00466 0.02098 -0.00635
Re46 0.00233 0.00352 -0.00134
Re47 -0.00081 -0.00053 -0.00971
Re48 -0.00235 0.00640 0.00881
Au1 0.00109 0.00102 0.00048
Au2 0.00213 0.00069 -0.00085
Au3 0.00155 0.00072 0.00289
Au4 -0.00128 -0.00122 -0.00199
Au5 -0.00202 -0.00017 -0.00046
Au6 -0.00302 0.00237 -0.00144
Au7 0.00204 0.00063 -0.00122
Au8 -0.00166 -0.00018 -0.00034

Co3 moved by 0.00661 -0.01346 0.00000
Co1 0.00104 0.00219 -0.00285
Co2 0.00013 0.00200 -0.00188
Co3 -0.03688 0.13404 -0.00231
Co4 0.00139 -0.00193 -0.00329
Co5 0.00059 -0.00145 0.00128
Co6 -0.00055 -0.00119 0.00166
Co7 -0.00177 -0.00313 0.00183
Co8 -0.00049 0.00131 -0.00107
Re1 -0.00002 0.00002 0.00179
Re2 0.00297 0.00191 0.00435
Re3 -0.00131 -0.00420 0.00366
Re4 0.00375 0.00222 -0.00551
Re5 -0.00027 -0.00239 -0.00107
Re6 0.00103 -0.00307 -0.00292
Re7 -0.00033 -0.00259 0.00258
Re8 0.00519 -0.02341 -0.00479
Re9 -0.00176 -0.00354 0.00196
Re10 0.00515 0.00323 -0.00154
Re11 0.00211 -0.00205 -0.00196
Re12 0.00013 0.00088 -0.00277
Re13 -0.00232 0.00173 0.00257
Re14 0.00356 0.00081 0.00321
Re15 0.00007 -0.00307 0.00469
Re16 -0.00183 -0.00329 -0.00989
Re17 -0.00178 -0.00362 -0.00527
Re18 0.00322 -0.00243 -0.00200
Re19 -0.00711 -0.01359 0.00121
Re20 0.00895 0.00552 0.00749
Re21 -0.00177 -0.00355 0.00160
Re22 0.00029 -0.00056 -0.00671
Re23 -0.00269 -0.00329 -0.00192
Re24 -0.00035 0.00096 -0.00329
Re25 0.00018 0.00212 0.00253
Re26 0.00121 0.00307 0.00256
Re27 -0.00130 -0.00325 0.00360
Re28 0.00064 0.00425 -0.00258
Re29 -0.00230 -0.00303 -0.00277
Re30 0.00053 -0.00026 -0.00258
Re31 0.00275 -0.00061 0.00162
Re32 0.00281 0.00296 0.00175
Re33 0.00671 -0.00238 -0.00334
Re34 0.00128 0.00225 -0.00279
Re35 -0.00347 -0.00262 -0.00391
Re36 0.00864 -0.01092 0.01146
Re37 0.00163 0.00091 0.00240
Re38 0.00194 0.00253 0.00472
Re39 -0.00058 -0.00380 0.00397
Re40 0.00172 0.00114 -0.00281
Re41 -0.00592 -0.00836 0.00416
Re42 0.00193 -0.00158 -0.00334
Re43 -0.00857 -0.01370 0.00543
Re44 0.00224 0.00297 0.00304
Re45 0.00278 -0.03048 0.00997
Re46 0.00302 0.00287 -0.00279
Re47 -0.00285 -0.00764 0.00412
Re48 0.00541 -0.00711 -0.01613
Au1 0.00185 -0.00024 0.00022
Au2 0.00279 -0.00062 -0.00003
Au3 -0.00116 0.00014 -0.00184
Au4 0.00095 0.00033 0.00102
Au5 -0.00091 -0.00061 -0.00027
Au6 -0.00195 -0.00235 0.00224
Au7 0.00006 0.00026 0.00197
Au8 -0.00045 -0.00069 -0.00040

Co3 moved by -0.00393 -0.00635 0.01301
Co1 -0.00024 0.00284 -0.00016
Co2 -0.00007 0.00222 -0.00429
Co3 0.04547 0.07856 -0.16950
Co4 0.00064 0.00164 -0.00406
Co5 -0.00035 -0.00065 0.00223
Co6 -0.00040 -0.00139 0.00261
Co7 -0.00099 -0.00357 0.00095
Co8 -0.00346 -0.00028 -0.00194
Re1 0.00108 -0.00095 0.00202
Re2 0.00259 0.00181 0.00515
Re3 -0.00174 -0.00441 0.00324
Re4 0.00428 0.00153 -0.00556
Re5 -0.00199 -0.00243 -0.00481
Re6 0.00031 -0.00097 -0.00225
Re7 -0.00064 0.00015 0.00214
Re8 -0.00136 -0.00042 0.01131
Re9 -0.00260 -0.00367 0.00197
Re10 0.00425 0.00238 -0.00133
Re11 -0.00209 -0.00269 -0.00133
Re12 0.00097 0.00059 -0.00180
Re13 -0.00184 0.00114 0.00258
Re14 0.00153 0.00131 0.00319
Re15 -0.00038 -0.00322 0.00381
Re16 0.00458 0.01070 0.01030
Re17 -0.00184 -0.00238 -0.00521
Re18 0.00198 -0.00127 -0.00117
Re19 -0.00735 -0.01116 0.00433
Re20 0.00130 -0.00041 0.01051
Re21 -0.00248 -0.00415 0.00164
Re22 0.00376 0.00661 0.01769
Re23 -0.00272 -0.00300 -0.00162
Re24 0.00008 0.00075 -0.00369
Re25 0.00062 0.00181 0.00230
Re26 0.00145 0.00403 0.00127
Re27 -0.00109 -0.00319 0.00336
Re28 0.00029 0.00561 -0.00559
Re29 -0.00125 -0.00313 -0.00296
Re30 -0.00211 -0.00021 -0.00227
Re31 -0.00087 -0.00023 0.00028
Re32 0.00145 0.00362 0.00220
Re33 -0.01468 -0.00745 0.01227
Re34 0.00044 0.00631 -0.00159
Re35 -0.00289 -0.00210 -0.00353
Re36 0.00820 -0.01051 0.01198
Re37 0.00063 0.00144 0.00530
Re38 0.00209 0.00304 0.00406
Re39 -0.00199 -0.00222 0.00432
Re40 0.00038 0.00103 -0.00321
Re41 -0.01473 -0.02047 0.02438
Re42 -0.00008 -0.00109 -0.00270
Re43 -0.00915 -0.01369 0.00859
Re44 0.00261 0.00434 0.00264
Re45 0.00437 -0.02049 0.01231
Re46 0.00321 0.00285 -0.00270
Re47 -0.00801 -0.01249 0.02866
Re48 -0.01017 0.00180 0.01043
Au1 0.00115 0.00026 0.00093
Au2 0.00202 -0.00022 0.00030
Au3 0.00099 0.00200 0.00392
Au4 0.00177 -0.00018 0.00076
Au5 -0.00145 -0.00036 -0.00009
Au6 -0.00165 -0.00220 -0.00037
Au7 -0.00055 -0.00293 0.00800
Au8 -0.00126 -0.00021 -0.00021

Co3 moved by 0.00393 0.00635 -0.01301
Co1 0.00014 -0.00121 -0.00236
Co2 -0.00092 -0.00049 0.00100
Co3 -0.04438 -0.07780 0.17379
Co4 -0.00094 -0.00108 0.00073
Co5 0.00045 -0.00097 0.00032
Co6 0.00135 -0.00031 0.00067
Co7 0.00335 0.00331 0.00199
Co8 0.00115 0.00054 -0.00100
Re1 0.00043 -0.00131 0.00206
Re2 0.00186 0.00383 0.00402
Re3 -0.00184 -0.00360 0.00391
Re4 -0.00031 0.00406 -0.00074
Re5 -0.00251 -0.00317 -0.00441
Re6 -0.00189 -0.00169 -0.00437
Re7 -0.00104 0.00321 0.00550
Re8 0.00608 0.00591 -0.00314
Re9 -0.00089 -0.00205 0.00178
Re10 -0.00083 0.00337 -0.00240
Re11 -0.00148 -0.00323 -0.00177
Re12 0.00057 0.00005 -0.00196
Re13 -0.00207 0.00211 0.00229
Re14 0.00322 0.00168 0.00437
Re15 -0.00066 -0.00298 0.00453
Re16 -0.00346 -0.00435 -0.01816
Re17 -0.00242 -0.00311 -0.00421
Re18 0.00196 -0.00201 -0.00356
Re19 0.00772 0.01089 0.00365
Re20 0.00467 0.00740 -0.00597
Re21 -0.00283 -0.00214 0.00243
Re22 -0.00093 0.00059 -0.02138
Re23 -0.00302 -0.00420 -0.00303
Re24 -0.00017 0.00000 -0.00441
Re25 0.00091 0.00089 0.00435
Re26 0.00072 0.00318 0.00266
Re27 -0.00287 -0.00234 0.00275
Re28 0.00324 0.00240 -0.00158
Re29 -0.00092 -0.00410 -0.00097
Re30 0.00048 0.00239 -0.00167
Re31 -0.00071 -0.00043 0.00341
Re32 0.00205 0.00226 0.00091
Re33 0.01093 -0.00082 -0.00721
Re34 0.00266 0.00200 -0.00324
Re35 -0.00211 -0.00341 -0.00464
Re36 -0.00703 0.00744 -0.02007
Re37 -0.00007 0.00016 0.00041
Re38 0.00216 0.00238 0.00534
Re39 -0.00184 -0.00333 0.00314
Re40 0.00346 0.00443 -0.00426
Re41 0.00894 0.01615 -0.02967
Re42 -0.00041 -0.00053 -0.00307
Re43 0.00674 0.01302 -0.00176
Re44 0.00108 0.00386 0.00308
Re45 -0.00679 0.01263 -0.00908
Re46 0.00211 0.00350 -0.00143
Re47 0.00503 0.00510 -0.03694
Re48 0.01281 -0.00202 -0.01741
Au1 0.00178 0.00051 -0.00022
Au2 0.00292 0.00028 -0.00114
Au3 -0.00062 -0.00115 -0.00294
Au4 -0.00210 -0.00071 -0.00170
Au5 -0.00147 -0.00040 -0.00062
Au6 -0.00328 0.00225 0.00121
Au7 0.00266 0.00381 -0.00727
Au8 -0.00084 -0.00064 -0.00051

Co7 moved by 0.01500 0.00000 0.00000
Co1 0.00055 0.00071 -0.00122
Co2 -0.00085 0.00014 -0.00199
Co3 0.00166 0.00375 0.00159
Co4 0.00244 0.00076 -0.00332
Co5 0.00097 -0.00103 0.00102
Co6 0.00051 0.00028 0.00198
Co7 -0.13364 -0.02213 0.00184
Co8 -0.00261 -0.00104 -0.00085
Re1 -0.00008 -0.00138 0.00202
Re2 0.00266 0.00298 0.00472
Re3 -0.00074 -0.00412 0.00304
Re4 0.00207 0.00202 -0.00177
Re5 -0.00131 -0.00526 -0.00849
Re6 0.00017 -0.00295 -0.00284
Re7 0.00318 0.00271 0.00473
Re8 0.00294 0.00284 0.00483
Re9 0.02256 0.00630 -0.00582
Re10 0.00235 -0.00004 -0.00213
Re11 -0.00036 -0.00707 -0.00094
Re12 0.00970 -0.00105 0.01165
Re13 -0.00166 -0.00014 0.00205
Re14 0.00258 0.00095 0.00414
Re15 0.00034 -0.00377 0.00314
Re16 0.00156 0.00381 -0.00483
Re17 0.00213 0.00282 -0.01146
Re18 0.00332 -0.00202 -0.00168
Re19 0.00851 0.01046 0.00158
Re20 0.00295 0.00321 0.00172
Re21 0.00076 -0.01196 0.00781
Re22 0.00129 0.00332 -0.00098
Re23 -0.00015 -0.00157 -0.00732
Re24 0.01099 -0.00291 -0.01948
Re25 -0.00036 0.00158 0.00390
Re26 0.00182 0.00279 0.00188
Re27 -0.00145 -0.00271 0.00301
Re28 0.00118 0.00473 -0.00471
Re29 -0.00216 -0.00259 -0.00150
Re30 0.00071 -0.00012 -0.00210
Re31 0.00114 -0.00364 0.00186
Re32 0.00255 -0.00400 -0.00375
Re33 -0.00080 -0.00489 0.00229
Re34 0.00260 0.00578 -0.00252
Re35 -0.00249 -0.00192 -0.00429
Re36 0.00033 -0.00180 -0.00469
Re37 0.00020 0.00114 0.00299
Re38 0.00362 0.00250 0.00489
Re39 -0.00176 -0.00287 0.00395
Re40 0.00713 0.00872 0.00253
Re41 -0.00113 -0.00087 -0.00258
Re42 0.00143 -0.00188 -0.00348
Re43 0.00733 0.01133 0.00547
Re44 0.02761 0.01224 0.01305
Re45 -0.00025 -0.00325 0.00185
Re46 0.00607 0.00613 0.00403
Re47 -0.00153 -0.00449 -0.00358
Re48 0.00034 0.00005 -0.00263
Au1 0.00219 0.00023 0.00024
Au2 0.00308 -0.00006 -0.00046
Au3 0.00028 0.00184 -0.00156
Au4 0.00027 -0.00080 -0.00051
Au5 -0.00195 -0.00162 -0.00184
Au6 0.00014 0.00009 0.00197
Au7 0.00076 0.00153 0.00231
Au8 -0.00166 -0.00175 0.00126

Co7 moved by -0.01500 0.00000 0.00000
Co1 -0.00066 0.00092 -0.00134
Co2 -0.00013 0.00158 -0.00127
Co3 -0.00133 -0.00432 0.00175
Co4 -0.00269 -0.00021 -0.00002
Co5 -0.00087 -0.00062 0.00152
Co6 0.00043 -0.00199 0.00128
Co7 0.13599 0.02178 0.00075
Co8 0.00026 0.00129 -0.00206
Re1 0.00155 -0.00085 0.00208
Re2 0.00184 0.00271 0.00451
Re3 -0.00285 -0.00388 0.00415
Re4 0.00198 0.00354 -0.00445
Re5 -0.00328 -0.00035 -0.00064
Re6 -0.00183 0.00029 -0.00384
Re7 -0.00492 0.00069 0.00299
Re8 0.00197 0.00275 0.00339
Re9 -0.02841 -0.01210 0.01014
Re10 0.00121 0.00571 -0.00164
Re11 -0.00327 0.00125 -0.00217
Re12 -0.00930 0.00237 -0.01603
Re13 -0.00226 0.00342 0.00283
Re14 0.00220 0.00210 0.00348
Re15 -0.00134 -0.00243 0.00525
Re16 -0.00052 0.00239 -0.00354
Re17 -0.00639 -0.00826 0.00207
Re18 0.00064 -0.00124 -0.00313
Re19 -0.00884 -0.01187 0.00655
Re20 0.00287 0.00408 0.00294
Re21 -0.00544 0.00529 -0.00381
Re22 0.00168 0.00407 -0.00223
Re23 -0.00559 -0.00561 0.00273
Re24 -0.00980 0.00298 0.01084
Re25 0.00193 0.00110 0.00278
Re26 0.00035 0.00442 0.00210
Re27 -0.00250 -0.00291 0.00328
Re28 0.00239 0.00327 -0.00242
Re29 -0.00006 -0.00457 -0.00244
Re30 -0.00221 0.00232 -0.00200
Re31 -0.00270 0.00298 0.00185
Re32 0.00048 0.01032 0.00683
Re33 -0.00234 -0.00357 0.00252
Re34 0.00050 0.00263 -0.00236
Re35 -0.00251 -0.00361 -0.00390
Re36 0.00135 -0.00160 -0.00307
Re37 0.00032 0.00039 0.00297
Re38 0.00061 0.00288 0.00452
Re39 -0.00216 -0.00276 0.00367
Re40 -0.00328 -0.00307 -0.01015
Re41 -0.00364 -0.00215 -0.00502
Re42 -0.00184 0.00035 -0.00239
Re43 -0.00899 -0.01078 0.00133
Re44 -0.02141 -0.00394 -0.00685
Re45 -0.00257 -0.00412 0.00135
Re46 -0.00090 0.00013 -0.00803
Re47 -0.00220 -0.00383 -0.00217
Re48 0.00171 0.00005 -0.00417
Au1 0.00075 0.00056 0.00046
Au2 0.00182 0.00015 -0.00040
Au3 0.00012 -0.00095 0.00260
Au4 -0.00066 -0.00007 -0.00052
Au5 -0.00102 0.00088 0.00118
Au6 -0.00515 -0.00015 -0.00116
Au7 0.00132 -0.00066 -0.00154
Au8 -0.00043 0.00084 -0.00193

Co7 moved by -0.00661 0.01346 0.00000
Co1 -0.00040 0.00138 -0.00125
Co2 -0.00163 0.00276 -0.00322
Co3 0.00381 0.00304 0.00194
Co4 -0.00124 -0.00111 -0.00193
Co5 -0.00101 -0.00035 0.00160
Co6 0.00112 -0.00041 0.00141
Co7 0.04097 -0.12439 -0.00198
Co8 -0.00157 0.00246 0.00017
Re1 0.00074 -0.00153 0.00208
Re2 0.00166 0.00285 0.00485
Re3 -0.00273 -0.00357 0.00348
Re4 0.00333 0.00219 -0.00337
Re5 -0.00119 -0.00298 -0.00317
Re6 -0.00200 -0.00059 -0.00335
Re7 -0.00421 0.00146 0.00348
Re8 0.00205 0.00296 0.00435
Re9 -0.00984 -0.00420 0.00825
Re10 0.00276 0.00321 -0.00188
Re11 -0.00151 -0.00132 -0.00155
Re12 -0.00521 0.01008 -0.01577
Re13 -0.00358 0.00146 0.00228
Re14 0.00227 0.00159 0.00355
Re15 -0.00091 -0.00188 0.00378
Re16 -0.00010 0.00450 -0.00515
Re17 0.00071 0.00371 -0.01006
Re18 0.00066 -0.00073 -0.00159
Re19 0.00547 0.01021 0.00120
Re20 0.00329 0.00458 0.00240
Re21 -0.00413 0.01883 -0.00587
Re22 0.00123 0.00383 -0.00101
Re23 -0.00208 0.00090 -0.00716
Re24 -0.00631 0.00945 0.01177
Re25 0.00142 0.00050 0.00279
Re26 0.00078 0.00446 0.00235
Re27 -0.00240 -0.00297 0.00336
Re28 -0.00075 0.00369 -0.00028
Re29 -0.00217 -0.00392 -0.00327
Re30 -0.00273 0.00165 -0.00313
Re31 -0.00332 0.00363 0.00133
Re32 -0.00069 0.02826 0.00810
Re33 -0.00151 -0.00320 0.00244
Re34 -0.00161 0.00305 -0.00275
Re35 -0.00530 -0.00318 -0.00354
Re36 0.00091 -0.00251 -0.00320
Re37 0.00062 0.00118 0.00311
Re38 0.00110 0.00306 0.00531
Re39 -0.00244 -0.00295 0.00339
Re40 0.00511 0.00878 0.00349
Re41 -0.00228 -0.00027 -0.00295
Re42 -0.00092 0.00042 -0.00336
Re43 0.00492 0.01200 0.00509
Re44 -0.00710 0.00303 -0.00339
Re45 -0.00181 -0.00366 0.00194
Re46 0.00222 0.00610 0.00313
Re47 -0.00204 -0.00460 -0.00369
Re48 0.00126 -0.00077 -0.00422
Au1 0.00090 0.00096 0.00044
Au2 0.00203 0.00068 -0.00055
Au3 0.00137 0.00104 -0.00175
Au4 -0.00071 -0.00022 -0.00060
Au5 -0.00245 -0.00128 0.00140
Au6 -0.00326 -0.00100 0.00014
Au7 0.00231 0.00112 0.00256
Au8 -0.00190 -0.00150 -0.00196

Co7 moved by 0.00661 -0.01346 0.00000
Co1 0.00030 0.00025 -0.00129
Co2 0.00061 -0.00100 -0.00006
Co3 -0.00350 -0.00365 0.00139
Co4 0.00094 0.00168 -0.00140
Co5 0.00111 -0.00129 0.00094
Co6 -0.00018 -0.00132 0.00186
Co7 -0.03851 0.12398 0.00477
Co8 -0.00073 -0.00226 -0.00308
Re1 0.00073 -0.00070 0.00202
Re2 0.00281 0.00280 0.00439
Re3 -0.00088 -0.00440 0.00369
Re4 0.00058 0.00341 -0.00289
Re5 -0.00326 -0.00266 -0.00604
Re6 0.00047 -0.00203 -0.00334
Re7 0.00248 0.00201 0.00422
Re8 0.00302 0.00258 0.00379
Re9 0.00574 -0.00124 -0.00451
Re10 0.00079 0.00253 -0.00189
Re11 -0.00207 -0.00459 -0.00158
Re12 0.00574 -0.00865 0.01143
Re13 -0.00033 0.00184 0.00259
Re14 0.00251 0.00148 0.00405
Re15 -0.00009 -0.00427 0.00457
Re16 0.00112 0.00168 -0.00321
Re17 -0.00498 -0.00915 0.00062
Re18 0.00328 -0.00263 -0.00318
Re19 -0.00578 -0.01153 0.00691
Re20 0.00257 0.00255 0.00235
Re21 -0.00019 -0.02728 0.01044
Re22 0.00177 0.00355 -0.00221
Re23 -0.00368 -0.00804 0.00252
Re24 0.00734 -0.00944 -0.02041
Re25 0.00013 0.00217 0.00388
Re26 0.00142 0.00272 0.00162
Re27 -0.00156 -0.00268 0.00293
Re28 0.00423 0.00441 -0.00677
Re29 0.00003 -0.00333 -0.00064
Re30 0.00121 0.00066 -0.00099
Re31 0.00178 -0.00422 0.00240
Re32 0.00325 -0.02020 -0.00452
Re33 -0.00171 -0.00510 0.00247
Re34 0.00463 0.00532 -0.00210
Re35 0.00037 -0.00233 -0.00466
Re36 0.00077 -0.00089 -0.00454
Re37 -0.00011 0.00034 0.00283
Re38 0.00317 0.00234 0.00412
Re39 -0.00144 -0.00266 0.00424
Re40 -0.00122 -0.00321 -0.01111
Re41 -0.00247 -0.00276 -0.00466
Re42 0.00040 -0.00199 -0.00253
Re43 -0.00651 -0.01143 0.00170
Re44 0.01136 0.00481 0.00896
Re45 -0.00115 -0.00371 0.00118
Re46 0.00300 0.00015 -0.00708
Re47 -0.00171 -0.00369 -0.00205
Re48 0.00077 0.00086 -0.00257
Au1 0.00204 -0.00018 0.00028
Au2 0.00286 -0.00062 -0.00031
Au3 -0.00098 -0.00014 0.00280
Au4 0.00032 -0.00066 -0.00043
Au5 -0.00053 0.00049 -0.00206
Au6 -0.00167 0.00094 0.00072
Au7 -0.00021 -0.00027 -0.00181
Au8 -0.00015 0.00064 0.00129

Co7 moved by -0.00393 -0.00635 0.01301
Co1 -0.00007 0.00049 -0.00034
Co2 -0.00017 -0.00109 -0.00211
Co3 -0.00219 -0.00410 0.00093
Co4 -0.00221 -0.00031 -0.00216
Co5 -0.00003 -0.00100 0.00222
Co6 0.00001 -0.00138 0.00278
Co7 0.04669 0.06632 -0.16537
Co8 0.00022 0.00136 -0.00409
Re1 0.00104 -0.00069 0.00159
Re2 0.00281 0.00297 0.00404
Re3 -0.00150 -0.00442 0.00404
Re4 0.00040 0.00416 -0.00500
Re5 -0.00228 -0.00251 -0.00516
Re6 -0.00077 -0.00115 -0.00303
Re7 -0.00102 0.00136 0.00187
Re8 0.00229 0.00322 0.00307
Re9 -0.01665 -0.00476 0.01280
Re10 0.00026 0.00463 -0.00128
Re11 -0.00168 -0.00312 -0.00161
Re12 0.00778 -0.00930 0.01161
Re13 -0.00177 0.00283 0.00557
Re14 0.00231 0.00224 0.00329
Re15 -0.00124 -0.00230 0.00502
Re16 0.00030 0.00075 -0.00342
Re17 -0.01437 -0.02184 0.02211
Re18 0.00135 -0.00257 -0.00227
Re19 -0.00727 -0.01123 0.01012
Re20 0.00347 0.00406 0.00283
Re21 -0.00050 -0.01489 0.01124
Re22 0.00136 0.00365 -0.00227
Re23 -0.00860 -0.01275 0.02550
Re24 -0.01027 0.00301 0.01091
Re25 0.00111 0.00156 0.00269
Re26 0.00138 0.00346 0.00103
Re27 -0.00227 -0.00334 0.00240
Re28 0.00415 0.00364 -0.00581
Re29 -0.00082 -0.00349 -0.00306
Re30 -0.00053 0.00146 -0.00126
Re31 -0.00069 -0.00025 0.00027
Re32 -0.00123 -0.00064 0.00970
Re33 -0.00265 -0.00422 0.00235
Re34 0.00385 0.00408 -0.00172
Re35 -0.00206 -0.00271 -0.00352
Re36 0.00125 -0.00121 -0.00365
Re37 0.00028 0.00030 0.00239
Re38 0.00089 0.00261 0.00517
Re39 -0.00224 -0.00292 0.00355
Re40 0.00652 0.01016 0.01058
Re41 -0.00220 -0.00156 -0.00548
Re42 -0.00064 -0.00015 -0.00188
Re43 -0.00650 -0.00953 0.00512
Re44 0.00222 0.00085 0.00997
Re45 -0.00220 -0.00515 0.00119
Re46 0.00441 0.00757 0.01833
Re47 -0.00168 -0.00373 -0.00193
Re48 0.00133 0.00047 -0.00298
Au1 0.00136 0.00030 0.00109
Au2 0.00242 -0.00025 0.00020
Au3 -0.00187 -0.00262 0.00812
Au4 -0.00036 -0.00028 -0.00031
Au5 -0.00216 0.00141 0.00083
Au6 -0.00197 0.00116 -0.00151
Au7 0.00215 0.00163 0.00374
Au8 0.00106 -0.00026 0.00093

Co7 moved by 0.00393 0.00635 -0.01301
Co1 -0.00004 0.00115 -0.00221
Co2 -0.00080 0.00286 -0.00118
Co3 0.00250 0.00349 0.00242
Co4 0.00192 0.00092 -0.00117
Co5 0.00014 -0.00063 0.00033
Co6 0.00096 -0.00034 0.00050
Co7 -0.04353 -0.06541 0.16934
Co8 -0.00257 -0.00116 0.00116
Re1 0.00039 -0.00154 0.00250
Re2 0.00165 0.00268 0.00519
Re3 -0.00208 -0.00349 0.00297
Re4 0.00350 0.00143 -0.00129
Re5 -0.00216 -0.00315 -0.00408
Re6 -0.00089 -0.00154 -0.00349
Re7 -0.00080 0.00208 0.00578
Re8 0.00270 0.00227 0.00513
Re9 0.01252 -0.00080 -0.00891
Re10 0.00325 0.00105 -0.00245
Re11 -0.00185 -0.00283 -0.00151
Re12 -0.00675 0.01042 -0.01555
Re13 -0.00211 0.00052 -0.00093
Re14 0.00247 0.00077 0.00429
Re15 0.00029 -0.00384 0.00313
Re16 0.00067 0.00532 -0.00480
Re17 0.00927 0.01492 -0.02936
Re18 0.00257 -0.00086 -0.00239
Re19 0.00707 0.00992 -0.00186
Re20 0.00227 0.00312 0.00188
Re21 -0.00452 0.00809 -0.00699
Re22 0.00160 0.00371 -0.00094
Re23 0.00347 0.00647 -0.03279
Re24 0.01077 -0.00255 -0.01932
Re25 0.00049 0.00109 0.00396
Re26 0.00080 0.00372 0.00286
Re27 -0.00170 -0.00230 0.00388
Re28 -0.00056 0.00434 -0.00135
Re29 -0.00140 -0.00369 -0.00087
Re30 -0.00097 0.00082 -0.00276
Re31 -0.00081 -0.00043 0.00343
Re32 0.00448 0.00662 -0.00680
Re33 -0.00045 -0.00413 0.00248
Re34 -0.00080 0.00427 -0.00310
Re35 -0.00298 -0.00278 -0.00464
Re36 0.00046 -0.00223 -0.00409
Re37 0.00023 0.00122 0.00353
Re38 0.00335 0.00277 0.00417
Re39 -0.00165 -0.00267 0.00406
Re40 -0.00259 -0.00449 -0.01773
Re41 -0.00261 -0.00150 -0.00214
Re42 0.00015 -0.00139 -0.00395
Re43 0.00481 0.00990 0.00158
Re44 0.00168 0.00723 -0.00449
Re45 -0.00068 -0.00214 0.00196
Re46 0.00086 -0.00140 -0.02289
Re47 -0.00199 -0.00447 -0.00373
Re48 0.00066 -0.00035 -0.00380
Au1 0.00158 0.00048 -0.00038
Au2 0.00248 0.00034 -0.00104
Au3 0.00227 0.00352 -0.00710
Au4 -0.00003 -0.00059 -0.00070
Au5 -0.00081 -0.00215 -0.00147
Au6 -0.00299 -0.00124 0.00236
Au7 -0.00007 -0.00080 -0.00306
Au8 -0.00311 -0.00062 -0.00158

Re1 moved by 0.01500 0.00000 0.00000
Co1 0.01311 -0.00084 -0.00940
Co2 0.00130 -0.00040 -0.00213
Co3 -0.00089 0.00004 0.00189
Co4 0.00213 -0.00001 -0.00262
Co5 0.00974 0.01235 0.00193
Co6 0.00097 -0.00191 0.00188
Co7 0.00038 -0.00053 0.00139
Co8 0.00029 -0.00137 -0.00150
Re1 -0.27229 -0.00179 -0.02197
Re2 -0.00004 0.00811 0.00543
Re3 0.05681 0.01526 0.01699
Re4 0.00598 0.00243 -0.00291
Re5 -0.00296 0.00003 -0.00658
Re6 0.00759 -0.00060 -0.00615
Re7 0.00092 0.00647 -0.00205
Re8 0.00460 0.00178 0.00235
Re9 -0.00058 -0.00472 0.00294
Re10 0.01095 -0.00004 0.00012
Re11 0.00552 -0.00458 0.00911
Re12 -0.00072 0.00377 0.00107
Re13 0.01263 -0.00880 0.00463
Re14 0.04850 0.01261 -0.00617
Re15 -0.00264 0.00337 0.00260
Re16 -0.00066 0.00513 -0.00390
Re17 -0.00349 -0.00123 -0.00518
Re18 0.00950 0.00086 0.00053
Re19 -0.00051 0.00045 0.00404
Re20 0.00404 0.00171 0.00153
Re21 -0.00023 -0.00245 0.00419
Re22 0.01449 -0.00967 -0.00652
Re23 0.01052 -0.01821 0.00313
Re24 -0.00999 0.00864 -0.00449
Re25 0.00754 0.00225 0.00249
Re26 0.00501 -0.02530 0.00803
Re27 -0.00687 -0.00011 0.00505
Re28 0.00132 0.00658 -0.00194
Re29 0.00304 -0.00367 0.00293
Re30 -0.00384 -0.00257 -0.00249
Re31 0.00096 0.00623 0.00690
Re32 0.00446 0.00281 0.00273
Re33 -0.00033 -0.00585 0.00217
Re34 0.00564 0.01081 -0.01605
Re35 0.00572 -0.00766 -0.00409
Re36 -0.00995 0.00654 -0.00284
Re37 0.01365 -0.00745 -0.00094
Re38 -0.00393 0.00628 0.00289
Re39 -0.00656 -0.01384 0.00264
Re40 0.00054 0.00341 -0.00359
Re41 -0.00297 -0.00276 -0.00379
Re42 -0.00284 -0.00517 -0.00297
Re43 -0.00193 0.00156 0.00352
Re44 0.00278 0.00267 0.00453
Re45 0.00092 -0.00318 0.00022
Re46 0.01273 -0.00041 0.00170
Re47 0.00929 -0.00895 -0.00804
Re48 -0.00122 0.00320 -0.00388
Au1 0.01623 0.02618 0.00062
Au2 0.00230 0.00049 -0.00105
Au3 0.00291 0.00044 0.00028
Au4 -0.00051 -0.00048 -0.00069
Au5 -0.00167 -0.00052 -0.00037
Au6 -0.00154 -0.00092 0.00001
Au7 0.00160 -0.00106 -0.00002
Au8 0.02252 -0.01542 0.02187

Re1 moved by -0.01500 0.00000 0.00000
Co1 -0.01250 0.00209 0.00632
Co2 -0.00219 0.00215 -0.00120
Co3 0.00118 -0.00062 0.00144
Co4 -0.00249 0.00055 -0.00075
Co5 -0.00988 -0.01447 0.00063
Co6 -0.00002 0.00016 0.00138
Co7 0.00201 0.00026 0.00152
Co8 -0.00263 0.00158 -0.00145
Re1 0.27351 -0.00164 0.02501
Re2 0.00469 -0.00241 0.00386
Re3 -0.05566 -0.02294 -0.00838
Re4 -0.00209 0.00331 -0.00371
Re5 -0.00150 -0.00565 -0.00273
Re6 -0.00909 -0.00205 -0.00056
Re7 -0.00270 -0.00301 0.00981
Re8 0.00047 0.00371 0.00576
Re9 -0.00294 -0.00107 0.00082
Re10 -0.00749 0.00595 -0.00395
Re11 -0.00948 -0.00106 -0.01206
Re12 0.00229 -0.00318 -0.00467
Re13 -0.01635 0.01196 0.00015
Re14 -0.04787 -0.00974 0.01516
Re15 0.00136 -0.00959 0.00584
Re16 0.00175 0.00106 -0.00445
Re17 -0.00079 -0.00419 -0.00424
Re18 -0.00563 -0.00422 -0.00542
Re19 0.00061 -0.00119 0.00404
Re20 0.00174 0.00557 0.00316
Re21 -0.00511 -0.00385 -0.00016
Re22 -0.01179 0.01727 0.00350
Re23 -0.01604 0.01072 -0.00769
Re24 0.00990 -0.00786 -0.00354
Re25 -0.00597 0.00048 0.00423
Re26 -0.00226 0.03116 -0.00378
Re27 0.00288 -0.00545 0.00116
Re28 0.00221 0.00140 -0.00526
Re29 -0.00542 -0.00345 -0.00726
Re30 0.00228 0.00478 -0.00155
Re31 -0.00246 -0.00687 -0.00315
Re32 -0.00087 0.00305 0.00040
Re33 -0.00270 -0.00254 0.00269
Re34 -0.00221 -0.00256 0.01135
Re35 -0.01077 0.00206 -0.00412
Re36 0.01174 -0.01004 -0.00487
Re37 -0.01345 0.00910 0.00681
Re38 0.00829 -0.00097 0.00642
Re39 0.00254 0.00900 0.00540
Re40 0.00330 0.00222 -0.00403
Re41 -0.00170 -0.00035 -0.00384
Re42 0.00242 0.00364 -0.00284
Re43 -0.00010 -0.00166 0.00324
Re44 0.00085 0.00556 0.00121
Re45 -0.00388 -0.00411 0.00299
Re46 -0.00749 0.00678 -0.00581
Re47 -0.01304 0.00068 0.00228
Re48 0.00321 -0.00307 -0.00283
Au1 -0.01285 -0.02430 0.00012
Au2 0.00262 -0.00043 0.00018
Au3 -0.00255 0.00046 0.00063
Au4 0.00012 -0.00041 -0.00034
Au5 -0.00129 -0.00025 -0.00035
Au6 -0.00339 0.00089 0.00084
Au7 0.00050 0.00196 0.00076
Au8 -0.02584 0.01562 -0.02413

Re1 moved by -0.00661 0.01346 0.00000
Co1 -0.00643 0.00932 0.00596
Co2 -0.00232 0.00193 -0.00154
Co3 0.00091 -0.00143 0.00137
Co4 -0.00211 0.00134 -0.00243
Co5 0.00698 0.01346 0.00285
Co6 -0.00067 -0.00104 0.00108
Co7 0.00132 -0.00050 0.00159
Co8 -0.00292 0.00075 -0.00149
Re1 0.12079 -0.25357 0.03914
Re2 0.00935 -0.00099 0.00328
Re3 -0.02260 -0.01349 -0.00368
Re4 -0.00103 0.00411 -0.00139
Re5 0.00044 -0.00219 -0.00777
Re6 -0.00286 -0.00562 -0.00339
Re7 0.00466 0.00552 -0.00224
Re8 0.00100 0.00436 0.00456
Re9 -0.00310 -0.00031 0.00022
Re10 -0.00541 0.00962 -0.00044
Re11 -0.00571 0.00298 0.00618
Re12 0.00475 -0.00186 -0.00333
Re13 -0.01717 0.01030 0.00084
Re14 -0.00909 -0.00706 0.00639
Re15 0.00381 -0.00679 0.00570
Re16 0.00018 0.00132 -0.00356
Re17 -0.00053 -0.00335 -0.00453
Re18 -0.00231 -0.00616 -0.00317
Re19 0.00211 -0.00033 0.00312
Re20 0.00205 0.00603 0.00373
Re21 -0.00500 -0.00370 0.00076
Re22 -0.00688 0.01126 0.00300
Re23 -0.01096 0.00404 -0.00615
Re24 0.01189 -0.00588 -0.00331
Re25 -0.00270 0.00713 0.00382
Re26 -0.01661 0.07751 -0.01980
Re27 0.00521 -0.00169 0.00146
Re28 0.00435 0.00468 -0.00292
Re29 -0.00190 0.00129 0.00582
Re30 -0.00269 0.00880 0.00200
Re31 0.00373 0.00309 0.00715
Re32 -0.00025 0.00317 0.00131
Re33 -0.00296 -0.00214 0.00367
Re34 0.00246 0.01243 -0.02076
Re35 -0.00971 0.00367 -0.00452
Re36 0.01316 -0.00764 -0.00467
Re37 -0.01466 0.00963 0.00762
Re38 0.00830 0.00254 0.00576
Re39 -0.00124 0.03656 0.00699
Re40 0.00386 0.00204 -0.00431
Re41 -0.00010 -0.00124 -0.00451
Re42 -0.00266 0.00707 -0.00508
Re43 -0.00004 -0.00020 0.00320
Re44 0.00086 0.00642 0.00058
Re45 -0.00336 -0.00293 0.00228
Re46 -0.01743 0.00882 -0.00703
Re47 -0.02145 0.00190 0.00401
Re48 0.00396 -0.00001 -0.00135
Au1 0.01793 0.02597 0.00083
Au2 0.00286 0.00001 -0.00059
Au3 -0.00076 0.00034 0.00078
Au4 -0.00049 -0.00060 -0.00033
Au5 -0.00089 -0.00040 -0.00041
Au6 -0.00357 0.00173 0.00027
Au7 -0.00094 0.00395 0.00129
Au8 -0.02539 0.01599 -0.02392

Re1 moved by 0.00661 -0.01346 0.00000
Co1 0.00697 -0.00799 -0.00897
Co2 0.00135 -0.00021 -0.00176
Co3 -0.00061 0.00085 0.00198
Co4 0.00187 -0.00079 -0.00090
Co5 -0.00718 -0.01539 -0.00033
Co6 0.00163 -0.00071 0.00220
Co7 0.00108 0.00023 0.00132
Co8 0.00056 -0.00046 -0.00147
Re1 -0.11975 0.25113 -0.03606
Re2 -0.00497 0.00672 0.00585
Re3 0.02033 0.00577 0.01128
Re4 0.00482 0.00180 -0.00523
Re5 -0.00489 -0.00344 -0.00154
Re6 0.00132 0.00302 -0.00325
Re7 -0.00637 -0.00207 0.00988
Re8 0.00401 0.00109 0.00366
Re9 -0.00037 -0.00546 0.00358
Re10 0.00901 -0.00381 -0.00338
Re11 0.00221 -0.00894 -0.00935
Re12 -0.00317 0.00248 -0.00033
Re13 0.01349 -0.00711 0.00395
Re14 0.01288 0.01022 0.00153
Re15 -0.00478 0.00057 0.00257
Re16 0.00097 0.00481 -0.00481
Re17 -0.00378 -0.00205 -0.00489
Re18 0.00627 0.00279 -0.00155
Re19 -0.00205 -0.00042 0.00493
Re20 0.00367 0.00124 0.00097
Re21 -0.00036 -0.00253 0.00336
Re22 0.00984 -0.00385 -0.00619
Re23 0.00515 -0.01128 0.00134
Re24 -0.01202 0.00665 -0.00472
Re25 0.00438 -0.00441 0.00290
Re26 0.02116 -0.07550 0.02554
Re27 -0.00913 -0.00419 0.00493
Re28 -0.00080 0.00327 -0.00428
Re29 -0.00050 -0.00832 -0.01027
Re30 0.00122 -0.00672 -0.00624
Re31 -0.00525 -0.00370 -0.00333
Re32 0.00378 0.00276 0.00180
Re33 -0.00010 -0.00624 0.00110
Re34 0.00017 -0.00376 0.01621
Re35 0.00458 -0.00921 -0.00367
Re36 -0.01137 0.00416 -0.00302
Re37 0.01490 -0.00795 -0.00176
Re38 -0.00411 0.00301 0.00371
Re39 -0.00399 -0.03888 0.00185
Re40 0.00002 0.00359 -0.00329
Re41 -0.00465 -0.00182 -0.00311
Re42 0.00219 -0.00861 -0.00086
Re43 -0.00198 0.00007 0.00359
Re44 0.00282 0.00187 0.00507
Re45 0.00040 -0.00442 0.00088
Re46 0.02307 -0.00260 0.00313
Re47 0.01745 -0.01004 -0.00960
Re48 -0.00194 0.00008 -0.00536
Au1 -0.01419 -0.02417 -0.00009
Au2 0.00205 0.00005 -0.00028
Au3 0.00112 0.00054 0.00027
Au4 0.00012 -0.00030 -0.00069
Au5 -0.00206 -0.00038 -0.00031
Au6 -0.00134 -0.00188 0.00063
Au7 0.00307 -0.00313 -0.00069
Au8 0.02176 -0.01604 0.02158

Re1 moved by -0.00393 -0.00635 0.01301
Co1 -0.01531 0.00548 0.01025
Co2 -0.00078 0.00071 -0.00080
Co3 0.00002 0.00016 0.00161
Co4 0.00054 0.00084 -0.00043
Co5 -0.00548 -0.01027 0.00318
Co6 0.00083 -0.00042 0.00413
Co7 0.00145 0.00027 0.00096
Co8 -0.00109 -0.00048 -0.00124
Re1 0.05258 0.14483 -0.23247
Re2 -0.00108 0.00310 0.00482
Re3 0.00452 -0.01237 0.01437
Re4 0.00355 0.00354 -0.00227
Re5 -0.00281 -0.00379 -0.00174
Re6 -0.00613 -0.00033 -0.00405
Re7 -0.01037 -0.01158 0.03137
Re8 -0.00023 0.00324 0.00597
Re9 -0.00380 -0.00462 0.00522
Re10 0.00110 0.00136 -0.00262
Re11 0.00365 0.00581 0.00998
Re12 0.00168 -0.00032 0.00309
Re13 -0.00207 0.00320 0.00440
Re14 -0.03908 0.00546 0.01951
Re15 -0.00081 -0.00455 0.00420
Re16 -0.00109 0.00346 -0.00537
Re17 -0.00121 -0.00442 -0.00466
Re18 0.00382 0.00068 -0.00494
Re19 -0.00049 -0.00034 0.00628
Re20 0.00449 0.00431 0.00429
Re21 -0.00103 -0.00360 0.00323
Re22 -0.00154 0.00585 -0.00354
Re23 -0.00404 -0.00044 -0.00463
Re24 -0.00138 0.00020 -0.00333
Re25 -0.00086 -0.00197 0.00438
Re26 0.02446 -0.04538 0.02242
Re27 -0.00324 -0.00429 0.00326
Re28 0.00130 0.00388 -0.00424
Re29 -0.00154 -0.00479 0.00291
Re30 0.00122 0.00294 -0.00508
Re31 0.00227 0.00452 0.01998
Re32 0.00106 0.00481 0.00293
Re33 -0.00267 -0.00301 0.00301
Re34 -0.01235 -0.02348 0.05447
Re35 -0.00408 -0.00546 -0.00160
Re36 0.00044 -0.00315 -0.00380
Re37 0.00352 -0.00095 0.00332
Re38 0.00254 0.00038 0.00483
Re39 -0.01210 -0.00180 0.01617
Re40 0.00335 0.00266 -0.00421
Re41 -0.00432 0.00086 -0.00358
Re42 0.00259 -0.00571 -0.00339
Re43 -0.00102 -0.00116 0.00520
Re44 0.00273 0.00224 0.00449
Re45 -0.00180 -0.00714 0.00427
Re46 0.00802 0.00118 -0.00231
Re47 0.00171 -0.00306 -0.00559
Re48 0.00054 -0.00139 -0.00036
Au1 -0.01452 -0.02668 -0.00019
Au2 0.00231 0.00025 -0.00013
Au3 -0.00068 0.00051 0.00007
Au4 -0.00044 -0.00012 -0.00044
Au5 -0.00091 -0.00072 -0.00030
Au6 -0.00214 -0.00059 0.00152
Au7 0.00198 -0.00109 -0.00067
Au8 0.02424 -0.01727 0.01790

Re1 moved by 0.00393 0.00635 -0.01301
Co1 0.01572 -0.00415 -0.01303
Co2 -0.00012 0.00105 -0.00248
Co3 0.00039 -0.00078 0.00168
Co4 -0.00100 -0.00034 -0.00292
Co5 0.00540 0.00836 -0.00052
Co6 0.00019 -0.00122 -0.00069
Co7 0.00086 -0.00046 0.00195
Co8 -0.00127 0.00082 -0.00171
Re1 -0.04981 -0.14589 0.23231
Re2 0.00560 0.00259 0.00447
Re3 -0.00793 0.00427 -0.00710
Re4 0.00083 0.00263 -0.00568
Re5 -0.00154 -0.00164 -0.00763
Re6 0.00481 -0.00234 -0.00253
Re7 0.00890 0.01528 -0.02415
Re8 0.00534 0.00227 0.00208
Re9 0.00032 -0.00118 -0.00155
Re10 0.00237 0.00434 -0.00131
Re11 -0.00660 -0.01070 -0.01189
Re12 0.00007 0.00084 -0.00659
Re13 -0.00193 0.00018 0.00029
Re14 0.04210 -0.00194 -0.01168
Re15 -0.00036 -0.00172 0.00424
Re16 0.00221 0.00274 -0.00308
Re17 -0.00314 -0.00099 -0.00476
Re18 0.00001 -0.00400 0.00013
Re19 0.00060 -0.00042 0.00189
Re20 0.00125 0.00296 0.00039
Re21 -0.00433 -0.00272 0.00078
Re22 0.00441 0.00144 0.00041
Re23 -0.00162 -0.00682 -0.00007
Re24 0.00126 0.00057 -0.00481
Re25 0.00248 0.00477 0.00236
Re26 -0.02089 0.05092 -0.01811
Re27 -0.00070 -0.00144 0.00313
Re28 0.00225 0.00410 -0.00288
Re29 -0.00072 -0.00243 -0.00746
Re30 -0.00269 -0.00076 0.00096
Re31 -0.00394 -0.00542 -0.01644
Re32 0.00252 0.00113 0.00015
Re33 -0.00044 -0.00543 0.00180
Re34 0.01359 0.02922 -0.05403
Re35 -0.00103 -0.00023 -0.00645
Re36 0.00135 -0.00030 -0.00400
Re37 -0.00295 0.00249 0.00242
Re38 0.00173 0.00512 0.00463
Re39 0.00803 -0.00379 -0.00834
Re40 0.00047 0.00297 -0.00345
Re41 -0.00038 -0.00403 -0.00406
Re42 -0.00323 0.00438 -0.00243
Re43 -0.00102 0.00110 0.00162
Re44 0.00090 0.00607 0.00113
Re45 -0.00115 -0.00016 -0.00123
Re46 -0.00270 0.00508 -0.00176
Re47 -0.00543 -0.00513 -0.00011
Re48 0.00125 0.00164 -0.00610
Au1 0.01806 0.02850 0.00135
Au2 0.00259 -0.00019 -0.00083
Au3 0.00100 0.00041 0.00094
Au4 0.00009 -0.00078 -0.00058
Au5 -0.00205 -0.00004 -0.00041
Au6 -0.00280 0.00037 -0.00062
Au7 0.00018 0.00188 0.00138
Au8 -0.02735 0.01696 -0.01901

Re2 moved by 0.01500 0.00000 0.00000
Co1 0.00008 0.00013 -0.00243
Co2 0.00435 0.00750 -0.01073
Co3 0.00090 -0.00075 0.00210
Co4 -0.00093 -0.00221 -0.00284
Co5 0.00032 -0.00112 0.00212
Co6 0.00096 -0.00095 0.00167
Co7 0.00161 -0.00056 0.00205
Co8 -0.00018 0.00173 -0.00046
Re1 -0.00171 0.00564 0.00078
Re2 -0.27566 -0.00402 -0.00032
Re3 0.01137 -0.00720 0.00598
Re4 0.00530 0.00284 -0.00064
Re5 -0.00277 -0.00670 0.00008
Re6 0.00263 -0.00251 -0.00782
Re7 0.00132 0.00059 0.00414
Re8 0.00380 0.00808 0.01014
Re9 -0.00245 -0.00310 0.00118
Re10 0.01849 0.00274 -0.02742
Re11 -0.00844 0.00681 -0.00813
Re12 0.00909 -0.00408 -0.00348
Re13 -0.00829 0.00535 0.00303
Re14 0.01519 -0.00437 0.00614
Re15 0.00809 -0.01401 -0.00078
Re16 0.00118 0.00304 -0.00518
Re17 -0.00055 -0.00574 -0.00944
Re18 0.00046 -0.00031 -0.00476
Re19 0.00148 -0.00031 0.00707
Re20 0.00266 0.00506 0.00370
Re21 -0.00479 -0.00328 0.00267
Re22 0.02235 -0.01041 0.02520
Re23 -0.01567 -0.00027 -0.00052
Re24 0.00954 -0.01596 -0.00391
Re25 -0.00328 -0.00211 0.01922
Re26 0.01384 0.01530 0.00250
Re27 0.01716 0.01843 0.00173
Re28 0.00294 0.00340 -0.00366
Re29 0.00019 -0.00511 -0.00201
Re30 -0.00146 0.00376 -0.00173
Re31 0.00154 -0.00007 -0.00155
Re32 0.00322 0.00552 0.00042
Re33 -0.00209 -0.00349 0.00291
Re34 -0.00229 0.00689 -0.00334
Re35 -0.00383 -0.00131 -0.00497
Re36 0.00771 0.00737 0.01803
Re37 0.04792 0.00928 -0.02563
Re38 0.01637 -0.00533 0.00306
Re39 0.01721 -0.00988 0.01068
Re40 0.00497 0.00339 -0.00554
Re41 -0.00043 -0.00269 -0.00391
Re42 -0.00150 0.00042 -0.00159
Re43 0.00002 -0.00109 0.00586
Re44 0.00141 0.00400 0.00196
Re45 -0.00323 -0.00237 0.00001
Re46 -0.00096 0.00999 -0.00272
Re47 0.00258 -0.00197 0.00091
Re48 0.01392 -0.00230 -0.00280
Au1 0.05705 0.00142 0.01948
Au2 0.00320 -0.00003 -0.00115
Au3 0.00537 -0.01670 -0.00593
Au4 0.00048 -0.00063 0.00048
Au5 0.00135 0.00522 -0.00985
Au6 -0.00125 0.00116 0.00172
Au7 0.00184 0.00021 -0.00009
Au8 0.00027 -0.00227 -0.00169

Re2 moved by -0.01500 0.00000 0.00000
Co1 -0.00022 0.00144 -0.00016
Co2 -0.00526 -0.00580 0.00755
Co3 -0.00062 0.00017 0.00124
Co4 0.00054 0.00280 -0.00054
Co5 -0.00020 -0.00058 0.00040
Co6 0.00002 -0.00076 0.00163
Co7 0.00080 0.00032 0.00089
Co8 -0.00214 -0.00153 -0.00251
Re1 0.00302 -0.00800 0.00325
Re2 0.28055 0.00890 0.01056
Re3 -0.01532 -0.00111 0.00089
Re4 -0.00146 0.00281 -0.00568
Re5 -0.00163 0.00110 -0.00935
Re6 -0.00433 -0.00021 0.00118
Re7 -0.00305 0.00286 0.00356
Re8 0.00121 -0.00272 -0.00202
Re9 -0.00104 -0.00271 0.00261
Re10 -0.01669 0.00403 0.02502
Re11 0.00477 -0.01273 0.00516
Re12 -0.00764 0.00457 -0.00023
Re13 0.00458 -0.00209 0.00177
Re14 -0.01026 0.00721 0.00150
Re15 -0.00906 0.00770 0.00909
Re16 -0.00009 0.00321 -0.00321
Re17 -0.00375 0.00034 0.00004
Re18 0.00351 -0.00305 -0.00001
Re19 -0.00145 -0.00039 0.00105
Re20 0.00314 0.00221 0.00096
Re21 -0.00051 -0.00307 0.00138
Re22 -0.01786 0.01649 -0.02686
Re23 0.00995 -0.00699 -0.00407
Re24 -0.00973 0.01696 -0.00419
Re25 0.00436 0.00584 -0.01278
Re26 -0.01174 -0.00810 0.00138
Re27 -0.02082 -0.02295 0.00463
Re28 0.00068 0.00458 -0.00353
Re29 -0.00243 -0.00206 -0.00192
Re30 0.00000 -0.00146 -0.00239
Re31 -0.00310 -0.00052 0.00544
Re32 0.00029 0.00037 0.00252
Re33 -0.00102 -0.00491 0.00192
Re34 0.00539 0.00143 -0.00151
Re35 -0.00124 -0.00421 -0.00328
Re36 -0.00598 -0.01051 -0.02546
Re37 -0.04302 -0.00774 0.02998
Re38 -0.01244 0.01094 0.00632
Re39 -0.02103 0.00432 -0.00296
Re40 -0.00103 0.00224 -0.00214
Re41 -0.00434 -0.00037 -0.00366
Re42 0.00091 -0.00192 -0.00432
Re43 -0.00212 0.00097 0.00088
Re44 0.00231 0.00426 0.00373
Re45 0.00029 -0.00496 0.00311
Re46 0.00634 -0.00367 -0.00132
Re47 -0.00573 -0.00623 -0.00647
Re48 -0.01174 0.00247 -0.00396
Au1 -0.05832 -0.00073 -0.02043
Au2 0.00170 0.00007 0.00028
Au3 -0.00501 0.01685 0.00661
Au4 -0.00089 -0.00026 -0.00146
Au5 -0.00438 -0.00594 0.00907
Au6 -0.00365 -0.00118 -0.00084
Au7 0.00032 0.00069 0.00073
Au8 -0.00233 0.00132 0.00089

Re2 moved by -0.00661 0.01346 0.00000
Co1 -0.00049 0.00055 -0.00186
Co2 0.00399 0.00797 -0.01151
Co3 -0.00062 0.00058 0.00063
Co4 0.00108 0.00139 -0.00052
Co5 0.00005 -0.00051 0.00105
Co6 -0.00037 -0.00060 0.00236
Co7 0.00113 0.00016 0.00144
Co8 -0.00381 -0.00185 -0.00288
Re1 0.00646 -0.00561 0.00354
Re2 0.11860 -0.24451 -0.00494
Re3 -0.01001 0.00616 0.00573
Re4 0.00139 0.00307 -0.00391
Re5 -0.00546 -0.00243 -0.01001
Re6 -0.00314 0.00170 -0.00711
Re7 -0.00179 0.00396 0.00766
Re8 0.00627 0.00632 0.01053
Re9 -0.00129 -0.00306 0.00055
Re10 -0.02151 0.01584 0.02719
Re11 0.00776 -0.01325 0.00071
Re12 -0.00628 0.00580 -0.00328
Re13 0.00417 0.00279 0.00221
Re14 -0.01011 0.01091 0.00159
Re15 -0.01270 0.00934 0.01007
Re16 -0.00043 0.00533 -0.00178
Re17 -0.00525 -0.00492 -0.00018
Re18 0.00354 -0.00248 -0.00070
Re19 -0.00182 0.00151 0.00466
Re20 0.00277 0.00303 0.00130
Re21 -0.00058 -0.00423 0.00054
Re22 -0.00500 0.01892 -0.02586
Re23 0.00670 -0.00541 -0.00842
Re24 -0.00858 0.01169 -0.00302
Re25 -0.01249 0.04251 -0.02225
Re26 0.00508 0.02022 0.00175
Re27 0.01091 0.02250 0.00176
Re28 0.00103 0.00642 -0.00514
Re29 -0.00335 -0.00243 -0.00199
Re30 0.00216 0.00187 -0.00165
Re31 -0.00225 0.00023 0.00489
Re32 0.00365 0.00569 -0.00039
Re33 -0.00138 -0.00453 0.00288
Re34 0.00943 0.00305 -0.00351
Re35 -0.00238 0.00399 -0.00312
Re36 0.00570 0.00736 0.01682
Re37 -0.00222 -0.00302 0.01975
Re38 -0.00824 0.01262 0.00610
Re39 -0.01702 0.00115 -0.00143
Re40 0.00026 0.00292 -0.00344
Re41 -0.00418 -0.00120 -0.00390
Re42 0.00113 -0.00157 -0.00477
Re43 -0.00217 0.00225 0.00073
Re44 0.00343 0.00455 0.00424
Re45 -0.00044 -0.00587 0.00249
Re46 0.00691 0.00021 -0.00270
Re47 0.00021 -0.00428 -0.00372
Re48 -0.01716 0.00119 -0.00362
Au1 -0.01678 -0.00218 -0.00754
Au2 0.00210 0.00046 0.00071
Au3 -0.02388 0.05113 0.01921
Au4 -0.00169 -0.00073 -0.00145
Au5 0.00186 0.00451 -0.00964
Au6 -0.00191 0.00185 0.00161
Au7 0.00079 0.00095 0.00113
Au8 -0.00176 0.00002 0.00039

Re2 moved by 0.00661 -0.01346 0.00000
Co1 0.00033 0.00103 -0.00072
Co2 -0.00497 -0.00621 0.00833
Co3 0.00090 -0.00122 0.00268
Co4 -0.00146 -0.00079 -0.00286
Co5 0.00010 -0.00114 0.00143
Co6 0.00130 -0.00109 0.00093
Co7 0.00125 -0.00040 0.00149
Co8 0.00146 0.00207 -0.00009
Re1 -0.00506 0.00347 0.00056
Re2 -0.11506 0.25034 0.01517
Re3 0.00628 -0.01460 0.00118
Re4 0.00258 0.00263 -0.00237
Re5 0.00103 -0.00326 0.00079
Re6 0.00165 -0.00452 0.00050
Re7 0.00008 -0.00056 0.00012
Re8 -0.00133 -0.00091 -0.00245
Re9 -0.00224 -0.00273 0.00324
Re10 0.02314 -0.00920 -0.02941
Re11 -0.01134 0.00735 -0.00378
Re12 0.00778 -0.00531 -0.00046
Re13 -0.00805 0.00023 0.00252
Re14 0.01519 -0.00812 0.00603
Re15 0.01160 -0.01551 -0.00160
Re16 0.00154 0.00078 -0.00663
Re17 0.00104 -0.00042 -0.00926
Re18 0.00045 -0.00086 -0.00409
Re19 0.00191 -0.00224 0.00337
Re20 0.00296 0.00422 0.00340
Re21 -0.00475 -0.00210 0.00352
Re22 0.00951 -0.01262 0.02409
Re23 -0.01243 -0.00189 0.00384
Re24 0.00854 -0.01075 -0.00502
Re25 0.01231 -0.03611 0.02741
Re26 -0.00291 -0.01304 0.00215
Re27 -0.01397 -0.02724 0.00462
Re28 0.00254 0.00161 -0.00208
Re29 0.00114 -0.00478 -0.00196
Re30 -0.00358 0.00042 -0.00251
Re31 0.00078 -0.00089 -0.00118
Re32 -0.00010 0.00019 0.00334
Re33 -0.00173 -0.00384 0.00192
Re34 -0.00636 0.00538 -0.00131
Re35 -0.00283 -0.00902 -0.00491
Re36 -0.00382 -0.01065 -0.02432
Re37 0.00376 0.00451 -0.01415
Re38 0.01224 -0.00707 0.00327
Re39 0.01299 -0.00672 0.00903
Re40 0.00358 0.00270 -0.00416
Re41 -0.00056 -0.00188 -0.00367
Re42 -0.00170 0.00006 -0.00113
Re43 0.00021 -0.00237 0.00616
Re44 0.00025 0.00375 0.00142
Re45 -0.00252 -0.00145 0.00064
Re46 -0.00165 0.00606 -0.00140
Re47 -0.00385 -0.00403 -0.00197
Re48 0.01943 -0.00110 -0.00316
Au1 0.01907 0.00269 0.00794
Au2 0.00282 -0.00042 -0.00155
Au3 0.02604 -0.05411 -0.01988
Au4 0.00122 -0.00016 0.00039
Au5 -0.00471 -0.00531 0.00886
Au6 -0.00297 -0.00188 -0.00074
Au7 0.00127 -0.00011 -0.00043
Au8 -0.00036 -0.00088 -0.00108

Re2 moved by -0.00393 -0.00635 0.01301
Co1 0.00014 0.00138 -0.00009
Co2 -0.01057 -0.01610 0.02766
Co3 0.00090 0.00010 0.00305
Co4 0.00080 -0.00184 -0.00289
Co5 -0.00032 -0.00063 0.00063
Co6 0.00093 -0.00097 0.00112
Co7 0.00111 0.00023 0.00078
Co8 -0.00384 0.00000 -0.00302
Re1 -0.00018 -0.00305 0.00185
Re2 0.07204 0.10877 -0.23183
Re3 -0.00843 -0.01386 0.00329
Re4 0.00230 0.00315 -0.00141
Re5 0.00359 -0.00436 -0.00321
Re6 -0.00431 -0.00775 -0.00685
Re7 -0.00079 0.00160 0.00533
Re8 0.00681 0.00725 0.01837
Re9 -0.00183 -0.00248 0.00585
Re10 -0.02191 0.01556 0.02458
Re11 -0.00703 -0.00298 0.00010
Re12 0.00050 0.00108 0.00126
Re13 -0.00274 -0.00016 0.00203
Re14 -0.00032 0.00122 0.00481
Re15 0.00408 -0.00813 0.00237
Re16 0.00063 0.00310 -0.00303
Re17 -0.00649 0.00248 -0.00307
Re18 0.00170 -0.00202 -0.00238
Re19 -0.00048 -0.00012 0.00632
Re20 0.00288 0.00392 0.00356
Re21 -0.00155 -0.00291 0.00123
Re22 0.02336 -0.01313 0.01991
Re23 0.00068 -0.00850 -0.00118
Re24 -0.00470 0.00717 -0.00697
Re25 0.01271 -0.01761 0.02109
Re26 -0.00586 -0.00855 0.00350
Re27 -0.01498 -0.02064 0.00239
Re28 0.00300 0.00106 -0.00124
Re29 -0.00130 -0.00263 -0.00167
Re30 -0.00337 -0.00419 -0.00186
Re31 -0.00245 -0.00112 0.00363
Re32 -0.00158 -0.00137 0.00919
Re33 -0.00135 -0.00471 0.00643
Re34 0.00175 0.00429 -0.00098
Re35 -0.00225 -0.00448 -0.00354
Re36 0.00821 0.01673 0.02855
Re37 -0.02566 -0.00135 0.02253
Re38 0.00177 0.00055 0.00636
Re39 -0.00956 0.00063 0.00069
Re40 -0.00084 0.00271 -0.00148
Re41 -0.00188 -0.00140 -0.00335
Re42 -0.00004 -0.00172 -0.00381
Re43 -0.00035 -0.00245 0.00571
Re44 0.00267 0.00452 0.00392
Re45 -0.00104 -0.00288 0.00121
Re46 0.00242 0.00373 -0.00113
Re47 -0.00293 -0.00606 -0.00221
Re48 0.00833 -0.00119 -0.00451
Au1 0.00279 0.00032 -0.00054
Au2 0.00212 0.00083 0.00040
Au3 0.00060 0.00059 -0.00079
Au4 0.00003 -0.00011 0.00015
Au5 -0.01527 -0.02254 0.04290
Au6 -0.00223 0.00007 0.00010
Au7 0.00075 0.00061 -0.00044
Au8 -0.00116 0.00032 0.00062

Re2 moved by 0.00393 0.00635 -0.01301
Co1 -0.00026 0.00024 -0.00245
Co2 0.00911 0.01696 -0.02929
Co3 -0.00054 -0.00071 0.00032
Co4 -0.00109 0.00238 -0.00047
Co5 0.00044 -0.00094 0.00187
Co6 0.00003 -0.00077 0.00215
Co7 0.00125 -0.00046 0.00213
Co8 0.00140 0.00025 0.00005
Re1 0.00166 0.00088 0.00221
Re2 -0.06978 -0.10662 0.24315
Re3 0.00444 0.00517 0.00342
Re4 0.00167 0.00248 -0.00485
Re5 -0.00819 -0.00121 -0.00599
Re6 0.00270 0.00499 -0.00014
Re7 -0.00094 0.00181 0.00243
Re8 -0.00181 -0.00181 -0.01043
Re9 -0.00167 -0.00330 -0.00236
Re10 0.02458 -0.00906 -0.02779
Re11 0.00310 -0.00274 -0.00332
Re12 0.00095 -0.00056 -0.00471
Re13 -0.00110 0.00351 0.00272
Re14 0.00486 0.00187 0.00280
Re15 -0.00532 0.00208 0.00606
Re16 0.00042 0.00310 -0.00530
Re17 0.00234 -0.00802 -0.00629
Re18 0.00223 -0.00126 -0.00242
Re19 0.00053 -0.00064 0.00182
Re20 0.00292 0.00331 0.00113
Re21 -0.00377 -0.00338 0.00284
Re22 -0.01943 0.01998 -0.02250
Re23 -0.00608 0.00101 -0.00357
Re24 0.00448 -0.00622 -0.00108
Re25 -0.01151 0.02132 -0.01496
Re26 0.00806 0.01585 0.00048
Re27 0.01161 0.01583 0.00380
Re28 0.00054 0.00705 -0.00602
Re29 -0.00093 -0.00455 -0.00223
Re30 0.00199 0.00660 -0.00230
Re31 0.00080 0.00046 0.00030
Re32 0.00511 0.00727 -0.00603
Re33 -0.00177 -0.00371 -0.00148
Re34 0.00145 0.00412 -0.00390
Re35 -0.00279 -0.00111 -0.00469
Re36 -0.00599 -0.01934 -0.03509
Re37 0.02729 0.00306 -0.01718
Re38 0.00259 0.00471 0.00306
Re39 0.00592 -0.00635 0.00703
Re40 0.00483 0.00290 -0.00626
Re41 -0.00287 -0.00164 -0.00419
Re42 -0.00046 0.00021 -0.00208
Re43 -0.00160 0.00222 0.00128
Re44 0.00099 0.00373 0.00176
Re45 -0.00188 -0.00444 0.00195
Re46 0.00291 0.00267 -0.00296
Re47 -0.00085 -0.00227 -0.00349
Re48 -0.00614 0.00127 -0.00224
Au1 0.00001 0.00046 0.00112
Au2 0.00276 -0.00073 -0.00118
Au3 -0.00016 0.00017 0.00163
Au4 -0.00043 -0.00079 -0.00120
Au5 0.01359 0.02377 -0.04765
Au6 -0.00268 -0.00013 0.00080
Au7 0.00140 0.00028 0.00110
Au8 -0.00095 -0.00120 -0.00136

Re3 moved by 0.01500 0.00000 0.00000
Co1 0.00367 0.00256 0.00174
Co2 0.00306 0.00651 0.00735
Co3 0.00054 -0.00066 0.00167
Co4 0.00040 0.00188 -0.00246
Co5 0.00118 -0.00049 0.00159
Co6 0.00132 -0.00135 0.00063
Co7 0.00225 -0.00060 0.00185
Co8 -0.00177 -0.00295 -0.00044
Re1 0.05461 0.00257 0.02715
Re2 0.01577 0.00052 -0.00013
Re3 -0.29289 -0.00535 0.01930
Re4 0.00269 0.00117 0.00236
Re5 -0.00113 -0.00313 -0.00299
Re6 0.00405 -0.00032 -0.00239
Re7 0.00108 0.00187 0.00042
Re8 0.00166 0.00290 0.00448
Re9 -0.00042 0.00268 -0.00532
Re10 -0.01118 0.00733 -0.00433
Re11 0.01828 -0.01507 -0.02648
Re12 0.00736 0.00674 -0.01773
Re13 0.00105 -0.00874 -0.01465
Re14 0.01883 -0.00368 -0.00195
Re15 0.01348 -0.01170 0.00691
Re16 0.00013 -0.00107 -0.00990
Re17 0.00037 -0.00274 -0.00738
Re18 0.00044 -0.00097 -0.00368
Re19 0.00220 -0.00136 0.00400
Re20 0.00108 0.00471 0.00400
Re21 -0.00289 -0.00358 0.00271
Re22 -0.00426 0.01171 0.00497
Re23 0.01717 -0.00224 0.02338
Re24 0.00931 -0.01636 -0.00353
Re25 -0.00530 0.00469 0.00196
Re26 0.01806 0.03413 0.00098
Re27 0.01119 0.00788 0.00458
Re28 0.00400 0.00299 -0.00451
Re29 0.00172 -0.00264 -0.00013
Re30 -0.00119 0.00375 -0.00146
Re31 -0.00006 -0.00136 -0.00042
Re32 0.00061 0.00273 0.00101
Re33 -0.00067 -0.00188 0.00366
Re34 0.00553 0.00620 -0.00389
Re35 -0.00645 0.00413 -0.00280
Re36 0.00897 -0.00504 -0.00262
Re37 -0.00206 0.00615 0.00361
Re38 0.01130 -0.00861 0.00988
Re39 0.01106 -0.00689 0.00218
Re40 0.00318 0.00167 -0.00369
Re41 -0.00121 -0.00397 -0.00462
Re42 -0.00151 0.00112 -0.00125
Re43 0.00138 -0.00052 0.00550
Re44 0.00005 0.00363 0.00149
Re45 -0.00172 -0.00202 0.00062
Re46 0.00167 0.00429 -0.00114
Re47 -0.00637 -0.00137 -0.00236
Re48 0.01379 -0.00255 -0.00474
Au1 0.00606 -0.01665 0.00730
Au2 0.00284 -0.00007 -0.00073
Au3 0.05837 0.00177 -0.01798
Au4 0.00039 -0.00096 -0.00131
Au5 -0.00177 -0.00038 -0.00026
Au6 -0.00126 0.00073 -0.00071
Au7 0.00167 0.00030 -0.00039
Au8 0.00030 -0.00205 0.00108

Re3 moved by -0.01500 0.00000 0.00000
Co1 -0.00378 -0.00096 -0.00435
Co2 -0.00401 -0.00476 -0.01051
Co3 -0.00022 0.00007 0.00167
Co4 -0.00079 -0.00124 -0.00094
Co5 -0.00104 -0.00120 0.00091
Co6 -0.00031 -0.00039 0.00265
Co7 0.00014 0.00041 0.00104
Co8 -0.00057 0.00318 -0.00253
Re1 -0.05787 -0.00482 -0.02482
Re2 -0.01092 0.00556 0.00910
Re3 0.28883 -0.00164 -0.01120
Re4 0.00135 0.00441 -0.00862
Re5 -0.00340 -0.00256 -0.00624
Re6 -0.00540 -0.00227 -0.00419
Re7 -0.00281 0.00152 0.00732
Re8 0.00336 0.00268 0.00372
Re9 -0.00307 -0.00835 0.00897
Re10 0.01468 -0.00156 0.00063
Re11 -0.02327 0.01027 0.02490
Re12 -0.00591 -0.00628 0.01426
Re13 -0.00418 0.01100 0.01920
Re14 -0.01421 0.00675 0.00966
Re15 -0.01417 0.00532 0.00146
Re16 0.00080 0.00720 0.00153
Re17 -0.00450 -0.00271 -0.00209
Re18 0.00358 -0.00236 -0.00114
Re19 -0.00211 0.00060 0.00401
Re20 0.00472 0.00256 0.00066
Re21 -0.00247 -0.00272 0.00140
Re22 0.00733 -0.00445 -0.00800
Re23 -0.02131 -0.00593 -0.02667
Re24 -0.00919 0.01691 -0.00457
Re25 0.00677 -0.00203 0.00469
Re26 -0.01633 -0.02839 0.00303
Re27 -0.01518 -0.01347 0.00171
Re28 -0.00043 0.00505 -0.00263
Re29 -0.00398 -0.00463 -0.00392
Re30 -0.00030 -0.00155 -0.00268
Re31 -0.00136 0.00073 0.00415
Re32 0.00294 0.00319 0.00203
Re33 -0.00243 -0.00647 0.00118
Re34 -0.00278 0.00211 -0.00079
Re35 0.00137 -0.00965 -0.00535
Re36 -0.00718 0.00175 -0.00513
Re37 0.00278 -0.00455 0.00223
Re38 -0.00717 0.01415 -0.00052
Re39 -0.01512 0.00145 0.00544
Re40 0.00074 0.00393 -0.00390
Re41 -0.00359 0.00094 -0.00299
Re42 0.00094 -0.00256 -0.00465
Re43 -0.00337 0.00040 0.00135
Re44 0.00365 0.00463 0.00417
Re45 -0.00125 -0.00535 0.00254
Re46 0.00365 0.00200 -0.00295
Re47 0.00275 -0.00681 -0.00337
Re48 -0.01200 0.00264 -0.00199
Au1 -0.00309 0.01807 -0.00684
Au2 0.00205 0.00013 -0.00013
Au3 -0.05370 -0.00072 0.01742
Au4 -0.00081 0.00009 0.00034
Au5 -0.00115 -0.00035 -0.00047
Au6 -0.00366 -0.00082 0.00155
Au7 0.00040 0.00062 0.00110
Au8 -0.00244 0.00125 -0.00186

Re3 moved by -0.00661 0.01346 0.00000
Co1 0.00021 0.00535 0.00201
Co2 0.00263 0.00702 0.00694
Co3 -0.00032 -0.00013 0.00116
Co4 -0.00223 -0.00150 -0.00078
Co5 -0.00070 -0.00056 0.00034
Co6 -0.00042 -0.00020 0.00220
Co7 0.00060 0.00049 0.00095
Co8 -0.00024 0.00141 -0.00213
Re1 -0.00753 -0.00390 -0.01353
Re2 -0.00630 0.01324 0.00024
Re3 0.12509 -0.27134 0.01819
Re4 -0.00173 0.00007 -0.00942
Re5 -0.00330 -0.00050 -0.00757
Re6 -0.00216 0.00273 -0.00126
Re7 -0.00269 0.00333 0.00379
Re8 0.00276 0.00233 0.00461
Re9 0.00254 0.00103 -0.00573
Re10 0.01329 0.00073 0.00558
Re11 -0.00911 0.01289 0.02227
Re12 0.00324 0.00877 -0.01744
Re13 -0.02175 0.05862 0.03084
Re14 -0.01116 0.00386 0.00835
Re15 -0.01101 0.00685 0.00196
Re16 -0.00166 0.00313 0.00111
Re17 -0.00296 -0.00167 -0.00353
Re18 0.00420 -0.00222 -0.00001
Re19 -0.00066 0.00111 0.00089
Re20 0.00360 0.00167 0.00109
Re21 -0.00127 -0.00280 0.00106
Re22 0.01024 -0.00627 -0.00307
Re23 -0.02327 0.00827 -0.02909
Re24 -0.00732 0.01112 -0.00486
Re25 0.00687 0.00196 0.00435
Re26 0.01790 0.03364 0.00115
Re27 0.00293 0.01399 0.00401
Re28 -0.00013 0.00460 -0.00331
Re29 -0.00334 -0.00288 -0.00250
Re30 0.00177 0.00178 -0.00083
Re31 -0.00243 0.00192 0.00473
Re32 0.00266 0.00183 0.00054
Re33 0.00070 -0.00276 0.00318
Re34 0.00282 0.00375 -0.00154
Re35 0.00171 -0.00550 -0.00278
Re36 -0.00670 0.00421 -0.00321
Re37 0.00670 -0.00293 0.00214
Re38 -0.01190 0.01609 -0.00178
Re39 -0.01640 0.00522 0.00599
Re40 0.00017 0.00409 -0.00419
Re41 -0.00241 0.00182 -0.00198
Re42 0.00103 -0.00190 -0.00413
Re43 -0.00216 -0.00008 0.00139
Re44 0.00336 0.00344 0.00461
Re45 -0.00203 -0.00410 0.00206
Re46 0.00283 0.00646 -0.00520
Re47 0.00610 -0.00383 -0.00169
Re48 -0.01698 0.00165 -0.00241
Au1 -0.02289 0.05499 -0.01923
Au2 0.00227 -0.00003 -0.00065
Au3 -0.01564 -0.00301 0.00618
Au4 -0.00322 0.00059 0.00124
Au5 -0.00142 -0.00047 -0.00029
Au6 -0.00198 0.00170 -0.00063
Au7 0.00059 0.00101 0.00091
Au8 -0.00139 -0.00016 -0.00124

Re3 moved by 0.00661 -0.01346 0.00000
Co1 -0.00034 -0.00373 -0.00462
Co2 -0.00355 -0.00524 -0.01004
Co3 0.00067 -0.00049 0.00218
Co4 0.00188 0.00212 -0.00259
Co5 0.00089 -0.00110 0.00217
Co6 0.00143 -0.00149 0.00104
Co7 0.00175 -0.00069 0.00199
Co8 -0.00208 -0.00122 -0.00085
Re1 0.00774 0.00178 0.01741
Re2 0.01094 -0.00706 0.00870
Re3 -0.12809 0.26373 -0.00994
Re4 0.00565 0.00543 0.00310
Re5 -0.00124 -0.00505 -0.00171
Re6 0.00063 -0.00517 -0.00530
Re7 0.00091 0.00007 0.00389
Re8 0.00231 0.00320 0.00358
Re9 -0.00595 -0.00674 0.00938
Re10 -0.00984 0.00511 -0.00924
Re11 0.00404 -0.01781 -0.02400
Re12 -0.00188 -0.00827 0.01394
Re13 0.02012 -0.05989 -0.02786
Re14 0.01602 -0.00082 -0.00080
Re15 0.01018 -0.01313 0.00643
Re16 0.00263 0.00313 -0.00946
Re17 -0.00130 -0.00383 -0.00589
Re18 -0.00019 -0.00110 -0.00479
Re19 0.00072 -0.00184 0.00722
Re20 0.00219 0.00558 0.00356
Re21 -0.00405 -0.00355 0.00301
Re22 -0.00727 0.01354 0.00001
Re23 0.01927 -0.01637 0.02595
Re24 0.00732 -0.01051 -0.00320
Re25 -0.00530 0.00089 0.00227
Re26 -0.01680 -0.02737 0.00287
Re27 -0.00694 -0.01953 0.00228
Re28 0.00368 0.00343 -0.00383
Re29 0.00118 -0.00436 -0.00150
Re30 -0.00328 0.00042 -0.00328
Re31 0.00090 -0.00256 -0.00086
Re32 0.00091 0.00411 0.00250
Re33 -0.00378 -0.00558 0.00163
Re34 0.00029 0.00464 -0.00335
Re35 -0.00666 0.00004 -0.00540
Re36 0.00849 -0.00748 -0.00453
Re37 -0.00613 0.00431 0.00374
Re38 0.01616 -0.01077 0.01128
Re39 0.01223 -0.01059 0.00160
Re40 0.00373 0.00151 -0.00338
Re41 -0.00238 -0.00493 -0.00568
Re42 -0.00161 0.00045 -0.00177
Re43 0.00011 0.00007 0.00536
Re44 0.00033 0.00481 0.00104
Re45 -0.00085 -0.00324 0.00110
Re46 0.00261 -0.00056 0.00127
Re47 -0.00975 -0.00448 -0.00399
Re48 0.01868 -0.00152 -0.00436
Au1 0.02408 -0.05026 0.01835
Au2 0.00264 0.00009 -0.00018
Au3 0.01663 0.00430 -0.00547
Au4 0.00294 -0.00148 -0.00232
Au5 -0.00148 -0.00028 -0.00044
Au6 -0.00295 -0.00178 0.00148
Au7 0.00149 -0.00022 -0.00026
Au8 -0.00071 -0.00072 0.00057

Re3 moved by -0.00393 -0.00635 0.01301
Co1 0.00274 0.00481 0.01430
Co2 0.00198 0.00372 0.00929
Co3 0.00028 -0.00026 0.00158
Co4 0.00306 0.00070 -0.00288
Co5 -0.00009 -0.00059 0.00142
Co6 0.00041 -0.00157 0.00229
Co7 0.00052 -0.00050 0.00179
Co8 -0.00235 0.00363 -0.00292
Re1 -0.01111 -0.00337 0.01026
Re2 0.00238 0.00274 0.01090
Re3 0.08896 0.14390 -0.22616
Re4 0.00708 0.00357 -0.00092
Re5 -0.00235 -0.00521 -0.00237
Re6 -0.00456 -0.00727 -0.00476
Re7 -0.00102 0.00025 0.00800
Re8 0.00353 0.00376 0.00630
Re9 -0.00861 -0.01466 0.02961
Re10 0.00190 0.00455 -0.00503
Re11 -0.03323 0.01023 0.02224
Re12 -0.01860 -0.03013 0.05541
Re13 0.00091 -0.01019 0.00986
Re14 0.00668 0.00178 0.00256
Re15 -0.00344 -0.00290 0.00511
Re16 -0.00140 0.00821 -0.00175
Re17 -0.00389 -0.00369 -0.00258
Re18 0.00156 -0.00164 -0.00343
Re19 -0.00126 -0.00129 0.00826
Re20 0.00318 0.00380 0.00134
Re21 -0.00399 -0.00292 0.00327
Re22 0.00332 0.00518 -0.00423
Re23 0.02213 -0.02643 0.02040
Re24 0.00239 -0.00112 -0.00433
Re25 0.00216 0.00007 0.00375
Re26 -0.01699 -0.02616 0.00042
Re27 -0.01162 -0.01817 0.00390
Re28 0.00082 0.00409 -0.00307
Re29 0.00046 -0.00489 -0.00152
Re30 -0.00025 0.00098 -0.00249
Re31 -0.00008 0.00023 0.00309
Re32 0.00242 0.00475 0.00742
Re33 -0.00233 -0.00381 0.00695
Re34 -0.00372 0.00273 -0.00021
Re35 -0.00264 -0.00654 -0.00478
Re36 0.00064 -0.00246 -0.00341
Re37 -0.00167 0.00134 0.00311
Re38 -0.00023 0.00651 0.00277
Re39 -0.00020 -0.00500 0.00505
Re40 0.00246 0.00220 -0.00331
Re41 -0.00380 -0.00110 -0.00323
Re42 0.00029 -0.00123 -0.00371
Re43 -0.00076 0.00059 0.00471
Re44 0.00193 0.00458 0.00164
Re45 -0.00050 -0.00515 0.00300
Re46 0.00453 -0.00144 0.00174
Re47 -0.00510 -0.00613 -0.00357
Re48 -0.00122 0.00205 -0.00441
Au1 0.01927 -0.03360 0.01100
Au2 0.00221 0.00029 -0.00010
Au3 -0.03757 0.00183 0.01053
Au4 0.00080 -0.00076 -0.00011
Au5 -0.00126 -0.00021 -0.00029
Au6 -0.00425 -0.00296 0.00191
Au7 0.00077 0.00011 0.00020
Au8 -0.00167 0.00018 0.00022

Re3 moved by 0.00393 0.00635 -0.01301
Co1 -0.00315 -0.00367 -0.01747
Co2 -0.00289 -0.00200 -0.01227
Co3 0.00003 -0.00035 0.00176
Co4 -0.00334 -0.00009 -0.00052
Co5 0.00015 -0.00108 0.00107
Co6 0.00051 -0.00007 0.00109
Co7 0.00194 0.00025 0.00123
Co8 -0.00005 -0.00330 -0.00007
Re1 0.01255 0.00107 -0.00625
Re2 0.00239 0.00339 -0.00184
Re3 -0.09150 -0.15031 0.22944
Re4 -0.00331 0.00204 -0.00533
Re5 -0.00215 -0.00033 -0.00689
Re6 0.00356 0.00544 -0.00343
Re7 -0.00067 0.00323 -0.00035
Re8 0.00145 0.00172 0.00157
Re9 0.00517 0.00901 -0.02640
Re10 0.00155 0.00130 0.00126
Re11 0.02837 -0.01512 -0.02474
Re12 0.01856 0.02825 -0.05349
Re13 -0.00487 0.01356 -0.00513
Re14 -0.00192 0.00130 0.00499
Re15 0.00234 -0.00322 0.00321
Re16 0.00252 -0.00216 -0.00655
Re17 -0.00026 -0.00172 -0.00686
Re18 0.00242 -0.00168 -0.00139
Re19 0.00137 0.00062 -0.00024
Re20 0.00257 0.00347 0.00338
Re21 -0.00133 -0.00348 0.00083
Re22 -0.00028 0.00210 0.00105
Re23 -0.02633 0.01844 -0.02453
Re24 -0.00242 0.00190 -0.00368
Re25 -0.00060 0.00266 0.00295
Re26 0.01826 0.03182 0.00318
Re27 0.00776 0.01274 0.00250
Re28 0.00274 0.00397 -0.00408
Re29 -0.00270 -0.00230 -0.00239
Re30 -0.00117 0.00139 -0.00160
Re31 -0.00152 -0.00086 0.00072
Re32 0.00110 0.00113 -0.00402
Re33 -0.00080 -0.00460 -0.00215
Re34 0.00647 0.00564 -0.00453
Re35 -0.00238 0.00099 -0.00341
Re36 0.00106 -0.00095 -0.00429
Re37 0.00222 0.00022 0.00282
Re38 0.00451 -0.00110 0.00659
Re39 -0.00360 -0.00058 0.00253
Re40 0.00149 0.00340 -0.00430
Re41 -0.00093 -0.00194 -0.00436
Re42 -0.00083 -0.00027 -0.00218
Re43 -0.00120 -0.00075 0.00213
Re44 0.00181 0.00365 0.00410
Re45 -0.00249 -0.00223 0.00016
Re46 0.00094 0.00739 -0.00571
Re47 0.00137 -0.00211 -0.00219
Re48 0.00323 -0.00192 -0.00230
Au1 -0.01709 0.03556 -0.01044
Au2 0.00270 -0.00023 -0.00076
Au3 0.03935 -0.00107 -0.00967
Au4 -0.00126 -0.00008 -0.00085
Au5 -0.00160 -0.00047 -0.00048
Au6 -0.00076 0.00272 -0.00100
Au7 0.00132 0.00071 0.00049
Au8 -0.00038 -0.00108 -0.00089

Re4 moved by 0.01500 0.00000 0.00000
Co1 0.00371 -0.00291 0.00266
Co2 0.00006 0.00059 -0.00205
Co3 -0.00087 -0.00279 0.00281
Co4 0.00061 -0.00009 -0.00058
Co5 0.00011 -0.00124 0.00164
Co6 0.00173 0.00002 0.00042
Co7 0.00124 0.00140 0.00048
Co8 -0.00065 -0.00007 -0.00174
Re1 0.00461 -0.00239 0.00421
Re2 0.00565 0.00384 0.00652
Re3 -0.00114 -0.00778 0.00795
Re4 -0.28772 -0.03013 -0.01092
Re5 0.01688 0.02107 -0.00293
Re6 0.06575 0.00862 0.03050
Re7 0.00810 0.00340 -0.01002
Re8 0.02144 -0.01187 -0.02718
Re9 0.00061 0.00187 -0.00077
Re10 0.00254 0.00542 -0.00031
Re11 -0.00252 -0.00254 -0.00087
Re12 0.00266 -0.00034 -0.00544
Re13 -0.00266 0.00360 0.00367
Re14 0.00527 0.00153 0.00047
Re15 0.00062 -0.00472 0.00439
Re16 0.01579 -0.00488 -0.00514
Re17 0.01603 -0.01048 -0.01097
Re18 -0.00001 0.00519 -0.00178
Re19 0.01375 -0.00330 0.00388
Re20 -0.00007 0.00607 0.00296
Re21 -0.00958 0.00393 0.00686
Re22 0.00082 0.00280 -0.00117
Re23 -0.00454 -0.00389 -0.00184
Re24 0.00273 -0.00004 -0.00203
Re25 -0.00002 0.00424 0.00280
Re26 0.00217 0.00388 0.00263
Re27 -0.00047 -0.00431 0.00274
Re28 0.01493 0.01596 -0.00491
Re29 0.01129 -0.01001 -0.00224
Re30 -0.00554 0.00670 -0.00223
Re31 0.00769 -0.00299 0.00263
Re32 -0.00225 0.00908 0.00230
Re33 -0.01456 0.00137 0.00160
Re34 0.00310 0.00980 -0.00840
Re35 -0.00314 -0.00273 -0.00381
Re36 0.00157 -0.00214 -0.00488
Re37 -0.00077 0.00208 0.00193
Re38 0.00348 0.00078 0.00469
Re39 -0.00254 -0.00642 -0.00112
Re40 0.01626 -0.00528 -0.00236
Re41 0.00736 -0.01300 0.00001
Re42 -0.00233 -0.00170 -0.01582
Re43 0.00866 -0.01465 0.00249
Re44 0.00702 0.01526 0.01812
Re45 -0.00379 -0.00157 0.00284
Re46 0.00194 0.00485 -0.00300
Re47 -0.00345 -0.00309 -0.00137
Re48 0.00396 -0.00088 -0.00390
Au1 0.00540 0.00730 0.01248
Au2 0.00761 0.01009 0.02039
Au3 0.00178 -0.00218 0.00236
Au4 0.00006 -0.00085 -0.00161
Au5 -0.00018 -0.00035 0.00018
Au6 -0.00156 -0.00023 -0.00064
Au7 0.00122 0.00055 -0.00054
Au8 0.05414 0.00054 -0.01704

Re4 moved by -0.01500 0.00000 0.00000
Co1 -0.00357 0.00436 -0.00519
Co2 -0.00099 0.00114 -0.00124
Co3 0.00115 0.00224 0.00058
Co4 -0.00098 0.00065 -0.00274
Co5 -0.00002 -0.00045 0.00094
Co6 -0.00073 -0.00172 0.00284
Co7 0.00116 -0.00171 0.00251
Co8 -0.00170 0.00034 -0.00120
Re1 -0.00347 0.00016 -0.00013
Re2 -0.00111 0.00185 0.00278
Re3 -0.00247 -0.00021 -0.00073
Re4 0.29097 0.03503 0.00372
Re5 -0.02110 -0.02532 -0.00638
Re6 -0.06204 -0.01135 -0.03512
Re7 -0.00991 0.00009 0.01765
Re8 -0.01497 0.01600 0.03365
Re9 -0.00356 -0.00757 0.00429
Re10 0.00096 0.00032 -0.00343
Re11 -0.00104 -0.00341 -0.00224
Re12 -0.00114 0.00097 0.00168
Re13 -0.00125 -0.00036 0.00115
Re14 -0.00064 0.00151 0.00717
Re15 -0.00170 -0.00149 0.00397
Re16 -0.01448 0.01098 -0.00327
Re17 -0.02019 0.00507 0.00142
Re18 0.00370 -0.00858 -0.00294
Re19 -0.01359 0.00262 0.00421
Re20 0.00581 0.00113 0.00175
Re21 0.00428 -0.01027 -0.00291
Re22 0.00215 0.00450 -0.00201
Re23 -0.00120 -0.00336 -0.00286
Re24 -0.00279 0.00080 -0.00612
Re25 0.00162 -0.00150 0.00393
Re26 0.00007 0.00329 0.00130
Re27 -0.00350 -0.00131 0.00352
Re28 -0.01144 -0.00799 -0.00224
Re29 -0.01416 0.00237 -0.00159
Re30 0.00421 -0.00448 -0.00181
Re31 -0.00932 0.00228 0.00116
Re32 0.00593 -0.00318 0.00077
Re33 0.01154 -0.00984 0.00321
Re34 -0.00002 -0.00147 0.00364
Re35 -0.00192 -0.00281 -0.00434
Re36 0.00006 -0.00123 -0.00280
Re37 0.00120 -0.00054 0.00393
Re38 0.00080 0.00461 0.00470
Re39 -0.00125 0.00090 0.00876
Re40 -0.01275 0.01103 -0.00524
Re41 -0.01214 0.00992 -0.00763
Re42 0.00131 0.00093 0.01015
Re43 -0.01080 0.01477 0.00432
Re44 -0.00450 -0.00631 -0.01351
Re45 0.00083 -0.00576 0.00030
Re46 0.00340 0.00150 -0.00107
Re47 -0.00022 -0.00518 -0.00429
Re48 -0.00197 0.00102 -0.00280
Au1 -0.00257 -0.00647 -0.01169
Au2 -0.00252 -0.01005 -0.02149
Au3 -0.00136 0.00300 -0.00128
Au4 -0.00042 -0.00008 0.00061
Au5 -0.00267 -0.00038 -0.00082
Au6 -0.00334 0.00015 0.00149
Au7 0.00089 0.00031 0.00123
Au8 -0.06052 -0.00147 0.01780

Re4 moved by -0.00661 0.01346 0.00000
Co1 -0.00929 0.02481 -0.00706
Co2 -0.00108 0.00122 -0.00185
Co3 0.00112 0.00177 0.00051
Co4 -0.00025 0.00104 -0.00223
Co5 0.00023 -0.00007 0.00136
Co6 0.00066 -0.00040 0.00115
Co7 0.00048 -0.00180 0.00270
Co8 -0.00133 0.00013 -0.00190
Re1 -0.00152 0.00032 0.00202
Re2 0.00074 0.00263 0.00426
Re3 -0.00352 -0.00568 0.00039
Re4 0.10014 -0.20073 -0.04178
Re5 0.00836 0.02149 -0.00206
Re6 -0.01583 -0.00795 -0.02070
Re7 -0.00558 0.00893 -0.00785
Re8 -0.00126 0.01684 0.03446
Re9 0.00268 -0.00465 0.00310
Re10 0.00378 0.00524 -0.00081
Re11 -0.00179 -0.00410 -0.00085
Re12 -0.00136 0.00272 -0.00175
Re13 -0.00203 0.00094 -0.00005
Re14 0.00237 0.00207 0.00558
Re15 -0.00217 -0.00202 0.00441
Re16 -0.01205 0.01494 -0.00547
Re17 -0.01487 0.00114 -0.00072
Re18 0.00838 -0.00593 -0.00246
Re19 -0.01797 0.00215 0.00280
Re20 0.01034 0.00298 0.00355
Re21 0.00713 -0.01214 0.00090
Re22 0.00321 0.00397 -0.00253
Re23 -0.00124 -0.00448 -0.00222
Re24 -0.00112 0.00100 -0.00513
Re25 0.00330 0.00150 0.00226
Re26 -0.00170 0.00683 -0.00025
Re27 -0.00398 -0.00261 0.00398
Re28 0.00557 0.02019 -0.00560
Re29 -0.00898 0.00698 -0.00063
Re30 0.00383 0.00099 -0.00149
Re31 -0.00821 0.00544 0.00232
Re32 0.00546 0.00102 0.00202
Re33 0.00873 -0.00667 0.00686
Re34 0.00627 0.00795 -0.00695
Re35 -0.00153 -0.00255 -0.00306
Re36 0.00008 0.00042 -0.00189
Re37 0.00208 0.00046 0.00389
Re38 0.00044 0.00603 0.00645
Re39 -0.00533 -0.00274 0.00868
Re40 -0.00942 0.01196 -0.00574
Re41 -0.01834 0.01184 -0.00864
Re42 -0.01043 0.03719 0.02077
Re43 -0.00932 0.01064 0.00397
Re44 -0.00650 0.00827 -0.01423
Re45 0.00134 -0.00187 -0.00163
Re46 0.00258 0.00191 -0.00113
Re47 -0.00151 -0.00593 -0.00283
Re48 -0.00009 0.00125 -0.00639
Au1 0.00633 0.00758 0.01385
Au2 0.00910 0.00794 0.01951
Au3 -0.00049 0.00113 -0.00069
Au4 -0.00030 0.00066 -0.00049
Au5 -0.00116 0.00030 -0.00147
Au6 -0.00289 0.00079 0.00091
Au7 -0.00055 0.00007 0.00152
Au8 -0.01972 -0.00334 0.00638

Re4 moved by 0.00661 -0.01346 0.00000
Co1 0.00984 -0.02462 0.00499
Co2 0.00012 0.00053 -0.00145
Co3 -0.00088 -0.00226 0.00289
Co4 -0.00006 -0.00046 -0.00113
Co5 -0.00017 -0.00160 0.00122
Co6 0.00034 -0.00131 0.00210
Co7 0.00188 0.00146 0.00030
Co8 -0.00105 0.00015 -0.00103
Re1 0.00282 -0.00274 0.00228
Re2 0.00370 0.00305 0.00499
Re3 -0.00002 -0.00223 0.00683
Re4 -0.09648 0.20413 0.03560
Re5 -0.01203 -0.02604 -0.00720
Re6 0.01579 0.00526 0.01447
Re7 0.00384 -0.00530 0.01533
Re8 0.00800 -0.01255 -0.02786
Re9 -0.00615 -0.00114 0.00067
Re10 -0.00028 0.00051 -0.00291
Re11 -0.00178 -0.00182 -0.00225
Re12 0.00293 -0.00210 -0.00197
Re13 -0.00177 0.00227 0.00489
Re14 0.00242 0.00101 0.00202
Re15 0.00112 -0.00419 0.00393
Re16 0.01329 -0.00897 -0.00284
Re17 0.01047 -0.00646 -0.00861
Re18 -0.00450 0.00274 -0.00231
Re19 0.01824 -0.00291 0.00526
Re20 -0.00459 0.00434 0.00110
Re21 -0.01247 0.00578 0.00308
Re22 -0.00024 0.00342 -0.00062
Re23 -0.00453 -0.00279 -0.00247
Re24 0.00108 -0.00034 -0.00292
Re25 -0.00167 0.00123 0.00445
Re26 0.00393 0.00027 0.00422
Re27 0.00005 -0.00303 0.00230
Re28 -0.00197 -0.01219 -0.00153
Re29 0.00631 -0.01491 -0.00315
Re30 -0.00527 0.00106 -0.00254
Re31 0.00657 -0.00615 0.00143
Re32 -0.00192 0.00487 0.00110
Re33 -0.01172 -0.00184 -0.00210
Re34 -0.00326 0.00042 0.00215
Re35 -0.00355 -0.00300 -0.00511
Re36 0.00164 -0.00383 -0.00595
Re37 -0.00165 0.00107 0.00198
Re38 0.00379 -0.00054 0.00303
Re39 0.00147 -0.00289 -0.00102
Re40 0.01305 -0.00629 -0.00190
Re41 0.01353 -0.01481 0.00088
Re42 0.00819 -0.03510 -0.02545
Re43 0.00727 -0.01059 0.00284
Re44 0.00906 0.00072 0.01879
Re45 -0.00442 -0.00502 0.00461
Re46 0.00270 0.00442 -0.00297
Re47 -0.00217 -0.00232 -0.00284
Re48 0.00211 -0.00116 -0.00041
Au1 -0.00326 -0.00686 -0.01304
Au2 -0.00427 -0.00767 -0.02052
Au3 0.00085 -0.00021 0.00164
Au4 -0.00007 -0.00149 -0.00044
Au5 -0.00181 -0.00110 0.00076
Au6 -0.00201 -0.00089 0.00000
Au7 0.00258 0.00079 -0.00072
Au8 0.01705 0.00222 -0.00685

Re4 moved by -0.00393 -0.00635 0.01301
Co1 0.00838 -0.01626 0.00942
Co2 -0.00012 0.00088 -0.00160
Co3 -0.00055 0.00189 0.00007
Co4 -0.00093 -0.00052 -0.00208
Co5 -0.00014 -0.00085 0.00175
Co6 -0.00128 -0.00289 0.00232
Co7 0.00263 0.00023 0.00007
Co8 -0.00147 0.00039 -0.00183
Re1 -0.00008 0.00030 0.00465
Re2 0.00354 0.00279 0.00645
Re3 0.00360 -0.00512 0.00488
Re4 0.08500 0.07209 -0.24504
Re5 -0.01688 -0.02631 -0.00850
Re6 -0.00947 0.00006 0.00396
Re7 -0.01059 -0.01090 0.04142
Re8 -0.02371 0.01547 0.02954
Re9 -0.00706 -0.00579 0.00514
Re10 0.00178 0.00279 0.00316
Re11 -0.00133 -0.00275 0.00275
Re12 0.00108 -0.00153 0.00193
Re13 -0.00131 0.00153 0.00304
Re14 -0.00041 0.00089 0.00637
Re15 0.00001 -0.00327 0.00418
Re16 -0.00159 0.00001 -0.00358
Re17 0.00092 -0.00377 -0.00530
Re18 -0.00187 -0.00146 -0.00247
Re19 -0.00384 0.00192 0.00280
Re20 0.00000 0.00201 0.00198
Re21 0.00099 -0.00211 -0.00082
Re22 -0.00016 0.00387 -0.00031
Re23 -0.00327 -0.00353 -0.00255
Re24 0.00150 -0.00001 -0.00265
Re25 0.00130 0.00202 0.00521
Re26 0.00265 0.00001 0.00457
Re27 -0.00206 -0.00159 0.00312
Re28 -0.00498 -0.00786 -0.00025
Re29 -0.00284 -0.00381 0.00052
Re30 0.00111 -0.00238 -0.00202
Re31 -0.00094 -0.00042 0.00262
Re32 0.00226 -0.00011 0.00165
Re33 -0.00198 -0.00076 -0.00017
Re34 -0.00773 -0.01243 0.02400
Re35 -0.00282 -0.00367 -0.00116
Re36 -0.00038 -0.00073 -0.00207
Re37 -0.00060 0.00097 0.00285
Re38 0.00148 0.00429 0.00622
Re39 -0.00477 0.00164 0.00564
Re40 -0.00110 0.00276 -0.00314
Re41 -0.00313 -0.00022 -0.00622
Re42 0.00349 -0.01053 0.00518
Re43 0.00233 -0.00076 0.00162
Re44 0.01612 -0.01076 0.01838
Re45 -0.00177 -0.00623 0.00568
Re46 0.00323 0.00182 -0.00115
Re47 -0.00063 -0.00499 -0.00420
Re48 -0.00141 0.00067 0.00128
Au1 0.01158 0.01777 0.03221
Au2 0.01150 0.01422 0.02721
Au3 -0.00014 0.00119 0.00082
Au4 -0.00016 -0.00069 -0.00007
Au5 -0.00214 -0.00077 0.00011
Au6 -0.00365 -0.00035 0.00125
Au7 0.00177 0.00042 0.00069
Au8 -0.03895 0.00124 0.01051

Re4 moved by 0.00393 0.00635 -0.01301
Co1 -0.00817 0.01742 -0.01183
Co2 -0.00084 0.00087 -0.00168
Co3 0.00086 -0.00252 0.00331
Co4 0.00051 0.00108 -0.00135
Co5 0.00020 -0.00085 0.00082
Co6 0.00237 0.00133 0.00096
Co7 -0.00031 -0.00052 0.00292
Co8 -0.00087 -0.00012 -0.00111
Re1 0.00099 -0.00349 0.00099
Re2 0.00096 0.00287 0.00278
Re3 -0.00695 -0.00289 0.00226
Re4 -0.08156 -0.06850 0.24219
Re5 0.01310 0.02191 -0.00033
Re6 0.00805 -0.00269 -0.01073
Re7 0.01010 0.01672 -0.03851
Re8 0.02998 -0.01075 -0.02201
Re9 0.00395 -0.00004 -0.00150
Re10 0.00170 0.00296 -0.00695
Re11 -0.00216 -0.00307 -0.00547
Re12 0.00044 0.00212 -0.00564
Re13 -0.00267 0.00170 0.00184
Re14 0.00503 0.00214 0.00127
Re15 -0.00110 -0.00293 0.00416
Re16 0.00246 0.00620 -0.00472
Re17 -0.00521 -0.00165 -0.00401
Re18 0.00569 -0.00187 -0.00231
Re19 0.00397 -0.00270 0.00522
Re20 0.00582 0.00528 0.00277
Re21 -0.00641 -0.00418 0.00481
Re22 0.00310 0.00355 -0.00291
Re23 -0.00252 -0.00371 -0.00214
Re24 -0.00166 0.00078 -0.00547
Re25 0.00019 0.00052 0.00149
Re26 -0.00041 0.00701 -0.00057
Re27 -0.00187 -0.00408 0.00317
Re28 0.00849 0.01578 -0.00700
Re29 0.00033 -0.00381 -0.00434
Re30 -0.00255 0.00454 -0.00205
Re31 -0.00061 -0.00023 0.00103
Re32 0.00129 0.00608 0.00150
Re33 -0.00105 -0.00771 0.00498
Re34 0.01074 0.02057 -0.02832
Re35 -0.00220 -0.00180 -0.00731
Re36 0.00219 -0.00275 -0.00569
Re37 0.00104 0.00054 0.00306
Re38 0.00277 0.00118 0.00322
Re39 0.00076 -0.00709 0.00197
Re40 0.00504 0.00272 -0.00439
Re41 -0.00159 -0.00290 -0.00134
Re42 -0.00408 0.00914 -0.01129
Re43 -0.00439 0.00066 0.00512
Re44 -0.01339 0.01966 -0.01311
Re45 -0.00138 -0.00073 -0.00268
Re46 0.00212 0.00454 -0.00298
Re47 -0.00298 -0.00330 -0.00149
Re48 0.00336 -0.00061 -0.00798
Au1 -0.00807 -0.01602 -0.03054
Au2 -0.00693 -0.01468 -0.02881
Au3 0.00046 -0.00024 0.00016
Au4 -0.00021 -0.00019 -0.00093
Au5 -0.00078 0.00001 -0.00083
Au6 -0.00124 0.00024 -0.00050
Au7 0.00040 0.00041 -0.00001
Au8 0.03566 -0.00186 -0.01113

Re6 moved by 0.01500 0.00000 0.00000
Co1 0.00936 0.01312 -0.00303
Co2 -0.00048 0.00135 -0.00142
Co3 0.00172 -0.00153 0.00280
Co4 -0.00104 0.00054 -0.00197
Co5 -0.00057 -0.00064 0.00144
Co6 0.00205 -0.00178 0.00147
Co7 0.00220 -0.00099 0.00142
Co8 -0.00233 0.00027 -0.00137
Re1 0.00903 0.00061 -0.00085
Re2 0.00575 0.00182 0.00122
Re3 0.00304 -0.00316 0.00079
Re4 0.06330 0.01653 0.01201
Re5 -0.00616 -0.01800 0.00032
Re6 -0.28937 0.00302 -0.01188
Re7 -0.00244 0.00214 0.00574
Re8 0.00927 0.01014 0.02197
Re9 0.00614 -0.00158 -0.00864
Re10 0.00319 0.00222 -0.00313
Re11 0.00017 -0.00259 -0.00394
Re12 0.00230 0.00510 -0.00742
Re13 -0.00472 -0.00419 0.00319
Re14 0.00087 0.00306 0.00474
Re15 -0.00121 -0.00197 0.00493
Re16 0.00062 -0.01546 -0.00956
Re17 0.04155 0.01574 -0.01075
Re18 0.01564 -0.01097 -0.00612
Re19 0.00029 0.00060 0.00110
Re20 0.01300 -0.00008 -0.00206
Re21 0.01071 -0.01792 -0.00574
Re22 0.00309 0.00368 0.00073
Re23 -0.00277 -0.00517 -0.00095
Re24 -0.00044 0.00223 -0.00355
Re25 -0.00174 -0.00349 0.00328
Re26 0.00047 0.00618 0.00188
Re27 -0.00279 -0.00043 0.00472
Re28 -0.00419 0.00776 -0.00189
Re29 -0.00294 0.00404 -0.00140
Re30 0.00602 0.00056 -0.00222
Re31 -0.01134 0.00806 0.00279
Re32 0.01078 -0.00034 0.00024
Re33 0.00678 -0.00762 0.00377
Re34 0.00258 0.00320 -0.00227
Re35 -0.00044 -0.00272 -0.00289
Re36 0.00222 0.00401 0.00228
Re37 0.00823 0.00125 0.00498
Re38 0.00064 0.00337 0.00372
Re39 -0.00308 -0.00136 0.00358
Re40 -0.00094 0.00840 -0.00494
Re41 -0.00785 0.00080 -0.00540
Re42 0.01362 -0.00898 0.00054
Re43 -0.01123 0.00727 0.00268
Re44 0.01552 -0.01115 0.00891
Re45 0.00888 -0.00656 0.00546
Re46 0.00480 0.00341 -0.00315
Re47 -0.00010 -0.00479 -0.00361
Re48 0.00052 0.00009 -0.00318
Au1 0.02591 -0.01674 -0.02426
Au2 0.00409 0.00028 0.00030
Au3 0.02739 -0.01555 0.02566
Au4 0.00004 -0.00103 -0.00064
Au5 0.01453 0.02683 -0.00019
Au6 -0.00210 -0.00067 0.00042
Au7 0.00126 0.00021 0.00034
Au8 0.00270 -0.00042 -0.00094

Re6 moved by -0.01500 0.00000 0.00000
Co1 -0.00965 -0.01192 0.00055
Co2 -0.00049 0.00037 -0.00180
Co3 -0.00145 0.00102 0.00054
Co4 0.00067 0.00006 -0.00136
Co5 0.00069 -0.00102 0.00111
Co6 -0.00107 0.00001 0.00183
Co7 0.00020 0.00077 0.00155
Co8 -0.00003 -0.00004 -0.00155
Re1 -0.00764 -0.00292 0.00500
Re2 -0.00121 0.00375 0.00815
Re3 -0.00640 -0.00469 0.00654
Re4 -0.06447 -0.01096 -0.01986
Re5 0.00148 0.01335 -0.01000
Re6 0.28777 -0.00667 0.00513
Re7 0.00067 0.00136 0.00192
Re8 -0.00374 -0.00483 -0.01400
Re9 -0.00999 -0.00415 0.01244
Re10 0.00024 0.00356 -0.00072
Re11 -0.00379 -0.00330 0.00089
Re12 -0.00069 -0.00440 0.00374
Re13 0.00074 0.00745 0.00151
Re14 0.00395 -0.00008 0.00285
Re15 0.00024 -0.00425 0.00341
Re16 0.00089 0.02072 0.00090
Re17 -0.04170 -0.02091 0.00007
Re18 -0.01151 0.00753 0.00135
Re19 -0.00017 -0.00143 0.00690
Re20 -0.00722 0.00740 0.00677
Re21 -0.01582 0.01138 0.00972
Re22 -0.00011 0.00366 -0.00386
Re23 -0.00289 -0.00212 -0.00378
Re24 0.00037 -0.00145 -0.00448
Re25 0.00335 0.00622 0.00333
Re26 0.00170 0.00099 0.00212
Re27 -0.00116 -0.00517 0.00162
Re28 0.00788 0.00014 -0.00516
Re29 0.00052 -0.01132 -0.00264
Re30 -0.00750 0.00181 -0.00184
Re31 0.00973 -0.00868 0.00091
Re32 -0.00727 0.00635 0.00292
Re33 -0.00988 -0.00084 0.00109
Re34 0.00055 0.00520 -0.00259
Re35 -0.00458 -0.00281 -0.00534
Re36 -0.00050 -0.00747 -0.00988
Re37 -0.00772 0.00030 0.00092
Re38 0.00354 0.00210 0.00570
Re39 -0.00085 -0.00419 0.00408
Re40 0.00498 -0.00279 -0.00274
Re41 0.00305 -0.00378 -0.00211
Re42 -0.01434 0.00760 -0.00639
Re43 0.00931 -0.00742 0.00406
Re44 -0.01206 0.01964 -0.00339
Re45 -0.01184 -0.00083 -0.00222
Re46 0.00051 0.00290 -0.00098
Re47 -0.00362 -0.00346 -0.00214
Re48 0.00151 0.00001 -0.00357
Au1 -0.02422 0.01860 0.02657
Au2 0.00076 -0.00026 -0.00118
Au3 -0.02550 0.01540 -0.02290
Au4 -0.00044 0.00015 -0.00037
Au5 -0.01695 -0.02646 -0.00051
Au6 -0.00282 0.00059 0.00043
Au7 0.00083 0.00068 0.00038
Au8 -0.00485 -0.00044 0.00035

Re6 moved by -0.00661 0.01346 0.00000
Co1 0.00693 0.01544 -0.00309
Co2 0.00001 0.00094 -0.00099
Co3 -0.00077 0.00194 0.00234
Co4 0.00025 -0.00056 -0.00141
Co5 -0.00006 -0.00128 0.00121
Co6 -0.00076 -0.00035 0.00138
Co7 -0.00073 0.00027 0.00127
Co8 -0.00046 -0.00068 -0.00154
Re1 -0.00229 -0.00594 0.00257
Re2 -0.00035 0.00584 0.00056
Re3 -0.00297 0.00015 0.00077
Re4 -0.01779 -0.00545 -0.00725
Re5 -0.00491 0.04352 -0.01042
Re6 0.13052 -0.25272 -0.01173
Re7 0.00013 0.00295 -0.00015
Re8 0.00954 0.01049 0.02322
Re9 -0.00433 0.00464 -0.00893
Re10 0.00110 0.00467 0.00080
Re11 -0.00335 -0.00354 -0.00022
Re12 0.00450 0.00408 -0.00699
Re13 -0.00392 0.00927 -0.00071
Re14 0.00351 0.00082 0.00317
Re15 0.00149 -0.00379 0.00374
Re16 -0.01527 0.05925 0.00891
Re17 -0.01307 -0.01219 -0.00069
Re18 -0.01011 0.00646 0.00037
Re19 0.00170 -0.00038 0.00509
Re20 -0.01532 0.00942 0.00865
Re21 -0.01137 0.00490 0.00700
Re22 0.00037 0.00411 -0.00305
Re23 -0.00360 -0.00193 -0.00475
Re24 0.00056 0.00016 -0.00362
Re25 -0.00244 0.00926 0.00512
Re26 0.00375 0.00440 0.00216
Re27 0.00096 -0.00245 0.00473
Re28 0.00744 0.00440 -0.00375
Re29 0.00268 -0.00777 -0.00372
Re30 -0.00290 0.00760 -0.00220
Re31 0.01137 -0.00652 0.00089
Re32 -0.00491 0.00978 -0.00114
Re33 -0.00899 0.00125 0.00321
Re34 0.00074 0.00620 -0.00323
Re35 -0.00392 -0.00177 -0.00443
Re36 0.00378 0.00173 0.00202
Re37 -0.00300 -0.00381 0.00278
Re38 0.00345 0.00208 0.00516
Re39 -0.00090 -0.00275 0.00435
Re40 0.00819 -0.00128 -0.00182
Re41 0.00423 0.00029 -0.00229
Re42 -0.01504 0.00813 -0.00712
Re43 0.01010 -0.00492 0.00391
Re44 -0.00592 0.01127 -0.00148
Re45 -0.01950 0.00063 -0.00442
Re46 0.00108 0.00381 -0.00099
Re47 -0.00219 -0.00216 -0.00177
Re48 0.00272 0.00034 -0.00342
Au1 -0.02488 0.01783 0.02638
Au2 0.00135 0.00003 0.00001
Au3 -0.02630 0.01591 -0.02351
Au4 -0.00120 0.00207 -0.00082
Au5 0.01569 0.02571 -0.00014
Au6 -0.00325 0.00017 0.00007
Au7 0.00113 0.00047 0.00035
Au8 -0.00253 -0.00045 -0.00039

Re6 moved by 0.00661 -0.01346 0.00000
Co1 -0.00735 -0.01418 0.00059
Co2 -0.00098 0.00077 -0.00223
Co3 0.00107 -0.00255 0.00107
Co4 -0.00061 0.00115 -0.00193
Co5 0.00020 -0.00038 0.00135
Co6 0.00172 -0.00134 0.00196
Co7 0.00306 -0.00051 0.00169
Co8 -0.00190 0.00091 -0.00138
Re1 0.00376 0.00361 0.00142
Re2 0.00478 -0.00021 0.00878
Re3 -0.00054 -0.00792 0.00657
Re4 0.02058 0.01108 0.00069
Re5 -0.00112 -0.04540 -0.00005
Re6 -0.13265 0.24931 0.00493
Re7 -0.00194 0.00047 0.00776
Re8 -0.00492 -0.00455 -0.01531
Re9 0.00106 -0.01072 0.01270
Re10 0.00237 0.00117 -0.00451
Re11 -0.00028 -0.00233 -0.00293
Re12 -0.00293 -0.00335 0.00331
Re13 -0.00002 -0.00606 0.00556
Re14 0.00131 0.00215 0.00442
Re15 -0.00247 -0.00243 0.00463
Re16 0.01830 -0.05738 -0.01875
Re17 0.00965 0.00706 -0.00914
Re18 0.01426 -0.00993 -0.00517
Re19 -0.00150 -0.00042 0.00294
Re20 0.02144 -0.00225 -0.00413
Re21 0.00602 -0.01124 -0.00286
Re22 0.00259 0.00319 -0.00017
Re23 -0.00214 -0.00537 0.00012
Re24 -0.00064 0.00062 -0.00446
Re25 0.00403 -0.00653 0.00157
Re26 -0.00157 0.00275 0.00183
Re27 -0.00490 -0.00316 0.00161
Re28 -0.00391 0.00372 -0.00342
Re29 -0.00478 0.00056 -0.00017
Re30 0.00148 -0.00528 -0.00187
Re31 -0.01300 0.00590 0.00283
Re32 0.00861 -0.00385 0.00428
Re33 0.00581 -0.00967 0.00165
Re34 0.00236 0.00219 -0.00164
Re35 -0.00113 -0.00378 -0.00378
Re36 -0.00203 -0.00522 -0.00966
Re37 0.00350 0.00540 0.00305
Re38 0.00073 0.00339 0.00428
Re39 -0.00305 -0.00281 0.00328
Re40 -0.00445 0.00691 -0.00569
Re41 -0.00892 -0.00359 -0.00539
Re42 0.01432 -0.00951 0.00129
Re43 -0.01207 0.00480 0.00281
Re44 0.00971 -0.00301 0.00720
Re45 0.01626 -0.00786 0.00747
Re46 0.00424 0.00252 -0.00316
Re47 -0.00150 -0.00609 -0.00402
Re48 -0.00071 -0.00024 -0.00328
Au1 0.02622 -0.01615 -0.02399
Au2 0.00362 0.00004 -0.00085
Au3 0.02824 -0.01564 0.02615
Au4 0.00082 -0.00298 -0.00007
Au5 -0.01783 -0.02554 -0.00058
Au6 -0.00167 -0.00025 0.00078
Au7 0.00097 0.00040 0.00038
Au8 0.00044 -0.00040 -0.00033

Re6 moved by -0.00393 -0.00635 0.01301
Co1 -0.01144 -0.01769 0.00501
Co2 -0.00082 0.00024 -0.00323
Co3 -0.00060 -0.00141 0.00146
Co4 -0.00044 0.00110 -0.00255
Co5 0.00100 -0.00116 0.00139
Co6 0.00041 0.00007 0.00232
Co7 0.00211 0.00034 0.00206
Co8 -0.00053 0.00014 -0.00207
Re1 -0.00426 -0.00092 0.00101
Re2 -0.00209 -0.00375 0.00108
Re3 -0.00286 -0.00424 0.00789
Re4 0.00945 -0.00281 0.00572
Re5 0.01383 -0.03290 0.00912
Re6 0.06479 0.10210 -0.24540
Re7 0.00083 -0.00152 0.00975
Re8 0.01427 0.02177 0.04045
Re9 -0.01439 -0.02299 0.04256
Re10 0.00055 0.00435 -0.00038
Re11 -0.00335 -0.00314 0.00082
Re12 -0.00790 -0.01427 0.02445
Re13 0.00034 -0.00220 0.00120
Re14 0.00330 0.00045 0.00270
Re15 -0.00011 -0.00378 0.00364
Re16 -0.00875 0.00592 0.00403
Re17 -0.03704 -0.00146 0.00930
Re18 0.00419 -0.00309 -0.00078
Re19 -0.00296 0.00016 0.00962
Re20 0.00722 0.00410 -0.00030
Re21 -0.00636 -0.00090 0.00195
Re22 0.00295 0.00325 0.00004
Re23 -0.00152 -0.00478 0.00032
Re24 -0.00005 -0.00037 -0.00192
Re25 0.00345 0.00163 -0.00014
Re26 -0.00014 0.00137 0.00302
Re27 -0.00347 -0.00541 0.00272
Re28 0.00076 0.00250 -0.00405
Re29 -0.00217 -0.00516 -0.00116
Re30 -0.00363 -0.00150 -0.00100
Re31 -0.00073 -0.00167 0.00180
Re32 0.00097 0.00172 0.00399
Re33 -0.00124 -0.00430 0.00305
Re34 -0.00100 0.00237 0.00070
Re35 -0.00202 -0.00032 -0.00091
Re36 0.00484 0.00399 0.01048
Re37 0.00020 0.00369 -0.00057
Re38 0.00062 0.00313 0.00368
Re39 -0.00298 -0.00242 0.00331
Re40 0.00107 0.00181 -0.00418
Re41 -0.00222 -0.00361 -0.00357
Re42 -0.00304 0.00070 -0.00172
Re43 -0.00221 -0.00117 0.00353
Re44 -0.00006 0.00842 0.00020
Re45 0.00166 -0.00517 0.00080
Re46 0.00211 0.00014 0.00055
Re47 0.00031 -0.00292 -0.00002
Re48 0.00021 0.00000 -0.00137
Au1 -0.02731 0.01933 0.02307
Au2 0.00226 -0.00037 -0.00027
Au3 0.03036 -0.01733 0.02301
Au4 -0.00007 -0.00066 -0.00069
Au5 -0.01298 -0.01971 0.00023
Au6 -0.00224 0.00024 0.00445
Au7 0.00050 0.00080 0.00060
Au8 -0.00156 -0.00071 -0.00077

Re6 moved by 0.00393 0.00635 -0.01301
Co1 0.01086 0.01856 -0.00787
Co2 -0.00013 0.00148 0.00003
Co3 0.00093 0.00073 0.00188
Co4 0.00015 -0.00054 -0.00075
Co5 -0.00087 -0.00051 0.00114
Co6 0.00054 -0.00165 0.00095
Co7 0.00040 -0.00053 0.00088
Co8 -0.00190 0.00012 -0.00082
Re1 0.00558 -0.00125 0.00302
Re2 0.00657 0.00939 0.00849
Re3 -0.00112 -0.00437 0.00102
Re4 -0.00548 0.00837 -0.01199
Re5 -0.01929 0.02860 -0.01859
Re6 -0.06766 -0.10680 0.24201
Re7 -0.00281 0.00508 -0.00230
Re8 -0.00997 -0.01732 -0.03385
Re9 0.01244 0.01971 -0.04366
Re10 0.00291 0.00151 -0.00332
Re11 -0.00029 -0.00270 -0.00386
Re12 0.00928 0.01463 -0.02771
Re13 -0.00412 0.00541 0.00351
Re14 0.00155 0.00257 0.00487
Re15 -0.00086 -0.00251 0.00474
Re16 0.00981 0.00016 -0.01240
Re17 0.03436 -0.00426 -0.01891
Re18 -0.00038 -0.00014 -0.00390
Re19 0.00329 -0.00108 -0.00182
Re20 -0.00147 0.00309 0.00497
Re21 0.00107 -0.00536 0.00213
Re22 0.00010 0.00407 -0.00315
Re23 -0.00413 -0.00249 -0.00496
Re24 -0.00004 0.00110 -0.00617
Re25 -0.00195 0.00110 0.00674
Re26 0.00216 0.00552 0.00105
Re27 -0.00049 -0.00025 0.00348
Re28 0.00280 0.00555 -0.00316
Re29 -0.00003 -0.00208 -0.00287
Re30 0.00217 0.00384 -0.00296
Re31 -0.00084 0.00108 0.00199
Re32 0.00265 0.00430 -0.00099
Re33 -0.00181 -0.00393 0.00192
Re34 0.00409 0.00602 -0.00545
Re35 -0.00300 -0.00516 -0.00721
Re36 -0.00303 -0.00727 -0.01791
Re37 0.00036 -0.00219 0.00641
Re38 0.00358 0.00240 0.00570
Re39 -0.00101 -0.00314 0.00433
Re40 0.00288 0.00379 -0.00349
Re41 -0.00253 0.00052 -0.00410
Re42 0.00259 -0.00226 -0.00402
Re43 0.00028 0.00098 0.00329
Re44 0.00369 -0.00020 0.00547
Re45 -0.00457 -0.00209 0.00235
Re46 0.00319 0.00614 -0.00456
Re47 -0.00396 -0.00529 -0.00565
Re48 0.00179 0.00010 -0.00539
Au1 0.02938 -0.01779 -0.02185
Au2 0.00261 0.00042 -0.00060
Au3 -0.02889 0.01779 -0.02144
Au4 -0.00034 -0.00019 -0.00030
Au5 0.01049 0.01966 -0.00082
Au6 -0.00270 -0.00034 -0.00376
Au7 0.00159 0.00007 0.00013
Au8 -0.00047 -0.00014 0.00008

Re7 moved by 0.01500 0.00000 0.00000
Co1 0.00081 0.00038 -0.00137
Co2 -0.00126 0.00064 -0.00134
Co3 0.00115 -0.00046 0.00215
Co4 0.01232 -0.00256 0.00924
Co5 0.00010 -0.00045 0.00216
Co6 0.01025 0.01302 0.00094
Co7 0.00527 -0.00187 0.00165
Co8 -0.00168 -0.00005 -0.00125
Re1 0.00255 0.00586 -0.00509
Re2 0.00443 0.00286 0.00539
Re3 0.00015 -0.00506 0.00344
Re4 0.01117 0.00184 -0.01268
Re5 0.00446 0.00590 0.00995
Re6 -0.00234 -0.00097 -0.00152
Re7 -0.24791 -0.01885 0.02878
Re8 -0.00364 -0.00145 0.00431
Re9 0.03523 0.01026 0.01232
Re10 0.00163 0.00488 -0.00161
Re11 -0.00212 -0.00090 -0.00094
Re12 0.00767 0.00158 -0.00531
Re13 -0.00256 0.00218 0.00298
Re14 0.00380 0.00028 0.00411
Re15 0.00137 -0.00337 0.00552
Re16 0.01161 -0.00149 0.00177
Re17 0.01300 -0.01793 0.00255
Re18 -0.00910 0.00702 -0.00396
Re19 0.01205 -0.00651 0.00644
Re20 -0.00319 0.00494 0.00018
Re21 -0.00450 0.00255 0.00175
Re22 0.00088 0.00272 -0.00109
Re23 -0.00352 -0.00181 -0.00282
Re24 0.00708 -0.00132 -0.00130
Re25 0.00216 0.00526 0.01020
Re26 0.00332 0.00428 -0.00041
Re27 -0.00119 -0.00330 0.00168
Re28 0.00989 -0.00047 -0.00358
Re29 0.00750 -0.00652 -0.00289
Re30 -0.01157 0.00946 -0.00176
Re31 0.00614 0.00124 0.00218
Re32 0.00023 0.00965 0.00247
Re33 -0.00777 -0.00158 0.00434
Re34 0.00457 0.00661 -0.00972
Re35 -0.00027 0.00005 -0.00302
Re36 -0.00122 -0.00589 -0.00471
Re37 -0.00038 0.00238 0.00299
Re38 0.00381 0.00190 0.00509
Re39 0.00023 -0.00310 0.00319
Re40 0.01626 -0.01237 -0.01110
Re41 0.00780 -0.00614 -0.00887
Re42 -0.00052 0.00032 -0.00730
Re43 0.01188 -0.00840 0.00306
Re44 0.04568 0.02430 -0.00949
Re45 -0.00039 -0.02410 -0.00384
Re46 0.00224 0.00525 -0.00222
Re47 -0.00361 -0.00404 -0.00343
Re48 -0.00103 -0.00306 -0.00330
Au1 0.00214 -0.00077 -0.00011
Au2 0.01660 0.02572 -0.00109
Au3 -0.00036 0.00024 0.00038
Au4 0.00024 -0.00071 0.00002
Au5 -0.00050 0.00009 0.00028
Au6 0.02235 -0.01781 -0.02400
Au7 0.00096 -0.00007 0.00016
Au8 -0.00035 -0.00032 -0.00053

Re7 moved by -0.01500 0.00000 0.00000
Co1 -0.00093 0.00129 -0.00114
Co2 0.00029 0.00109 -0.00195
Co3 -0.00077 -0.00023 0.00123
Co4 -0.01337 0.00352 -0.01312
Co5 0.00001 -0.00118 0.00034
Co6 -0.00918 -0.01430 0.00230
Co7 -0.00282 0.00161 0.00116
Co8 -0.00067 0.00029 -0.00170
Re1 -0.00107 -0.00819 0.00916
Re2 0.00005 0.00279 0.00387
Re3 -0.00373 -0.00295 0.00370
Re4 -0.00684 0.00347 0.00653
Re5 -0.00923 -0.01144 -0.01904
Re6 0.00077 -0.00175 -0.00514
Re7 0.24682 0.02334 -0.02174
Re8 0.00877 0.00644 0.00413
Re9 -0.03521 -0.01604 -0.00761
Re10 0.00190 0.00087 -0.00223
Re11 -0.00142 -0.00497 -0.00223
Re12 -0.00607 -0.00094 0.00152
Re13 -0.00139 0.00109 0.00185
Re14 0.00085 0.00276 0.00350
Re15 -0.00244 -0.00281 0.00277
Re16 -0.01043 0.00764 -0.01009
Re17 -0.01695 0.01224 -0.01173
Re18 0.01283 -0.01019 -0.00084
Re19 -0.01167 0.00559 0.00170
Re20 0.00900 0.00225 0.00442
Re21 -0.00101 -0.00893 0.00239
Re22 0.00200 0.00469 -0.00209
Re23 -0.00233 -0.00542 -0.00193
Re24 -0.00726 0.00204 -0.00678
Re25 -0.00056 -0.00255 -0.00351
Re26 -0.00109 0.00292 0.00430
Re27 -0.00270 -0.00230 0.00467
Re28 -0.00627 0.00852 -0.00359
Re29 -0.00962 -0.00083 -0.00110
Re30 0.01013 -0.00721 -0.00229
Re31 -0.00767 -0.00192 0.00157
Re32 0.00356 -0.00361 0.00072
Re33 0.00450 -0.00666 0.00037
Re34 -0.00136 0.00166 0.00458
Re35 -0.00463 -0.00563 -0.00538
Re36 0.00291 0.00246 -0.00291
Re37 0.00090 -0.00087 0.00284
Re38 0.00045 0.00352 0.00433
Re39 -0.00413 -0.00247 0.00446
Re40 -0.01258 0.01813 0.00366
Re41 -0.01247 0.00306 0.00129
Re42 -0.00001 -0.00174 0.00158
Re43 -0.01407 0.00844 0.00374
Re44 -0.04643 -0.01630 0.01626
Re45 -0.00321 0.01814 0.00720
Re46 0.00316 0.00107 -0.00192
Re47 -0.00006 -0.00425 -0.00228
Re48 0.00304 0.00323 -0.00336
Au1 0.00078 0.00157 0.00086
Au2 -0.01209 -0.02671 0.00029
Au3 0.00076 0.00063 0.00065
Au4 -0.00062 -0.00020 -0.00104
Au5 -0.00237 -0.00084 -0.00097
Au6 -0.02605 0.01669 0.02332
Au7 0.00113 0.00096 0.00056
Au8 -0.00185 -0.00056 -0.00016

Re7 moved by -0.00661 0.01346 0.00000
Co1 -0.00058 0.00089 -0.00145
Co2 -0.00066 0.00042 -0.00158
Co3 -0.00326 0.00253 0.00029
Co4 -0.00912 0.00991 -0.01307
Co5 0.00027 -0.00071 0.00118
Co6 0.00844 0.01352 0.00021
Co7 0.00036 0.00080 0.00138
Co8 -0.00105 -0.00066 -0.00148
Re1 0.00419 0.00160 -0.00453
Re2 0.00027 0.00457 0.00473
Re3 -0.00247 -0.00184 0.00298
Re4 -0.00056 0.01106 -0.00891
Re5 0.00305 0.00614 0.01659
Re6 0.00027 -0.00009 -0.00673
Re7 0.08960 -0.22856 -0.03883
Re8 0.00905 0.02390 0.00406
Re9 -0.00606 -0.01003 0.00167
Re10 0.00391 0.00377 -0.00100
Re11 0.00073 -0.00223 -0.00037
Re12 -0.00290 -0.00363 0.00002
Re13 -0.00046 0.00194 0.00249
Re14 0.00038 0.00366 0.00186
Re15 -0.00147 -0.00195 0.00389
Re16 -0.01783 0.00901 -0.01238
Re17 -0.01206 0.00457 -0.01021
Re18 0.01462 -0.00725 -0.00096
Re19 -0.01186 0.00764 0.00100
Re20 0.00989 0.00623 0.00367
Re21 0.00360 -0.00755 0.00379
Re22 0.00339 0.00484 -0.00183
Re23 -0.00334 -0.00481 -0.00251
Re24 -0.00178 -0.00215 -0.00358
Re25 0.00535 0.00563 0.01060
Re26 -0.00018 0.00235 0.00331
Re27 -0.00272 -0.00068 0.00565
Re28 -0.00478 0.01034 -0.00317
Re29 -0.00895 0.00232 -0.00375
Re30 0.01149 -0.00480 -0.00247
Re31 -0.00284 0.00623 0.00068
Re32 0.00482 -0.00187 -0.00054
Re33 0.00415 -0.00396 0.00201
Re34 0.00457 0.00837 -0.01050
Re35 -0.00307 -0.00220 -0.00472
Re36 -0.00198 0.00425 -0.00086
Re37 0.00116 0.00033 0.00322
Re38 0.00141 0.00477 0.00546
Re39 -0.00354 -0.00185 0.00371
Re40 -0.00707 0.01011 0.00113
Re41 -0.02241 0.00558 0.00269
Re42 0.00102 -0.00193 -0.00014
Re43 -0.01304 0.00817 0.00318
Re44 -0.01396 -0.00532 0.00859
Re45 -0.01761 0.06088 0.02363
Re46 0.00306 0.00222 -0.00183
Re47 0.00034 -0.00442 -0.00300
Re48 -0.00228 0.00649 -0.00651
Au1 0.00028 0.00088 0.00055
Au2 0.01953 0.02589 -0.00096
Au3 0.00042 -0.00008 0.00069
Au4 -0.00035 0.00117 -0.00014
Au5 -0.00214 -0.00025 0.00017
Au6 -0.02648 0.01623 0.02298
Au7 0.00072 0.00024 0.00054
Au8 -0.00150 -0.00066 -0.00061

Re7 moved by 0.00661 -0.01346 0.00000
Co1 0.00048 0.00068 -0.00111
Co2 -0.00031 0.00134 -0.00170
Co3 0.00360 -0.00318 0.00293
Co4 0.00815 -0.00899 0.00924
Co5 -0.00015 -0.00091 0.00133
Co6 -0.00722 -0.01501 0.00305
Co7 0.00211 -0.00106 0.00162
Co8 -0.00132 0.00090 -0.00146
Re1 -0.00272 -0.00397 0.00867
Re2 0.00423 0.00109 0.00452
Re3 -0.00108 -0.00617 0.00419
Re4 0.00441 -0.00536 0.00260
Re5 -0.00698 -0.01211 -0.02548
Re6 -0.00181 -0.00257 0.00010
Re7 -0.09067 0.23226 0.04596
Re8 -0.00300 -0.02094 0.00494
Re9 0.00338 0.00414 0.00217
Re10 -0.00043 0.00200 -0.00283
Re11 -0.00423 -0.00366 -0.00278
Re12 0.00440 0.00430 -0.00363
Re13 -0.00347 0.00133 0.00227
Re14 0.00432 -0.00060 0.00564
Re15 0.00040 -0.00420 0.00451
Re16 0.01918 -0.00295 0.00417
Re17 0.00787 -0.01006 0.00085
Re18 -0.01085 0.00404 -0.00384
Re19 0.01219 -0.00859 0.00715
Re20 -0.00413 0.00133 0.00113
Re21 -0.00876 0.00121 0.00018
Re22 -0.00048 0.00256 -0.00140
Re23 -0.00250 -0.00239 -0.00220
Re24 0.00166 0.00286 -0.00442
Re25 -0.00376 -0.00294 -0.00399
Re26 0.00244 0.00477 0.00066
Re27 -0.00124 -0.00497 0.00061
Re28 0.00844 -0.00232 -0.00400
Re29 0.00666 -0.00958 -0.00023
Re30 -0.01294 0.00704 -0.00159
Re31 0.00117 -0.00693 0.00306
Re32 -0.00137 0.00786 0.00356
Re33 -0.00723 -0.00457 0.00286
Re34 -0.00129 -0.00027 0.00535
Re35 -0.00181 -0.00348 -0.00366
Re36 0.00370 -0.00767 -0.00690
Re37 -0.00065 0.00121 0.00270
Re38 0.00283 0.00064 0.00399
Re39 -0.00037 -0.00376 0.00392
Re40 0.01106 -0.00461 -0.00880
Re41 0.01734 -0.00845 -0.01007
Re42 -0.00162 0.00042 -0.00561
Re43 0.01077 -0.00817 0.00364
Re44 0.01629 0.01332 -0.00259
Re45 0.01256 -0.06371 -0.01917
Re46 0.00232 0.00409 -0.00229
Re47 -0.00397 -0.00393 -0.00273
Re48 0.00423 -0.00620 -0.00034
Au1 0.00265 -0.00008 0.00019
Au2 -0.01543 -0.02676 0.00016
Au3 -0.00003 0.00097 0.00033
Au4 -0.00005 -0.00197 -0.00084
Au5 -0.00085 -0.00053 -0.00087
Au6 0.02311 -0.01716 -0.02374
Au7 0.00137 0.00064 0.00018
Au8 -0.00060 -0.00020 -0.00012

Re7 moved by -0.00393 -0.00635 0.01301
Co1 0.00004 0.00169 -0.00090
Co2 0.00013 0.00097 -0.00196
Co3 0.00046 -0.00083 0.00053
Co4 0.01118 -0.01116 0.01416
Co5 -0.00029 -0.00148 -0.00046
Co6 -0.01082 -0.01798 0.00647
Co7 0.00041 0.00029 -0.00028
Co8 -0.00170 0.00086 -0.00140
Re1 -0.00681 -0.01398 0.03038
Re2 0.00240 0.00573 0.00756
Re3 -0.00536 -0.00604 0.00641
Re4 -0.01376 -0.01909 0.03443
Re5 0.01134 0.01841 0.03119
Re6 0.00129 -0.00521 0.00264
Re7 0.09521 0.09119 -0.24435
Re8 0.01318 -0.01544 0.01521
Re9 0.00234 -0.00897 0.00835
Re10 0.00143 0.00173 -0.00032
Re11 -0.00391 -0.00705 -0.00140
Re12 -0.00327 -0.00011 -0.00376
Re13 -0.00286 0.00085 0.00356
Re14 0.00458 -0.00103 0.00725
Re15 0.00146 -0.00409 0.00546
Re16 0.00360 0.00162 -0.00443
Re17 -0.00355 0.00140 -0.00757
Re18 -0.00001 -0.00243 -0.00246
Re19 -0.00286 0.00055 0.00683
Re20 0.00326 0.00162 0.00300
Re21 -0.00411 -0.00441 0.00147
Re22 0.00230 0.00293 -0.00172
Re23 -0.00129 -0.00514 -0.00278
Re24 -0.00038 0.00255 -0.00896
Re25 0.00323 0.00566 0.01636
Re26 -0.00074 0.00380 0.00496
Re27 -0.00286 -0.00210 0.00491
Re28 0.00217 0.00426 -0.00249
Re29 -0.00149 -0.00534 0.00037
Re30 -0.00054 -0.00036 -0.00178
Re31 -0.00300 -0.00404 0.00488
Re32 0.00058 0.00255 0.00188
Re33 -0.00292 -0.00510 0.00146
Re34 -0.00368 -0.00085 0.01636
Re35 -0.00519 -0.00381 -0.00025
Re36 0.00244 -0.00007 -0.00839
Re37 0.00050 0.00088 0.00474
Re38 0.00528 0.00371 0.00702
Re39 -0.00198 -0.00594 0.00658
Re40 -0.00087 0.00627 -0.00286
Re41 0.00262 -0.00234 -0.00478
Re42 -0.00637 0.00207 0.00572
Re43 -0.00032 -0.00063 0.00642
Re44 -0.03377 0.00285 0.01702
Re45 -0.00923 -0.00152 0.00475
Re46 0.00241 0.00523 -0.00243
Re47 -0.00430 -0.00525 -0.00390
Re48 0.00332 -0.00410 -0.00530
Au1 0.00193 0.00110 0.00387
Au2 -0.01025 -0.02078 -0.00002
Au3 0.00044 0.00090 -0.00023
Au4 -0.00060 -0.00101 0.00039
Au5 -0.00187 -0.00098 0.00004
Au6 -0.02836 0.01694 0.02254
Au7 0.00129 0.00076 -0.00057
Au8 -0.00149 -0.00071 0.00061

Re7 moved by 0.00393 0.00635 -0.01301
Co1 -0.00012 -0.00021 -0.00164
Co2 -0.00113 0.00077 -0.00128
Co3 -0.00006 0.00017 0.00285
Co4 -0.01189 0.01179 -0.01780
Co5 0.00039 -0.00016 0.00290
Co6 0.01222 0.01689 -0.00288
Co7 0.00188 -0.00049 0.00327
Co8 -0.00064 -0.00063 -0.00151
Re1 0.00843 0.01202 -0.02678
Re2 0.00209 -0.00012 0.00165
Re3 0.00179 -0.00195 0.00065
Re4 0.01637 0.02210 -0.03602
Re5 -0.01521 -0.02310 -0.03886
Re6 -0.00251 0.00233 -0.00900
Re7 -0.09613 -0.08561 0.24920
Re8 -0.00743 0.01998 -0.00684
Re9 -0.00572 0.00302 -0.00460
Re10 0.00209 0.00406 -0.00338
Re11 0.00061 0.00157 -0.00179
Re12 0.00501 0.00065 0.00008
Re13 -0.00103 0.00243 0.00127
Re14 0.00005 0.00415 0.00017
Re15 -0.00258 -0.00208 0.00284
Re16 -0.00263 0.00456 -0.00394
Re17 -0.00065 -0.00677 -0.00183
Re18 0.00387 -0.00082 -0.00236
Re19 0.00287 -0.00127 0.00122
Re20 0.00250 0.00564 0.00173
Re21 -0.00129 -0.00187 0.00263
Re22 0.00061 0.00448 -0.00154
Re23 -0.00459 -0.00211 -0.00196
Re24 0.00021 -0.00171 0.00092
Re25 -0.00174 -0.00309 -0.00992
Re26 0.00307 0.00334 -0.00113
Re27 -0.00104 -0.00358 0.00133
Re28 0.00136 0.00366 -0.00477
Re29 -0.00080 -0.00206 -0.00413
Re30 -0.00097 0.00262 -0.00233
Re31 0.00140 0.00326 -0.00127
Re32 0.00302 0.00341 0.00128
Re33 -0.00019 -0.00333 0.00337
Re34 0.00744 0.01030 -0.02376
Re35 0.00000 -0.00196 -0.00828
Re36 -0.00062 -0.00344 0.00070
Re37 -0.00003 0.00066 0.00115
Re38 -0.00106 0.00171 0.00236
Re39 -0.00191 0.00034 0.00097
Re40 0.00479 -0.00078 -0.00477
Re41 -0.00727 -0.00065 -0.00285
Re42 0.00557 -0.00334 -0.01140
Re43 -0.00161 0.00044 0.00032
Re44 0.03573 0.00562 -0.01103
Re45 0.00615 -0.00560 -0.00158
Re46 0.00299 0.00103 -0.00171
Re47 0.00066 -0.00307 -0.00183
Re48 -0.00151 0.00437 -0.00131
Au1 0.00101 -0.00029 -0.00296
Au2 0.01473 0.02014 -0.00088
Au3 -0.00006 0.00002 0.00123
Au4 0.00020 0.00017 -0.00138
Au5 -0.00099 0.00021 -0.00071
Au6 0.02419 -0.01773 -0.02205
Au7 0.00086 0.00009 0.00128
Au8 -0.00076 -0.00021 -0.00128

Re8 moved by 0.01500 0.00000 0.00000
Co1 0.00521 0.00604 -0.00796
Co2 -0.00123 0.00021 -0.00274
Co3 0.00395 -0.00226 -0.00243
Co4 0.00026 0.00154 -0.00138
Co5 0.00011 -0.00079 0.00126
Co6 0.00085 -0.00184 0.00178
Co7 0.00168 -0.00043 0.00121
Co8 -0.00119 -0.00304 -0.00248
Re1 0.00278 -0.00176 -0.00080
Re2 0.00354 0.00765 0.01237
Re3 -0.00263 -0.00416 0.00444
Re4 0.01943 0.00711 -0.02615
Re5 -0.00354 -0.00323 -0.00489
Re6 0.00566 0.01001 0.01820
Re7 -0.00718 0.00564 0.01553
Re8 -0.28319 -0.01891 -0.02036
Re9 0.01638 0.01354 0.00267
Re10 0.00545 0.00278 0.00021
Re11 -0.00032 -0.00360 -0.00111
Re12 0.00049 0.00311 -0.00304
Re13 -0.00051 0.00040 0.00522
Re14 0.00170 0.00340 0.00478
Re15 -0.00261 -0.00178 0.00258
Re16 0.03384 -0.02173 0.03331
Re17 0.00507 0.00291 -0.00425
Re18 0.01601 -0.00525 -0.00020
Re19 0.04586 0.00943 -0.02011
Re20 0.01690 -0.00219 0.00234
Re21 0.01580 -0.00843 0.00888
Re22 0.00276 0.00347 -0.00127
Re23 -0.00128 -0.00491 -0.00245
Re24 -0.00066 0.00057 -0.00370
Re25 0.00283 0.00082 0.00424
Re26 0.00240 0.00597 -0.00012
Re27 -0.00259 -0.00201 0.00304
Re28 -0.00212 0.00669 -0.00358
Re29 -0.00738 0.00512 -0.00764
Re30 0.00744 -0.00281 -0.00324
Re31 -0.00292 0.00512 0.00078
Re32 0.01344 0.01440 0.00067
Re33 0.01337 -0.00335 0.00298
Re34 0.00332 0.00269 -0.00182
Re35 -0.00264 -0.00686 0.00076
Re36 0.00290 -0.00133 -0.00605
Re37 0.00171 0.00062 0.00617
Re38 0.00179 0.00273 0.00423
Re39 -0.00355 -0.00267 0.00385
Re40 -0.00262 0.00929 -0.00500
Re41 -0.01650 0.00404 -0.00271
Re42 0.01103 -0.01899 -0.00373
Re43 -0.00597 0.00386 0.00486
Re44 0.01429 -0.00353 0.00310
Re45 0.00733 -0.01580 -0.00138
Re46 0.00548 0.00407 -0.00465
Re47 -0.00071 -0.00803 -0.00710
Re48 -0.00059 0.00188 -0.00595
Au1 0.00222 0.00075 -0.00016
Au2 0.05677 -0.00008 0.01764
Au3 0.00073 0.00008 0.00117
Au4 0.00030 -0.00304 -0.00013
Au5 0.00001 0.00062 0.00134
Au6 0.00023 0.00589 -0.01070
Au7 0.00135 0.00042 0.00083
Au8 -0.00071 -0.00004 -0.00110

Re8 moved by -0.01500 0.00000 0.00000
Co1 -0.00535 -0.00446 0.00558
Co2 0.00026 0.00145 -0.00057
Co3 -0.00336 0.00137 0.00572
Co4 -0.00055 -0.00097 -0.00194
Co5 0.00000 -0.00084 0.00131
Co6 0.00009 0.00004 0.00149
Co7 0.00071 0.00018 0.00169
Co8 -0.00122 0.00326 -0.00047
Re1 -0.00135 -0.00043 0.00502
Re2 0.00094 -0.00209 -0.00313
Re3 -0.00093 -0.00383 0.00270
Re4 -0.01698 -0.00047 0.02106
Re5 -0.00094 -0.00246 -0.00435
Re6 -0.00735 -0.01249 -0.02467
Re7 0.00522 -0.00170 -0.00806
Re8 0.28845 0.02381 0.02845
Re9 -0.01953 -0.01800 0.00114
Re10 -0.00207 0.00303 -0.00399
Re11 -0.00327 -0.00229 -0.00200
Re12 0.00108 -0.00242 -0.00077
Re13 -0.00349 0.00289 -0.00040
Re14 0.00309 -0.00037 0.00279
Re15 0.00159 -0.00444 0.00577
Re16 -0.03079 0.02618 -0.03965
Re17 -0.00878 -0.00818 -0.00495
Re18 -0.01205 0.00204 -0.00457
Re19 -0.04162 -0.01014 0.02647
Re20 -0.01088 0.00936 0.00234
Re21 -0.02104 0.00206 -0.00464
Re22 0.00021 0.00387 -0.00189
Re23 -0.00452 -0.00234 -0.00226
Re24 0.00050 0.00020 -0.00441
Re25 -0.00131 0.00189 0.00237
Re26 -0.00021 0.00120 0.00393
Re27 -0.00137 -0.00365 0.00331
Re28 0.00571 0.00120 -0.00358
Re29 0.00514 -0.01232 0.00381
Re30 -0.00905 0.00501 -0.00087
Re31 0.00120 -0.00587 0.00290
Re32 -0.01001 -0.00858 0.00240
Re33 -0.01704 -0.00539 0.00176
Re34 -0.00018 0.00562 -0.00303
Re35 -0.00231 0.00145 -0.00892
Re36 -0.00146 -0.00207 -0.00174
Re37 -0.00124 0.00097 -0.00026
Re38 0.00246 0.00266 0.00521
Re39 -0.00033 -0.00294 0.00372
Re40 0.00662 -0.00378 -0.00261
Re41 0.01189 -0.00712 -0.00486
Re42 -0.01164 0.01767 -0.00214
Re43 0.00412 -0.00403 0.00187
Re44 -0.01100 0.01200 0.00265
Re45 -0.01038 0.00852 0.00457
Re46 -0.00015 0.00232 0.00046
Re47 -0.00302 -0.00022 0.00138
Re48 0.00263 -0.00180 -0.00078
Au1 0.00071 0.00002 0.00090
Au2 -0.05617 0.00013 -0.02008
Au3 -0.00033 0.00082 -0.00008
Au4 -0.00068 0.00211 -0.00090
Au5 -0.00291 -0.00136 -0.00204
Au6 -0.00518 -0.00586 0.01154
Au7 0.00077 0.00046 -0.00009
Au8 -0.00140 -0.00086 0.00036

Re8 moved by -0.00661 0.01346 0.00000
Co1 0.00217 0.00819 -0.00794
Co2 -0.00054 0.00095 -0.00217
Co3 -0.00877 0.02326 0.00903
Co4 -0.00197 -0.00120 -0.00207
Co5 -0.00028 -0.00098 0.00153
Co6 0.00018 -0.00023 0.00219
Co7 0.00101 0.00019 0.00217
Co8 -0.00048 0.00151 -0.00074
Re1 -0.00102 0.00036 0.00417
Re2 0.00649 0.00666 0.01033
Re3 -0.00133 -0.00432 0.00409
Re4 -0.01945 0.01020 0.02195
Re5 -0.00041 0.00470 -0.00232
Re6 0.00311 0.00464 0.01488
Re7 -0.00224 0.02209 -0.01114
Re8 0.10901 -0.19635 0.01360
Re9 0.00449 0.01848 -0.00067
Re10 0.00057 0.00339 -0.00270
Re11 -0.00348 -0.00248 -0.00231
Re12 0.00321 0.00133 -0.00203
Re13 -0.00367 0.00358 -0.00121
Re14 0.00251 0.00081 0.00325
Re15 0.00045 -0.00505 0.00520
Re16 -0.02075 0.02588 -0.04089
Re17 0.00005 -0.00406 -0.00314
Re18 -0.01787 0.00147 -0.00344
Re19 -0.00715 -0.00749 0.01888
Re20 -0.00802 0.01317 0.00419
Re21 -0.01662 -0.00029 -0.00218
Re22 -0.00129 0.00636 -0.00091
Re23 -0.00453 -0.00311 -0.00256
Re24 0.00138 -0.00036 -0.00661
Re25 -0.00008 0.00260 0.00598
Re26 0.00356 0.00564 0.00067
Re27 -0.00168 -0.00292 0.00239
Re28 0.00967 0.00307 -0.00547
Re29 0.00889 -0.01345 -0.00006
Re30 -0.00879 0.00712 -0.00343
Re31 0.00462 -0.00464 0.00320
Re32 0.00672 0.01842 0.00289
Re33 -0.00648 0.00978 0.00295
Re34 0.00003 0.00727 -0.00459
Re35 -0.00618 -0.00288 -0.00960
Re36 0.00233 -0.00005 -0.00234
Re37 -0.00174 0.00240 0.00322
Re38 0.00430 0.00279 0.00638
Re39 0.00021 -0.00426 0.00328
Re40 0.00615 -0.00037 -0.00471
Re41 0.00901 -0.00287 -0.00920
Re42 -0.00911 0.01103 -0.00140
Re43 0.00282 -0.00009 0.00243
Re44 -0.00744 0.01459 0.00441
Re45 -0.01430 0.01062 0.00498
Re46 0.00168 0.00350 -0.00154
Re47 -0.00517 -0.00558 0.00044
Re48 0.00010 -0.00065 -0.00095
Au1 0.00124 0.00049 0.00044
Au2 -0.01415 -0.00152 -0.00777
Au3 0.00007 0.00168 -0.00004
Au4 -0.00039 0.00097 -0.00142
Au5 -0.00114 0.00136 0.00094
Au6 0.00178 0.00533 -0.01245
Au7 0.00119 0.00023 0.00011
Au8 -0.00251 -0.00093 -0.00018

Re8 moved by 0.00661 -0.01346 0.00000
Co1 -0.00227 -0.00653 0.00547
Co2 -0.00046 0.00072 -0.00113
Co3 0.00984 -0.02531 -0.00629
Co4 0.00158 0.00175 -0.00131
Co5 0.00038 -0.00063 0.00103
Co6 0.00080 -0.00153 0.00104
Co7 0.00136 -0.00050 0.00074
Co8 -0.00199 -0.00117 -0.00210
Re1 0.00253 -0.00264 -0.00005
Re2 -0.00206 -0.00103 -0.00100
Re3 -0.00227 -0.00367 0.00306
Re4 0.02161 -0.00357 -0.02680
Re5 -0.00415 -0.00993 -0.00683
Re6 -0.00458 -0.00707 -0.02130
Re7 -0.00061 -0.01604 0.01791
Re8 -0.10465 0.20087 -0.00641
Re9 -0.00735 -0.02325 0.00456
Re10 0.00298 0.00244 -0.00104
Re11 -0.00005 -0.00346 -0.00081
Re12 -0.00160 -0.00065 -0.00180
Re13 -0.00022 -0.00032 0.00614
Re14 0.00218 0.00221 0.00436
Re15 -0.00151 -0.00116 0.00311
Re16 0.02410 -0.02096 0.03433
Re17 -0.00431 -0.00139 -0.00626
Re18 0.02195 -0.00474 -0.00133
Re19 0.00852 0.00676 -0.01117
Re20 0.01403 -0.00608 0.00045
Re21 0.01116 -0.00604 0.00618
Re22 0.00427 0.00084 -0.00228
Re23 -0.00121 -0.00418 -0.00213
Re24 -0.00153 0.00112 -0.00150
Re25 0.00167 0.00007 0.00076
Re26 -0.00136 0.00152 0.00314
Re27 -0.00230 -0.00268 0.00394
Re28 -0.00615 0.00496 -0.00167
Re29 -0.01105 0.00621 -0.00383
Re30 0.00721 -0.00492 -0.00061
Re31 -0.00620 0.00407 0.00056
Re32 -0.00317 -0.01256 0.00014
Re33 0.00279 -0.01882 0.00174
Re34 0.00310 0.00115 -0.00034
Re35 0.00114 -0.00271 0.00138
Re36 -0.00085 -0.00351 -0.00572
Re37 0.00230 -0.00086 0.00266
Re38 -0.00005 0.00271 0.00303
Re39 -0.00411 -0.00131 0.00433
Re40 -0.00231 0.00595 -0.00291
Re41 -0.01362 -0.00036 0.00164
Re42 0.00861 -0.01250 -0.00446
Re43 -0.00478 -0.00019 0.00426
Re44 0.01088 -0.00620 0.00127
Re45 0.01120 -0.01793 -0.00160
Re46 0.00355 0.00283 -0.00257
Re47 0.00156 -0.00259 -0.00623
Re48 0.00205 0.00067 -0.00587
Au1 0.00172 0.00029 0.00032
Au2 0.01849 0.00132 0.00662
Au3 0.00034 -0.00080 0.00109
Au4 -0.00004 -0.00182 0.00040
Au5 -0.00176 -0.00212 -0.00163
Au6 -0.00658 -0.00539 0.01328
Au7 0.00091 0.00065 0.00063
Au8 0.00035 0.00003 -0.00057

Re8 moved by -0.00393 -0.00635 0.01301
Co1 -0.00792 -0.01255 0.02128
Co2 -0.00042 0.00098 -0.00090
Co3 -0.00213 -0.00443 0.00876
Co4 0.00084 0.00040 -0.00096
Co5 0.00052 -0.00075 0.00091
Co6 0.00039 -0.00053 0.00100
Co7 0.00170 0.00044 0.00068
Co8 -0.00173 0.00144 -0.00058
Re1 -0.00092 -0.00182 0.00387
Re2 0.00487 0.00756 0.01851
Re3 -0.00128 -0.00312 0.00574
Re4 -0.02361 0.01527 0.02292
Re5 -0.00324 -0.00564 -0.00498
Re6 0.01009 0.01722 0.03333
Re7 0.00237 -0.00898 0.01582
Re8 0.06406 0.10407 -0.25572
Re9 -0.01051 -0.01649 0.00108
Re10 0.00240 0.00288 -0.00061
Re11 -0.00152 -0.00289 -0.00114
Re12 -0.00154 -0.00349 0.00062
Re13 -0.00104 -0.00051 0.00524
Re14 0.00222 0.00160 0.00419
Re15 -0.00071 -0.00160 0.00298
Re16 0.03252 -0.01859 0.03160
Re17 -0.00463 -0.00439 -0.00457
Re18 0.01216 -0.00339 -0.00417
Re19 -0.02336 -0.00382 0.01948
Re20 0.00186 0.00328 0.00180
Re21 -0.00956 -0.00121 0.00002
Re22 0.00130 0.00443 -0.00097
Re23 -0.00302 -0.00364 -0.00227
Re24 -0.00066 0.00000 -0.00422
Re25 0.00126 0.00120 0.00525
Re26 -0.00172 -0.00049 0.01003
Re27 -0.00162 -0.00204 0.00711
Re28 0.00101 0.00501 -0.00215
Re29 -0.00778 -0.00422 -0.00137
Re30 -0.00090 -0.00039 0.00158
Re31 -0.00150 -0.00159 0.00148
Re32 -0.00606 -0.00999 0.00324
Re33 -0.00950 -0.01545 0.00334
Re34 0.00313 0.00163 -0.00031
Re35 0.00343 -0.00397 -0.00384
Re36 0.00005 -0.00280 0.00053
Re37 0.00031 0.00081 0.00453
Re38 0.00234 0.00271 0.00531
Re39 -0.00100 -0.00277 0.00314
Re40 0.00275 0.00345 -0.00225
Re41 -0.00029 -0.00951 -0.00307
Re42 -0.00591 0.00720 -0.00491
Re43 -0.00186 -0.00143 0.00336
Re44 0.00231 0.00229 0.00401
Re45 0.00221 -0.00749 -0.00048
Re46 -0.00132 0.00289 0.00043
Re47 -0.00551 0.00211 -0.00244
Re48 0.00202 -0.00127 -0.00340
Au1 0.00187 0.00113 0.00084
Au2 0.00200 -0.00024 -0.00084
Au3 0.00084 0.00051 0.00159
Au4 0.00090 -0.00239 -0.00041
Au5 -0.00141 -0.00045 -0.00119
Au6 -0.01812 -0.02611 0.05259
Au7 0.00087 0.00045 0.00030
Au8 -0.00232 -0.00055 -0.00072

Re8 moved by 0.00393 0.00635 -0.01301
Co1 0.00728 0.01344 -0.02215
Co2 -0.00054 0.00071 -0.00233
Co3 0.00249 0.00381 -0.00561
Co4 -0.00118 0.00019 -0.00239
Co5 -0.00040 -0.00091 0.00162
Co6 0.00056 -0.00114 0.00226
Co7 0.00075 -0.00068 0.00225
Co8 -0.00067 -0.00118 -0.00235
Re1 0.00231 -0.00044 0.00041
Re2 -0.00041 -0.00195 -0.00950
Re3 -0.00229 -0.00489 0.00146
Re4 0.02687 -0.00898 -0.02863
Re5 -0.00123 -0.00010 -0.00430
Re6 -0.01133 -0.01920 -0.03881
Re7 -0.00437 0.01320 -0.00851
Re8 -0.06154 -0.10190 0.26606
Re9 0.00759 0.01174 0.00254
Re10 0.00114 0.00290 -0.00316
Re11 -0.00204 -0.00300 -0.00193
Re12 0.00317 0.00431 -0.00441
Re13 -0.00284 0.00372 -0.00026
Re14 0.00254 0.00141 0.00337
Re15 -0.00030 -0.00460 0.00534
Re16 -0.03020 0.02435 -0.03924
Re17 0.00031 -0.00110 -0.00489
Re18 -0.00801 0.00005 -0.00058
Re19 0.02460 0.00319 -0.01186
Re20 0.00383 0.00403 0.00289
Re21 0.00446 -0.00522 0.00413
Re22 0.00162 0.00289 -0.00223
Re23 -0.00271 -0.00361 -0.00238
Re24 0.00058 0.00076 -0.00386
Re25 0.00026 0.00148 0.00144
Re26 0.00392 0.00768 -0.00613
Re27 -0.00236 -0.00357 -0.00112
Re28 0.00258 0.00308 -0.00501
Re29 0.00531 -0.00284 -0.00265
Re30 -0.00072 0.00243 -0.00532
Re31 0.00000 0.00102 0.00224
Re32 0.00959 0.01587 -0.00020
Re33 0.00581 0.00642 0.00114
Re34 -0.00003 0.00683 -0.00463
Re35 -0.00857 -0.00147 -0.00427
Re36 0.00153 -0.00082 -0.00856
Re37 0.00021 0.00069 0.00139
Re38 0.00186 0.00272 0.00409
Re39 -0.00291 -0.00280 0.00446
Re40 0.00119 0.00219 -0.00537
Re41 -0.00418 0.00622 -0.00458
Re42 0.00523 -0.00852 -0.00095
Re43 -0.00010 0.00133 0.00339
Re44 0.00146 0.00581 0.00165
Re45 -0.00532 0.00027 0.00370
Re46 0.00674 0.00344 -0.00462
Re47 0.00194 -0.01048 -0.00319
Re48 -0.00002 0.00138 -0.00336
Au1 0.00105 -0.00032 -0.00005
Au2 0.00278 0.00028 -0.00012
Au3 -0.00042 0.00036 -0.00048
Au4 -0.00127 0.00145 -0.00063
Au5 -0.00151 -0.00030 0.00050
Au6 0.01448 0.02826 -0.05609
Au7 0.00123 0.00043 0.00041
Au8 0.00019 -0.00034 -0.00001

Re9 moved by 0.01500 0.00000 0.00000
Co1 0.00126 0.00126 -0.00270
Co2 -0.00019 0.00116 -0.00135
Co3 0.00022 -0.00029 0.00067
Co4 0.00018 -0.00337 -0.00044
Co5 -0.00014 -0.00101 0.00096
Co6 0.00225 -0.00187 0.00506
Co7 0.02752 0.00370 -0.00603
Co8 -0.00065 0.00153 -0.00231
Re1 0.00193 -0.00207 -0.00041
Re2 0.00155 0.00302 0.00441
Re3 -0.00048 0.00137 -0.00129
Re4 0.00382 0.00868 -0.00589
Re5 0.01452 -0.01839 -0.03320
Re6 0.00727 -0.00041 -0.01580
Re7 0.03250 0.01376 0.02430
Re8 0.02020 0.01755 0.00663
Re9 -0.23639 -0.02140 -0.01446
Re10 0.00256 0.00175 -0.00112
Re11 -0.00042 -0.00276 -0.00092
Re12 0.00320 0.00073 -0.00676
Re13 0.00061 0.00053 0.00228
Re14 0.00066 0.00121 0.00411
Re15 -0.00140 -0.00419 0.00475
Re16 -0.00282 0.00522 -0.00488
Re17 0.01784 -0.00294 0.02508
Re18 0.01345 -0.01768 -0.00240
Re19 -0.00299 -0.00757 -0.00794
Re20 0.01185 -0.00620 0.00506
Re21 0.01097 -0.00949 -0.00018
Re22 0.00262 0.00272 -0.00162
Re23 0.00115 -0.00493 -0.00362
Re24 0.00003 -0.00014 -0.00627
Re25 0.00230 0.00135 0.00243
Re26 0.00092 0.00377 0.00188
Re27 -0.00119 -0.00014 0.00471
Re28 -0.01115 0.01056 -0.00407
Re29 -0.00509 0.00270 -0.00110
Re30 0.00848 -0.00235 -0.00170
Re31 -0.00601 0.00419 0.00132
Re32 0.01814 0.00313 0.00322
Re33 0.01018 0.00701 0.00133
Re34 0.00288 0.00058 0.00150
Re35 0.00122 -0.00230 -0.00202
Re36 0.00070 0.00060 -0.00317
Re37 0.00261 -0.00012 0.00523
Re38 0.00001 0.00412 0.00516
Re39 -0.00297 -0.00112 0.00285
Re40 -0.00539 0.01107 0.00039
Re41 -0.00531 0.00132 -0.00338
Re42 0.01411 -0.00338 -0.00437
Re43 -0.00260 0.00383 0.00431
Re44 0.01989 -0.00324 -0.00138
Re45 0.01218 -0.01099 0.00143
Re46 0.00272 -0.00031 -0.00584
Re47 -0.00095 -0.00537 -0.00346
Re48 0.00016 0.00180 -0.00169
Au1 0.00195 0.00028 0.00007
Au2 0.00386 0.00040 -0.00030
Au3 0.00110 0.00085 0.00102
Au4 -0.00007 -0.00255 -0.00041
Au5 0.00248 0.00664 0.01607
Au6 0.00118 0.00776 0.01558
Au7 0.00091 0.00026 0.00059
Au8 0.00005 0.00018 0.00007

Re9 moved by -0.01500 0.00000 0.00000
Co1 -0.00140 0.00036 0.00021
Co2 -0.00076 0.00062 -0.00196
Co3 0.00011 -0.00025 0.00264
Co4 -0.00048 0.00399 -0.00291
Co5 0.00022 -0.00064 0.00161
Co6 -0.00156 0.00032 -0.00181
Co7 -0.02344 -0.00397 0.00845
Co8 -0.00179 -0.00124 -0.00056
Re1 -0.00042 -0.00019 0.00455
Re2 0.00296 0.00266 0.00484
Re3 -0.00314 -0.00939 0.00855
Re4 -0.00034 -0.00320 -0.00025
Re5 -0.02066 0.01407 0.02563
Re6 -0.00885 -0.00232 0.00932
Re7 -0.03794 -0.01029 -0.01805
Re8 -0.01571 -0.01327 0.00160
Re9 0.23478 0.01662 0.01723
Re10 0.00100 0.00403 -0.00264
Re11 -0.00315 -0.00316 -0.00216
Re12 -0.00153 0.00017 0.00264
Re13 -0.00450 0.00269 0.00251
Re14 0.00409 0.00183 0.00344
Re15 0.00033 -0.00195 0.00363
Re16 0.00386 0.00097 -0.00352
Re17 -0.02038 -0.00372 -0.03307
Re18 -0.00948 0.01423 -0.00240
Re19 0.00358 0.00585 0.01572
Re20 -0.00608 0.01349 -0.00037
Re21 -0.01596 0.00308 0.00424
Re22 0.00035 0.00461 -0.00156
Re23 -0.00677 -0.00231 -0.00106
Re24 0.00000 0.00081 -0.00187
Re25 -0.00064 0.00131 0.00424
Re26 0.00127 0.00346 0.00207
Re27 -0.00277 -0.00544 0.00155
Re28 0.01471 -0.00252 -0.00304
Re29 0.00279 -0.00985 -0.00282
Re30 -0.00996 0.00465 -0.00239
Re31 0.00438 -0.00481 0.00237
Re32 -0.01401 0.00350 -0.00018
Re33 -0.01317 -0.01534 0.00350
Re34 0.00030 0.00790 -0.00640
Re35 -0.00629 -0.00331 -0.00624
Re36 0.00098 -0.00410 -0.00462
Re37 -0.00212 0.00165 0.00076
Re38 0.00420 0.00131 0.00423
Re39 -0.00096 -0.00450 0.00477
Re40 0.00937 -0.00555 -0.00800
Re41 0.00058 -0.00426 -0.00423
Re42 -0.01462 0.00182 -0.00149
Re43 0.00071 -0.00390 0.00237
Re44 -0.01633 0.01155 0.00733
Re45 -0.01538 0.00375 0.00177
Re46 0.00256 0.00653 0.00170
Re47 -0.00280 -0.00282 -0.00227
Re48 0.00183 -0.00166 -0.00510
Au1 0.00097 0.00047 0.00069
Au2 0.00100 -0.00035 -0.00061
Au3 -0.00069 0.00002 0.00001
Au4 -0.00031 0.00171 -0.00064
Au5 -0.00554 -0.00737 -0.01652
Au6 -0.00601 -0.00794 -0.01478
Au7 0.00118 0.00061 0.00016
Au8 -0.00220 -0.00102 -0.00081

Re9 moved by -0.00661 0.01346 0.00000
Co1 -0.00041 0.00176 -0.00248
Co2 0.00009 0.00105 -0.00165
Co3 -0.00028 0.00019 0.00135
Co4 0.00034 0.00185 -0.00253
Co5 -0.00008 -0.00089 0.00151
Co6 -0.00708 0.02311 -0.00513
Co7 -0.00164 0.00067 0.00636
Co8 -0.00401 -0.00139 -0.00047
Re1 -0.00144 0.00107 0.00170
Re2 0.00239 0.00250 0.00497
Re3 0.00259 -0.00009 -0.00188
Re4 0.00532 0.00051 -0.00345
Re5 -0.01151 0.01707 0.02766
Re6 -0.00319 0.00646 -0.01540
Re7 -0.00508 -0.00483 -0.00893
Re8 0.00830 0.02324 0.00626
Re9 0.08520 -0.21721 -0.01829
Re10 0.00038 0.00318 -0.00176
Re11 -0.00477 -0.00031 -0.00301
Re12 -0.00068 0.00307 -0.00676
Re13 -0.00297 0.00267 -0.00067
Re14 0.00438 0.00022 0.00421
Re15 0.00128 -0.00300 0.00314
Re16 0.00561 0.00779 -0.00476
Re17 -0.02267 0.00639 -0.03090
Re18 -0.00747 0.00993 -0.00360
Re19 -0.00615 0.03333 0.02188
Re20 -0.01071 0.01558 -0.00098
Re21 -0.01399 0.00686 0.00196
Re22 0.00014 0.00369 -0.00146
Re23 -0.00348 -0.00235 -0.00168
Re24 0.00182 0.00006 -0.00261
Re25 -0.00047 0.00278 0.00577
Re26 0.00179 0.00282 0.00260
Re27 -0.00003 -0.00049 0.00474
Re28 0.01143 0.00093 -0.00055
Re29 0.00277 -0.00548 -0.00192
Re30 -0.00748 0.00810 -0.00191
Re31 0.00288 -0.00020 0.00236
Re32 -0.00512 0.01791 0.00408
Re33 0.00355 0.01137 0.00118
Re34 -0.00084 0.00291 -0.00574
Re35 -0.00425 -0.00257 -0.00485
Re36 0.00268 -0.00102 -0.00403
Re37 -0.00085 0.00181 0.00241
Re38 0.00265 0.00130 0.00502
Re39 -0.00203 -0.00386 0.00441
Re40 0.01409 -0.00621 -0.00496
Re41 0.00531 -0.00319 -0.00170
Re42 -0.02127 0.00255 -0.00288
Re43 0.00455 -0.00322 0.00237
Re44 -0.01188 0.00798 0.00564
Re45 -0.01232 0.00643 -0.00059
Re46 -0.00063 0.00261 0.00223
Re47 -0.00285 -0.00049 -0.00052
Re48 0.00013 -0.00027 -0.00510
Au1 0.00150 0.00148 0.00076
Au2 0.00238 0.00061 -0.00134
Au3 -0.00011 0.00080 0.00004
Au4 0.00016 0.00070 -0.00017
Au5 0.00356 0.00607 0.01538
Au6 0.00269 0.00645 0.01497
Au7 0.00088 0.00053 0.00000
Au8 -0.00310 -0.00133 -0.00037

Re9 moved by 0.00661 -0.01346 0.00000
Co1 0.00030 -0.00015 -0.00004
Co2 -0.00100 0.00069 -0.00166
Co3 0.00060 -0.00081 0.00194
Co4 -0.00058 -0.00133 -0.00075
Co5 0.00018 -0.00076 0.00105
Co6 0.00730 -0.02335 0.00792
Co7 0.00430 -0.00110 -0.00342
Co8 0.00166 0.00169 -0.00247
Re1 0.00288 -0.00331 0.00235
Re2 0.00212 0.00317 0.00428
Re3 -0.00614 -0.00797 0.00912
Re4 -0.00132 0.00510 -0.00286
Re5 0.00516 -0.02171 -0.03536
Re6 0.00162 -0.00919 0.00894
Re7 0.00234 0.00834 0.01626
Re8 -0.00417 -0.01880 0.00198
Re9 -0.08843 0.21355 0.02096
Re10 0.00312 0.00262 -0.00199
Re11 0.00116 -0.00550 -0.00009
Re12 0.00233 -0.00216 0.00266
Re13 -0.00097 0.00061 0.00550
Re14 0.00039 0.00282 0.00338
Re15 -0.00234 -0.00325 0.00521
Re16 -0.00450 -0.00208 -0.00343
Re17 0.02024 -0.01274 0.02304
Re18 0.01137 -0.01330 -0.00118
Re19 0.00780 -0.03740 -0.01519
Re20 0.01661 -0.00837 0.00591
Re21 0.00887 -0.01338 0.00215
Re22 0.00278 0.00368 -0.00173
Re23 -0.00229 -0.00492 -0.00297
Re24 -0.00187 0.00068 -0.00551
Re25 0.00202 -0.00011 0.00098
Re26 0.00043 0.00440 0.00135
Re27 -0.00391 -0.00513 0.00153
Re28 -0.00795 0.00715 -0.00655
Re29 -0.00491 -0.00166 -0.00205
Re30 0.00602 -0.00579 -0.00218
Re31 -0.00446 -0.00029 0.00128
Re32 0.00906 -0.01115 -0.00103
Re33 -0.00664 -0.01971 0.00365
Re34 0.00389 0.00542 0.00089
Re35 -0.00071 -0.00297 -0.00332
Re36 -0.00103 -0.00248 -0.00379
Re37 0.00130 -0.00020 0.00348
Re38 0.00159 0.00412 0.00436
Re39 -0.00181 -0.00173 0.00323
Re40 -0.01015 0.01178 -0.00267
Re41 -0.00995 0.00010 -0.00588
Re42 0.02058 -0.00406 -0.00299
Re43 -0.00652 0.00305 0.00434
Re44 0.01558 0.00027 0.00009
Re45 0.00910 -0.01348 0.00372
Re46 0.00600 0.00380 -0.00637
Re47 -0.00090 -0.00783 -0.00529
Re48 0.00177 0.00045 -0.00172
Au1 0.00142 -0.00069 -0.00005
Au2 0.00257 -0.00050 0.00049
Au3 0.00050 0.00006 0.00104
Au4 -0.00051 -0.00160 -0.00086
Au5 -0.00641 -0.00695 -0.01586
Au6 -0.00773 -0.00649 -0.01415
Au7 0.00122 0.00033 0.00074
Au8 0.00105 0.00050 -0.00038

Re9 moved by -0.00393 -0.00635 0.01301
Co1 -0.00171 -0.00134 -0.00042
Co2 -0.00066 0.00097 -0.00144
Co3 0.00035 -0.00059 0.00233
Co4 -0.00071 0.00079 -0.00154
Co5 0.00026 -0.00087 0.00099
Co6 0.00772 -0.01658 0.01275
Co7 -0.01608 0.00036 0.01264
Co8 -0.00039 0.00011 -0.00103
Re1 0.00211 -0.00286 0.00644
Re2 0.00189 0.00129 0.00778
Re3 -0.01058 -0.01860 0.02927
Re4 -0.00297 0.00117 0.00107
Re5 -0.02997 0.01221 0.02191
Re6 -0.01327 -0.02156 0.04397
Re7 -0.00713 0.00324 0.01090
Re8 -0.00863 -0.01718 0.00017
Re9 0.05486 0.08282 -0.26836
Re10 0.00268 0.00376 -0.00219
Re11 -0.00010 -0.00607 0.00024
Re12 -0.00178 -0.00388 0.01518
Re13 -0.00370 0.00206 0.00629
Re14 0.00070 0.00225 0.00283
Re15 -0.00188 -0.00279 0.00560
Re16 -0.00031 -0.00213 -0.00063
Re17 0.02301 -0.02063 0.02168
Re18 0.00619 -0.00418 -0.00403
Re19 0.00353 -0.00545 0.01151
Re20 0.00282 0.00424 0.00118
Re21 -0.00377 -0.00635 0.00336
Re22 0.00173 0.00470 -0.00195
Re23 -0.00682 -0.00383 -0.00057
Re24 -0.00052 0.00151 -0.00414
Re25 -0.00040 0.00274 0.00481
Re26 0.00049 0.00322 0.00588
Re27 -0.00191 -0.00347 0.00797
Re28 0.00111 0.00854 -0.00556
Re29 -0.00188 -0.00691 -0.00227
Re30 -0.00012 0.00179 -0.00122
Re31 0.00161 -0.00321 0.00225
Re32 -0.00224 -0.00392 -0.00121
Re33 -0.00876 -0.01399 0.00588
Re34 0.00628 0.00254 -0.00220
Re35 -0.00163 -0.00301 -0.00286
Re36 0.00036 -0.00209 -0.00205
Re37 0.00194 0.00022 0.00437
Re38 0.00324 0.00167 0.00373
Re39 -0.00121 -0.00365 0.00483
Re40 0.00534 0.00456 -0.00621
Re41 -0.00570 -0.00327 -0.00444
Re42 -0.00321 0.00077 -0.00394
Re43 -0.00389 0.00145 0.00378
Re44 0.00256 0.00390 0.00119
Re45 -0.00394 -0.00656 0.00290
Re46 -0.00081 0.00644 -0.00192
Re47 -0.00301 -0.00234 -0.00171
Re48 0.00193 0.00012 -0.00365
Au1 0.00045 -0.00090 0.00068
Au2 0.00187 -0.00079 -0.00013
Au3 -0.00046 -0.00087 0.00079
Au4 -0.00104 0.00128 -0.00122
Au5 0.00486 0.01045 0.02520
Au6 0.00942 0.01868 0.03517
Au7 0.00124 0.00049 0.00053
Au8 0.00066 -0.00047 -0.00114

Re9 moved by 0.00393 0.00635 -0.01301
Co1 0.00147 0.00278 -0.00217
Co2 -0.00025 0.00083 -0.00183
Co3 -0.00004 -0.00001 0.00099
Co4 0.00044 -0.00032 -0.00175
Co5 -0.00015 -0.00080 0.00156
Co6 -0.00699 0.01525 -0.00955
Co7 0.01888 -0.00072 -0.00977
Co8 -0.00211 0.00015 -0.00185
Re1 -0.00066 0.00066 -0.00238
Re2 0.00259 0.00435 0.00164
Re3 0.00718 0.01086 -0.02271
Re4 0.00650 0.00439 -0.00726
Re5 0.02417 -0.01710 -0.03044
Re6 0.01034 0.01663 -0.04543
Re7 0.00521 0.00033 -0.00316
Re8 0.01281 0.02153 0.00777
Re9 -0.05725 -0.08679 0.26847
Re10 0.00080 0.00208 -0.00158
Re11 -0.00353 0.00031 -0.00344
Re12 0.00411 0.00583 -0.02095
Re13 -0.00016 0.00124 -0.00152
Re14 0.00412 0.00077 0.00473
Re15 0.00084 -0.00350 0.00278
Re16 0.00153 0.00789 -0.00762
Re17 -0.02607 0.01432 -0.03033
Re18 -0.00219 0.00084 -0.00073
Re19 -0.00322 0.00448 -0.00339
Re20 0.00294 0.00301 0.00349
Re21 -0.00158 0.00018 0.00071
Re22 0.00127 0.00261 -0.00124
Re23 0.00125 -0.00339 -0.00423
Re24 0.00049 -0.00068 -0.00405
Re25 0.00191 0.00002 0.00190
Re26 0.00168 0.00390 -0.00240
Re27 -0.00204 -0.00213 -0.00159
Re28 0.00239 -0.00046 -0.00157
Re29 -0.00032 -0.00033 -0.00172
Re30 -0.00134 0.00048 -0.00275
Re31 -0.00322 0.00266 0.00145
Re32 0.00608 0.01028 0.00432
Re33 0.00578 0.00579 -0.00096
Re34 -0.00339 0.00587 -0.00259
Re35 -0.00340 -0.00252 -0.00533
Re36 0.00145 -0.00122 -0.00570
Re37 -0.00135 0.00129 0.00157
Re38 0.00092 0.00380 0.00567
Re39 -0.00276 -0.00196 0.00278
Re40 -0.00132 0.00100 -0.00138
Re41 0.00093 0.00021 -0.00318
Re42 0.00259 -0.00224 -0.00186
Re43 0.00197 -0.00160 0.00294
Re44 0.00112 0.00435 0.00451
Re45 0.00117 -0.00074 0.00022
Re46 0.00625 -0.00033 -0.00217
Re47 -0.00068 -0.00591 -0.00402
Re48 0.00009 0.00007 -0.00313
Au1 0.00244 0.00176 0.00018
Au2 0.00305 0.00083 -0.00072
Au3 0.00094 0.00176 0.00039
Au4 0.00066 -0.00210 0.00017
Au5 -0.00750 -0.01074 -0.02513
Au6 -0.01499 -0.01982 -0.03522
Au7 0.00086 0.00039 0.00020
Au8 -0.00270 -0.00035 0.00038

Re11 moved by 0.01500 0.00000 0.00000
Co1 0.00145 0.00073 -0.00139
Co2 0.02322 0.00452 0.00402
Co3 0.00146 -0.00390 -0.00006
Co4 0.00122 -0.00018 -0.00180
Co5 0.00127 -0.00038 0.00224
Co6 0.00387 0.00146 -0.00386
Co7 0.00259 0.00091 0.00246
Co8 -0.00028 -0.00145 -0.00527
Re1 0.00818 -0.00183 0.00974
Re2 -0.00430 0.01016 0.00036
Re3 0.01977 -0.00174 -0.02498
Re4 0.00126 0.00245 -0.00305
Re5 -0.00078 0.00002 -0.00671
Re6 0.00119 -0.00206 -0.00490
Re7 -0.00123 0.00425 0.00245
Re8 0.00400 0.00159 0.00426
Re9 -0.00042 -0.00552 0.00298
Re10 0.01810 0.00326 -0.00181
Re11 -0.24702 -0.01765 0.00158
Re12 -0.00086 -0.01131 0.01172
Re13 0.00986 -0.01569 0.00163
Re14 0.00343 0.00693 0.00428
Re15 -0.00495 0.00338 0.00199
Re16 -0.00155 0.00274 -0.00448
Re17 -0.00312 -0.00083 -0.00395
Re18 0.00396 -0.00227 0.00057
Re19 -0.00070 0.00116 0.00217
Re20 0.00316 0.00133 -0.00234
Re21 -0.00064 -0.00309 0.00081
Re22 0.01773 -0.00259 0.00132
Re23 0.01047 -0.00967 -0.00069
Re24 -0.00549 0.00417 -0.00308
Re25 0.00982 -0.00174 0.00360
Re26 -0.00158 0.00594 0.00184
Re27 -0.00602 -0.00067 0.00351
Re28 0.00061 0.00442 -0.00297
Re29 0.00067 0.00306 0.00503
Re30 0.00194 0.00017 -0.00251
Re31 0.00464 0.00179 0.00854
Re32 0.00241 0.00029 0.00685
Re33 0.00161 -0.00633 0.00414
Re34 0.01793 0.02878 -0.00198
Re35 0.00920 0.00853 -0.00408
Re36 -0.00073 0.00093 -0.00445
Re37 0.01537 -0.00209 0.00445
Re38 -0.01150 0.00982 0.00568
Re39 0.01382 -0.01771 0.03087
Re40 -0.00065 0.00392 -0.00405
Re41 -0.00376 -0.00165 -0.00413
Re42 0.00068 -0.00099 -0.00270
Re43 -0.00116 -0.00157 0.00544
Re44 0.00285 0.00338 0.00318
Re45 0.00194 -0.00269 -0.00082
Re46 0.01174 -0.00770 -0.00474
Re47 0.01253 -0.00962 -0.00292
Re48 0.04848 0.00860 -0.02345
Au1 0.00380 0.00623 -0.01219
Au2 0.00230 0.00053 -0.00005
Au3 0.00074 0.00138 0.00038
Au4 -0.00006 -0.00041 -0.00026
Au5 -0.00174 -0.00074 -0.00047
Au6 -0.00142 0.00024 0.00136
Au7 0.00152 -0.00211 0.00066
Au8 -0.00082 -0.00091 0.00000

Re11 moved by -0.01500 0.00000 0.00000
Co1 -0.00153 0.00093 -0.00118
Co2 -0.02234 -0.00277 -0.00681
Co3 -0.00110 0.00335 0.00341
Co4 -0.00153 0.00074 -0.00149
Co5 -0.00118 -0.00127 0.00028
Co6 -0.00289 -0.00322 0.00707
Co7 -0.00031 -0.00113 0.00040
Co8 -0.00235 0.00191 0.00234
Re1 -0.00682 -0.00038 -0.00590
Re2 0.00891 -0.00462 0.00883
Re3 -0.02177 -0.00749 0.03070
Re4 0.00274 0.00319 -0.00319
Re5 -0.00371 -0.00560 -0.00262
Re6 -0.00277 -0.00059 -0.00185
Re7 -0.00053 -0.00093 0.00534
Re8 0.00106 0.00396 0.00393
Re9 -0.00314 -0.00025 0.00077
Re10 -0.01404 0.00327 -0.00192
Re11 0.24559 0.01297 -0.00377
Re12 0.00314 0.01097 -0.01508
Re13 -0.01362 0.01886 0.00320
Re14 0.00095 -0.00404 0.00314
Re15 0.00381 -0.00950 0.00632
Re16 0.00257 0.00342 -0.00386
Re17 -0.00114 -0.00464 -0.00547
Re18 -0.00006 -0.00102 -0.00539
Re19 0.00074 -0.00187 0.00598
Re20 0.00267 0.00601 0.00714
Re21 -0.00468 -0.00322 0.00322
Re22 -0.01500 0.01004 -0.00477
Re23 -0.01590 0.00228 -0.00399
Re24 0.00539 -0.00342 -0.00495
Re25 -0.00824 0.00445 0.00311
Re26 0.00374 0.00130 0.00213
Re27 0.00215 -0.00488 0.00281
Re28 0.00295 0.00361 -0.00418
Re29 -0.00290 -0.01030 -0.00907
Re30 -0.00340 0.00204 -0.00153
Re31 -0.00593 -0.00217 -0.00443
Re32 0.00108 0.00555 -0.00372
Re33 -0.00461 -0.00205 0.00071
Re34 -0.01543 -0.02197 -0.00295
Re35 -0.01424 -0.01401 -0.00411
Re36 0.00260 -0.00433 -0.00319
Re37 -0.01495 0.00363 0.00139
Re38 0.01573 -0.00437 0.00374
Re39 -0.01927 0.01328 -0.02488
Re40 0.00456 0.00166 -0.00355
Re41 -0.00103 -0.00131 -0.00352
Re42 -0.00109 -0.00055 -0.00320
Re43 -0.00070 0.00138 0.00141
Re44 0.00088 0.00486 0.00254
Re45 -0.00496 -0.00475 0.00411
Re46 -0.00643 0.01401 0.00062
Re47 -0.01651 0.00145 -0.00280
Re48 -0.05064 -0.00850 0.01833
Au1 -0.00096 -0.00542 0.01270
Au2 0.00261 -0.00039 -0.00078
Au3 -0.00039 -0.00047 0.00067
Au4 -0.00034 -0.00048 -0.00077
Au5 -0.00121 -0.00004 -0.00025
Au6 -0.00351 -0.00025 -0.00050
Au7 0.00058 0.00303 0.00008
Au8 -0.00129 0.00004 -0.00077

Re11 moved by -0.00661 0.01346 0.00000
Co1 -0.00076 0.00128 -0.00145
Co2 -0.00187 0.00096 -0.00412
Co3 0.00075 0.00091 0.00284
Co4 -0.00014 0.00080 -0.00056
Co5 -0.00008 0.00024 0.00243
Co6 0.00149 0.00294 -0.00428
Co7 -0.00317 -0.00075 -0.00036
Co8 -0.00847 0.02272 0.00504
Re1 -0.00416 0.00436 0.00905
Re2 0.01396 -0.00643 0.00606
Re3 -0.02148 0.00403 0.02949
Re4 0.00272 0.00204 -0.00334
Re5 -0.00055 -0.00015 -0.00564
Re6 -0.00135 -0.00140 -0.00303
Re7 0.00109 0.00212 0.00138
Re8 0.00125 0.00350 0.00399
Re9 -0.00222 0.00088 -0.00049
Re10 -0.00530 0.01778 -0.00223
Re11 0.09312 -0.23135 0.00546
Re12 -0.01096 0.04968 -0.02492
Re13 -0.01115 0.01397 0.00413
Re14 0.00547 0.00007 0.00394
Re15 0.00352 -0.00504 0.00452
Re16 0.00261 0.00181 -0.00444
Re17 -0.00174 -0.00371 -0.00498
Re18 -0.00001 0.00025 -0.00321
Re19 -0.00083 -0.00090 0.00603
Re20 0.00011 0.00246 0.00783
Re21 -0.00651 -0.00044 0.00382
Re22 -0.01181 0.00669 -0.00469
Re23 -0.01511 0.00607 -0.00209
Re24 0.00402 -0.00013 -0.00550
Re25 -0.00618 0.00805 0.00359
Re26 0.00507 0.00581 0.00485
Re27 0.00537 -0.00300 0.00181
Re28 0.00210 0.00258 -0.00264
Re29 0.00455 0.00102 0.00438
Re30 -0.00203 0.00170 0.00011
Re31 -0.00135 0.00430 0.00795
Re32 -0.00086 0.00277 -0.00246
Re33 -0.00257 -0.00221 0.00106
Re34 0.01422 0.03164 -0.00246
Re35 0.00264 0.01288 -0.00433
Re36 0.00754 -0.00484 -0.00315
Re37 -0.02081 0.00381 0.00287
Re38 0.01282 0.00003 0.00088
Re39 -0.00837 0.01641 -0.02653
Re40 0.00278 0.00077 -0.00395
Re41 -0.00016 -0.00203 -0.00301
Re42 -0.00196 0.00082 -0.00456
Re43 0.00089 0.00057 0.00150
Re44 0.00023 0.00524 0.00287
Re45 -0.00410 -0.00335 0.00275
Re46 -0.01183 0.01556 0.00187
Re47 -0.01402 0.00482 -0.00074
Re48 -0.00842 -0.00651 0.01017
Au1 0.00530 0.00550 -0.01246
Au2 0.00308 0.00023 -0.00015
Au3 -0.00137 -0.00042 0.00039
Au4 -0.00026 -0.00060 -0.00083
Au5 -0.00131 -0.00026 -0.00048
Au6 -0.00334 0.00112 0.00015
Au7 0.00106 0.00179 -0.00002
Au8 -0.00119 0.00055 -0.00013

Re11 moved by 0.00661 -0.01346 0.00000
Co1 0.00064 0.00035 -0.00115
Co2 0.00121 0.00063 0.00085
Co3 -0.00038 -0.00155 0.00043
Co4 -0.00011 -0.00022 -0.00276
Co5 0.00018 -0.00190 0.00008
Co6 -0.00062 -0.00460 0.00748
Co7 0.00558 0.00054 0.00330
Co8 0.00530 -0.02089 -0.00748
Re1 0.00562 -0.00664 -0.00523
Re2 -0.00941 0.01207 0.00311
Re3 0.01959 -0.01296 -0.02396
Re4 0.00129 0.00362 -0.00292
Re5 -0.00388 -0.00544 -0.00369
Re6 -0.00024 -0.00115 -0.00367
Re7 -0.00287 0.00119 0.00635
Re8 0.00373 0.00206 0.00418
Re9 -0.00137 -0.00681 0.00436
Re10 0.00919 -0.01112 -0.00148
Re11 -0.09661 0.22791 -0.00765
Re12 0.01455 -0.05290 0.02284
Re13 0.00730 -0.01071 0.00067
Re14 -0.00068 0.00292 0.00371
Re15 -0.00450 -0.00103 0.00386
Re16 -0.00158 0.00436 -0.00390
Re17 -0.00241 -0.00171 -0.00444
Re18 0.00385 -0.00352 -0.00155
Re19 0.00078 0.00025 0.00215
Re20 0.00561 0.00471 -0.00309
Re21 0.00115 -0.00574 0.00025
Re22 0.01474 0.00065 0.00153
Re23 0.00954 -0.01352 -0.00269
Re24 -0.00411 0.00098 -0.00248
Re25 0.00779 -0.00536 0.00309
Re26 -0.00283 0.00101 -0.00107
Re27 -0.00924 -0.00270 0.00444
Re28 0.00149 0.00542 -0.00452
Re29 -0.00670 -0.00831 -0.00843
Re30 0.00053 0.00056 -0.00422
Re31 -0.00003 -0.00462 -0.00381
Re32 0.00445 0.00327 0.00568
Re33 -0.00055 -0.00619 0.00377
Re34 -0.01219 -0.02444 -0.00244
Re35 -0.00764 -0.01829 -0.00384
Re36 -0.00582 0.00137 -0.00451
Re37 0.02111 -0.00226 0.00299
Re38 -0.00873 0.00547 0.00849
Re39 0.00270 -0.02107 0.03273
Re40 0.00113 0.00480 -0.00362
Re41 -0.00461 -0.00105 -0.00461
Re42 0.00147 -0.00236 -0.00141
Re43 -0.00286 -0.00068 0.00527
Re44 0.00346 0.00303 0.00285
Re45 0.00122 -0.00401 0.00046
Re46 0.01731 -0.00937 -0.00623
Re47 0.01008 -0.01282 -0.00491
Re48 0.00917 0.00680 -0.01660
Au1 -0.00229 -0.00478 0.01295
Au2 0.00188 -0.00013 -0.00067
Au3 0.00179 0.00132 0.00067
Au4 -0.00011 -0.00030 -0.00022
Au5 -0.00163 -0.00053 -0.00023
Au6 -0.00159 -0.00126 0.00077
Au7 0.00110 -0.00096 0.00077
Au8 -0.00092 -0.00140 -0.00061

Re11 moved by -0.00393 -0.00635 0.01301
Co1 -0.00011 0.00076 -0.00175
Co2 -0.00507 -0.00252 0.00559
Co3 -0.00082 0.00118 0.00226
Co4 -0.00114 -0.00009 -0.00176
Co5 0.00012 -0.00020 0.00009
Co6 -0.00772 -0.01399 0.03270
Co7 0.00311 -0.00002 0.00208
Co8 -0.00298 -0.00546 0.00603
Re1 0.00857 0.00852 0.01403
Re2 -0.00580 0.00298 0.00558
Re3 -0.02379 0.00177 0.02595
Re4 0.00262 0.00436 0.00162
Re5 -0.00467 -0.00770 0.00304
Re6 -0.00352 -0.00066 -0.00099
Re7 -0.00109 0.00167 0.00687
Re8 0.00279 0.00242 0.00428
Re9 -0.00164 -0.00468 0.00401
Re10 -0.00077 -0.00047 -0.00250
Re11 0.07167 0.12015 -0.24107
Re12 0.01052 -0.03509 0.01251
Re13 -0.00713 0.00808 0.00047
Re14 0.00266 0.00091 0.00691
Re15 -0.00022 -0.00427 0.00556
Re16 0.00056 0.00437 -0.00454
Re17 -0.00242 -0.00255 -0.00384
Re18 0.00195 -0.00126 -0.00209
Re19 0.00047 -0.00115 0.00384
Re20 0.00071 0.00778 0.00265
Re21 -0.00276 -0.00219 0.00337
Re22 -0.00256 0.00640 -0.00313
Re23 -0.00284 -0.00366 -0.00173
Re24 -0.00111 -0.00200 -0.00399
Re25 -0.00124 -0.00339 0.00360
Re26 -0.00068 0.00343 0.00501
Re27 -0.00286 -0.00300 0.00427
Re28 0.00173 0.00329 0.00088
Re29 0.00072 0.00024 0.01294
Re30 -0.00035 0.00157 -0.00103
Re31 0.00589 0.01141 0.01896
Re32 0.00738 0.00260 0.00214
Re33 -0.00055 -0.00405 0.00346
Re34 -0.01312 -0.02605 -0.00455
Re35 -0.01111 -0.01434 -0.00208
Re36 -0.00079 -0.00306 -0.00415
Re37 0.00884 -0.00160 0.00033
Re38 0.00460 -0.00448 0.00659
Re39 0.01322 -0.01908 0.02988
Re40 0.00217 0.00423 -0.00464
Re41 -0.00218 -0.00141 -0.00320
Re42 0.00092 -0.00269 -0.00112
Re43 -0.00184 0.00028 0.00360
Re44 0.00167 0.00406 0.00269
Re45 -0.00385 -0.00428 0.00356
Re46 0.00841 0.00047 -0.00555
Re47 -0.00087 -0.00523 -0.00287
Re48 -0.03371 -0.00284 0.00925
Au1 -0.00885 -0.01719 0.04120
Au2 0.00202 -0.00099 -0.00060
Au3 0.00003 0.00042 0.00021
Au4 -0.00006 -0.00071 -0.00027
Au5 -0.00193 -0.00027 -0.00010
Au6 -0.00215 -0.00067 0.00048
Au7 0.00161 0.00022 -0.00009
Au8 -0.00071 -0.00030 -0.00088

Re11 moved by 0.00393 0.00635 -0.01301
Co1 0.00003 0.00084 -0.00086
Co2 0.00422 0.00435 -0.00897
Co3 0.00112 -0.00175 0.00106
Co4 0.00077 0.00067 -0.00161
Co5 -0.00006 -0.00151 0.00244
Co6 0.00810 0.01136 -0.02770
Co7 -0.00072 -0.00023 0.00083
Co8 0.00067 0.00584 -0.00912
Re1 -0.00733 -0.01098 -0.01102
Re2 0.01054 0.00253 0.00369
Re3 0.02091 -0.01032 -0.01967
Re4 0.00140 0.00134 -0.00804
Re5 0.00011 0.00195 -0.01227
Re6 0.00201 -0.00203 -0.00581
Re7 -0.00067 0.00167 0.00102
Re8 0.00223 0.00306 0.00384
Re9 -0.00183 -0.00123 -0.00012
Re10 0.00455 0.00676 -0.00129
Re11 -0.07504 -0.12576 0.24208
Re12 -0.00845 0.03459 -0.01615
Re13 0.00335 -0.00493 0.00429
Re14 0.00219 0.00218 0.00081
Re15 -0.00086 -0.00198 0.00286
Re16 0.00049 0.00182 -0.00380
Re17 -0.00182 -0.00286 -0.00554
Re18 0.00192 -0.00198 -0.00273
Re19 -0.00043 0.00041 0.00431
Re20 0.00493 -0.00043 0.00199
Re21 -0.00252 -0.00409 0.00071
Re22 0.00539 0.00104 -0.00004
Re23 -0.00301 -0.00359 -0.00299
Re24 0.00110 0.00270 -0.00408
Re25 0.00299 0.00641 0.00291
Re26 0.00294 0.00390 -0.00099
Re27 -0.00113 -0.00270 0.00206
Re28 0.00180 0.00465 -0.00772
Re29 -0.00293 -0.00755 -0.01681
Re30 -0.00107 0.00070 -0.00310
Re31 -0.00699 -0.01131 -0.01448
Re32 -0.00366 0.00325 0.00091
Re33 -0.00253 -0.00430 0.00139
Re34 0.01551 0.03328 -0.00023
Re35 0.00625 0.00903 -0.00622
Re36 0.00243 -0.00030 -0.00358
Re37 -0.00860 0.00319 0.00550
Re38 -0.00055 0.01006 0.00288
Re39 -0.01786 0.01384 -0.02308
Re40 0.00172 0.00137 -0.00298
Re41 -0.00258 -0.00161 -0.00437
Re42 -0.00145 0.00120 -0.00491
Re43 -0.00012 -0.00042 0.00321
Re44 0.00198 0.00417 0.00295
Re45 0.00076 -0.00308 -0.00026
Re46 -0.00291 0.00579 0.00144
Re47 -0.00278 -0.00306 -0.00284
Re48 0.03447 0.00290 -0.01590
Au1 0.01285 0.01973 -0.04441
Au2 0.00288 0.00104 -0.00026
Au3 0.00035 0.00046 0.00081
Au4 -0.00030 -0.00019 -0.00074
Au5 -0.00102 -0.00050 -0.00059
Au6 -0.00278 0.00052 0.00038
Au7 0.00049 0.00064 0.00082
Au8 -0.00142 -0.00053 0.00009

Re12 moved by 0.01500 0.00000 0.00000
Co1 0.00084 -0.00015 -0.00152
Co2 0.00906 0.01522 -0.00143
Co3 -0.00105 -0.00018 0.00159
Co4 0.00429 -0.00147 -0.00122
Co5 0.00116 -0.00166 0.00096
Co6 0.01114 -0.00110 -0.00832
Co7 0.01097 -0.00175 0.01224
Co8 0.00073 -0.00176 -0.00179
Re1 -0.00075 0.00255 0.00426
Re2 0.01061 -0.00084 0.00508
Re3 0.00471 0.00225 -0.01300
Re4 0.00389 0.00136 -0.00291
Re5 0.00008 -0.00337 -0.00603
Re6 0.00071 0.00353 -0.01044
Re7 0.00599 0.00102 0.00085
Re8 0.00223 0.00528 0.00257
Re9 0.00054 -0.00345 -0.00086
Re10 -0.00341 0.00441 0.00013
Re11 -0.00406 -0.01760 0.00133
Re12 -0.23676 -0.02779 0.00873
Re13 -0.00560 0.00413 0.00029
Re14 0.01785 -0.01239 0.01051
Re15 0.01388 -0.01754 -0.00072
Re16 0.00361 0.00320 -0.00488
Re17 -0.00086 -0.00326 -0.00515
Re18 0.00117 -0.00051 -0.00295
Re19 -0.00183 -0.00218 0.00400
Re20 0.00213 0.00224 0.00260
Re21 -0.00467 -0.00437 0.00209
Re22 -0.00035 0.01034 -0.00199
Re23 0.05085 0.01107 -0.02169
Re24 0.01294 -0.00753 -0.00449
Re25 -0.00979 0.00978 0.00430
Re26 0.00842 0.00241 0.00848
Re27 0.00653 -0.00692 0.00358
Re28 0.00239 0.00247 -0.00329
Re29 0.00188 -0.00376 -0.00123
Re30 0.00093 0.00697 0.00484
Re31 -0.00287 -0.00353 0.00145
Re32 0.00707 0.00486 0.01174
Re33 -0.00223 -0.00096 0.00251
Re34 0.03400 0.02028 0.00588
Re35 -0.00466 0.00222 -0.00316
Re36 0.00779 -0.00060 -0.00376
Re37 -0.01077 0.01002 0.00187
Re38 0.01335 -0.00253 -0.00053
Re39 0.00911 -0.00858 0.00853
Re40 0.00518 0.00237 -0.00261
Re41 -0.00051 -0.00365 -0.00363
Re42 -0.00112 0.00007 -0.00279
Re43 0.00519 0.00111 0.00674
Re44 0.00167 0.00673 0.00231
Re45 -0.00259 -0.00105 0.00222
Re46 -0.00063 -0.01092 -0.00544
Re47 -0.00800 -0.00078 -0.00430
Re48 0.01359 -0.00787 -0.00225
Au1 0.00203 -0.00027 -0.00002
Au2 0.00244 -0.00035 -0.00055
Au3 0.00197 0.00073 0.00035
Au4 -0.00049 -0.00068 -0.00067
Au5 -0.00132 -0.00004 -0.00053
Au6 0.01176 0.02549 0.00160
Au7 0.00119 -0.00004 0.00049
Au8 -0.00154 -0.00064 0.00005

Re12 moved by -0.01500 0.00000 0.00000
Co1 -0.00092 0.00179 -0.00105
Co2 -0.00988 -0.01309 -0.00186
Co3 0.00136 -0.00040 0.00175
Co4 -0.00460 0.00202 -0.00202
Co5 -0.00116 -0.00001 0.00158
Co6 -0.01090 -0.00025 0.01217
Co7 -0.00802 0.00111 -0.00885
Co8 -0.00311 0.00203 -0.00124
Re1 0.00225 -0.00480 -0.00027
Re2 -0.00613 0.00660 0.00418
Re3 -0.00856 -0.00997 0.01986
Re4 0.00008 0.00426 -0.00338
Re5 -0.00456 -0.00226 -0.00314
Re6 -0.00228 -0.00621 0.00372
Re7 -0.00775 0.00241 0.00693
Re8 0.00281 0.00020 0.00570
Re9 -0.00418 -0.00241 0.00497
Re10 0.00699 0.00132 -0.00380
Re11 -0.00007 0.01273 -0.00453
Re12 0.23836 0.02929 -0.01076
Re13 0.00169 -0.00086 0.00443
Re14 -0.01335 0.01565 -0.00307
Re15 -0.01462 0.01111 0.00886
Re16 -0.00257 0.00296 -0.00347
Re17 -0.00333 -0.00210 -0.00432
Re18 0.00274 -0.00282 -0.00183
Re19 0.00188 0.00142 0.00401
Re20 0.00357 0.00510 0.00211
Re21 -0.00058 -0.00200 0.00200
Re22 0.00354 -0.00291 -0.00126
Re23 -0.05231 -0.01817 0.01580
Re24 -0.01273 0.00813 -0.00362
Re25 0.01128 -0.00703 0.00234
Re26 -0.00609 0.00457 -0.00468
Re27 -0.01048 0.00119 0.00278
Re28 0.00109 0.00553 -0.00386
Re29 -0.00408 -0.00339 -0.00274
Re30 -0.00249 -0.00472 -0.00907
Re31 0.00136 0.00287 0.00220
Re32 -0.00350 0.00115 -0.00812
Re33 -0.00087 -0.00737 0.00240
Re34 -0.03448 -0.01214 -0.01175
Re35 -0.00054 -0.00782 -0.00509
Re36 -0.00602 -0.00292 -0.00400
Re37 0.01138 -0.00855 0.00398
Re38 -0.00914 0.00795 0.00997
Re39 -0.01304 0.00300 -0.00097
Re40 -0.00126 0.00316 -0.00493
Re41 -0.00426 0.00062 -0.00395
Re42 0.00063 -0.00160 -0.00311
Re43 -0.00706 -0.00121 0.00016
Re44 0.00212 0.00154 0.00343
Re45 -0.00044 -0.00629 0.00094
Re46 0.00627 0.01612 0.00106
Re47 0.00416 -0.00735 -0.00127
Re48 -0.01185 0.00812 -0.00459
Au1 0.00091 0.00101 0.00073
Au2 0.00249 0.00041 -0.00030
Au3 -0.00150 0.00018 0.00065
Au4 0.00012 -0.00021 -0.00034
Au5 -0.00162 -0.00075 -0.00016
Au6 -0.01711 -0.02665 -0.00082
Au7 0.00092 0.00092 0.00025
Au8 -0.00057 -0.00022 -0.00076

Re12 moved by -0.00661 0.01346 0.00000
Co1 -0.00131 0.00097 -0.00121
Co2 0.00756 0.01607 -0.00134
Co3 0.00047 -0.00098 0.00160
Co4 -0.00261 0.00109 -0.00191
Co5 -0.00107 -0.00032 0.00122
Co6 -0.00486 0.00682 0.01177
Co7 -0.00423 0.00889 -0.00940
Co8 -0.00502 0.00344 -0.00090
Re1 0.00453 -0.00340 0.00104
Re2 -0.00530 0.00813 0.00589
Re3 0.00129 0.00464 -0.01220
Re4 0.00054 0.00555 -0.00429
Re5 -0.00305 -0.00188 -0.00443
Re6 0.00282 0.00233 -0.01107
Re7 -0.00275 -0.00141 0.00344
Re8 0.00510 0.00384 0.00261
Re9 -0.00256 -0.00003 -0.00023
Re10 0.00808 0.00439 -0.00363
Re11 -0.01181 0.05206 -0.01991
Re12 0.08020 -0.22882 0.00524
Re13 0.00164 0.00089 0.00569
Re14 -0.00789 0.00907 -0.00140
Re15 -0.00936 0.00444 0.00871
Re16 -0.00197 0.00422 -0.00462
Re17 -0.00363 -0.00056 -0.00581
Re18 0.00332 -0.00195 -0.00252
Re19 -0.00342 0.00514 0.00104
Re20 0.00476 0.00466 0.00177
Re21 0.00019 -0.00310 0.00296
Re22 0.00486 -0.00065 -0.00005
Re23 -0.01529 -0.01258 0.00157
Re24 -0.01354 0.00834 -0.00308
Re25 0.01290 -0.00486 0.00250
Re26 -0.00531 0.01029 0.00917
Re27 -0.00818 0.00360 0.00445
Re28 0.00055 0.00646 -0.00252
Re29 -0.00353 -0.00271 -0.00180
Re30 0.00436 0.00483 0.00483
Re31 -0.00272 0.00567 0.00551
Re32 0.00126 0.00752 0.01234
Re33 0.00094 -0.00366 0.00277
Re34 -0.00816 -0.00340 -0.00619
Re35 0.00342 -0.00694 -0.00525
Re36 -0.00079 0.00505 -0.00373
Re37 0.01326 -0.00549 0.00413
Re38 -0.01808 0.00911 0.01107
Re39 -0.02252 0.00461 -0.00205
Re40 -0.00027 0.00368 -0.00346
Re41 -0.00407 0.00111 -0.00301
Re42 0.00143 -0.00111 -0.00305
Re43 -0.00254 -0.00316 0.00272
Re44 0.00172 0.00206 0.00266
Re45 -0.00163 -0.00529 0.00167
Re46 0.00477 0.04365 0.00759
Re47 0.00396 -0.00345 -0.00304
Re48 -0.01114 0.00773 -0.00400
Au1 0.00088 0.00190 0.00016
Au2 0.00268 -0.00016 -0.00046
Au3 -0.00046 0.00078 0.00024
Au4 -0.00027 -0.00101 -0.00018
Au5 -0.00123 -0.00010 -0.00077
Au6 0.01375 0.02367 0.00139
Au7 0.00052 0.00110 0.00041
Au8 -0.00118 -0.00081 -0.00068

Re12 moved by 0.00661 -0.01346 0.00000
Co1 0.00122 0.00067 -0.00137
Co2 -0.00819 -0.01408 -0.00195
Co3 -0.00018 0.00041 0.00174
Co4 0.00227 -0.00053 -0.00152
Co5 0.00118 -0.00133 0.00130
Co6 0.00516 -0.00820 -0.00799
Co7 0.00720 -0.00958 0.01283
Co8 0.00262 -0.00316 -0.00193
Re1 -0.00303 0.00112 0.00298
Re2 0.00984 -0.00245 0.00338
Re3 -0.00455 -0.01275 0.01907
Re4 0.00339 0.00003 -0.00202
Re5 -0.00141 -0.00369 -0.00483
Re6 -0.00440 -0.00500 0.00434
Re7 0.00104 0.00479 0.00420
Re8 -0.00012 0.00166 0.00565
Re9 -0.00096 -0.00595 0.00439
Re10 -0.00458 0.00168 -0.00024
Re11 0.00646 -0.05407 0.01562
Re12 -0.07808 0.23003 -0.00728
Re13 -0.00552 0.00244 -0.00099
Re14 0.01259 -0.00598 0.00902
Re15 0.00832 -0.01065 -0.00040
Re16 0.00301 0.00198 -0.00370
Re17 -0.00058 -0.00486 -0.00353
Re18 0.00058 -0.00135 -0.00230
Re19 0.00352 -0.00593 0.00708
Re20 0.00100 0.00266 0.00294
Re21 -0.00546 -0.00331 0.00115
Re22 -0.00201 0.00803 -0.00302
Re23 0.01086 0.00524 -0.00644
Re24 0.01372 -0.00772 -0.00504
Re25 -0.01141 0.00759 0.00414
Re26 0.00725 -0.00310 -0.00535
Re27 0.00406 -0.00924 0.00190
Re28 0.00300 0.00155 -0.00457
Re29 0.00135 -0.00451 -0.00215
Re30 -0.00589 -0.00258 -0.00902
Re31 0.00115 -0.00619 -0.00161
Re32 0.00236 -0.00150 -0.00870
Re33 -0.00402 -0.00471 0.00213
Re34 0.01032 0.01162 0.00109
Re35 -0.00827 0.00134 -0.00281
Re36 0.00246 -0.00849 -0.00404
Re37 -0.01262 0.00694 0.00173
Re38 0.02263 -0.00384 -0.00183
Re39 0.01826 -0.01006 0.00945
Re40 0.00416 0.00179 -0.00420
Re41 -0.00065 -0.00412 -0.00460
Re42 -0.00193 -0.00040 -0.00280
Re43 0.00054 0.00307 0.00396
Re44 0.00209 0.00620 0.00305
Re45 -0.00139 -0.00201 0.00148
Re46 0.00198 -0.04088 -0.01269
Re47 -0.00765 -0.00500 -0.00268
Re48 0.01284 -0.00744 -0.00283
Au1 0.00204 -0.00101 0.00050
Au2 0.00224 0.00023 -0.00038
Au3 0.00080 0.00010 0.00077
Au4 -0.00010 0.00011 -0.00082
Au5 -0.00171 -0.00068 0.00008
Au6 -0.01945 -0.02460 -0.00060
Au7 0.00162 -0.00033 0.00030
Au8 -0.00093 -0.00002 -0.00003

Re12 moved by -0.00393 -0.00635 0.01301
Co1 0.00012 0.00076 0.00068
Co2 -0.00681 -0.00926 0.00069
Co3 -0.00020 0.00048 0.00182
Co4 -0.00134 0.00076 -0.00339
Co5 -0.00038 -0.00098 0.00170
Co6 -0.01386 0.00329 0.01575
Co7 0.01161 -0.01118 0.01553
Co8 -0.00035 -0.00102 -0.00343
Re1 0.00198 -0.00194 0.00676
Re2 0.00055 0.00014 0.00526
Re3 -0.01925 -0.03147 0.05550
Re4 -0.00134 0.00077 -0.00052
Re5 -0.00603 -0.00153 -0.00250
Re6 -0.00812 -0.01286 0.02493
Re7 -0.00629 0.00385 0.00276
Re8 0.00032 0.00031 0.00755
Re9 -0.00686 -0.01108 0.01909
Re10 0.00072 0.00187 -0.00162
Re11 0.01457 -0.03750 0.01468
Re12 0.08309 0.13138 -0.24414
Re13 -0.00413 0.00245 0.00793
Re14 0.00127 0.00465 0.00190
Re15 -0.00321 -0.00001 0.00298
Re16 0.00058 -0.00113 -0.00136
Re17 0.00012 -0.00566 -0.00259
Re18 0.00194 -0.00201 -0.00042
Re19 0.00385 -0.00441 0.00310
Re20 0.00054 0.00439 0.00300
Re21 -0.00074 -0.00333 0.00149
Re22 0.00139 0.00221 -0.00192
Re23 -0.04092 -0.00356 0.01464
Re24 0.00021 0.00040 -0.00181
Re25 0.00080 -0.00021 0.00315
Re26 0.00718 0.01341 0.01341
Re27 -0.00245 -0.00318 0.00379
Re28 0.00004 0.00531 -0.00273
Re29 -0.00169 -0.00158 -0.00104
Re30 0.00045 0.00394 0.01452
Re31 0.00079 0.00169 -0.00107
Re32 0.00527 0.00856 0.01480
Re33 -0.00062 -0.00227 0.00269
Re34 0.00389 -0.00422 0.00519
Re35 -0.00522 -0.00236 -0.00423
Re36 -0.00137 -0.00651 -0.00139
Re37 -0.00141 -0.00015 0.00275
Re38 0.00610 0.00274 0.00306
Re39 0.00280 -0.00448 0.00324
Re40 0.00461 0.00154 -0.00245
Re41 -0.00045 -0.00103 -0.00230
Re42 -0.00091 -0.00082 -0.00140
Re43 -0.00069 0.00182 -0.00012
Re44 0.00396 0.00223 0.00394
Re45 -0.00187 -0.00262 0.00109
Re46 -0.00601 0.00169 0.00489
Re47 -0.00102 -0.00650 -0.00215
Re48 0.00041 0.00064 -0.00161
Au1 0.00153 0.00058 0.00149
Au2 0.00304 -0.00005 -0.00009
Au3 -0.00003 0.00040 0.00168
Au4 -0.00028 0.00019 -0.00121
Au5 -0.00160 -0.00015 -0.00018
Au6 -0.01933 -0.02733 -0.00168
Au7 0.00144 0.00030 0.00070
Au8 -0.00038 -0.00039 -0.00077

Re12 moved by 0.00393 0.00635 -0.01301
Co1 -0.00029 0.00076 -0.00344
Co2 0.00603 0.01122 -0.00410
Co3 0.00048 -0.00104 0.00149
Co4 0.00112 -0.00026 0.00003
Co5 0.00042 -0.00071 0.00085
Co6 0.01440 -0.00475 -0.01221
Co7 -0.00885 0.01067 -0.01237
Co8 -0.00216 0.00134 0.00046
Re1 -0.00084 -0.00016 -0.00298
Re2 0.00409 0.00574 0.00376
Re3 0.01750 0.02646 -0.05374
Re4 0.00529 0.00482 -0.00570
Re5 0.00144 -0.00409 -0.00658
Re6 0.00637 0.00988 -0.03104
Re7 0.00430 -0.00035 0.00487
Re8 0.00448 0.00492 0.00078
Re9 0.00277 0.00434 -0.01313
Re10 0.00272 0.00399 -0.00218
Re11 -0.01917 0.03296 -0.01807
Re12 -0.08251 -0.13225 0.24437
Re13 0.00048 0.00061 -0.00343
Re14 0.00346 -0.00163 0.00568
Re15 0.00222 -0.00615 0.00539
Re16 0.00048 0.00731 -0.00689
Re17 -0.00427 0.00012 -0.00667
Re18 0.00202 -0.00131 -0.00444
Re19 -0.00362 0.00349 0.00487
Re20 0.00514 0.00293 0.00173
Re21 -0.00454 -0.00305 0.00273
Re22 0.00164 0.00508 -0.00128
Re23 0.03694 -0.00400 -0.01966
Re24 -0.00035 0.00043 -0.00626
Re25 0.00073 0.00289 0.00353
Re26 -0.00545 -0.00713 -0.01054
Re27 -0.00150 -0.00242 0.00267
Re28 0.00347 0.00273 -0.00437
Re29 -0.00049 -0.00563 -0.00289
Re30 -0.00183 -0.00147 -0.01851
Re31 -0.00239 -0.00228 0.00482
Re32 -0.00151 -0.00230 -0.01099
Re33 -0.00249 -0.00604 0.00215
Re34 -0.00104 0.01279 -0.01011
Re35 0.00020 -0.00320 -0.00397
Re36 0.00307 0.00301 -0.00644
Re37 0.00192 0.00169 0.00314
Re38 -0.00187 0.00262 0.00636
Re39 -0.00668 -0.00106 0.00440
Re40 -0.00064 0.00399 -0.00510
Re41 -0.00430 -0.00202 -0.00527
Re42 0.00033 -0.00069 -0.00453
Re43 -0.00124 -0.00195 0.00686
Re44 -0.00012 0.00601 0.00184
Re45 -0.00109 -0.00466 0.00217
Re46 0.01158 0.00448 -0.00906
Re47 -0.00271 -0.00175 -0.00358
Re48 0.00168 -0.00058 -0.00513
Au1 0.00142 0.00039 -0.00083
Au2 0.00191 0.00009 -0.00076
Au3 0.00056 0.00056 -0.00071
Au4 -0.00015 -0.00105 0.00023
Au5 -0.00134 -0.00062 -0.00038
Au6 0.01381 0.02630 0.00206
Au7 0.00066 0.00054 0.00002
Au8 -0.00170 -0.00050 0.00008

Re13 moved by 0.01500 0.00000 0.00000
Co1 0.01319 -0.00255 0.00774
Co2 0.00101 -0.00030 -0.00150
Co3 0.00027 0.00018 0.00204
Co4 0.00137 -0.00039 -0.00156
Co5 0.00264 -0.00238 0.00243
Co6 -0.00013 -0.00084 0.00137
Co7 0.00147 -0.00179 0.00094
Co8 0.00013 -0.00066 -0.00215
Re1 0.01514 -0.01101 0.00149
Re2 -0.00415 0.00645 0.00345
Re3 0.00063 -0.02542 -0.00286
Re4 0.00122 0.00235 -0.00281
Re5 -0.00374 -0.00188 -0.00491
Re6 -0.00347 -0.00482 -0.00327
Re7 -0.00145 0.00309 0.00328
Re8 0.00398 0.00156 0.00502
Re9 0.00080 -0.00274 0.00069
Re10 0.01329 -0.00198 0.00404
Re11 0.00996 -0.00749 -0.00628
Re12 -0.00290 0.00256 -0.00450
Re13 -0.26480 -0.03641 0.03626
Re14 -0.00017 0.00727 0.00517
Re15 0.02389 0.01378 0.00625
Re16 0.00373 0.00216 -0.00402
Re17 -0.00271 -0.00022 -0.00717
Re18 0.00910 -0.00120 -0.00581
Re19 0.00163 0.00632 -0.00336
Re20 0.00542 0.00421 0.00082
Re21 -0.00018 -0.00444 0.00200
Re22 0.00975 -0.00032 -0.00043
Re23 0.00451 -0.00192 0.00550
Re24 -0.00114 0.00307 -0.00076
Re25 0.01450 -0.00565 0.00671
Re26 0.05107 0.02428 -0.01219
Re27 -0.00393 0.00339 0.00134
Re28 0.00024 0.00568 -0.00374
Re29 -0.00217 -0.00129 -0.00261
Re30 0.00678 0.00004 0.00187
Re31 -0.00156 0.00081 0.00216
Re32 0.00379 0.00179 0.00163
Re33 0.00072 -0.00443 0.00361
Re34 0.01548 -0.01156 -0.00835
Re35 0.01167 -0.01820 0.00442
Re36 -0.01021 0.00716 -0.00511
Re37 0.00756 0.00105 0.00375
Re38 -0.00153 -0.00518 0.00545
Re39 -0.00825 0.00048 0.00503
Re40 0.00142 0.00519 -0.00199
Re41 0.00130 0.00063 -0.00269
Re42 -0.00244 -0.00585 -0.00312
Re43 0.00025 0.00485 0.01011
Re44 0.00410 0.00432 0.00392
Re45 -0.00101 -0.00552 0.00003
Re46 0.01226 0.00488 -0.01540
Re47 0.00691 -0.00792 -0.00335
Re48 -0.00971 0.00821 -0.00313
Au1 0.00132 -0.00057 0.00072
Au2 0.00154 -0.00011 -0.00070
Au3 0.02042 0.03396 -0.00033
Au4 0.02673 -0.01528 -0.02510
Au5 -0.00180 -0.00023 -0.00042
Au6 -0.00072 0.00033 0.00004
Au7 0.01838 0.03101 0.00058
Au8 -0.00136 -0.00054 -0.00023

Re13 moved by -0.01500 0.00000 0.00000
Co1 -0.01394 0.00459 -0.01078
Co2 -0.00192 0.00200 -0.00179
Co3 0.00005 -0.00076 0.00125
Co4 -0.00165 0.00099 -0.00183
Co5 -0.00249 0.00075 -0.00002
Co6 0.00106 -0.00088 0.00190
Co7 0.00088 0.00155 0.00200
Co8 -0.00255 0.00095 -0.00077
Re1 -0.01384 0.00892 0.00262
Re2 0.00871 -0.00085 0.00568
Re3 -0.00460 0.01861 0.01038
Re4 0.00263 0.00333 -0.00348
Re5 -0.00069 -0.00382 -0.00433
Re6 0.00199 0.00220 -0.00333
Re7 -0.00028 0.00031 0.00439
Re8 0.00099 0.00394 0.00320
Re9 -0.00431 -0.00302 0.00310
Re10 -0.00962 0.00774 -0.00780
Re11 -0.01350 0.00154 0.00311
Re12 0.00439 -0.00184 0.00088
Re13 0.26124 0.03992 -0.03188
Re14 0.00506 -0.00415 0.00255
Re15 -0.02197 -0.01966 0.00303
Re16 -0.00247 0.00391 -0.00464
Re17 -0.00153 -0.00518 -0.00230
Re18 -0.00520 -0.00209 0.00093
Re19 -0.00152 -0.00706 0.01136
Re20 0.00038 0.00305 0.00385
Re21 -0.00513 -0.00189 0.00210
Re22 -0.00675 0.00772 -0.00280
Re23 -0.01036 -0.00535 -0.01019
Re24 0.00102 -0.00232 -0.00726
Re25 -0.01265 0.00816 -0.00003
Re26 -0.05352 -0.01732 0.01735
Re27 -0.00022 -0.00913 0.00506
Re28 0.00339 0.00234 -0.00342
Re29 -0.00009 -0.00590 -0.00134
Re30 -0.00836 0.00218 -0.00605
Re31 0.00001 -0.00147 0.00161
Re32 -0.00024 0.00411 0.00150
Re33 -0.00386 -0.00395 0.00116
Re34 -0.01258 0.02015 0.00368
Re35 -0.01639 0.01239 -0.01239
Re36 0.01172 -0.01045 -0.00260
Re37 -0.00705 0.00053 0.00217
Re38 0.00599 0.01000 0.00424
Re39 0.00423 -0.00598 0.00249
Re40 0.00246 0.00037 -0.00569
Re41 -0.00593 -0.00372 -0.00521
Re42 0.00188 0.00432 -0.00268
Re43 -0.00223 -0.00491 -0.00334
Re44 -0.00038 0.00388 0.00179
Re45 -0.00186 -0.00180 0.00318
Re46 -0.00652 0.00117 0.01150
Re47 -0.01055 -0.00045 -0.00243
Re48 0.01176 -0.00815 -0.00359
Au1 0.00163 0.00132 0.00000
Au2 0.00338 0.00017 -0.00016
Au3 -0.01949 -0.03177 0.00136
Au4 -0.02579 0.01339 0.02255
Au5 -0.00113 -0.00056 -0.00030
Au6 -0.00428 -0.00042 0.00082
Au7 -0.01666 -0.03135 0.00015
Au8 -0.00075 -0.00031 -0.00050

Re13 moved by -0.00661 0.01346 0.00000
Co1 -0.00868 0.01257 -0.01030
Co2 -0.00158 0.00255 -0.00192
Co3 0.00068 -0.00031 0.00124
Co4 -0.00187 0.00088 -0.00152
Co5 0.00007 -0.00048 0.00090
Co6 0.00057 -0.00151 0.00169
Co7 -0.00056 -0.00036 0.00193
Co8 -0.00214 0.00122 -0.00180
Re1 -0.01507 0.00746 0.00306
Re2 0.00838 0.00425 0.00568
Re3 -0.01277 0.06289 0.01910
Re4 0.00405 0.00326 -0.00275
Re5 -0.00033 -0.00348 -0.00462
Re6 -0.00480 0.00535 -0.00639
Re7 -0.00011 0.00166 0.00372
Re8 0.00072 0.00470 0.00180
Re9 -0.00386 -0.00242 0.00281
Re10 -0.01746 0.00953 -0.00911
Re11 -0.02261 0.00381 0.00495
Re12 0.00457 -0.00030 0.00118
Re13 0.07970 -0.26802 -0.02691
Re14 0.00761 -0.00255 0.00156
Re15 -0.00234 -0.01019 0.00441
Re16 0.00044 0.00717 -0.00478
Re17 0.00082 -0.00225 -0.00617
Re18 -0.00080 -0.00573 -0.00121
Re19 0.00367 0.00309 -0.00241
Re20 0.00118 0.00320 0.00342
Re21 -0.00329 -0.00112 0.00138
Re22 -0.00440 0.01108 0.00000
Re23 -0.00460 0.00269 0.01072
Re24 0.00159 -0.00048 -0.00770
Re25 -0.01338 0.00838 -0.00016
Re26 -0.01682 -0.00571 0.00795
Re27 0.00510 -0.00687 0.00536
Re28 0.00313 0.00301 -0.00342
Re29 -0.00159 -0.00436 -0.00195
Re30 -0.00181 -0.00179 -0.00228
Re31 0.00063 -0.00062 0.00179
Re32 0.00030 0.00508 0.00253
Re33 -0.00344 -0.00384 0.00218
Re34 -0.00646 0.01187 0.00168
Re35 -0.01194 0.00542 -0.00983
Re36 0.01334 -0.00741 -0.00271
Re37 -0.00291 0.00728 0.00228
Re38 0.00203 0.03739 0.00199
Re39 0.00487 -0.00261 0.00278
Re40 0.00486 0.00331 -0.00204
Re41 -0.00399 0.00020 -0.00433
Re42 -0.00323 0.00662 -0.00001
Re43 0.00409 0.00527 0.00971
Re44 -0.00028 0.00469 0.00226
Re45 -0.00193 -0.00120 0.00386
Re46 0.00288 0.01137 -0.01217
Re47 -0.00992 0.00201 -0.00482
Re48 0.01317 -0.00591 -0.00361
Au1 0.00100 0.00254 -0.00038
Au2 0.00295 -0.00072 0.00006
Au3 0.02159 0.03262 -0.00003
Au4 -0.02411 0.01492 0.02163
Au5 -0.00118 -0.00073 -0.00036
Au6 -0.00354 -0.00015 0.00002
Au7 0.02081 0.03259 0.00049
Au8 -0.00097 -0.00079 -0.00044

Re13 moved by 0.00661 -0.01346 0.00000
Co1 0.00793 -0.01053 0.00725
Co2 0.00064 -0.00078 -0.00142
Co3 -0.00035 -0.00029 0.00206
Co4 0.00148 -0.00027 -0.00182
Co5 0.00012 -0.00114 0.00172
Co6 0.00037 -0.00021 0.00157
Co7 0.00290 0.00012 0.00099
Co8 -0.00026 -0.00104 -0.00119
Re1 0.01634 -0.00959 0.00104
Re2 -0.00397 0.00162 0.00363
Re3 0.00729 -0.06632 -0.01040
Re4 -0.00013 0.00240 -0.00356
Re5 -0.00413 -0.00222 -0.00464
Re6 0.00324 -0.00794 -0.00031
Re7 -0.00161 0.00180 0.00403
Re8 0.00427 0.00085 0.00629
Re9 0.00034 -0.00340 0.00095
Re10 0.02129 -0.00391 0.00550
Re11 0.01876 -0.00961 -0.00789
Re12 -0.00313 0.00099 -0.00478
Re13 -0.08375 0.27119 0.03065
Re14 -0.00303 0.00564 0.00593
Re15 0.00187 0.00419 0.00417
Re16 0.00071 -0.00116 -0.00383
Re17 -0.00503 -0.00316 -0.00335
Re18 0.00470 0.00247 -0.00349
Re19 -0.00354 -0.00387 0.01052
Re20 0.00460 0.00401 0.00133
Re21 -0.00197 -0.00520 0.00271
Re22 0.00750 -0.00369 -0.00320
Re23 -0.00064 -0.01023 -0.01507
Re24 -0.00162 0.00130 -0.00032
Re25 0.01520 -0.00595 0.00686
Re26 0.01766 0.01264 -0.00373
Re27 -0.00890 0.00124 0.00082
Re28 0.00049 0.00499 -0.00374
Re29 -0.00070 -0.00280 -0.00201
Re30 0.00030 0.00398 -0.00173
Re31 -0.00214 -0.00002 0.00192
Re32 0.00321 0.00084 0.00059
Re33 0.00032 -0.00451 0.00270
Re34 0.00969 -0.00354 -0.00656
Re35 0.00697 -0.01105 0.00166
Re36 -0.01177 0.00405 -0.00500
Re37 0.00337 -0.00578 0.00365
Re38 0.00359 -0.03521 0.00859
Re39 -0.00869 -0.00313 0.00490
Re40 -0.00100 0.00225 -0.00566
Re41 -0.00055 -0.00336 -0.00353
Re42 0.00273 -0.00815 -0.00593
Re43 -0.00612 -0.00539 -0.00304
Re44 0.00397 0.00358 0.00343
Re45 -0.00101 -0.00616 -0.00074
Re46 0.00229 -0.00491 0.00811
Re47 0.00613 -0.01036 -0.00092
Re48 -0.01112 0.00600 -0.00312
Au1 0.00193 -0.00176 0.00098
Au2 0.00197 0.00079 -0.00091
Au3 -0.02026 -0.03085 0.00108
Au4 0.02522 -0.01658 -0.02421
Au5 -0.00175 -0.00005 -0.00035
Au6 -0.00135 0.00009 0.00081
Au7 -0.01969 -0.03284 0.00027
Au8 -0.00114 -0.00006 -0.00028

Re13 moved by -0.00393 -0.00635 0.01301
Co1 0.01086 -0.01113 0.01114
Co2 -0.00098 0.00023 -0.00095
Co3 -0.00002 -0.00058 0.00178
Co4 -0.00085 -0.00040 -0.00123
Co5 -0.00104 0.00001 -0.00031
Co6 0.00067 -0.00066 0.00112
Co7 0.00154 0.00050 0.00453
Co8 -0.00075 0.00097 -0.00022
Re1 0.00335 -0.00105 0.00416
Re2 0.00290 0.00064 0.00455
Re3 -0.01301 -0.00294 0.01317
Re4 0.00241 0.00102 -0.00351
Re5 -0.00446 -0.00239 -0.00477
Re6 0.00307 -0.00542 -0.00410
Re7 -0.00047 0.00143 0.00568
Re8 0.00504 0.00009 0.00698
Re9 -0.00208 -0.00621 0.00436
Re10 0.00550 0.00081 -0.00345
Re11 0.00179 -0.00263 -0.00383
Re12 -0.00125 0.00203 0.00440
Re13 0.11285 0.13450 -0.21451
Re14 -0.00013 0.00102 0.00423
Re15 0.00317 -0.01180 0.01461
Re16 -0.00190 0.00234 -0.00510
Re17 -0.00308 -0.00410 -0.00165
Re18 -0.00295 -0.00029 -0.00351
Re19 -0.00752 -0.01295 0.03140
Re20 0.00112 0.00383 0.00411
Re21 -0.00638 -0.00479 0.00413
Re22 0.00078 0.00193 -0.00208
Re23 0.00510 0.00871 0.01659
Re24 0.00090 -0.00112 0.00159
Re25 -0.00213 0.00230 0.00445
Re26 -0.03812 0.00125 0.01731
Re27 -0.00396 -0.00365 0.00313
Re28 0.00083 0.00543 -0.00409
Re29 0.00163 -0.00471 -0.00152
Re30 -0.00126 0.00349 -0.00527
Re31 -0.00151 -0.00107 0.00349
Re32 0.00410 0.00297 0.00237
Re33 0.00073 -0.00528 0.00337
Re34 -0.00239 0.00848 -0.00236
Re35 -0.00271 0.00045 -0.00658
Re36 -0.00129 -0.00238 -0.00395
Re37 -0.00174 -0.00252 0.00414
Re38 0.01830 -0.02621 0.01823
Re39 -0.00294 -0.00418 0.00354
Re40 0.00120 0.00154 -0.00462
Re41 -0.00429 -0.00205 -0.00475
Re42 0.00157 0.00037 -0.00623
Re43 0.00084 0.00275 0.01788
Re44 0.00197 0.00638 0.00506
Re45 -0.00256 -0.00245 0.00307
Re46 -0.01489 -0.02109 0.04602
Re47 -0.00209 -0.00564 -0.00054
Re48 0.00116 -0.00133 -0.00278
Au1 0.00159 0.00002 0.00017
Au2 0.00277 0.00048 -0.00118
Au3 -0.02177 -0.03354 0.00111
Au4 -0.02703 0.01483 0.01932
Au5 -0.00197 0.00015 -0.00012
Au6 -0.00285 0.00003 0.00204
Au7 -0.01480 -0.02599 0.00023
Au8 -0.00053 -0.00043 -0.00030

Re13 moved by 0.00393 0.00635 -0.01301
Co1 -0.01143 0.01303 -0.01396
Co2 0.00003 0.00153 -0.00233
Co3 0.00034 -0.00002 0.00148
Co4 0.00055 0.00103 -0.00214
Co5 0.00108 -0.00161 0.00287
Co6 0.00036 -0.00109 0.00212
Co7 0.00085 -0.00066 -0.00150
Co8 -0.00164 -0.00087 -0.00272
Re1 -0.00174 -0.00128 -0.00017
Re2 0.00158 0.00507 0.00472
Re3 0.00935 -0.00499 -0.00590
Re4 0.00153 0.00466 -0.00288
Re5 0.00002 -0.00333 -0.00445
Re6 -0.00476 0.00290 -0.00245
Re7 -0.00129 0.00198 0.00209
Re8 -0.00010 0.00551 0.00104
Re9 -0.00146 0.00044 -0.00067
Re10 -0.00200 0.00492 -0.00033
Re11 -0.00533 -0.00323 0.00072
Re12 0.00255 -0.00120 -0.00790
Re13 -0.11640 -0.12910 0.21547
Re14 0.00493 0.00207 0.00343
Re15 -0.00399 0.00550 -0.00613
Re16 0.00328 0.00437 -0.00495
Re17 -0.00099 -0.00106 -0.00791
Re18 0.00702 -0.00308 -0.00119
Re19 0.00773 0.01253 -0.02384
Re20 0.00474 0.00338 0.00050
Re21 0.00110 -0.00151 -0.00016
Re22 0.00213 0.00531 -0.00123
Re23 -0.01017 -0.01503 -0.02008
Re24 -0.00069 0.00174 -0.00932
Re25 0.00363 0.00039 0.00208
Re26 0.03856 0.00622 -0.01304
Re27 -0.00012 -0.00195 0.00321
Re28 0.00281 0.00255 -0.00310
Re29 -0.00397 -0.00249 -0.00249
Re30 -0.00030 -0.00121 0.00123
Re31 0.00002 0.00041 0.00029
Re32 -0.00054 0.00294 0.00068
Re33 -0.00392 -0.00309 0.00144
Re34 0.00552 -0.00013 -0.00248
Re35 -0.00224 -0.00598 -0.00158
Re36 0.00295 -0.00096 -0.00383
Re37 0.00227 0.00405 0.00176
Re38 -0.01313 0.03047 -0.00850
Re39 -0.00094 -0.00150 0.00411
Re40 0.00268 0.00402 -0.00292
Re41 -0.00045 -0.00102 -0.00325
Re42 -0.00200 -0.00194 0.00039
Re43 -0.00298 -0.00303 -0.01137
Re44 0.00173 0.00181 0.00061
Re45 -0.00034 -0.00494 0.00002
Re46 0.01875 0.02469 -0.04510
Re47 -0.00167 -0.00274 -0.00505
Re48 0.00083 0.00142 -0.00403
Au1 0.00138 0.00072 0.00052
Au2 0.00210 -0.00039 0.00029
Au3 0.02297 0.03560 0.00049
Au4 0.02751 -0.01633 -0.02074
Au5 -0.00094 -0.00092 -0.00060
Au6 -0.00217 -0.00016 -0.00118
Au7 0.01640 0.02604 0.00029
Au8 -0.00160 -0.00044 -0.00040

Re14 moved by 0.01500 0.00000 0.00000
Co1 0.00094 -0.00284 -0.00309
Co2 -0.00011 0.00230 -0.00073
Co3 0.00163 -0.00093 0.00083
Co4 0.00428 0.00637 -0.01094
Co5 0.00336 -0.00475 -0.00183
Co6 0.00168 -0.00181 0.00224
Co7 0.00139 -0.00016 0.00142
Co8 0.00007 0.00085 -0.00050
Re1 0.05112 0.01023 -0.02559
Re2 0.01475 -0.00490 0.00164
Re3 0.01478 -0.01100 0.01017
Re4 0.00494 0.00428 -0.00473
Re5 -0.00030 -0.00389 -0.00396
Re6 -0.00237 -0.00085 -0.00257
Re7 0.00056 0.00024 0.00620
Re8 0.00184 0.00258 0.00362
Re9 -0.00346 -0.00152 0.00004
Re10 -0.00111 0.00992 -0.00312
Re11 -0.00031 0.00113 0.00119
Re12 0.01643 -0.00341 -0.00026
Re13 -0.00463 0.00623 0.00092
Re14 -0.28361 -0.02015 -0.01573
Re15 0.01615 -0.00232 0.00735
Re16 0.00386 0.00245 -0.00101
Re17 -0.00208 -0.00654 0.00068
Re18 0.00544 -0.00175 -0.00365
Re19 0.00226 -0.00108 0.00381
Re20 0.00441 0.00922 0.00858
Re21 -0.00365 -0.00349 0.00147
Re22 0.01484 0.00973 -0.02219
Re23 -0.01027 0.00501 -0.00721
Re24 0.00817 -0.00247 -0.00450
Re25 -0.00459 0.00596 0.00410
Re26 0.01682 -0.00352 0.00253
Re27 0.00773 -0.01575 -0.00113
Re28 0.00298 0.00457 -0.00461
Re29 -0.00018 -0.00702 -0.00604
Re30 -0.00135 0.00332 -0.00343
Re31 0.00111 -0.00129 0.00418
Re32 0.00044 0.00479 0.00225
Re33 -0.00382 -0.00439 0.00247
Re34 0.03386 -0.02020 0.03671
Re35 -0.01665 0.00283 -0.00337
Re36 0.01090 -0.01871 -0.00350
Re37 -0.00384 0.00117 0.01752
Re38 0.01543 0.01531 0.00463
Re39 0.01858 0.02072 0.00249
Re40 0.00337 0.00153 -0.00408
Re41 -0.00046 -0.00248 -0.00348
Re42 -0.00081 0.00146 -0.00282
Re43 0.00187 -0.00059 0.00111
Re44 0.00297 0.00609 0.00049
Re45 -0.00332 -0.00339 0.00279
Re46 -0.00187 0.00544 -0.00219
Re47 -0.00340 -0.00283 -0.00454
Re48 0.00742 0.00618 0.01150
Au1 0.00230 0.00029 0.00001
Au2 0.00282 -0.00003 -0.00037
Au3 0.05173 0.00186 0.01575
Au4 -0.00035 -0.00028 -0.00078
Au5 -0.00126 -0.00057 0.00066
Au6 -0.00275 -0.00239 0.00062
Au7 0.00153 0.00042 0.00147
Au8 0.00180 0.00478 -0.00946

Re14 moved by -0.01500 0.00000 0.00000
Co1 -0.00108 0.00444 0.00055
Co2 -0.00082 -0.00065 -0.00262
Co3 -0.00129 0.00027 0.00248
Co4 -0.00456 -0.00582 0.00770
Co5 -0.00300 0.00287 0.00434
Co6 -0.00076 0.00009 0.00106
Co7 0.00100 -0.00008 0.00152
Co8 -0.00244 -0.00060 -0.00243
Re1 -0.04525 -0.01259 0.02779
Re2 -0.01070 0.01078 0.00758
Re3 -0.01827 0.00304 -0.00288
Re4 -0.00097 0.00144 -0.00163
Re5 -0.00421 -0.00177 -0.00524
Re6 0.00071 -0.00179 -0.00412
Re7 -0.00238 0.00318 0.00153
Re8 0.00323 0.00290 0.00457
Re9 -0.00003 -0.00428 0.00368
Re10 0.00477 -0.00418 -0.00058
Re11 -0.00279 -0.00695 -0.00405
Re12 -0.01476 0.00409 -0.00349
Re13 0.00060 -0.00305 0.00380
Re14 0.28803 0.02248 0.02384
Re15 -0.01790 -0.00435 0.00084
Re16 -0.00292 0.00377 -0.00737
Re17 -0.00205 0.00116 -0.01009
Re18 -0.00179 -0.00148 -0.00128
Re19 -0.00225 0.00038 0.00418
Re20 0.00136 -0.00208 -0.00396
Re21 -0.00166 -0.00287 0.00265
Re22 -0.01311 -0.00165 0.02025
Re23 0.00447 -0.01229 0.00266
Re24 -0.00835 0.00318 -0.00362
Re25 0.00632 -0.00334 0.00250
Re26 -0.01442 0.01064 0.00153
Re27 -0.01177 0.01016 0.00741
Re28 0.00060 0.00345 -0.00257
Re29 -0.00208 -0.00019 0.00205
Re30 -0.00008 -0.00112 -0.00068
Re31 -0.00263 0.00068 -0.00043
Re32 0.00316 0.00116 0.00084
Re33 0.00070 -0.00401 0.00236
Re34 -0.02880 0.02705 -0.03953
Re35 0.01174 -0.00844 -0.00477
Re36 -0.00938 0.01561 -0.00429
Re37 0.00388 0.00113 -0.01187
Re38 -0.01131 -0.00996 0.00477
Re39 -0.02206 -0.02491 0.00512
Re40 0.00056 0.00402 -0.00355
Re41 -0.00433 -0.00057 -0.00414
Re42 0.00034 -0.00298 -0.00312
Re43 -0.00391 0.00052 0.00581
Re44 0.00072 0.00218 0.00513
Re45 0.00040 -0.00393 0.00033
Re46 0.00714 0.00076 -0.00192
Re47 -0.00029 -0.00551 -0.00112
Re48 -0.00549 -0.00581 -0.01788
Au1 0.00071 0.00053 0.00062
Au2 0.00211 0.00009 -0.00049
Au3 -0.05541 -0.00102 -0.01624
Au4 -0.00005 -0.00065 -0.00026
Au5 -0.00168 -0.00022 -0.00134
Au6 -0.00215 0.00227 0.00022
Au7 0.00058 0.00040 -0.00078
Au8 -0.00397 -0.00559 0.00863

Re14 moved by -0.00661 0.01346 0.00000
Co1 -0.00031 0.00220 -0.00008
Co2 -0.00203 -0.00087 -0.00277
Co3 -0.00085 0.00044 0.00196
Co4 0.00244 0.00676 -0.01071
Co5 -0.00835 0.02235 0.00607
Co6 -0.00063 0.00027 0.00102
Co7 0.00059 -0.00029 0.00199
Co8 -0.00116 0.00134 -0.00101
Re1 -0.00976 -0.00988 0.01862
Re2 -0.00869 0.01331 0.00741
Re3 -0.01384 -0.00082 -0.00049
Re4 0.00065 0.00273 -0.00285
Re5 -0.00414 -0.00255 -0.00517
Re6 0.00125 -0.00150 -0.00436
Re7 -0.00261 0.00393 0.00066
Re8 0.00453 0.00299 0.00497
Re9 -0.00128 -0.00494 0.00264
Re10 0.00552 -0.00066 -0.00257
Re11 0.00262 -0.00378 -0.00137
Re12 -0.01859 0.00330 -0.00248
Re13 0.00434 -0.00195 0.00326
Re14 0.10906 -0.21536 0.02650
Re15 -0.00383 0.01261 0.00711
Re16 -0.00065 0.00397 -0.00618
Re17 -0.00553 -0.00191 -0.01043
Re18 0.00220 0.00113 -0.00065
Re19 -0.00048 0.00085 0.00763
Re20 0.00768 0.00836 0.00774
Re21 -0.00272 -0.00385 0.00095
Re22 -0.01211 0.00832 0.02081
Re23 0.00724 -0.01351 -0.00169
Re24 -0.00727 0.00623 -0.00484
Re25 0.00526 0.00214 0.00286
Re26 -0.01190 0.01404 0.00365
Re27 -0.01662 0.01121 0.00740
Re28 -0.00093 0.00600 -0.00225
Re29 -0.00322 -0.00474 0.00145
Re30 -0.00147 -0.00013 0.00062
Re31 -0.00346 0.00179 0.00159
Re32 0.00219 0.00162 0.00102
Re33 0.00037 -0.00537 0.00212
Re34 -0.01778 0.02818 -0.03945
Re35 0.00881 -0.00414 -0.01038
Re36 -0.00777 0.01093 -0.00374
Re37 -0.00889 0.03709 -0.01931
Re38 0.00585 0.01881 0.00498
Re39 0.00866 0.02318 0.00164
Re40 0.00067 0.00558 -0.00476
Re41 -0.00408 -0.00069 -0.00421
Re42 0.00214 0.00025 -0.00229
Re43 -0.00245 0.00091 0.00531
Re44 0.00417 0.00657 0.00210
Re45 -0.00017 -0.00422 0.00166
Re46 0.01109 0.00294 -0.00404
Re47 -0.00006 0.00000 0.00205
Re48 -0.00040 0.00331 0.00740
Au1 0.00157 0.00124 0.00147
Au2 0.00234 -0.00038 -0.00027
Au3 -0.01576 -0.00275 -0.00493
Au4 0.00012 -0.00018 -0.00066
Au5 -0.00310 -0.00021 -0.00150
Au6 -0.00184 0.00133 -0.00002
Au7 0.00076 0.00111 0.00006
Au8 0.00259 0.00536 -0.01126

Re14 moved by 0.00661 -0.01346 0.00000
Co1 0.00014 -0.00048 -0.00237
Co2 0.00106 0.00255 -0.00057
Co3 0.00122 -0.00107 0.00138
Co4 -0.00276 -0.00604 0.00733
Co5 0.00915 -0.02543 -0.00412
Co6 0.00153 -0.00201 0.00223
Co7 0.00180 0.00006 0.00093
Co8 -0.00120 -0.00109 -0.00194
Re1 0.01263 0.00760 -0.01500
Re2 0.01294 -0.00753 0.00182
Re3 0.01008 -0.00711 0.00755
Re4 0.00323 0.00292 -0.00345
Re5 -0.00034 -0.00313 -0.00405
Re6 -0.00292 -0.00114 -0.00236
Re7 0.00092 -0.00054 0.00721
Re8 0.00054 0.00259 0.00321
Re9 -0.00224 -0.00084 0.00108
Re10 -0.00207 0.00639 -0.00120
Re11 -0.00613 -0.00220 -0.00169
Re12 0.02033 -0.00270 -0.00127
Re13 -0.00821 0.00531 0.00152
Re14 -0.10469 0.21604 -0.01892
Re15 0.00211 -0.01953 0.00100
Re16 0.00172 0.00227 -0.00219
Re17 0.00133 -0.00360 0.00102
Re18 0.00148 -0.00448 -0.00450
Re19 0.00054 -0.00161 0.00046
Re20 -0.00198 -0.00116 -0.00308
Re21 -0.00262 -0.00247 0.00315
Re22 0.01358 -0.00013 -0.02263
Re23 -0.01302 0.00618 -0.00290
Re24 0.00714 -0.00557 -0.00328
Re25 -0.00366 0.00033 0.00372
Re26 0.01431 -0.00706 0.00032
Re27 0.01256 -0.01675 -0.00100
Re28 0.00452 0.00191 -0.00492
Re29 0.00106 -0.00239 -0.00547
Re30 0.00013 0.00230 -0.00478
Re31 0.00203 -0.00243 0.00212
Re32 0.00129 0.00434 0.00208
Re33 -0.00350 -0.00302 0.00272
Re34 0.02308 -0.02087 0.03645
Re35 -0.01372 -0.00157 0.00231
Re36 0.00943 -0.01417 -0.00401
Re37 0.00776 -0.03203 0.02395
Re38 -0.00159 -0.01342 0.00448
Re39 -0.01173 -0.02758 0.00594
Re40 0.00324 0.00002 -0.00290
Re41 -0.00066 -0.00237 -0.00338
Re42 -0.00260 -0.00175 -0.00368
Re43 0.00048 -0.00108 0.00148
Re44 -0.00046 0.00169 0.00353
Re45 -0.00280 -0.00310 0.00148
Re46 -0.00588 0.00344 -0.00003
Re47 -0.00371 -0.00788 -0.00752
Re48 0.00242 -0.00283 -0.01377
Au1 0.00135 -0.00051 -0.00078
Au2 0.00257 0.00044 -0.00057
Au3 0.01556 0.00338 0.00568
Au4 -0.00054 -0.00073 -0.00038
Au5 0.00008 -0.00057 0.00072
Au6 -0.00310 -0.00137 0.00084
Au7 0.00136 -0.00021 0.00058
Au8 -0.00458 -0.00624 0.01037

Re14 moved by -0.00393 -0.00635 0.01301
Co1 -0.00048 0.00253 0.00002
Co2 -0.00169 0.00062 -0.00316
Co3 0.00020 0.00034 0.00175
Co4 -0.00939 -0.01641 0.02799
Co5 -0.00266 -0.00278 0.00921
Co6 0.00088 -0.00116 0.00206
Co7 0.00169 -0.00013 0.00076
Co8 -0.00072 0.00058 -0.00280
Re1 -0.02525 -0.00450 0.01815
Re2 0.00341 0.00037 0.00574
Re3 -0.00884 -0.00030 0.00065
Re4 -0.00165 0.00249 -0.00080
Re5 -0.00235 -0.00262 -0.00431
Re6 -0.00021 -0.00167 -0.00418
Re7 -0.00043 -0.00040 0.00720
Re8 0.00274 0.00263 0.00450
Re9 -0.00088 -0.00201 0.00176
Re10 0.00173 0.00350 -0.00040
Re11 -0.00397 -0.00416 0.00049
Re12 0.00860 -0.00149 -0.00348
Re13 -0.00252 -0.00034 0.00263
Re14 0.06796 0.12513 -0.23141
Re15 -0.01079 -0.01523 0.00110
Re16 0.00074 0.00337 -0.00273
Re17 0.00352 -0.00373 -0.00211
Re18 0.00114 -0.00277 -0.00334
Re19 0.00005 0.00000 0.00490
Re20 0.00515 0.00730 0.01699
Re21 -0.00243 -0.00207 0.00667
Re22 -0.01806 0.01308 0.01776
Re23 -0.00793 -0.00344 -0.00065
Re24 -0.00146 -0.00256 -0.00301
Re25 -0.00015 -0.00047 0.00336
Re26 0.00049 0.00392 0.00130
Re27 0.00354 -0.00624 0.00030
Re28 0.00179 0.00419 -0.00268
Re29 -0.00526 0.00241 0.00084
Re30 -0.00005 0.00000 -0.00275
Re31 -0.00025 -0.00004 0.00285
Re32 0.00194 0.00339 0.00228
Re33 -0.00120 -0.00367 0.00153
Re34 0.03011 -0.01622 0.03213
Re35 -0.00006 -0.00971 -0.00276
Re36 -0.00435 0.00449 -0.00444
Re37 0.00818 -0.01961 0.01896
Re38 -0.00552 -0.00981 0.00801
Re39 -0.01557 -0.02357 0.00282
Re40 0.00285 0.00027 -0.00183
Re41 -0.00220 -0.00170 -0.00291
Re42 -0.00206 -0.00393 -0.00283
Re43 -0.00234 -0.00115 0.00462
Re44 -0.00066 0.00049 0.01095
Re45 -0.00179 -0.00461 0.00495
Re46 0.00161 0.00338 -0.00105
Re47 -0.00128 -0.00784 -0.00172
Re48 0.01045 0.01627 0.01965
Au1 0.00107 0.00024 -0.00017
Au2 0.00218 0.00023 -0.00038
Au3 -0.00112 0.00039 -0.00019
Au4 -0.00021 -0.00036 0.00027
Au5 -0.00120 -0.00011 0.00001
Au6 -0.00190 -0.00118 -0.00015
Au7 0.00130 0.00020 -0.00015
Au8 -0.01442 -0.02380 0.04125

Re14 moved by 0.00393 0.00635 -0.01301
Co1 0.00039 -0.00090 -0.00257
Co2 0.00072 0.00111 -0.00015
Co3 0.00013 -0.00090 0.00161
Co4 0.00852 0.01630 -0.02970
Co5 0.00282 0.00111 -0.00687
Co6 0.00010 -0.00058 0.00125
Co7 0.00074 -0.00013 0.00215
Co8 -0.00164 -0.00029 -0.00007
Re1 0.02793 0.00236 -0.01455
Re2 0.00115 0.00514 0.00349
Re3 0.00548 -0.00784 0.00657
Re4 0.00572 0.00316 -0.00560
Re5 -0.00210 -0.00301 -0.00485
Re6 -0.00133 -0.00099 -0.00252
Re7 -0.00124 0.00372 0.00073
Re8 0.00225 0.00291 0.00366
Re9 -0.00262 -0.00374 0.00197
Re10 0.00181 0.00240 -0.00336
Re11 0.00033 -0.00182 -0.00364
Re12 -0.00687 0.00211 -0.00022
Re13 -0.00134 0.00370 0.00212
Re14 -0.06563 -0.12540 0.24112
Re15 0.00916 0.00838 0.00686
Re16 0.00031 0.00281 -0.00559
Re17 -0.00785 -0.00169 -0.00725
Re18 0.00269 -0.00057 -0.00196
Re19 0.00002 -0.00079 0.00323
Re20 0.00058 -0.00009 -0.01257
Re21 -0.00286 -0.00420 -0.00289
Re22 0.02033 -0.00508 -0.02034
Re23 0.00186 -0.00366 -0.00405
Re24 0.00122 0.00304 -0.00485
Re25 0.00179 0.00316 0.00327
Re26 0.00160 0.00338 0.00265
Re27 -0.00768 0.00071 0.00603
Re28 0.00175 0.00378 -0.00448
Re29 0.00315 -0.00968 -0.00473
Re30 -0.00144 0.00228 -0.00134
Re31 -0.00135 -0.00066 0.00091
Re32 0.00161 0.00253 0.00080
Re33 -0.00189 -0.00475 0.00331
Re34 -0.02573 0.02422 -0.03626
Re35 -0.00465 0.00393 -0.00550
Re36 0.00589 -0.00779 -0.00325
Re37 -0.00792 0.02202 -0.01341
Re38 0.00970 0.01516 0.00156
Re39 0.01226 0.01901 0.00458
Re40 0.00107 0.00538 -0.00591
Re41 -0.00257 -0.00128 -0.00464
Re42 0.00160 0.00247 -0.00322
Re43 0.00023 0.00103 0.00232
Re44 0.00434 0.00776 -0.00515
Re45 -0.00117 -0.00275 -0.00162
Re46 0.00375 0.00302 -0.00308
Re47 -0.00239 -0.00058 -0.00396
Re48 -0.00817 -0.01550 -0.02519
Au1 0.00191 0.00057 0.00082
Au2 0.00272 -0.00014 -0.00049
Au3 0.00140 0.00052 0.00102
Au4 -0.00017 -0.00052 -0.00129
Au5 -0.00176 -0.00068 -0.00073
Au6 -0.00299 0.00107 0.00096
Au7 0.00083 0.00072 0.00081
Au8 0.01351 0.02506 -0.04600

Re15 moved by 0.01500 0.00000 0.00000
Co1 0.00001 -0.00176 -0.00019
Co2 -0.00119 -0.00123 -0.00027
Co3 0.00028 -0.00089 0.00158
Co4 0.00405 0.00500 0.00653
Co5 0.02502 0.00141 -0.00424
Co6 0.00077 -0.00114 0.00181
Co7 0.00205 -0.00019 0.00082
Co8 -0.00014 -0.00006 -0.00144
Re1 -0.00116 0.00268 0.00300
Re2 0.01070 -0.00640 0.00801
Re3 0.01195 -0.00893 0.00199
Re4 0.00315 0.00154 -0.00276
Re5 -0.00163 -0.00360 -0.00469
Re6 -0.00154 0.00054 -0.00222
Re7 0.00107 0.00159 0.00678
Re8 0.00043 0.00282 0.00322
Re9 -0.00264 -0.00133 0.00082
Re10 -0.00155 0.00686 -0.00199
Re11 -0.00614 -0.00063 -0.00139
Re12 0.01488 -0.00253 -0.00210
Re13 0.01944 0.01053 0.01725
Re14 0.01960 0.00706 -0.00021
Re15 -0.23393 0.00853 -0.01455
Re16 0.00235 0.00072 0.00086
Re17 -0.00097 -0.00319 -0.00285
Re18 0.00506 -0.00017 -0.00396
Re19 0.00090 -0.00136 0.00105
Re20 0.00190 0.00265 0.00299
Re21 -0.00130 0.00361 -0.00353
Re22 -0.01074 0.00856 -0.00206
Re23 0.00793 -0.01241 -0.02202
Re24 0.00509 0.00135 -0.01577
Re25 0.00098 -0.01808 -0.01676
Re26 0.01857 -0.00371 -0.00128
Re27 0.01330 -0.00951 0.00209
Re28 0.00140 0.00143 -0.00721
Re29 0.00259 -0.00543 -0.00325
Re30 -0.00187 0.00006 -0.00484
Re31 0.00235 -0.00159 0.00224
Re32 -0.00028 0.00429 0.00161
Re33 -0.00257 -0.00465 0.00347
Re34 -0.00415 0.01340 0.00285
Re35 0.03085 -0.01261 0.03837
Re36 0.01191 -0.01697 -0.00435
Re37 -0.00646 0.00432 0.00232
Re38 0.01935 0.01900 0.00754
Re39 0.01127 0.00843 0.00277
Re40 0.00386 0.00226 -0.00360
Re41 0.00100 -0.00119 -0.00240
Re42 -0.00107 0.00114 -0.00398
Re43 0.00086 -0.00077 0.00131
Re44 0.00104 0.00498 0.00295
Re45 0.00005 -0.00080 0.00262
Re46 0.00553 0.00700 -0.00619
Re47 -0.00576 0.00331 -0.00093
Re48 0.00901 -0.00346 -0.00220
Au1 0.00235 0.00118 -0.00069
Au2 0.00353 -0.00013 -0.00020
Au3 0.00518 -0.01783 0.00743
Au4 0.00308 0.00562 0.01026
Au5 -0.00039 -0.00086 -0.00133
Au6 -0.00047 0.00076 0.00067
Au7 0.00210 0.00093 0.00031
Au8 -0.00085 -0.00016 -0.00009

Re15 moved by -0.01500 0.00000 0.00000
Co1 -0.00011 0.00346 -0.00239
Co2 0.00029 0.00299 -0.00307
Co3 0.00003 0.00029 0.00177
Co4 -0.00443 -0.00447 -0.00992
Co5 -0.02331 -0.00306 0.00622
Co6 0.00016 -0.00057 0.00148
Co7 0.00037 -0.00010 0.00212
Co8 -0.00222 0.00028 -0.00148
Re1 0.00284 -0.00492 0.00102
Re2 -0.00645 0.01223 0.00109
Re3 -0.01571 0.00109 0.00520
Re4 0.00083 0.00407 -0.00351
Re5 -0.00290 -0.00202 -0.00454
Re6 -0.00008 -0.00315 -0.00445
Re7 -0.00274 0.00181 0.00108
Re8 0.00462 0.00270 0.00490
Re9 -0.00091 -0.00452 0.00293
Re10 0.00513 -0.00112 -0.00175
Re11 0.00262 -0.00526 -0.00174
Re12 -0.01361 0.00318 -0.00168
Re13 -0.02643 -0.00729 -0.01357
Re14 -0.01446 -0.00306 0.00757
Re15 0.23351 -0.01312 0.02238
Re16 -0.00126 0.00548 -0.00924
Re17 -0.00330 -0.00230 -0.00654
Re18 -0.00113 -0.00291 -0.00120
Re19 -0.00083 0.00063 0.00704
Re20 0.00385 0.00462 0.00172
Re21 -0.00405 -0.00984 0.00761
Re22 0.01377 -0.00124 -0.00094
Re23 -0.01505 0.00609 0.01859
Re24 -0.00537 -0.00078 0.00812
Re25 0.00125 0.01940 0.02303
Re26 -0.01655 0.01099 0.00544
Re27 -0.01697 0.00385 0.00414
Re28 0.00207 0.00654 0.00001
Re29 -0.00468 -0.00176 -0.00072
Re30 0.00053 0.00211 0.00069
Re31 -0.00383 0.00092 0.00149
Re32 0.00384 0.00164 0.00147
Re33 -0.00058 -0.00371 0.00138
Re34 0.00758 -0.00510 -0.00759
Re35 -0.03376 0.00562 -0.04461
Re36 -0.01014 0.01343 -0.00336
Re37 0.00692 -0.00287 0.00352
Re38 -0.01585 -0.01479 0.00180
Re39 -0.01511 -0.01400 0.00490
Re40 0.00005 0.00332 -0.00399
Re41 -0.00578 -0.00188 -0.00529
Re42 0.00055 -0.00272 -0.00197
Re43 -0.00279 0.00067 0.00547
Re44 0.00261 0.00329 0.00274
Re45 -0.00295 -0.00655 0.00046
Re46 -0.00053 -0.00082 0.00230
Re47 0.00202 -0.01153 -0.00473
Re48 -0.00702 0.00372 -0.00456
Au1 0.00061 -0.00037 0.00138
Au2 0.00137 0.00018 -0.00067
Au3 -0.00479 0.01927 -0.00666
Au4 -0.00339 -0.00658 -0.01138
Au5 -0.00258 0.00009 0.00069
Au6 -0.00448 -0.00081 0.00016
Au7 -0.00002 -0.00009 0.00032
Au8 -0.00126 -0.00067 -0.00066

Re15 moved by -0.00661 0.01346 0.00000
Co1 0.00052 0.00184 -0.00205
Co2 0.00057 0.00164 -0.00225
Co3 -0.00013 -0.00019 0.00145
Co4 0.00296 0.00704 0.00835
Co5 -0.00335 0.00071 0.00475
Co6 -0.00023 -0.00078 0.00107
Co7 0.00024 0.00080 0.00279
Co8 -0.00101 0.00190 -0.00279
Re1 0.00750 -0.00369 0.00146
Re2 -0.01132 0.01459 -0.00135
Re3 -0.01569 0.00460 0.00521
Re4 0.00000 0.00376 -0.00373
Re5 -0.00262 -0.00026 -0.00354
Re6 0.00053 -0.00230 -0.00426
Re7 -0.00198 0.00278 0.00198
Re8 0.00465 0.00137 0.00570
Re9 -0.00235 -0.00397 0.00223
Re10 0.00523 0.00672 -0.00345
Re11 0.00600 -0.00322 -0.00064
Re12 -0.01857 0.00284 -0.00191
Re13 0.00263 -0.00210 -0.00886
Re14 -0.00415 0.01618 0.00158
Re15 0.11218 -0.28371 0.02538
Re16 -0.00243 0.00098 -0.00914
Re17 -0.00390 -0.00037 -0.00750
Re18 -0.00025 0.00162 -0.00130
Re19 -0.00167 0.00185 0.00388
Re20 0.00338 0.00381 0.00351
Re21 0.00159 0.00101 -0.00453
Re22 0.01190 0.00056 0.00393
Re23 -0.00398 0.00976 0.01699
Re24 0.00169 0.00917 -0.02091
Re25 -0.01430 0.05766 0.03379
Re26 -0.01352 0.00649 0.00521
Re27 -0.01571 0.00853 0.00239
Re28 -0.00181 0.00334 0.00134
Re29 -0.00214 -0.00222 -0.00170
Re30 0.00166 0.00072 -0.00032
Re31 -0.00203 0.00142 -0.00203
Re32 0.00239 0.00093 0.00205
Re33 0.00074 -0.00372 0.00134
Re34 0.01251 -0.00534 -0.00278
Re35 -0.03706 0.01353 -0.04378
Re36 -0.00816 0.00895 -0.00449
Re37 0.00651 0.00143 0.00399
Re38 0.01087 0.02926 0.00636
Re39 0.00312 0.01462 0.00340
Re40 -0.00018 0.00321 -0.00378
Re41 -0.00443 -0.00112 -0.00406
Re42 0.00258 -0.00008 -0.00299
Re43 -0.00310 0.00233 0.00607
Re44 0.00278 0.00303 0.00154
Re45 0.00010 -0.00144 0.00335
Re46 0.00434 0.00191 -0.00090
Re47 0.00186 -0.00685 -0.00252
Re48 -0.00511 0.00578 -0.00274
Au1 0.00076 0.00072 0.00100
Au2 0.00150 0.00061 -0.00087
Au3 -0.02543 0.05718 -0.01992
Au4 0.00298 0.00468 0.00856
Au5 -0.00439 0.00050 0.00104
Au6 -0.00527 -0.00113 0.00041
Au7 0.00073 0.00047 -0.00077
Au8 -0.00076 -0.00036 -0.00022

Re15 moved by 0.00661 -0.01346 0.00000
Co1 -0.00061 -0.00022 -0.00047
Co2 -0.00147 0.00007 -0.00109
Co3 0.00047 -0.00041 0.00191
Co4 -0.00321 -0.00643 -0.01158
Co5 0.00381 -0.00246 -0.00228
Co6 0.00118 -0.00097 0.00222
Co7 0.00219 -0.00103 0.00011
Co8 -0.00137 -0.00169 -0.00011
Re1 -0.00590 0.00131 0.00256
Re2 0.01574 -0.00892 0.01069
Re3 0.01177 -0.01229 0.00198
Re4 0.00392 0.00190 -0.00253
Re5 -0.00190 -0.00542 -0.00573
Re6 -0.00216 -0.00032 -0.00241
Re7 0.00020 0.00068 0.00574
Re8 0.00042 0.00414 0.00245
Re9 -0.00110 -0.00182 0.00153
Re10 -0.00153 -0.00150 -0.00007
Re11 -0.00942 -0.00284 -0.00243
Re12 0.01971 -0.00215 -0.00188
Re13 -0.00717 0.00539 0.01337
Re14 0.00904 -0.01239 0.00593
Re15 -0.11343 0.27889 -0.01631
Re16 0.00343 0.00509 0.00078
Re17 -0.00042 -0.00496 -0.00192
Re18 0.00405 -0.00473 -0.00364
Re19 0.00166 -0.00256 0.00411
Re20 0.00240 0.00347 0.00121
Re21 -0.00684 -0.00729 0.00854
Re22 -0.00886 0.00670 -0.00694
Re23 -0.00303 -0.01625 -0.02053
Re24 -0.00195 -0.00845 0.01311
Re25 0.01810 -0.05955 -0.02905
Re26 0.01561 0.00078 -0.00120
Re27 0.01188 -0.01427 0.00395
Re28 0.00532 0.00473 -0.00854
Re29 -0.00004 -0.00499 -0.00225
Re30 -0.00306 0.00151 -0.00378
Re31 0.00048 -0.00203 0.00583
Re32 0.00118 0.00496 0.00105
Re33 -0.00386 -0.00471 0.00347
Re34 -0.00921 0.01363 -0.00204
Re35 0.03444 -0.02023 0.03772
Re36 0.00976 -0.01238 -0.00327
Re37 -0.00596 0.00027 0.00181
Re38 -0.00772 -0.02483 0.00305
Re39 -0.00700 -0.02007 0.00425
Re40 0.00406 0.00243 -0.00382
Re41 -0.00026 -0.00193 -0.00355
Re42 -0.00311 -0.00151 -0.00297
Re43 0.00107 -0.00242 0.00084
Re44 0.00091 0.00522 0.00412
Re45 -0.00303 -0.00591 -0.00029
Re46 0.00105 0.00445 -0.00316
Re47 -0.00540 -0.00135 -0.00318
Re48 0.00703 -0.00550 -0.00407
Au1 0.00216 -0.00002 -0.00037
Au2 0.00342 -0.00055 0.00006
Au3 0.02395 -0.05240 0.01927
Au4 -0.00345 -0.00556 -0.00970
Au5 0.00153 -0.00129 -0.00180
Au6 0.00042 0.00107 0.00043
Au7 0.00141 0.00042 0.00145
Au8 -0.00131 -0.00047 -0.00054

Re15 moved by -0.00393 -0.00635 0.01301
Co1 -0.00055 0.00153 -0.00057
Co2 -0.00125 0.00342 -0.00323
Co3 0.00056 -0.00042 0.00140
Co4 0.00221 0.00332 0.01001
Co5 -0.01755 -0.00096 0.01040
Co6 0.00040 -0.00059 0.00161
Co7 0.00033 -0.00133 0.00145
Co8 -0.00237 -0.00196 -0.00091
Re1 -0.00284 -0.00092 0.00178
Re2 0.00031 0.00520 0.00437
Re3 0.00061 -0.00663 0.00472
Re4 0.00256 0.00329 -0.00282
Re5 -0.00322 -0.00175 -0.00327
Re6 -0.00043 -0.00181 -0.00384
Re7 -0.00002 0.00154 0.00526
Re8 0.00115 0.00369 0.00227
Re9 -0.00061 -0.00392 0.00341
Re10 0.00125 -0.00204 0.00190
Re11 -0.00526 -0.00460 -0.00158
Re12 -0.00107 0.00289 -0.00306
Re13 -0.01379 0.00011 0.01156
Re14 0.00045 -0.00301 0.00664
Re15 0.04108 0.13785 -0.23867
Re16 0.00534 0.00254 -0.00175
Re17 -0.00166 -0.00495 -0.00221
Re18 0.00207 -0.00376 -0.00318
Re19 0.00131 -0.00186 0.00852
Re20 0.00286 0.00360 0.00539
Re21 -0.01257 -0.01771 0.02788
Re22 0.00092 0.00712 -0.00457
Re23 -0.02995 0.00609 0.01771
Re24 -0.01414 -0.02655 0.05130
Re25 0.00399 -0.00644 0.01018
Re26 0.00373 0.00353 -0.00076
Re27 -0.00345 -0.00665 0.00348
Re28 -0.00130 0.00811 -0.00200
Re29 -0.00389 -0.00379 -0.00013
Re30 -0.00104 0.00254 -0.00233
Re31 -0.00222 -0.00127 0.00574
Re32 0.00218 0.00290 0.00065
Re33 -0.00336 -0.00435 0.00353
Re34 0.00351 0.00597 -0.00473
Re35 0.03160 -0.02773 0.03079
Re36 0.00509 -0.00510 -0.00466
Re37 0.00215 -0.00147 0.00283
Re38 -0.01188 -0.02053 -0.00073
Re39 -0.01061 -0.01653 0.00783
Re40 0.00204 0.00293 -0.00327
Re41 -0.00025 -0.00245 -0.00238
Re42 -0.00036 -0.00011 -0.00147
Re43 -0.00049 0.00043 0.00441
Re44 0.00188 0.00493 0.00689
Re45 -0.00156 -0.00401 0.00711
Re46 0.00054 0.00172 0.00212
Re47 -0.00298 -0.00710 -0.00351
Re48 0.00113 -0.00071 -0.00421
Au1 0.00111 -0.00019 0.00027
Au2 0.00299 -0.00075 0.00043
Au3 0.01774 -0.03327 0.01122
Au4 0.00870 0.01336 0.02440
Au5 -0.00081 -0.00059 0.00007
Au6 0.00041 0.00021 -0.00040
Au7 0.00087 -0.00009 0.00078
Au8 -0.00160 -0.00092 -0.00009

Re15 moved by 0.00393 0.00635 -0.01301
Co1 0.00053 0.00002 -0.00192
Co2 0.00027 -0.00164 -0.00011
Co3 -0.00023 -0.00021 0.00196
Co4 -0.00254 -0.00268 -0.01303
Co5 0.01832 -0.00077 -0.00804
Co6 0.00052 -0.00114 0.00167
Co7 0.00203 0.00116 0.00158
Co8 -0.00010 0.00200 -0.00201
Re1 0.00440 -0.00135 0.00228
Re2 0.00417 0.00046 0.00476
Re3 -0.00407 -0.00139 0.00237
Re4 0.00144 0.00234 -0.00347
Re5 -0.00125 -0.00390 -0.00595
Re6 -0.00117 -0.00079 -0.00286
Re7 -0.00163 0.00185 0.00254
Re8 0.00395 0.00179 0.00589
Re9 -0.00299 -0.00191 0.00038
Re10 0.00248 0.00745 -0.00553
Re11 0.00164 -0.00139 -0.00156
Re12 0.00257 -0.00217 -0.00066
Re13 0.00961 0.00336 -0.00680
Re14 0.00460 0.00655 0.00076
Re15 -0.04025 -0.14180 0.24347
Re16 -0.00449 0.00365 -0.00657
Re17 -0.00261 -0.00037 -0.00726
Re18 0.00243 0.00119 -0.00306
Re19 -0.00120 0.00119 -0.00052
Re20 0.00284 0.00358 -0.00106
Re21 0.00746 0.01159 -0.02434
Re22 0.00197 0.00032 0.00148
Re23 0.02303 -0.01259 -0.02193
Re24 0.01233 0.02494 -0.05393
Re25 -0.00233 0.00894 -0.00346
Re26 -0.00153 0.00374 0.00475
Re27 -0.00060 0.00116 0.00277
Re28 0.00494 -0.00029 -0.00514
Re29 0.00182 -0.00337 -0.00391
Re30 -0.00042 -0.00024 -0.00185
Re31 0.00071 0.00067 -0.00205
Re32 0.00135 0.00304 0.00247
Re33 0.00022 -0.00409 0.00133
Re34 -0.00029 0.00241 -0.00013
Re35 -0.03500 0.02120 -0.03829
Re36 -0.00328 0.00162 -0.00298
Re37 -0.00167 0.00306 0.00302
Re38 0.01528 0.02465 0.00980
Re39 0.00683 0.01114 -0.00006
Re40 0.00185 0.00271 -0.00434
Re41 -0.00454 -0.00060 -0.00523
Re42 -0.00006 -0.00131 -0.00447
Re43 -0.00156 -0.00049 0.00243
Re44 0.00177 0.00326 -0.00084
Re45 -0.00143 -0.00340 -0.00401
Re46 0.00438 0.00455 -0.00606
Re47 -0.00073 -0.00118 -0.00224
Re48 0.00089 0.00085 -0.00245
Au1 0.00181 0.00093 0.00042
Au2 0.00199 0.00081 -0.00112
Au3 -0.01819 0.03520 -0.01033
Au4 -0.00959 -0.01500 -0.02628
Au5 -0.00222 -0.00016 -0.00072
Au6 -0.00526 -0.00026 0.00120
Au7 0.00122 0.00095 -0.00010
Au8 -0.00045 0.00014 -0.00069

Re17 moved by 0.01500 0.00000 0.00000
Co1 0.00052 0.00084 -0.00179
Co2 -0.00016 0.00034 -0.00102
Co3 0.00143 -0.00003 0.00252
Co4 -0.00017 0.00050 -0.00162
Co5 0.00095 0.00010 0.00190
Co6 -0.00011 -0.00376 0.00026
Co7 0.00543 0.00513 -0.00833
Co8 0.00032 -0.00025 -0.00262
Re1 -0.00057 0.00001 0.00330
Re2 0.00388 0.00008 -0.00133
Re3 0.00064 -0.00373 0.00237
Re4 0.02004 -0.00239 0.00328
Re5 0.01205 -0.00708 -0.00283
Re6 0.03877 0.00636 -0.02736
Re7 0.01406 -0.00209 0.00487
Re8 0.00920 0.00853 0.00607
Re9 0.01656 -0.01675 0.02807
Re10 -0.00035 0.00245 -0.00137
Re11 -0.00278 -0.00304 -0.00224
Re12 0.00203 -0.00080 0.00052
Re13 -0.00255 0.00458 0.00251
Re14 0.00233 -0.00235 0.00848
Re15 0.00062 -0.00443 0.00439
Re16 0.01788 0.02142 -0.00522
Re17 -0.28835 -0.00182 -0.00615
Re18 -0.00163 -0.00473 0.01347
Re19 0.00603 0.00582 0.02219
Re20 0.00061 0.00539 0.00243
Re21 0.02404 -0.00468 -0.02949
Re22 0.00136 0.00387 -0.00297
Re23 -0.00166 -0.00075 -0.00376
Re24 0.00246 -0.00025 -0.00649
Re25 -0.00070 0.00218 0.00159
Re26 0.00283 0.00213 0.00241
Re27 -0.00066 -0.00403 0.00221
Re28 0.01101 -0.00706 -0.00893
Re29 0.01314 -0.01310 -0.00205
Re30 -0.00689 0.00503 -0.00150
Re31 0.01056 -0.01756 0.00151
Re32 -0.01186 0.00827 0.00296
Re33 -0.00625 0.00224 0.00060
Re34 -0.00073 0.00556 -0.00361
Re35 -0.00286 -0.00051 -0.00279
Re36 0.00254 -0.00166 0.00030
Re37 0.00405 0.00094 -0.00078
Re38 0.00319 0.00113 0.00430
Re39 0.00090 -0.00350 0.00580
Re40 0.01464 -0.00163 -0.00067
Re41 0.01102 0.00923 -0.00331
Re42 -0.00199 0.00504 -0.00315
Re43 0.00732 -0.00372 0.00244
Re44 -0.00459 0.01231 -0.00406
Re45 -0.00645 -0.00142 0.00129
Re46 0.00187 0.00350 -0.00169
Re47 0.00034 0.00184 0.00404
Re48 0.00369 -0.00080 -0.00316
Au1 0.00218 -0.00074 -0.00044
Au2 0.00279 0.00088 -0.00067
Au3 0.00323 0.00571 -0.01015
Au4 0.00051 -0.00057 0.00028
Au5 0.00386 -0.01717 -0.00744
Au6 -0.00147 -0.00055 0.00167
Au7 0.00083 0.00076 0.00019
Au8 0.06106 0.00074 0.02081

Re17 moved by -0.01500 0.00000 0.00000
Co1 -0.00058 0.00078 -0.00069
Co2 -0.00081 0.00138 -0.00226
Co3 -0.00112 -0.00055 0.00082
Co4 -0.00017 0.00009 -0.00174
Co5 -0.00090 -0.00173 0.00059
Co6 0.00109 0.00203 0.00305
Co7 -0.00308 -0.00538 0.01121
Co8 -0.00269 0.00058 -0.00028
Re1 0.00213 -0.00229 0.00077
Re2 0.00068 0.00552 0.01053
Re3 -0.00422 -0.00428 0.00483
Re4 -0.01618 0.00806 -0.00966
Re5 -0.01676 0.00158 -0.00635
Re6 -0.04448 -0.00920 0.02226
Re7 -0.01589 0.00540 0.00283
Re8 -0.00465 -0.00312 0.00188
Re9 -0.02167 0.01228 -0.02594
Re10 0.00383 0.00333 -0.00235
Re11 -0.00081 -0.00282 -0.00085
Re12 -0.00044 0.00138 -0.00423
Re13 -0.00136 -0.00136 0.00239
Re14 0.00236 0.00532 -0.00087
Re15 -0.00171 -0.00170 0.00393
Re16 -0.01732 -0.01659 -0.00311
Re17 0.28356 -0.00262 -0.00408
Re18 0.00589 0.00068 -0.01787
Re19 -0.00601 -0.00675 -0.01446
Re20 0.00517 0.00190 0.00224
Re21 -0.02763 -0.00287 0.03193
Re22 0.00158 0.00348 -0.00023
Re23 -0.00409 -0.00649 -0.00082
Re24 -0.00249 0.00097 -0.00169
Re25 0.00219 0.00057 0.00509
Re26 -0.00060 0.00506 0.00154
Re27 -0.00335 -0.00161 0.00407
Re28 -0.00746 0.01513 0.00178
Re29 -0.01493 0.00573 -0.00196
Re30 0.00532 -0.00279 -0.00257
Re31 -0.01193 0.01673 0.00226
Re32 0.01537 -0.00236 0.00008
Re33 0.00301 -0.01052 0.00422
Re34 0.00385 0.00284 -0.00121
Re35 -0.00219 -0.00503 -0.00535
Re36 -0.00082 -0.00173 -0.00806
Re37 -0.00343 0.00066 0.00667
Re38 0.00108 0.00428 0.00508
Re39 -0.00467 -0.00211 0.00186
Re40 -0.01049 0.00755 -0.00674
Re41 -0.01572 -0.01219 -0.00431
Re42 0.00171 -0.00645 -0.00267
Re43 -0.00921 0.00366 0.00436
Re44 0.00834 -0.00407 0.00960
Re45 0.00353 -0.00581 0.00191
Re46 0.00343 0.00281 -0.00233
Re47 -0.00399 -0.01003 -0.00961
Re48 -0.00165 0.00086 -0.00355
Au1 0.00074 0.00158 0.00119
Au2 0.00212 -0.00081 -0.00015
Au3 -0.00279 -0.00493 0.01130
Au4 -0.00088 -0.00025 -0.00128
Au5 -0.00684 0.01708 0.00704
Au6 -0.00342 0.00050 -0.00083
Au7 0.00129 0.00016 0.00055
Au8 -0.05882 -0.00148 -0.01980

Re17 moved by -0.00661 0.01346 0.00000
Co1 -0.00030 0.00090 -0.00045
Co2 -0.00071 0.00103 -0.00173
Co3 0.00023 0.00081 0.00245
Co4 -0.00063 0.00017 -0.00151
Co5 -0.00278 -0.00186 -0.00006
Co6 0.00127 0.00057 0.00267
Co7 0.00429 0.00644 -0.00745
Co8 -0.00204 0.00060 -0.00096
Re1 0.00270 -0.00164 0.00010
Re2 -0.00119 0.00037 0.01010
Re3 -0.00284 -0.00306 0.00363
Re4 -0.01294 0.00548 -0.00900
Re5 -0.01606 0.00546 -0.00669
Re6 -0.00321 -0.00634 0.01337
Re7 -0.02115 0.00402 0.00389
Re8 0.00445 0.00134 0.00355
Re9 -0.01062 0.01380 -0.02396
Re10 0.00394 0.00230 -0.00318
Re11 0.00036 -0.00310 -0.00062
Re12 -0.00031 0.00270 -0.00522
Re13 0.00052 0.00187 0.00225
Re14 -0.00109 0.00237 -0.00078
Re15 -0.00145 -0.00042 0.00263
Re16 0.00750 0.02873 -0.00566
Re17 0.12479 -0.24717 -0.01996
Re18 -0.00242 0.03085 -0.02392
Re19 0.00365 0.00930 0.02260
Re20 0.00467 0.00825 0.00526
Re21 -0.03114 0.01045 0.03373
Re22 0.00100 0.00303 -0.00242
Re23 -0.00135 -0.00153 -0.00380
Re24 -0.00166 0.00163 -0.00231
Re25 0.00196 0.00064 0.00448
Re26 -0.00034 0.00453 0.00180
Re27 -0.00433 0.00021 0.00584
Re28 -0.01248 0.01724 0.00368
Re29 -0.01203 0.00672 -0.00146
Re30 0.00521 0.00085 -0.00304
Re31 -0.01041 0.01134 0.00271
Re32 0.01412 0.00107 -0.00456
Re33 0.00275 -0.00666 0.00242
Re34 0.00246 0.00180 -0.00179
Re35 -0.00231 -0.00371 -0.00462
Re36 -0.00065 0.00000 -0.00402
Re37 -0.00165 0.00295 -0.00151
Re38 0.00024 0.00432 0.00472
Re39 -0.00284 -0.00192 0.00293
Re40 -0.00825 0.01333 -0.00050
Re41 0.00307 0.01552 -0.00292
Re42 0.00608 -0.00473 -0.00212
Re43 -0.00854 0.00569 0.00278
Re44 0.01232 -0.00551 0.00416
Re45 0.00602 -0.00347 0.00036
Re46 0.00416 0.00253 -0.00106
Re47 0.00269 0.00000 0.00328
Re48 -0.00038 0.00059 -0.00095
Au1 0.00095 0.00063 0.00121
Au2 0.00119 -0.00087 -0.00056
Au3 0.00385 0.00537 -0.00959
Au4 -0.00077 0.00055 -0.00073
Au5 -0.02695 0.05563 0.02007
Au6 -0.00303 0.00087 -0.00047
Au7 0.00115 0.00051 -0.00003
Au8 -0.01876 -0.00343 -0.00706

Re17 moved by 0.00661 -0.01346 0.00000
Co1 0.00026 0.00075 -0.00205
Co2 -0.00024 0.00068 -0.00157
Co3 0.00009 -0.00141 0.00086
Co4 0.00030 0.00039 -0.00185
Co5 0.00294 0.00026 0.00264
Co6 -0.00025 -0.00233 0.00063
Co7 -0.00189 -0.00666 0.01030
Co8 -0.00036 -0.00032 -0.00199
Re1 -0.00114 -0.00064 0.00396
Re2 0.00569 0.00517 -0.00084
Re3 -0.00067 -0.00497 0.00355
Re4 0.01697 0.00013 0.00275
Re5 0.01125 -0.01087 -0.00252
Re6 0.00058 0.00361 -0.01982
Re7 0.01912 -0.00062 0.00386
Re8 0.00059 0.00425 0.00470
Re9 0.00554 -0.01846 0.02630
Re10 -0.00043 0.00349 -0.00054
Re11 -0.00393 -0.00287 -0.00244
Re12 0.00182 -0.00205 0.00132
Re13 -0.00445 0.00139 0.00259
Re14 0.00581 0.00070 0.00838
Re15 0.00037 -0.00582 0.00577
Re16 -0.00731 -0.02350 -0.00267
Re17 -0.12810 0.24111 0.01006
Re18 0.00792 -0.03744 0.02056
Re19 -0.00382 -0.01013 -0.01494
Re20 0.00116 -0.00144 -0.00071
Re21 0.02782 -0.01780 -0.03147
Re22 0.00198 0.00428 -0.00077
Re23 -0.00441 -0.00569 -0.00076
Re24 0.00155 -0.00080 -0.00574
Re25 -0.00046 0.00210 0.00220
Re26 0.00250 0.00269 0.00214
Re27 0.00030 -0.00573 0.00046
Re28 0.01610 -0.00937 -0.01096
Re29 0.01012 -0.01398 -0.00252
Re30 -0.00668 0.00158 -0.00096
Re31 0.00892 -0.01210 0.00104
Re32 -0.01063 0.00493 0.00751
Re33 -0.00580 -0.00165 0.00243
Re34 0.00068 0.00659 -0.00300
Re35 -0.00267 -0.00182 -0.00355
Re36 0.00229 -0.00339 -0.00364
Re37 0.00214 -0.00123 0.00746
Re38 0.00400 0.00112 0.00466
Re39 -0.00109 -0.00374 0.00470
Re40 0.01227 -0.00728 -0.00686
Re41 -0.00782 -0.01841 -0.00467
Re42 -0.00650 0.00309 -0.00375
Re43 0.00660 -0.00572 0.00397
Re44 -0.00863 0.01372 0.00144
Re45 -0.00891 -0.00392 0.00277
Re46 0.00118 0.00378 -0.00297
Re47 -0.00628 -0.00825 -0.00891
Re48 0.00237 -0.00046 -0.00585
Au1 0.00198 0.00017 -0.00055
Au2 0.00377 0.00096 -0.00027
Au3 -0.00355 -0.00445 0.01069
Au4 0.00039 -0.00147 -0.00019
Au5 0.02224 -0.05251 -0.01911
Au6 -0.00184 -0.00092 0.00135
Au7 0.00098 0.00039 0.00076
Au8 0.01729 0.00290 0.00666

Re17 moved by -0.00393 -0.00635 0.01301
Co1 0.00002 0.00078 -0.00150
Co2 -0.00087 0.00116 -0.00196
Co3 0.00035 -0.00001 0.00108
Co4 0.00042 0.00044 -0.00220
Co5 0.00160 -0.00047 0.00253
Co6 0.00144 -0.00313 0.00012
Co7 -0.00790 -0.01335 0.02946
Co8 -0.00133 0.00075 -0.00031
Re1 0.00007 -0.00148 0.00228
Re2 -0.00105 0.00763 0.00633
Re3 -0.00475 -0.00458 0.00564
Re4 -0.00495 0.00524 -0.00515
Re5 -0.00389 -0.00398 -0.00290
Re6 -0.02466 -0.00093 0.01429
Re7 0.00767 0.00012 0.00123
Re8 -0.00128 0.00237 0.00446
Re9 0.01779 -0.01713 0.02768
Re10 0.00211 0.00389 -0.00207
Re11 -0.00166 -0.00279 -0.00057
Re12 0.00031 -0.00151 -0.00021
Re13 -0.00500 -0.00232 0.00383
Re14 0.00872 -0.00035 0.00612
Re15 0.00098 -0.00568 0.00693
Re16 -0.00901 -0.01584 -0.00603
Re17 0.07289 0.09907 -0.24262
Re18 0.00684 -0.01988 0.01311
Re19 0.01366 0.01336 0.03277
Re20 0.00206 0.00177 0.00361
Re21 -0.03191 0.00965 0.02899
Re22 0.00229 0.00398 0.00253
Re23 -0.00499 -0.00797 0.00557
Re24 -0.00177 -0.00028 -0.00170
Re25 0.00003 0.00130 0.00236
Re26 0.00099 0.00382 0.00243
Re27 -0.00151 -0.00198 0.00461
Re28 0.00881 -0.00122 -0.00710
Re29 -0.00065 -0.00510 -0.00103
Re30 -0.00223 -0.00035 -0.00202
Re31 -0.00600 0.00611 0.00055
Re32 0.00302 -0.00178 0.00426
Re33 -0.00100 -0.00467 0.00351
Re34 0.00106 0.00541 -0.00376
Re35 -0.00288 -0.00196 -0.00326
Re36 0.00108 -0.00165 -0.00291
Re37 -0.00341 -0.00386 -0.00133
Re38 0.00216 0.00255 0.00556
Re39 -0.00187 -0.00253 0.00469
Re40 -0.00117 -0.00438 -0.00570
Re41 -0.01129 -0.01428 -0.00118
Re42 -0.00131 -0.00225 -0.00318
Re43 -0.00122 -0.00211 0.00487
Re44 -0.00465 0.00365 0.00449
Re45 -0.00085 -0.00297 0.00241
Re46 0.00212 0.00298 0.00153
Re47 0.00021 0.00181 0.01166
Re48 0.00154 0.00016 -0.00124
Au1 0.00156 0.00067 0.00084
Au2 0.00142 -0.00029 -0.00106
Au3 -0.01630 -0.02549 0.05077
Au4 0.00000 -0.00072 -0.00119
Au5 -0.00154 -0.00062 -0.00148
Au6 -0.00168 -0.00003 0.00102
Au7 0.00144 0.00086 0.00109
Au8 -0.00009 0.00041 -0.00156

Re17 moved by 0.00393 0.00635 -0.01301
Co1 -0.00019 0.00083 -0.00100
Co2 -0.00005 0.00055 -0.00131
Co3 -0.00004 -0.00060 0.00221
Co4 -0.00080 0.00016 -0.00112
Co5 -0.00148 -0.00117 0.00002
Co6 -0.00050 0.00144 0.00320
Co7 0.01074 0.01384 -0.02818
Co8 -0.00101 -0.00051 -0.00265
Re1 0.00143 -0.00082 0.00182
Re2 0.00544 -0.00193 0.00287
Re3 0.00110 -0.00344 0.00161
Re4 0.00870 0.00051 -0.00122
Re5 -0.00040 -0.00170 -0.00632
Re6 0.02203 -0.00188 -0.02049
Re7 -0.00963 0.00340 0.00646
Re8 0.00644 0.00316 0.00375
Re9 -0.02228 0.01178 -0.02455
Re10 0.00139 0.00187 -0.00166
Re11 -0.00188 -0.00313 -0.00253
Re12 0.00119 0.00225 -0.00368
Re13 0.00101 0.00550 0.00109
Re14 -0.00389 0.00332 0.00140
Re15 -0.00198 -0.00059 0.00152
Re16 0.00953 0.02101 -0.00217
Re17 -0.07489 -0.10096 0.23109
Re18 -0.00261 0.01559 -0.01733
Re19 -0.01409 -0.01478 -0.02586
Re20 0.00367 0.00562 0.00108
Re21 0.02749 -0.01670 -0.02553
Re22 0.00067 0.00333 -0.00544
Re23 -0.00079 0.00073 -0.01031
Re24 0.00182 0.00103 -0.00659
Re25 0.00152 0.00136 0.00432
Re26 0.00118 0.00337 0.00145
Re27 -0.00242 -0.00362 0.00167
Re28 -0.00501 0.00908 -0.00014
Re29 -0.00169 -0.00196 -0.00290
Re30 0.00070 0.00252 -0.00200
Re31 0.00458 -0.00694 0.00316
Re32 0.00020 0.00793 -0.00110
Re33 -0.00216 -0.00376 0.00137
Re34 0.00206 0.00299 -0.00107
Re35 -0.00217 -0.00354 -0.00490
Re36 0.00063 -0.00176 -0.00487
Re37 0.00393 0.00543 0.00759
Re38 0.00206 0.00286 0.00378
Re39 -0.00203 -0.00302 0.00293
Re40 0.00542 0.01059 -0.00161
Re41 0.00653 0.01136 -0.00651
Re42 0.00079 0.00064 -0.00265
Re43 -0.00065 0.00222 0.00164
Re44 0.00871 0.00439 0.00127
Re45 -0.00218 -0.00446 0.00075
Re46 0.00324 0.00336 -0.00576
Re47 -0.00387 -0.01003 -0.01713
Re48 0.00049 0.00000 -0.00554
Au1 0.00137 0.00014 -0.00012
Au2 0.00352 0.00035 0.00023
Au3 0.01542 0.02434 -0.04556
Au4 -0.00038 -0.00021 0.00024
Au5 -0.00146 -0.00007 0.00091
Au6 -0.00327 -0.00003 -0.00025
Au7 0.00066 0.00001 -0.00038
Au8 -0.00186 -0.00127 0.00100

Re19 moved by 0.01500 0.00000 0.00000
Co1 0.00129 0.00016 -0.00178
Co2 -0.00089 0.00046 -0.00175
Co3 0.00863 0.01189 0.00164
Co4 -0.00089 0.00031 -0.00175
Co5 -0.00043 -0.00098 0.00132
Co6 0.00181 -0.00084 0.00139
Co7 0.00998 0.01059 0.00096
Co8 0.00952 -0.00256 -0.01194
Re1 0.00018 0.00091 0.00222
Re2 0.00372 0.00148 0.00382
Re3 0.00036 -0.00371 0.00286
Re4 0.01552 -0.01054 -0.01001
Re5 0.00738 -0.00764 -0.00934
Re6 -0.00056 0.00056 -0.00592
Re7 0.01084 -0.00579 0.00047
Re8 0.04426 0.01544 -0.00350
Re9 -0.00524 -0.01186 0.00031
Re10 0.00181 0.00495 -0.00147
Re11 -0.00246 -0.00425 -0.00186
Re12 -0.00105 -0.00445 -0.00041
Re13 -0.00042 0.00644 -0.00356
Re14 0.00463 0.00205 0.00477
Re15 0.00034 -0.00454 0.00520
Re16 0.00588 0.00762 -0.01550
Re17 0.00368 0.00460 0.01674
Re18 0.00089 -0.00042 -0.00114
Re19 -0.27135 0.00206 -0.03212
Re20 0.00332 -0.02122 0.00894
Re21 0.07432 0.01189 0.02551
Re22 0.00059 0.00619 -0.00121
Re23 -0.00331 -0.00134 -0.00218
Re24 0.00820 0.00166 -0.00694
Re25 0.00039 0.00182 0.00345
Re26 0.00170 0.00181 0.00335
Re27 0.00077 -0.00268 0.00585
Re28 0.01099 0.00042 0.00020
Re29 0.01282 -0.01767 0.00378
Re30 -0.01067 0.00956 -0.00244
Re31 0.01217 -0.00928 0.00175
Re32 -0.00361 0.00478 -0.00050
Re33 -0.00431 0.00143 0.00189
Re34 0.00047 0.00408 -0.00222
Re35 -0.00315 -0.00142 -0.00435
Re36 0.00803 -0.00014 -0.00128
Re37 0.00254 0.00651 0.00912
Re38 0.00462 0.00212 0.00307
Re39 -0.00054 -0.00354 0.00341
Re40 0.01053 -0.00056 -0.00275
Re41 0.00589 -0.00552 -0.00479
Re42 -0.01069 0.00758 -0.00156
Re43 0.00522 0.00072 0.00231
Re44 0.00020 0.01048 0.00362
Re45 -0.00671 -0.00127 0.00384
Re46 0.00446 0.00475 -0.00806
Re47 -0.00068 -0.00276 0.00145
Re48 -0.00060 -0.00335 -0.00348
Au1 0.00107 0.00026 0.00059
Au2 0.00691 -0.00004 -0.00159
Au3 0.00124 -0.00041 0.00086
Au4 0.00036 -0.00107 -0.00099
Au5 -0.00122 -0.00098 -0.00001
Au6 0.02048 -0.01501 0.02170
Au7 0.00071 0.00067 0.00028
Au8 0.00006 -0.00041 -0.00030

Re19 moved by -0.01500 0.00000 0.00000
Co1 -0.00143 0.00143 -0.00076
Co2 -0.00003 0.00124 -0.00155
Co3 -0.00861 -0.01297 0.00167
Co4 0.00054 0.00029 -0.00161
Co5 0.00055 -0.00068 0.00119
Co6 -0.00090 -0.00079 0.00197
Co7 -0.00736 -0.01046 0.00197
Co8 -0.01125 0.00243 0.00848
Re1 0.00130 -0.00317 0.00182
Re2 0.00078 0.00419 0.00542
Re3 -0.00395 -0.00428 0.00431
Re4 -0.01183 0.01637 0.00385
Re5 -0.01188 0.00198 0.00011
Re6 -0.00102 -0.00322 -0.00070
Re7 -0.01288 0.00935 0.00730
Re8 -0.04321 -0.01005 0.01295
Re9 0.00133 0.00688 0.00367
Re10 0.00179 0.00083 -0.00233
Re11 -0.00103 -0.00175 -0.00124
Re12 0.00266 0.00509 -0.00323
Re13 -0.00358 -0.00315 0.00840
Re14 0.00012 0.00098 0.00285
Re15 -0.00140 -0.00169 0.00318
Re16 -0.00459 -0.00158 0.00734
Re17 -0.00835 -0.00965 -0.02586
Re18 0.00305 -0.00293 -0.00354
Re19 0.27102 -0.00322 0.03885
Re20 0.00300 0.02711 -0.00393
Re21 -0.07415 -0.01806 -0.01984
Re22 0.00235 0.00115 -0.00203
Re23 -0.00246 -0.00591 -0.00259
Re24 -0.00812 -0.00084 -0.00122
Re25 0.00119 0.00087 0.00324
Re26 0.00042 0.00540 0.00066
Re27 -0.00476 -0.00293 0.00040
Re28 -0.00751 0.00763 -0.00741
Re29 -0.01477 0.01029 -0.00755
Re30 0.00921 -0.00730 -0.00163
Re31 -0.01350 0.00848 0.00201
Re32 0.00727 0.00106 0.00352
Re33 0.00100 -0.00984 0.00297
Re34 0.00261 0.00438 -0.00264
Re35 -0.00198 -0.00409 -0.00386
Re36 -0.00632 -0.00334 -0.00650
Re37 -0.00203 -0.00499 -0.00322
Re38 -0.00034 0.00327 0.00627
Re39 -0.00328 -0.00203 0.00426
Re40 -0.00670 0.00623 -0.00487
Re41 -0.01063 0.00242 -0.00282
Re42 0.01027 -0.00917 -0.00432
Re43 -0.00720 -0.00087 0.00449
Re44 0.00371 -0.00217 0.00210
Re45 0.00368 -0.00593 -0.00076
Re46 0.00060 0.00171 0.00361
Re47 -0.00321 -0.00542 -0.00743
Re48 0.00258 0.00340 -0.00320
Au1 0.00188 0.00053 0.00012
Au2 -0.00199 0.00011 0.00062
Au3 -0.00082 0.00128 0.00017
Au4 -0.00074 0.00019 -0.00004
Au5 -0.00170 0.00015 -0.00073
Au6 -0.02671 0.01599 -0.02245
Au7 0.00140 0.00020 0.00043
Au8 -0.00206 -0.00043 -0.00036

Re19 moved by -0.00661 0.01346 0.00000
Co1 -0.00067 0.00188 -0.00173
Co2 -0.00044 0.00024 -0.00154
Co3 0.00649 0.01255 0.00240
Co4 0.00011 -0.00033 -0.00158
Co5 0.00012 -0.00118 0.00096
Co6 -0.00348 0.00217 0.00247
Co7 0.00752 0.01126 0.00146
Co8 -0.00808 0.00918 0.00882
Re1 0.00173 -0.00165 0.00242
Re2 0.00163 0.00531 0.00618
Re3 -0.00362 -0.00310 0.00315
Re4 -0.00673 0.00998 0.00208
Re5 -0.02142 0.00332 0.00196
Re6 0.00002 -0.00173 -0.00103
Re7 -0.01166 0.01057 0.00734
Re8 -0.00840 -0.00560 0.00553
Re9 -0.00709 0.03525 0.01197
Re10 0.00137 0.00146 -0.00131
Re11 -0.00007 -0.00234 -0.00177
Re12 -0.00001 0.00719 -0.00478
Re13 0.00334 0.00595 -0.00322
Re14 0.00073 0.00219 0.00403
Re15 -0.00179 -0.00070 0.00277
Re16 -0.00104 0.01046 -0.02082
Re17 0.00097 0.00657 0.00830
Re18 0.00486 -0.00190 -0.00348
Re19 0.12215 -0.22054 0.02969
Re20 -0.00639 0.06210 -0.01571
Re21 -0.02760 -0.01183 -0.00578
Re22 0.00354 0.00381 -0.00115
Re23 -0.00092 -0.00295 -0.00311
Re24 -0.00250 -0.00308 -0.00441
Re25 0.00259 0.00171 0.00329
Re26 0.00029 0.00616 -0.00036
Re27 -0.00357 -0.00233 0.00168
Re28 -0.01706 0.00902 -0.00955
Re29 -0.00898 0.00322 -0.00644
Re30 0.01103 -0.00520 -0.00108
Re31 -0.01332 0.00812 0.00201
Re32 0.00758 0.00336 0.00160
Re33 0.00237 -0.00827 0.00417
Re34 0.00373 0.00423 -0.00277
Re35 -0.00215 -0.00400 -0.00464
Re36 -0.00380 -0.00570 -0.00480
Re37 0.00363 0.00410 0.00867
Re38 0.00050 0.00387 0.00504
Re39 -0.00338 -0.00111 0.00552
Re40 -0.00608 0.00818 -0.00293
Re41 -0.00859 0.00489 -0.00478
Re42 0.01226 -0.00642 -0.00470
Re43 -0.00213 0.00629 0.00425
Re44 0.00614 -0.00017 0.00106
Re45 0.00470 -0.00308 0.00143
Re46 0.00207 0.00631 -0.00778
Re47 -0.00016 -0.00169 0.00474
Re48 -0.00120 0.00665 -0.00138
Au1 0.00161 -0.00004 0.00008
Au2 0.00057 0.00011 0.00013
Au3 -0.00093 0.00078 0.00052
Au4 -0.00114 0.00035 -0.00060
Au5 -0.00190 0.00030 0.00005
Au6 -0.02747 0.01558 -0.02326
Au7 0.00150 0.00044 0.00045
Au8 -0.00140 -0.00015 0.00024

Re19 moved by 0.00661 -0.01346 0.00000
Co1 0.00061 -0.00028 -0.00078
Co2 -0.00049 0.00147 -0.00175
Co3 -0.00640 -0.01354 0.00091
Co4 -0.00046 0.00092 -0.00178
Co5 -0.00001 -0.00046 0.00156
Co6 0.00441 -0.00384 0.00068
Co7 -0.00487 -0.01103 0.00142
Co8 0.00637 -0.00930 -0.01229
Re1 -0.00024 -0.00066 0.00168
Re2 0.00285 0.00033 0.00307
Re3 0.00004 -0.00493 0.00401
Re4 0.01064 -0.00432 -0.00840
Re5 0.01663 -0.00885 -0.01100
Re6 -0.00160 -0.00099 -0.00562
Re7 0.00966 -0.00699 0.00041
Re8 0.01257 0.01126 0.00296
Re9 0.00209 -0.03783 -0.00723
Re10 0.00224 0.00431 -0.00244
Re11 -0.00343 -0.00363 -0.00135
Re12 0.00158 -0.00651 0.00098
Re13 -0.00728 -0.00267 0.00798
Re14 0.00403 0.00085 0.00356
Re15 0.00076 -0.00549 0.00563
Re16 0.00165 -0.00406 0.01274
Re17 -0.00500 -0.01212 -0.01765
Re18 -0.00093 -0.00139 -0.00120
Re19 -0.12173 0.21987 -0.02226
Re20 0.01397 -0.05914 0.02172
Re21 0.02371 0.00559 0.01019
Re22 -0.00060 0.00353 -0.00211
Re23 -0.00485 -0.00430 -0.00164
Re24 0.00244 0.00388 -0.00361
Re25 -0.00107 0.00096 0.00334
Re26 0.00188 0.00109 0.00427
Re27 -0.00038 -0.00319 0.00465
Re28 0.02097 -0.00113 0.00256
Re29 0.00675 -0.01036 0.00246
Re30 -0.01255 0.00749 -0.00296
Re31 0.01206 -0.00887 0.00171
Re32 -0.00403 0.00276 0.00154
Re33 -0.00542 -0.00016 0.00060
Re34 -0.00066 0.00424 -0.00211
Re35 -0.00299 -0.00151 -0.00353
Re36 0.00554 0.00220 -0.00283
Re37 -0.00314 -0.00253 -0.00269
Re38 0.00377 0.00148 0.00440
Re39 -0.00046 -0.00449 0.00204
Re40 0.01002 -0.00260 -0.00473
Re41 0.00376 -0.00791 -0.00286
Re42 -0.01264 0.00483 -0.00118
Re43 0.00018 -0.00640 0.00254
Re44 -0.00254 0.00845 0.00457
Re45 -0.00769 -0.00447 0.00182
Re46 0.00311 0.00021 0.00338
Re47 -0.00376 -0.00639 -0.01087
Re48 0.00323 -0.00669 -0.00545
Au1 0.00132 0.00083 0.00063
Au2 0.00432 -0.00004 -0.00098
Au3 0.00135 0.00008 0.00053
Au4 0.00078 -0.00134 -0.00037
Au5 -0.00105 -0.00099 -0.00073
Au6 0.02106 -0.01493 0.02255
Au7 0.00060 0.00043 0.00025
Au8 -0.00070 -0.00072 -0.00095

Re19 moved by -0.00393 -0.00635 0.01301
Co1 -0.00008 0.00099 -0.00030
Co2 -0.00051 0.00149 -0.00169
Co3 -0.00457 -0.00849 0.00442
Co4 0.00054 0.00012 -0.00139
Co5 -0.00018 -0.00041 0.00040
Co6 0.00192 -0.00192 -0.00039
Co7 -0.00777 -0.01380 0.00525
Co8 -0.01561 0.00585 0.01379
Re1 0.00054 -0.00270 0.00357
Re2 0.00443 0.00419 0.00821
Re3 -0.00193 -0.00762 0.00682
Re4 -0.00050 0.00446 -0.00424
Re5 0.00232 -0.00236 -0.00783
Re6 -0.00394 -0.00214 0.00185
Re7 0.00067 -0.00087 0.00627
Re8 -0.03413 0.00554 0.01926
Re9 -0.00837 -0.00278 0.00875
Re10 0.00009 0.00306 -0.00279
Re11 -0.00386 -0.00167 -0.00154
Re12 0.00192 -0.00352 -0.00345
Re13 -0.01146 -0.01187 0.02873
Re14 0.00194 0.00433 0.00566
Re15 -0.00292 -0.00494 0.00739
Re16 -0.01260 -0.02541 0.05069
Re17 0.00983 0.01598 0.02677
Re18 0.00406 -0.00438 0.00294
Re19 0.04014 0.11287 -0.26548
Re20 0.02003 -0.03224 0.01910
Re21 0.00276 -0.01000 0.00741
Re22 0.00132 0.00422 -0.00091
Re23 -0.00501 -0.00651 -0.00145
Re24 -0.00507 -0.00020 -0.00599
Re25 0.00052 0.00155 0.00584
Re26 0.00178 0.00217 0.00400
Re27 -0.00079 -0.00326 0.00439
Re28 0.00682 0.00270 -0.00298
Re29 -0.00393 0.00045 -0.00386
Re30 -0.00205 0.00064 -0.00147
Re31 -0.00124 0.00064 0.00433
Re32 0.00242 0.00090 0.00227
Re33 -0.00112 -0.00584 0.00177
Re34 0.00346 0.00506 -0.00298
Re35 -0.00218 -0.00512 -0.00492
Re36 0.00203 0.00099 -0.00807
Re37 0.00382 0.00625 0.01860
Re38 -0.00031 0.00303 0.00736
Re39 -0.00314 -0.00171 0.00476
Re40 0.00195 0.00262 -0.00388
Re41 -0.00378 -0.00369 -0.00245
Re42 -0.00056 -0.00269 -0.00279
Re43 -0.00305 -0.00355 0.00526
Re44 0.00018 0.00445 0.00360
Re45 -0.00329 -0.00418 0.00123
Re46 0.00243 0.00036 0.01681
Re47 -0.00217 -0.00559 0.00592
Re48 0.00260 0.00124 -0.00725
Au1 0.00167 0.00090 -0.00019
Au2 0.00172 -0.00017 -0.00116
Au3 0.00024 0.00114 0.00363
Au4 -0.00016 -0.00099 0.00056
Au5 -0.00135 -0.00080 0.00018
Au6 0.02406 -0.01661 0.02177
Au7 0.00098 0.00029 -0.00038
Au8 -0.00151 -0.00042 0.00031

Re19 moved by 0.00393 0.00635 -0.01301
Co1 -0.00018 0.00060 -0.00223
Co2 -0.00041 0.00020 -0.00156
Co3 0.00473 0.00761 -0.00091
Co4 -0.00091 0.00050 -0.00193
Co5 0.00025 -0.00118 0.00210
Co6 -0.00087 0.00016 0.00373
Co7 0.01053 0.01424 -0.00215
Co8 0.01362 -0.00595 -0.01701
Re1 0.00093 0.00049 0.00057
Re2 0.00002 0.00145 0.00099
Re3 -0.00163 -0.00036 0.00022
Re4 0.00446 0.00107 -0.00208
Re5 -0.00681 -0.00321 -0.00135
Re6 0.00207 -0.00032 -0.00818
Re7 -0.00234 0.00422 0.00140
Re8 0.03744 0.00036 -0.01088
Re9 0.00474 -0.00286 -0.00503
Re10 0.00351 0.00274 -0.00108
Re11 0.00036 -0.00437 -0.00161
Re12 -0.00056 0.00430 -0.00022
Re13 0.00779 0.01547 -0.02440
Re14 0.00283 -0.00130 0.00190
Re15 0.00188 -0.00125 0.00088
Re16 0.01178 0.02883 -0.05383
Re17 -0.01347 -0.02039 -0.03454
Re18 0.00013 0.00091 -0.00750
Re19 -0.03827 -0.11232 0.26979
Re20 -0.01319 0.03798 -0.01411
Re21 -0.00802 0.00369 -0.00334
Re22 0.00162 0.00311 -0.00223
Re23 -0.00052 -0.00043 -0.00334
Re24 0.00523 0.00091 -0.00198
Re25 0.00107 0.00114 0.00085
Re26 0.00033 0.00509 -0.00012
Re27 -0.00324 -0.00234 0.00184
Re28 -0.00331 0.00526 -0.00416
Re29 0.00178 -0.00758 -0.00007
Re30 0.00056 0.00163 -0.00266
Re31 -0.00039 -0.00123 -0.00061
Re32 0.00116 0.00505 0.00087
Re33 -0.00207 -0.00258 0.00312
Re34 -0.00043 0.00341 -0.00191
Re35 -0.00295 -0.00041 -0.00324
Re36 -0.00039 -0.00438 0.00035
Re37 -0.00342 -0.00491 -0.01290
Re38 0.00465 0.00235 0.00191
Re39 -0.00073 -0.00392 0.00282
Re40 0.00189 0.00287 -0.00389
Re41 -0.00108 0.00049 -0.00497
Re42 0.00013 0.00113 -0.00311
Re43 0.00103 0.00343 0.00148
Re44 0.00352 0.00381 0.00213
Re45 0.00038 -0.00322 0.00199
Re46 0.00351 0.00698 -0.02321
Re47 -0.00170 -0.00289 -0.01214
Re48 -0.00053 -0.00120 0.00051
Au1 0.00132 -0.00015 0.00087
Au2 0.00314 0.00025 0.00030
Au3 0.00020 -0.00023 -0.00239
Au4 -0.00020 -0.00006 -0.00152
Au5 -0.00158 0.00010 -0.00087
Au6 -0.02998 0.01700 -0.02135
Au7 0.00113 0.00059 0.00096
Au8 -0.00052 -0.00043 -0.00099

Re20 moved by 0.01500 0.00000 0.00000
Co1 0.00142 0.00235 -0.00065
Co2 0.00060 -0.00343 -0.00388
Co3 0.02036 0.00356 0.00777
Co4 -0.00003 0.00008 -0.00156
Co5 0.00056 -0.00094 0.00145
Co6 0.00132 -0.00293 -0.00138
Co7 0.00125 0.00028 0.00237
Co8 0.00150 0.00238 -0.00647
Re1 0.00188 -0.00144 0.00410
Re2 0.00201 0.00257 0.00443
Re3 -0.00359 -0.00412 0.00330
Re4 -0.00093 0.00969 -0.00401
Re5 -0.01504 0.00151 -0.00246
Re6 0.00927 -0.01674 -0.00283
Re7 -0.00688 0.00650 0.00479
Re8 0.01625 -0.00263 0.00445
Re9 0.00721 -0.01370 -0.00077
Re10 0.00577 0.00424 -0.00478
Re11 -0.00158 -0.00594 -0.00541
Re12 0.00006 0.00204 -0.00389
Re13 0.00056 0.00098 0.00080
Re14 0.00393 0.00760 0.00994
Re15 -0.00149 -0.00304 0.00393
Re16 0.01127 0.00866 -0.02814
Re17 -0.00438 -0.00187 -0.00596
Re18 0.00945 -0.00015 0.00945
Re19 -0.00022 -0.01106 0.01763
Re20 -0.23591 -0.01869 0.00212
Re21 0.01602 0.02466 0.00202
Re22 0.00534 0.00196 0.00097
Re23 -0.00115 -0.00424 -0.00219
Re24 -0.00044 0.00238 -0.00581
Re25 0.00078 0.00054 0.00449
Re26 0.00007 0.00506 0.00292
Re27 -0.00364 -0.00179 0.00268
Re28 0.02182 -0.01081 0.02401
Re29 -0.00115 -0.00133 -0.00020
Re30 0.01257 -0.00133 -0.00062
Re31 0.05303 0.01035 -0.02300
Re32 0.01508 -0.00432 0.00215
Re33 0.01614 -0.01171 0.00730
Re34 0.00313 0.00488 -0.00355
Re35 -0.00091 -0.00381 -0.00428
Re36 0.00019 -0.00244 -0.00257
Re37 0.00237 0.00006 0.00276
Re38 0.00332 0.00496 0.00382
Re39 -0.00337 -0.00278 0.00465
Re40 -0.00123 0.00611 -0.00411
Re41 -0.00982 0.00619 -0.00793
Re42 0.00884 -0.00406 -0.00304
Re43 -0.00295 0.00318 0.00183
Re44 0.01382 0.01537 0.00278
Re45 0.01361 -0.00379 -0.00115
Re46 0.00436 0.00096 -0.00137
Re47 -0.00152 -0.00736 0.00180
Re48 0.00473 0.00023 0.00203
Au1 0.00160 0.00072 0.00026
Au2 0.00369 0.00020 -0.00028
Au3 0.00073 0.00074 0.00045
Au4 0.00278 0.00633 -0.01362
Au5 -0.00160 -0.00212 -0.00052
Au6 -0.00210 0.00041 0.00188
Au7 0.00111 0.00031 0.00021
Au8 0.00014 0.00054 0.00088

Re20 moved by -0.01500 0.00000 0.00000
Co1 -0.00143 -0.00078 -0.00195
Co2 -0.00158 0.00510 0.00059
Co3 -0.02169 -0.00422 -0.00487
Co4 -0.00031 0.00043 -0.00183
Co5 -0.00045 -0.00067 0.00116
Co6 -0.00015 0.00098 0.00466
Co7 0.00117 -0.00057 0.00055
Co8 -0.00393 -0.00209 0.00363
Re1 -0.00042 -0.00076 0.00000
Re2 0.00249 0.00302 0.00484
Re3 0.00005 -0.00390 0.00380
Re4 0.00495 -0.00405 -0.00222
Re5 0.01058 -0.00722 -0.00675
Re6 -0.01096 0.01428 -0.00382
Re7 0.00531 -0.00313 0.00289
Re8 -0.01152 0.00828 0.00364
Re9 -0.01072 0.00792 0.00452
Re10 -0.00215 0.00168 0.00088
Re11 -0.00206 -0.00004 0.00219
Re12 0.00151 -0.00143 0.00016
Re13 -0.00447 0.00232 0.00410
Re14 0.00087 -0.00466 -0.00224
Re15 0.00046 -0.00317 0.00443
Re16 -0.01171 -0.00157 0.02103
Re17 0.00018 -0.00355 -0.00354
Re18 -0.00542 -0.00303 -0.01405
Re19 -0.00053 0.01142 -0.00980
Re20 0.23927 0.02502 0.00169
Re21 -0.02085 -0.02952 0.00220
Re22 -0.00254 0.00538 -0.00414
Re23 -0.00463 -0.00302 -0.00255
Re24 0.00041 -0.00157 -0.00230
Re25 0.00066 0.00211 0.00220
Re26 0.00216 0.00214 0.00102
Re27 -0.00030 -0.00380 0.00358
Re28 -0.01667 0.01768 -0.02961
Re29 -0.00064 -0.00582 -0.00362
Re30 -0.01398 0.00358 -0.00346
Re31 -0.05013 -0.01115 0.02514
Re32 -0.01129 0.01017 0.00105
Re33 -0.01914 0.00326 -0.00215
Re34 0.00001 0.00350 -0.00128
Re35 -0.00414 -0.00170 -0.00387
Re36 0.00138 -0.00092 -0.00527
Re37 -0.00189 0.00150 0.00309
Re38 0.00089 0.00036 0.00568
Re39 -0.00048 -0.00282 0.00300
Re40 0.00509 -0.00059 -0.00354
Re41 0.00492 -0.00913 0.00033
Re42 -0.00934 0.00244 -0.00284
Re43 0.00085 -0.00334 0.00488
Re44 -0.01020 -0.00713 0.00287
Re45 -0.01728 -0.00426 0.00420
Re46 0.00099 0.00534 -0.00275
Re47 -0.00209 -0.00082 -0.00753
Re48 -0.00296 -0.00033 -0.00903
Au1 0.00136 0.00005 0.00044
Au2 0.00131 -0.00008 -0.00062
Au3 -0.00038 0.00014 0.00056
Au4 -0.00307 -0.00724 0.01285
Au5 -0.00133 0.00129 -0.00022
Au6 -0.00279 -0.00050 -0.00097
Au7 0.00101 0.00056 0.00053
Au8 -0.00221 -0.00138 -0.00157

Re20 moved by -0.00661 0.01346 0.00000
Co1 -0.00250 -0.00079 -0.00253
Co2 0.00005 0.00254 -0.00053
Co3 -0.00133 -0.00012 -0.00188
Co4 -0.00030 -0.00005 -0.00133
Co5 -0.00073 -0.00017 0.00102
Co6 -0.00535 0.02010 0.00871
Co7 0.00081 0.00051 0.00182
Co8 -0.00054 0.00452 -0.00600
Re1 -0.00149 0.00059 0.00204
Re2 0.00364 0.00296 0.00543
Re3 -0.00001 -0.00544 0.00341
Re4 0.00547 0.00015 -0.00358
Re5 0.00651 -0.00506 -0.00969
Re6 -0.00862 0.00975 -0.00197
Re7 0.00307 0.00252 0.00317
Re8 -0.00890 0.01238 0.00541
Re9 -0.01464 0.00958 0.00484
Re10 -0.00118 0.00305 -0.00086
Re11 -0.00394 -0.00378 0.00268
Re12 -0.00013 -0.00012 -0.00045
Re13 -0.00252 0.00175 0.00344
Re14 0.00677 0.00603 0.01003
Re15 -0.00097 -0.00340 0.00390
Re16 -0.01363 0.01010 0.01889
Re17 0.00040 0.00276 -0.00285
Re18 0.00018 0.00503 0.00875
Re19 -0.02278 0.05664 -0.02141
Re20 0.08786 -0.23216 0.01064
Re21 0.01771 0.02548 0.00262
Re22 0.00120 0.00507 -0.00296
Re23 -0.00419 -0.00361 -0.00244
Re24 0.00224 0.00121 -0.00501
Re25 -0.00062 0.00274 0.00177
Re26 0.00099 0.00272 0.00158
Re27 -0.00148 -0.00420 0.00289
Re28 -0.00413 0.02295 -0.03103
Re29 0.00134 -0.00417 -0.00192
Re30 -0.01951 0.00347 -0.00267
Re31 -0.00972 -0.00764 0.01529
Re32 -0.00930 0.01320 0.00317
Re33 -0.01418 -0.00121 -0.00005
Re34 -0.00087 0.00611 -0.00019
Re35 -0.00438 -0.00235 -0.00438
Re36 0.00272 -0.00178 -0.00577
Re37 -0.00043 0.00288 0.00628
Re38 0.00412 0.00502 0.00307
Re39 -0.00044 -0.00342 0.00422
Re40 0.00935 0.00119 -0.00629
Re41 0.00863 -0.01094 -0.00246
Re42 -0.00635 0.00583 -0.00295
Re43 0.00482 -0.00247 0.00449
Re44 0.00632 0.01941 0.00346
Re45 -0.00787 0.00932 0.00041
Re46 0.00177 0.00680 -0.00469
Re47 -0.00504 -0.00512 -0.00806
Re48 -0.00032 0.00496 0.00271
Au1 0.00134 0.00007 0.00036
Au2 0.00204 0.00081 0.00045
Au3 0.00003 0.00036 0.00129
Au4 0.00459 0.00503 -0.01400
Au5 -0.00084 0.00049 -0.00039
Au6 -0.00483 -0.00005 -0.00124
Au7 0.00095 0.00063 0.00082
Au8 -0.00089 0.00137 0.00052

Re20 moved by 0.00661 -0.01346 0.00000
Co1 0.00243 0.00238 -0.00007
Co2 -0.00108 -0.00072 -0.00269
Co3 0.00139 -0.00034 0.00521
Co4 -0.00008 0.00059 -0.00205
Co5 0.00084 -0.00151 0.00156
Co6 0.00702 -0.02344 -0.00595
Co7 0.00162 -0.00076 0.00108
Co8 -0.00177 -0.00423 0.00311
Re1 0.00298 -0.00281 0.00199
Re2 0.00087 0.00270 0.00380
Re3 -0.00354 -0.00257 0.00371
Re4 -0.00156 0.00539 -0.00272
Re5 -0.01082 -0.00066 0.00051
Re6 0.00701 -0.01229 -0.00463
Re7 -0.00471 0.00068 0.00447
Re8 0.01372 -0.00660 0.00277
Re9 0.01095 -0.01522 -0.00087
Re10 0.00466 0.00277 -0.00288
Re11 0.00047 -0.00206 -0.00578
Re12 0.00180 0.00068 -0.00333
Re13 -0.00135 0.00145 0.00135
Re14 -0.00202 -0.00306 -0.00238
Re15 -0.00006 -0.00281 0.00444
Re16 0.01311 -0.00325 -0.02582
Re17 -0.00475 -0.00774 -0.00637
Re18 0.00366 -0.00812 -0.01341
Re19 0.02078 -0.05322 0.02775
Re20 -0.08243 0.23658 -0.00650
Re21 -0.02184 -0.03060 0.00159
Re22 0.00170 0.00230 -0.00015
Re23 -0.00156 -0.00366 -0.00229
Re24 -0.00223 -0.00040 -0.00313
Re25 0.00217 -0.00005 0.00495
Re26 0.00115 0.00448 0.00240
Re27 -0.00248 -0.00139 0.00340
Re28 0.00953 -0.01588 0.02525
Re29 -0.00350 -0.00305 -0.00201
Re30 0.01816 -0.00127 -0.00143
Re31 0.00948 0.00676 -0.01191
Re32 0.01306 -0.00751 -0.00004
Re33 0.01098 -0.00712 0.00493
Re34 0.00404 0.00216 -0.00468
Re35 -0.00065 -0.00321 -0.00380
Re36 -0.00105 -0.00162 -0.00202
Re37 0.00095 -0.00134 -0.00038
Re38 0.00003 0.00035 0.00643
Re39 -0.00348 -0.00215 0.00342
Re40 -0.00550 0.00444 -0.00134
Re41 -0.01340 0.00788 -0.00512
Re42 0.00577 -0.00741 -0.00296
Re43 -0.00682 0.00239 0.00224
Re44 -0.00264 -0.01111 0.00224
Re45 0.00444 -0.01747 0.00267
Re46 0.00353 -0.00038 0.00049
Re47 0.00135 -0.00322 0.00227
Re48 0.00222 -0.00516 -0.00968
Au1 0.00160 0.00072 0.00037
Au2 0.00282 -0.00076 -0.00130
Au3 0.00035 0.00053 -0.00023
Au4 -0.00503 -0.00580 0.01321
Au5 -0.00212 -0.00125 -0.00035
Au6 -0.00016 -0.00002 0.00203
Au7 0.00114 0.00026 -0.00009
Au8 -0.00118 -0.00221 -0.00123

Re20 moved by -0.00393 -0.00635 0.01301
Co1 -0.00112 0.00105 -0.00219
Co2 -0.00139 0.00257 -0.00066
Co3 -0.00382 -0.00462 0.00911
Co4 -0.00085 -0.00024 -0.00178
Co5 0.00025 -0.00090 0.00106
Co6 -0.00159 -0.00408 0.00863
Co7 0.00083 -0.00083 0.00109
Co8 -0.00684 -0.00937 0.02668
Re1 0.00054 -0.00080 0.00330
Re2 0.00287 0.00244 0.00569
Re3 -0.00031 -0.00376 0.00294
Re4 0.00227 0.00228 -0.00206
Re5 0.00139 -0.00910 -0.00412
Re6 -0.00577 0.00516 -0.00586
Re7 -0.00168 -0.00067 0.00396
Re8 0.00133 0.00266 0.00363
Re9 0.00234 -0.00578 0.00029
Re10 0.00022 0.00232 0.00045
Re11 -0.00489 0.00202 -0.00106
Re12 0.00179 -0.00078 -0.00113
Re13 -0.00421 0.00226 0.00434
Re14 0.00506 0.00438 0.01829
Re15 0.00072 -0.00160 0.00856
Re16 -0.01649 0.00721 0.01633
Re17 -0.00219 -0.00270 -0.00230
Re18 0.00614 0.01053 0.01551
Re19 0.01552 -0.03573 0.01993
Re20 0.07451 0.13273 -0.24390
Re21 -0.02292 -0.02929 -0.00109
Re22 0.00249 0.00412 -0.00036
Re23 -0.00293 -0.00333 -0.00268
Re24 -0.00069 -0.00153 -0.00210
Re25 0.00266 -0.00073 0.00577
Re26 0.00132 0.00391 0.00259
Re27 -0.00097 -0.00228 0.00357
Re28 0.01806 -0.01460 0.01875
Re29 0.00006 -0.00501 0.00104
Re30 0.00667 -0.00015 -0.00391
Re31 -0.03608 -0.00611 0.01692
Re32 0.00223 0.00254 0.00211
Re33 -0.00626 -0.00069 -0.00113
Re34 0.00117 0.00499 -0.00182
Re35 -0.00246 -0.00271 -0.00393
Re36 -0.00014 -0.00165 -0.00434
Re37 0.00028 0.00031 0.00307
Re38 -0.00070 -0.00155 0.01248
Re39 -0.00315 -0.00300 0.00797
Re40 0.00085 0.00268 -0.00272
Re41 -0.00850 -0.00215 -0.00286
Re42 -0.00378 -0.00447 -0.00195
Re43 -0.00325 -0.00211 0.00382
Re44 -0.00496 -0.00995 0.00575
Re45 -0.00475 -0.00785 0.00288
Re46 0.00237 0.00096 0.00020
Re47 0.00332 -0.00382 -0.00212
Re48 0.00719 0.00761 0.01374
Au1 0.00171 0.00006 0.00025
Au2 0.00189 -0.00017 -0.00077
Au3 0.00020 0.00087 0.00039
Au4 -0.01330 -0.02148 0.04664
Au5 -0.00131 -0.00060 -0.00089
Au6 -0.00147 -0.00030 0.00077
Au7 0.00069 0.00036 0.00026
Au8 -0.00016 0.00044 -0.00097

Re20 moved by 0.00393 0.00635 -0.01301
Co1 0.00103 0.00059 -0.00036
Co2 0.00044 -0.00086 -0.00260
Co3 0.00410 0.00391 -0.00564
Co4 0.00051 0.00084 -0.00158
Co5 -0.00011 -0.00075 0.00154
Co6 0.00249 0.00220 -0.00521
Co7 0.00154 0.00063 0.00189
Co8 0.00501 0.01049 -0.03134
Re1 0.00093 -0.00149 0.00082
Re2 0.00157 0.00321 0.00353
Re3 -0.00325 -0.00425 0.00420
Re4 0.00176 0.00339 -0.00424
Re5 -0.00557 0.00326 -0.00520
Re6 0.00403 -0.00762 -0.00074
Re7 -0.00006 0.00408 0.00377
Re8 0.00373 0.00287 0.00459
Re9 -0.00601 0.00009 0.00351
Re10 0.00340 0.00351 -0.00433
Re11 0.00148 -0.00807 -0.00199
Re12 -0.00023 0.00141 -0.00262
Re13 0.00023 0.00104 0.00060
Re14 -0.00023 -0.00136 -0.01068
Re15 -0.00173 -0.00458 -0.00005
Re16 0.01691 -0.00063 -0.02394
Re17 -0.00206 -0.00280 -0.00721
Re18 -0.00211 -0.01349 -0.01919
Re19 -0.01603 0.03614 -0.01198
Re20 -0.06890 -0.12561 0.24425
Re21 0.01831 0.02416 0.00520
Re22 0.00040 0.00317 -0.00277
Re23 -0.00284 -0.00388 -0.00199
Re24 0.00067 0.00234 -0.00602
Re25 -0.00105 0.00335 0.00103
Re26 0.00088 0.00326 0.00134
Re27 -0.00295 -0.00333 0.00272
Re28 -0.01368 0.02216 -0.02508
Re29 -0.00227 -0.00229 -0.00510
Re30 -0.00800 0.00241 -0.00015
Re31 0.03582 0.00542 -0.01334
Re32 0.00122 0.00351 0.00103
Re33 0.00328 -0.00784 0.00605
Re34 0.00195 0.00335 -0.00300
Re35 -0.00254 -0.00279 -0.00422
Re36 0.00186 -0.00176 -0.00346
Re37 0.00020 0.00123 0.00284
Re38 0.00492 0.00700 -0.00306
Re39 -0.00067 -0.00249 -0.00072
Re40 0.00310 0.00295 -0.00497
Re41 0.00352 -0.00079 -0.00482
Re42 0.00305 0.00266 -0.00377
Re43 0.00134 0.00198 0.00296
Re44 0.00856 0.01805 0.00005
Re45 0.00137 0.00004 0.00017
Re46 0.00294 0.00551 -0.00445
Re47 -0.00720 -0.00438 -0.00353
Re48 -0.00568 -0.00822 -0.02114
Au1 0.00122 0.00073 0.00045
Au2 0.00309 0.00028 -0.00008
Au3 0.00015 0.00002 0.00068
Au4 0.01177 0.01878 -0.04360
Au5 -0.00162 -0.00020 0.00017
Au6 -0.00348 0.00022 0.00008
Au7 0.00143 0.00049 0.00046
Au8 -0.00190 -0.00126 0.00024

Re21 moved by 0.01500 0.00000 0.00000
Co1 -0.00028 0.00180 -0.00165
Co2 -0.00017 0.00232 -0.00195
Co3 0.00084 -0.00099 0.00172
Co4 -0.00052 -0.00025 -0.00144
Co5 0.00082 -0.00072 0.00181
Co6 0.00108 -0.00171 0.00039
Co7 0.00416 -0.00061 0.00437
Co8 0.00229 0.00138 0.00229
Re1 0.00317 -0.00250 0.00405
Re2 0.00009 0.00411 0.00585
Re3 -0.00200 -0.00255 0.00268
Re4 -0.00497 0.01029 0.00269
Re5 -0.00586 0.00020 -0.00453
Re6 0.01248 -0.00452 -0.00515
Re7 -0.00252 0.00778 0.00462
Re8 0.02088 -0.00363 -0.00146
Re9 0.01157 -0.00895 0.00171
Re10 0.00179 -0.00083 -0.00771
Re11 0.00021 -0.00623 -0.00268
Re12 -0.00128 0.00248 0.00075
Re13 0.00053 0.00211 -0.00092
Re14 0.00140 0.00096 0.00346
Re15 0.00088 0.00232 -0.00435
Re16 0.00329 0.00637 -0.00376
Re17 0.02284 -0.02211 -0.03998
Re18 0.01138 0.00327 -0.01652
Re19 0.07150 0.00744 0.03549
Re20 0.02117 0.03391 -0.00060
Re21 -0.30061 -0.02956 0.02242
Re22 0.00287 0.00223 -0.00173
Re23 -0.00122 -0.00377 -0.00223
Re24 0.00208 0.00076 -0.00383
Re25 0.00294 0.00060 0.00297
Re26 -0.00034 0.00334 0.00199
Re27 -0.00271 -0.00320 0.00340
Re28 0.00079 0.00366 -0.00203
Re29 0.00598 0.00835 0.01241
Re30 0.00945 -0.01660 -0.00141
Re31 -0.00392 -0.00077 -0.00949
Re32 0.01090 -0.00884 0.00512
Re33 0.01239 -0.01276 0.00339
Re34 0.00318 0.00315 -0.00278
Re35 0.00037 -0.00243 -0.00775
Re36 0.00046 -0.00154 -0.00426
Re37 0.00084 0.00016 0.00179
Re38 0.00133 0.00403 0.00447
Re39 -0.00151 -0.00045 0.00521
Re40 -0.01180 0.00798 -0.00497
Re41 -0.00693 0.00573 -0.00284
Re42 0.00898 -0.00393 -0.00341
Re43 -0.00677 0.00408 0.00249
Re44 0.01292 -0.00255 0.00266
Re45 0.01056 0.00730 0.00345
Re46 0.00360 -0.00043 0.00330
Re47 0.00202 -0.00323 -0.00010
Re48 0.00043 0.00360 -0.00124
Au1 0.00145 0.00020 0.00028
Au2 0.06423 0.00126 -0.01962
Au3 0.00032 -0.00010 0.00002
Au4 0.00113 0.00059 -0.00174
Au5 -0.00104 -0.00283 -0.00035
Au6 -0.00073 -0.00232 0.00189
Au7 0.00118 0.00049 -0.00018
Au8 0.00240 0.00668 0.01355

Re21 moved by -0.01500 0.00000 0.00000
Co1 0.00016 -0.00011 -0.00094
Co2 -0.00083 -0.00058 -0.00129
Co3 -0.00049 0.00037 0.00157
Co4 0.00022 0.00088 -0.00193
Co5 -0.00068 -0.00087 0.00073
Co6 -0.00017 0.00008 0.00288
Co7 -0.00203 0.00073 -0.00148
Co8 -0.00467 -0.00117 -0.00517
Re1 -0.00171 0.00026 0.00011
Re2 0.00437 0.00155 0.00334
Re3 -0.00158 -0.00545 0.00446
Re4 0.00889 -0.00474 -0.00898
Re5 0.00144 -0.00575 -0.00467
Re6 -0.01403 0.00183 -0.00150
Re7 0.00097 -0.00426 0.00304
Re8 -0.01596 0.00923 0.00985
Re9 -0.01537 0.00328 0.00206
Re10 0.00163 0.00649 0.00396
Re11 -0.00383 0.00032 -0.00044
Re12 0.00280 -0.00181 -0.00449
Re13 -0.00442 0.00116 0.00575
Re14 0.00340 0.00206 0.00410
Re15 -0.00187 -0.00843 0.01267
Re16 -0.00276 -0.00026 -0.00439
Re17 -0.02884 0.01819 0.03258
Re18 -0.00740 -0.00661 0.01176
Re19 -0.07697 -0.00828 -0.02951
Re20 -0.01570 -0.02828 0.00545
Re21 0.29623 0.02368 -0.01809
Re22 0.00007 0.00509 -0.00144
Re23 -0.00459 -0.00346 -0.00245
Re24 -0.00180 0.00000 -0.00414
Re25 -0.00135 0.00203 0.00362
Re26 0.00250 0.00387 0.00193
Re27 -0.00126 -0.00236 0.00297
Re28 0.00277 0.00438 -0.00521
Re29 -0.00696 -0.01623 -0.01533
Re30 -0.01078 0.01858 -0.00272
Re31 0.00298 -0.00052 0.01301
Re32 -0.00726 0.01469 -0.00193
Re33 -0.01517 0.00419 0.00150
Re34 -0.00005 0.00525 -0.00207
Re35 -0.00526 -0.00310 -0.00048
Re36 0.00139 -0.00191 -0.00350
Re37 -0.00024 0.00135 0.00409
Re38 0.00289 0.00147 0.00498
Re39 -0.00238 -0.00502 0.00251
Re40 0.01560 -0.00235 -0.00264
Re41 0.00208 -0.00875 -0.00472
Re42 -0.00940 0.00245 -0.00254
Re43 0.00466 -0.00413 0.00423
Re44 -0.00863 0.01112 0.00298
Re45 -0.01345 -0.01456 -0.00031
Re46 0.00177 0.00673 -0.00744
Re47 -0.00581 -0.00508 -0.00570
Re48 0.00156 -0.00356 -0.00557
Au1 0.00147 0.00056 0.00044
Au2 -0.05481 -0.00105 0.01727
Au3 0.00006 0.00099 0.00105
Au4 -0.00156 -0.00149 0.00074
Au5 -0.00192 0.00210 -0.00038
Au6 -0.00423 0.00233 -0.00113
Au7 0.00090 0.00039 0.00091
Au8 -0.00455 -0.00749 -0.01396

Re21 moved by -0.00661 0.01346 0.00000
Co1 -0.00090 -0.00049 -0.00028
Co2 -0.00355 -0.00001 -0.00006
Co3 0.00007 0.00043 0.00086
Co4 -0.00036 0.00070 -0.00219
Co5 0.00000 -0.00069 0.00118
Co6 0.00019 0.00034 0.00114
Co7 -0.00828 0.02017 -0.00488
Co8 -0.00007 0.00388 0.00449
Re1 0.00027 -0.00073 0.00079
Re2 0.00309 0.00115 0.00370
Re3 -0.00205 -0.00446 0.00424
Re4 0.01138 -0.00633 -0.00555
Re5 0.00551 -0.00406 -0.00219
Re6 -0.01983 0.00169 -0.00340
Re7 0.00506 -0.00282 0.00286
Re8 -0.01023 0.00612 0.00749
Re9 -0.01344 0.00727 0.00043
Re10 -0.00136 0.00243 0.00223
Re11 -0.00264 0.00109 0.00118
Re12 0.00054 -0.00099 -0.00373
Re13 -0.00420 0.00292 0.00254
Re14 0.00257 0.00093 0.00455
Re15 0.00496 0.00166 -0.00192
Re16 0.00266 0.00207 -0.00452
Re17 -0.01539 0.02050 0.03220
Re18 -0.00052 0.00505 -0.01486
Re19 -0.02000 -0.00589 -0.01449
Re20 0.01854 0.02933 0.00297
Re21 0.10558 -0.20534 -0.01741
Re22 -0.00002 0.00448 -0.00145
Re23 -0.00562 -0.00088 -0.00409
Re24 0.00058 0.00407 -0.00535
Re25 0.00005 0.00241 0.00081
Re26 0.00244 0.00278 0.00220
Re27 -0.00016 -0.00316 0.00187
Re28 0.00329 0.00802 -0.00654
Re29 -0.00899 0.00043 -0.01574
Re30 -0.00838 0.01292 -0.00330
Re31 -0.01054 0.03436 0.01879
Re32 -0.01186 0.01576 -0.00183
Re33 -0.01021 0.00515 0.00086
Re34 0.00005 0.00528 -0.00228
Re35 -0.00298 -0.00220 -0.00217
Re36 0.00299 -0.00181 -0.00096
Re37 -0.00114 0.00197 0.00501
Re38 0.00278 0.00167 0.00450
Re39 0.00028 -0.00082 0.00423
Re40 0.01234 0.00119 0.00081
Re41 0.00172 -0.00392 -0.00301
Re42 -0.00744 0.00504 -0.00254
Re43 0.00299 -0.00005 0.00375
Re44 -0.00707 0.01280 0.00306
Re45 0.00344 0.01207 0.00100
Re46 -0.00099 0.00232 -0.00761
Re47 -0.00421 -0.00376 -0.00357
Re48 0.00336 0.00014 -0.00199
Au1 0.00149 0.00056 0.00035
Au2 -0.01558 -0.00274 0.00642
Au3 0.00000 0.00126 0.00030
Au4 -0.00009 0.00103 -0.00180
Au5 -0.00170 0.00135 -0.00027
Au6 -0.00267 0.00050 -0.00017
Au7 0.00089 0.00034 0.00059
Au8 0.00336 0.00551 0.01277

Re21 moved by 0.00661 -0.01346 0.00000
Co1 0.00084 0.00219 -0.00231
Co2 0.00266 0.00178 -0.00326
Co3 0.00033 -0.00102 0.00249
Co4 0.00012 -0.00006 -0.00119
Co5 0.00006 -0.00093 0.00140
Co6 0.00073 -0.00205 0.00210
Co7 0.00993 -0.01891 0.00738
Co8 -0.00239 -0.00358 -0.00733
Re1 0.00117 -0.00139 0.00333
Re2 0.00140 0.00450 0.00547
Re3 -0.00146 -0.00355 0.00294
Re4 -0.00748 0.01196 -0.00071
Re5 -0.00997 -0.00161 -0.00701
Re6 0.01816 -0.00434 -0.00324
Re7 -0.00679 0.00618 0.00487
Re8 0.01542 -0.00067 0.00064
Re9 0.00972 -0.01282 0.00326
Re10 0.00485 0.00341 -0.00601
Re11 -0.00097 -0.00715 -0.00442
Re12 0.00087 0.00173 -0.00008
Re13 0.00028 0.00038 0.00225
Re14 0.00225 0.00210 0.00303
Re15 -0.00590 -0.00783 0.01030
Re16 -0.00169 0.00410 -0.00386
Re17 0.00903 -0.02471 -0.03998
Re18 0.00444 -0.00851 0.01026
Re19 0.01852 0.00527 0.02226
Re20 -0.01383 -0.02322 0.00190
Re21 -0.10972 0.20039 0.02055
Re22 0.00293 0.00289 -0.00173
Re23 -0.00020 -0.00626 -0.00066
Re24 -0.00045 -0.00306 -0.00284
Re25 0.00148 0.00026 0.00585
Re26 -0.00026 0.00441 0.00172
Re27 -0.00381 -0.00250 0.00445
Re28 0.00036 -0.00033 -0.00053
Re29 0.00799 -0.00829 0.01295
Re30 0.00700 -0.01085 -0.00078
Re31 0.01072 -0.03836 -0.01635
Re32 0.01564 -0.00998 0.00519
Re33 0.00730 -0.01364 0.00399
Re34 0.00304 0.00310 -0.00256
Re35 -0.00208 -0.00335 -0.00598
Re36 -0.00116 -0.00162 -0.00677
Re37 0.00162 -0.00046 0.00095
Re38 0.00147 0.00374 0.00493
Re39 -0.00410 -0.00469 0.00347
Re40 -0.00869 0.00458 -0.00841
Re41 -0.00646 0.00090 -0.00459
Re42 0.00708 -0.00655 -0.00334
Re43 -0.00503 0.00010 0.00300
Re44 0.01117 -0.00389 0.00251
Re45 -0.00641 -0.01939 0.00210
Re46 0.00624 0.00387 0.00347
Re47 0.00056 -0.00452 -0.00215
Re48 -0.00141 -0.00009 -0.00483
Au1 0.00146 0.00019 0.00035
Au2 0.02095 0.00311 -0.00745
Au3 0.00036 -0.00036 0.00071
Au4 -0.00032 -0.00191 0.00078
Au5 -0.00119 -0.00216 -0.00046
Au6 -0.00220 -0.00061 0.00110
Au7 0.00122 0.00051 0.00015
Au8 -0.00540 -0.00646 -0.01326

Re21 moved by -0.00393 -0.00635 0.01301
Co1 0.00197 0.00093 -0.00265
Co2 0.00036 0.00071 -0.00171
Co3 0.00015 0.00020 0.00196
Co4 0.00073 0.00141 -0.00153
Co5 -0.00089 -0.00127 0.00053
Co6 0.00071 -0.00068 0.00231
Co7 0.00901 -0.01420 0.01096
Co8 0.00169 0.00494 0.01962
Re1 0.00171 -0.00098 0.00337
Re2 0.00337 0.00187 0.00323
Re3 -0.00099 -0.00514 0.00474
Re4 0.00507 0.00460 -0.00578
Re5 -0.00478 -0.00457 -0.00551
Re6 -0.00477 0.00022 -0.00378
Re7 -0.00309 0.00263 0.00411
Re8 0.00580 0.00301 0.00425
Re9 -0.00447 -0.00578 0.00285
Re10 -0.00002 0.00731 -0.00068
Re11 -0.00337 -0.00219 -0.00073
Re12 0.00184 0.00088 -0.00245
Re13 -0.00210 0.00019 0.00570
Re14 0.00225 0.00071 0.00765
Re15 -0.00850 -0.01644 0.03119
Re16 -0.00583 0.00131 -0.00152
Re17 -0.03589 0.01497 0.02392
Re18 -0.01360 -0.02392 0.04724
Re19 -0.00616 0.00047 0.00970
Re20 -0.01399 -0.02370 0.00048
Re21 0.10458 0.09604 -0.24105
Re22 0.00134 0.00401 -0.00174
Re23 -0.00183 -0.00695 -0.00018
Re24 -0.00588 -0.00867 0.01002
Re25 -0.00080 0.00177 0.00720
Re26 0.00083 0.00388 0.00149
Re27 -0.00333 -0.00202 0.00456
Re28 0.00241 -0.00073 -0.00024
Re29 0.01661 -0.02023 0.01323
Re30 0.00141 0.00048 -0.00266
Re31 0.00310 -0.00903 0.00907
Re32 0.00168 0.00521 -0.00128
Re33 -0.00538 -0.00449 0.00533
Re34 0.00163 0.00362 -0.00233
Re35 -0.00575 -0.00378 -0.00175
Re36 0.00002 -0.00158 -0.00538
Re37 -0.00037 0.00186 0.00420
Re38 0.00243 0.00364 0.00896
Re39 -0.00214 -0.00265 0.00877
Re40 0.00238 0.00667 -0.00580
Re41 -0.00231 -0.00579 -0.00462
Re42 0.00003 0.00010 -0.00175
Re43 0.00094 -0.00150 0.00351
Re44 0.00092 0.00361 0.00556
Re45 -0.00972 -0.01657 0.00415
Re46 0.00848 0.00215 -0.00092
Re47 -0.00108 -0.00427 -0.00227
Re48 0.00108 -0.00085 -0.00426
Au1 0.00185 0.00020 0.00022
Au2 -0.03639 0.00120 0.01024
Au3 -0.00015 0.00014 0.00121
Au4 -0.00214 -0.00384 0.00140
Au5 -0.00238 0.00160 -0.00094
Au6 -0.00297 0.00044 0.00070
Au7 0.00083 0.00081 0.00057
Au8 0.00388 0.00806 0.01927

Re21 moved by 0.00393 0.00635 -0.01301
Co1 -0.00199 0.00074 0.00006
Co2 -0.00143 0.00104 -0.00151
Co3 0.00015 -0.00083 0.00137
Co4 -0.00100 -0.00074 -0.00182
Co5 0.00111 -0.00036 0.00212
Co6 0.00024 -0.00105 0.00093
Co7 -0.00674 0.01439 -0.00807
Co8 -0.00441 -0.00535 -0.02300
Re1 -0.00019 -0.00130 0.00076
Re2 0.00103 0.00382 0.00599
Re3 -0.00260 -0.00288 0.00238
Re4 -0.00103 0.00098 -0.00051
Re5 0.00029 -0.00109 -0.00373
Re6 0.00318 -0.00288 -0.00277
Re7 0.00142 0.00084 0.00366
Re8 -0.00070 0.00248 0.00385
Re9 0.00110 0.00000 0.00087
Re10 0.00366 -0.00169 -0.00303
Re11 -0.00016 -0.00380 -0.00235
Re12 -0.00031 -0.00017 -0.00137
Re13 -0.00180 0.00317 -0.00093
Re14 0.00249 0.00227 0.00011
Re15 0.00757 0.01047 -0.02341
Re16 0.00643 0.00490 -0.00677
Re17 0.03014 -0.01947 -0.03254
Re18 0.01622 0.01818 -0.04683
Re19 0.00614 -0.00128 -0.00161
Re20 0.01876 0.02939 0.00402
Re21 -0.10951 -0.10093 0.24125
Re22 0.00154 0.00338 -0.00144
Re23 -0.00401 -0.00014 -0.00457
Re24 0.00655 0.01082 -0.02029
Re25 0.00242 0.00093 -0.00060
Re26 0.00139 0.00329 0.00248
Re27 -0.00062 -0.00368 0.00176
Re28 0.00130 0.00835 -0.00681
Re29 -0.01769 0.01240 -0.01661
Re30 -0.00284 0.00177 -0.00142
Re31 -0.00452 0.00832 -0.00539
Re32 0.00189 0.00075 0.00441
Re33 0.00222 -0.00381 -0.00052
Re34 0.00155 0.00476 -0.00252
Re35 0.00089 -0.00174 -0.00650
Re36 0.00180 -0.00182 -0.00236
Re37 0.00081 -0.00029 0.00170
Re38 0.00177 0.00174 0.00001
Re39 -0.00172 -0.00284 -0.00113
Re40 0.00143 -0.00101 -0.00186
Re41 -0.00245 0.00273 -0.00300
Re42 -0.00055 -0.00166 -0.00409
Re43 -0.00298 0.00149 0.00328
Re44 0.00306 0.00509 0.00012
Re45 0.00693 0.00945 -0.00099
Re46 -0.00339 0.00418 -0.00314
Re47 -0.00261 -0.00397 -0.00340
Re48 0.00100 0.00112 -0.00243
Au1 0.00109 0.00056 0.00049
Au2 0.04244 -0.00130 -0.01106
Au3 0.00048 0.00081 -0.00005
Au4 0.00165 0.00284 -0.00239
Au5 -0.00055 -0.00231 0.00019
Au6 -0.00189 -0.00057 0.00020
Au7 0.00127 0.00006 0.00015
Au8 -0.00571 -0.00854 -0.01935

Re22 moved by 0.01500 0.00000 0.00000
Co1 0.00034 0.00058 -0.00088
Co2 0.01863 0.00473 -0.00842
Co3 0.00308 0.00245 0.00655
Co4 0.00094 -0.00338 0.00324
Co5 -0.00007 -0.00379 0.00246
Co6 0.00131 -0.00478 0.00350
Co7 0.00099 -0.00056 0.00110
Co8 -0.00002 0.00036 -0.00189
Re1 0.01399 -0.00397 0.00117
Re2 0.02150 0.00520 0.03559
Re3 -0.00769 0.00296 0.00724
Re4 0.00133 0.00441 -0.00445
Re5 -0.00399 -0.00253 -0.00450
Re6 0.00082 -0.00179 -0.00146
Re7 -0.00141 0.00357 0.00562
Re8 0.00380 0.00030 0.00309
Re9 -0.00063 -0.00381 0.00203
Re10 0.01536 -0.00223 -0.00315
Re11 0.01469 -0.00979 -0.00462
Re12 -0.00129 0.00319 -0.00117
Re13 0.00630 -0.00098 0.00286
Re14 0.01696 -0.00649 -0.01841
Re15 -0.01280 0.00243 0.00256
Re16 0.00200 0.00553 -0.00264
Re17 -0.00222 -0.00331 -0.00410
Re18 0.00233 -0.00196 -0.00371
Re19 -0.00081 0.00156 0.00456
Re20 0.00687 0.00535 0.00563
Re21 -0.00126 -0.00411 0.00188
Re22 -0.23639 -0.01827 -0.00161
Re23 0.01224 -0.00331 -0.00081
Re24 -0.00522 0.00474 -0.00558
Re25 0.01112 -0.01345 0.00280
Re26 -0.00226 0.00640 0.00190
Re27 -0.00432 -0.00069 0.00323
Re28 0.00156 0.00322 -0.00289
Re29 -0.00316 -0.00283 -0.00176
Re30 0.00167 0.00020 -0.00213
Re31 -0.00191 -0.00095 0.00080
Re32 0.00516 0.00169 -0.00067
Re33 -0.00135 -0.00708 -0.00213
Re34 0.01501 -0.00161 -0.00277
Re35 0.00640 -0.01266 -0.00188
Re36 0.00182 -0.01722 -0.02002
Re37 0.00840 0.00243 -0.01070
Re38 -0.00285 0.00858 0.00682
Re39 0.00147 0.00198 0.00292
Re40 0.00400 0.00886 -0.01037
Re41 -0.00424 -0.00097 -0.00446
Re42 0.00125 -0.00104 -0.00585
Re43 0.00392 0.00147 -0.00287
Re44 0.00286 0.00466 0.00433
Re45 -0.00144 -0.00691 0.00534
Re46 0.01469 0.01455 -0.00244
Re47 0.01428 0.02431 -0.00342
Re48 0.05067 0.00633 0.01646
Au1 0.00268 0.00115 0.00032
Au2 0.00335 0.00023 -0.00156
Au3 0.00279 0.00665 0.01273
Au4 0.00019 -0.00049 -0.00082
Au5 -0.00088 0.00016 -0.00049
Au6 -0.00161 0.00010 -0.00033
Au7 0.00234 0.00085 -0.00059
Au8 -0.00129 -0.00023 -0.00118

Re22 moved by -0.01500 0.00000 0.00000
Co1 -0.00042 0.00106 -0.00167
Co2 -0.02132 -0.00307 0.00562
Co3 -0.00280 -0.00301 -0.00330
Co4 -0.00108 0.00389 -0.00667
Co5 0.00011 0.00215 0.00014
Co6 -0.00039 0.00301 -0.00021
Co7 0.00138 0.00024 0.00187
Co8 -0.00234 -0.00005 -0.00103
Re1 -0.01230 0.00175 0.00288
Re2 -0.01870 0.00163 -0.02767
Re3 0.00391 -0.01086 -0.00015
Re4 0.00266 0.00123 -0.00184
Re5 -0.00048 -0.00311 -0.00470
Re6 -0.00238 -0.00089 -0.00527
Re7 -0.00029 -0.00019 0.00217
Re8 0.00125 0.00522 0.00509
Re9 -0.00290 -0.00199 0.00172
Re10 -0.01220 0.00809 -0.00055
Re11 -0.01804 0.00373 0.00125
Re12 0.00261 -0.00255 -0.00251
Re13 -0.01020 0.00417 0.00194
Re14 -0.01098 0.00841 0.02471
Re15 0.01171 -0.00866 0.00576
Re16 -0.00100 0.00057 -0.00581
Re17 -0.00201 -0.00212 -0.00532
Re18 0.00147 -0.00136 -0.00111
Re19 0.00095 -0.00220 0.00360
Re20 -0.00100 0.00203 -0.00077
Re21 -0.00406 -0.00220 0.00221
Re22 0.23797 0.02391 -0.00058
Re23 -0.01864 -0.00477 -0.00381
Re24 0.00517 -0.00396 -0.00245
Re25 -0.00960 0.01620 0.00383
Re26 0.00442 0.00078 0.00208
Re27 0.00030 -0.00484 0.00306
Re28 0.00202 0.00477 -0.00429
Re29 0.00095 -0.00437 -0.00216
Re30 -0.00313 0.00204 -0.00194
Re31 0.00023 0.00038 0.00301
Re32 -0.00174 0.00424 0.00379
Re33 -0.00166 -0.00125 0.00698
Re34 -0.01160 0.00992 -0.00212
Re35 -0.01130 0.00704 -0.00631
Re36 -0.00100 0.01496 0.01257
Re37 -0.00776 -0.00090 0.01640
Re38 0.00714 -0.00315 0.00258
Re39 -0.00497 -0.00743 0.00458
Re40 -0.00009 -0.00330 0.00267
Re41 -0.00052 -0.00206 -0.00316
Re42 -0.00175 -0.00044 -0.00004
Re43 -0.00620 -0.00179 0.00985
Re44 0.00084 0.00358 0.00130
Re45 -0.00155 -0.00048 -0.00206
Re46 -0.00933 -0.00822 -0.00162
Re47 -0.01741 -0.03104 -0.00239
Re48 -0.04460 -0.00630 -0.02167
Au1 0.00028 -0.00039 0.00041
Au2 0.00162 -0.00019 0.00065
Au3 -0.00230 -0.00578 -0.01191
Au4 -0.00056 -0.00039 -0.00020
Au5 -0.00209 -0.00092 -0.00024
Au6 -0.00327 -0.00021 0.00116
Au7 -0.00023 0.00007 0.00129
Au8 -0.00081 -0.00063 0.00041

Re22 moved by -0.00661 0.01346 0.00000
Co1 -0.00017 0.00084 -0.00183
Co2 -0.00090 0.00137 0.00121
Co3 0.00099 0.00371 0.00576
Co4 -0.00566 0.02418 -0.01111
Co5 0.00043 0.00105 0.00103
Co6 0.00113 0.00054 0.00036
Co7 0.00091 0.00000 0.00151
Co8 -0.00134 0.00025 -0.00261
Re1 -0.01700 0.00176 0.00182
Re2 -0.01963 0.01236 -0.02616
Re3 0.00797 -0.01339 0.00262
Re4 0.00148 0.00200 -0.00270
Re5 -0.00030 -0.00458 -0.00428
Re6 -0.00146 -0.00072 -0.00436
Re7 -0.00143 0.00155 0.00242
Re8 0.00177 0.00658 0.00663
Re9 -0.00308 -0.00291 0.00242
Re10 -0.01102 0.01196 -0.00306
Re11 -0.01464 0.00025 0.00089
Re12 0.00752 -0.00232 -0.00252
Re13 -0.00922 0.00836 0.00210
Re14 0.00204 0.01103 0.02692
Re15 0.00931 -0.00646 0.00928
Re16 0.00239 0.00547 -0.00275
Re17 -0.00190 -0.00300 -0.00485
Re18 0.00009 0.00016 -0.00027
Re19 0.00272 0.00010 0.00572
Re20 -0.00042 0.00355 0.00129
Re21 -0.00454 -0.00258 0.00214
Re22 0.08754 -0.23202 0.00115
Re23 -0.00965 0.00911 -0.00041
Re24 0.00433 0.00013 -0.00233
Re25 -0.00632 0.01084 0.00265
Re26 0.00875 0.00339 0.00285
Re27 0.00082 -0.00097 0.00199
Re28 0.00338 0.00467 -0.00479
Re29 -0.00091 -0.00523 -0.00150
Re30 -0.00135 0.00246 -0.00505
Re31 0.00203 -0.00051 0.00388
Re32 0.00117 0.00431 0.00257
Re33 -0.00516 -0.00507 0.00720
Re34 -0.00991 0.01426 -0.00435
Re35 -0.01736 0.01049 -0.00817
Re36 -0.01990 0.06064 0.02643
Re37 -0.00173 0.00899 -0.01296
Re38 0.00625 0.00130 0.00570
Re39 -0.00021 -0.00434 0.00452
Re40 0.00584 0.00691 -0.00982
Re41 -0.00134 -0.00219 -0.00463
Re42 -0.00183 0.00097 -0.00304
Re43 -0.00129 0.00291 -0.00283
Re44 -0.00062 0.00683 0.00039
Re45 -0.00433 -0.00511 -0.00234
Re46 0.00719 0.01865 -0.00230
Re47 0.01515 0.02528 -0.00220
Re48 -0.00594 -0.00548 -0.01480
Au1 -0.00045 -0.00047 0.00063
Au2 -0.00102 0.00057 0.00156
Au3 0.00468 0.00578 0.01377
Au4 -0.00022 -0.00052 -0.00039
Au5 -0.00151 -0.00057 -0.00038
Au6 -0.00297 0.00064 0.00055
Au7 0.00144 0.00209 -0.00096
Au8 -0.00067 0.00017 -0.00023

Re22 moved by 0.00661 -0.01346 0.00000
Co1 0.00004 0.00083 -0.00072
Co2 -0.00040 0.00042 -0.00444
Co3 -0.00063 -0.00430 -0.00249
Co4 0.00600 -0.02518 0.00827
Co5 -0.00043 -0.00261 0.00158
Co6 -0.00024 -0.00222 0.00286
Co7 0.00142 -0.00030 0.00146
Co8 -0.00109 0.00000 -0.00032
Re1 0.01876 -0.00401 0.00223
Re2 0.02225 -0.00574 0.03372
Re3 -0.01165 0.00539 0.00449
Re4 0.00243 0.00360 -0.00362
Re5 -0.00418 -0.00105 -0.00492
Re6 -0.00007 -0.00205 -0.00229
Re7 -0.00016 0.00179 0.00539
Re8 0.00326 -0.00093 0.00166
Re9 -0.00038 -0.00289 0.00132
Re10 0.01437 -0.00600 -0.00072
Re11 0.01112 -0.00618 -0.00404
Re12 -0.00608 0.00305 -0.00117
Re13 0.00527 -0.00513 0.00271
Re14 0.00416 -0.00901 -0.02053
Re15 -0.01028 0.00025 -0.00094
Re16 -0.00144 0.00065 -0.00569
Re17 -0.00235 -0.00245 -0.00458
Re18 0.00380 -0.00343 -0.00461
Re19 -0.00257 -0.00075 0.00240
Re20 0.00613 0.00376 0.00345
Re21 -0.00074 -0.00375 0.00196
Re22 -0.08378 0.23594 -0.00362
Re23 0.00354 -0.01725 -0.00423
Re24 -0.00444 0.00052 -0.00566
Re25 0.00796 -0.00820 0.00402
Re26 -0.00657 0.00390 0.00107
Re27 -0.00498 -0.00415 0.00418
Re28 0.00018 0.00338 -0.00235
Re29 -0.00132 -0.00191 -0.00242
Re30 -0.00006 -0.00025 0.00090
Re31 -0.00361 -0.00012 -0.00014
Re32 0.00236 0.00163 0.00052
Re33 0.00206 -0.00342 -0.00227
Re34 0.01327 -0.00608 -0.00047
Re35 0.01229 -0.01603 -0.00029
Re36 0.01930 -0.05951 -0.03243
Re37 0.00223 -0.00734 0.01870
Re38 -0.00209 0.00408 0.00368
Re39 -0.00369 -0.00120 0.00322
Re40 -0.00199 -0.00133 0.00211
Re41 -0.00346 -0.00082 -0.00300
Re42 0.00138 -0.00249 -0.00280
Re43 -0.00089 -0.00327 0.00983
Re44 0.00437 0.00126 0.00529
Re45 0.00149 -0.00212 0.00555
Re46 -0.00184 -0.01240 -0.00173
Re47 -0.01773 -0.03245 -0.00364
Re48 0.00914 0.00541 0.00834
Au1 0.00334 0.00123 0.00013
Au2 0.00586 -0.00049 -0.00233
Au3 -0.00437 -0.00483 -0.01300
Au4 -0.00016 -0.00035 -0.00066
Au5 -0.00142 -0.00019 -0.00039
Au6 -0.00192 -0.00061 0.00035
Au7 0.00068 -0.00116 0.00164
Au8 -0.00141 -0.00108 -0.00051

Re22 moved by -0.00393 -0.00635 0.01301
Co1 -0.00009 0.00085 -0.00158
Co2 -0.01668 0.00043 0.00897
Co3 0.00332 0.00413 0.02215
Co4 0.00704 -0.01525 0.01002
Co5 -0.00104 0.00110 -0.00020
Co6 0.00021 0.00013 0.00188
Co7 0.00192 0.00079 0.00155
Co8 -0.00145 0.00046 -0.00080
Re1 -0.00133 0.00117 0.00036
Re2 0.02458 -0.01486 0.02516
Re3 0.00189 -0.00154 0.00198
Re4 0.00292 0.00171 -0.00172
Re5 -0.00371 -0.00187 -0.00547
Re6 0.00074 -0.00185 -0.00176
Re7 0.00011 0.00084 0.00385
Re8 0.00252 0.00294 0.00449
Re9 -0.00170 -0.00234 0.00125
Re10 0.00115 -0.00113 -0.00044
Re11 -0.00078 -0.00302 -0.00292
Re12 -0.00190 0.00151 -0.00166
Re13 -0.00138 0.00174 0.00318
Re14 -0.02152 0.01187 0.02170
Re15 0.00018 0.00084 0.00180
Re16 -0.00020 0.00296 0.00128
Re17 -0.00335 -0.00366 -0.00209
Re18 0.00129 -0.00083 -0.00096
Re19 -0.00047 -0.00087 0.00409
Re20 0.00484 0.00263 0.00309
Re21 -0.00252 -0.00293 0.00193
Re22 0.07178 0.12529 -0.24925
Re23 -0.00952 -0.01267 -0.00447
Re24 0.00235 -0.00082 -0.00346
Re25 0.00261 -0.00028 0.00206
Re26 -0.00184 0.00111 0.00206
Re27 -0.00130 -0.00677 0.00686
Re28 0.00030 0.00414 -0.00212
Re29 0.00028 -0.00452 -0.00272
Re30 -0.00278 0.00099 0.00185
Re31 -0.00109 0.00045 0.00126
Re32 -0.00180 0.00298 0.00345
Re33 -0.00453 -0.00001 0.00316
Re34 -0.00100 0.00188 -0.00023
Re35 -0.00223 -0.00251 -0.00518
Re36 0.00465 -0.00418 0.00051
Re37 -0.01201 -0.01883 0.05089
Re38 0.00222 -0.00068 0.00333
Re39 -0.00730 -0.00550 0.00710
Re40 -0.00652 -0.01126 0.02348
Re41 -0.00090 -0.00079 0.00106
Re42 0.00091 -0.00204 0.00048
Re43 -0.01178 -0.01438 0.03504
Re44 0.00331 -0.00044 0.00536
Re45 0.00322 -0.00371 0.00268
Re46 -0.00353 -0.00935 0.00148
Re47 -0.01770 -0.02814 -0.00630
Re48 -0.00400 0.00201 0.00221
Au1 0.00295 0.00036 -0.00019
Au2 0.00340 -0.00035 -0.00070
Au3 0.00544 0.00770 0.01935
Au4 -0.00057 -0.00023 -0.00044
Au5 -0.00220 -0.00118 -0.00024
Au6 -0.00278 -0.00022 0.00066
Au7 -0.00110 -0.00246 0.00176
Au8 -0.00152 -0.00160 0.00012

Re22 moved by 0.00393 0.00635 -0.01301
Co1 0.00000 0.00078 -0.00097
Co2 0.01533 0.00124 -0.01224
Co3 -0.00259 -0.00412 -0.01836
Co4 -0.00720 0.01559 -0.01341
Co5 0.00114 -0.00280 0.00280
Co6 0.00065 -0.00173 0.00134
Co7 0.00041 -0.00113 0.00138
Co8 -0.00091 -0.00019 -0.00212
Re1 0.00285 -0.00341 0.00369
Re2 -0.02140 0.02144 -0.01666
Re3 -0.00556 -0.00645 0.00520
Re4 0.00112 0.00394 -0.00461
Re5 -0.00084 -0.00371 -0.00375
Re6 -0.00239 -0.00082 -0.00494
Re7 -0.00188 0.00249 0.00398
Re8 0.00248 0.00260 0.00369
Re9 -0.00186 -0.00344 0.00252
Re10 0.00243 0.00678 -0.00326
Re11 -0.00282 -0.00291 -0.00019
Re12 0.00332 -0.00088 -0.00208
Re13 -0.00251 0.00158 0.00156
Re14 0.02742 -0.00956 -0.01482
Re15 -0.00113 -0.00713 0.00656
Re16 0.00115 0.00313 -0.00969
Re17 -0.00086 -0.00171 -0.00755
Re18 0.00267 -0.00252 -0.00388
Re19 0.00049 0.00002 0.00396
Re20 0.00102 0.00462 0.00159
Re21 -0.00275 -0.00342 0.00217
Re22 -0.06953 -0.11942 0.25011
Re23 0.00341 0.00489 -0.00039
Re24 -0.00239 0.00151 -0.00459
Re25 -0.00105 0.00297 0.00448
Re26 0.00411 0.00611 0.00195
Re27 -0.00294 0.00163 -0.00070
Re28 0.00325 0.00391 -0.00501
Re29 -0.00243 -0.00271 -0.00121
Re30 0.00127 0.00123 -0.00591
Re31 -0.00054 -0.00109 0.00252
Re32 0.00515 0.00294 -0.00028
Re33 0.00129 -0.00822 0.00166
Re34 0.00401 0.00649 -0.00463
Re35 -0.00273 -0.00308 -0.00294
Re36 -0.00291 0.00072 -0.00836
Re37 0.01400 0.02278 -0.05044
Re38 0.00200 0.00613 0.00606
Re39 0.00389 -0.00005 0.00046
Re40 0.01026 0.01660 -0.03048
Re41 -0.00377 -0.00214 -0.00814
Re42 -0.00138 0.00047 -0.00630
Re43 0.00864 0.01271 -0.02557
Re44 0.00045 0.00845 0.00041
Re45 -0.00589 -0.00366 0.00050
Re46 0.00875 0.01546 -0.00557
Re47 0.01488 0.02139 0.00075
Re48 0.00622 -0.00195 -0.00893
Au1 -0.00007 0.00038 0.00095
Au2 0.00161 0.00039 -0.00021
Au3 -0.00532 -0.00723 -0.01904
Au4 0.00017 -0.00064 -0.00058
Au5 -0.00084 0.00042 -0.00061
Au6 -0.00210 0.00020 0.00017
Au7 0.00330 0.00353 -0.00107
Au8 -0.00053 0.00064 -0.00098

Re26 moved by 0.01500 0.00000 0.00000
Co1 0.00451 0.00346 -0.00544
Co2 0.00015 0.00164 -0.00112
Co3 0.00019 -0.00040 0.00203
Co4 0.00082 0.00208 -0.00074
Co5 0.02448 0.00175 0.00619
Co6 0.00173 -0.00134 0.00160
Co7 0.00190 -0.00012 0.00203
Co8 -0.00227 -0.00164 -0.00234
Re1 0.00398 -0.01966 0.01968
Re2 0.01504 0.01357 0.00571
Re3 0.01572 0.02450 0.00203
Re4 0.00306 0.00018 -0.00235
Re5 -0.00095 -0.00469 -0.00534
Re6 -0.00139 0.00136 -0.00356
Re7 0.00136 0.00131 0.00221
Re8 0.00381 0.00611 0.00292
Re9 -0.00194 -0.00225 0.00143
Re10 -0.00222 0.00521 -0.00283
Re11 -0.00444 0.00017 -0.00294
Re12 0.00816 -0.00312 0.00604
Re13 0.05266 0.00811 -0.02362
Re14 0.01787 -0.00537 0.00448
Re15 0.01710 -0.01072 0.00888
Re16 0.00420 0.00374 -0.00611
Re17 -0.00040 -0.00346 -0.00465
Re18 0.00085 -0.00262 -0.00001
Re19 0.00062 -0.00094 0.00478
Re20 0.00186 0.00300 0.00199
Re21 -0.00408 -0.00235 0.00167
Re22 -0.00184 0.01057 -0.00264
Re23 -0.00296 -0.00103 0.00028
Re24 0.01383 -0.00162 -0.00415
Re25 -0.00104 0.00462 0.00315
Re26 -0.24045 0.00325 0.02330
Re27 0.01050 -0.00546 0.00398
Re28 0.00458 0.00288 -0.00144
Re29 -0.00114 -0.00655 0.00347
Re30 0.00344 0.00228 -0.00070
Re31 0.00220 -0.00154 0.00143
Re32 0.00357 0.01008 0.00765
Re33 -0.00273 -0.00482 0.00251
Re34 0.01513 0.00800 -0.02928
Re35 -0.00884 0.00531 -0.00957
Re36 0.00942 -0.00625 -0.00388
Re37 -0.00612 0.00500 0.00322
Re38 0.01626 -0.00282 0.00689
Re39 0.00691 -0.01288 -0.00007
Re40 0.00319 0.00281 -0.00581
Re41 -0.00148 -0.00343 -0.00932
Re42 -0.00148 0.00127 -0.00396
Re43 0.00093 -0.00032 0.00651
Re44 0.00134 0.00591 0.00329
Re45 -0.00351 -0.00444 0.00213
Re46 0.00971 -0.00346 0.01726
Re47 -0.01468 0.00122 -0.00225
Re48 0.01114 -0.01448 -0.00356
Au1 0.00227 0.00064 0.00142
Au2 0.00253 -0.00049 -0.00020
Au3 0.00137 0.00072 0.00031
Au4 0.00093 -0.00259 -0.00218
Au5 -0.00116 -0.00019 0.00007
Au6 0.00067 0.00755 -0.01614
Au7 0.00536 -0.01644 -0.00524
Au8 -0.00024 -0.00083 0.00088

Re26 moved by -0.01500 0.00000 0.00000
Co1 -0.00465 -0.00180 0.00292
Co2 -0.00110 0.00010 -0.00218
Co3 0.00018 -0.00019 0.00130
Co4 -0.00102 -0.00153 -0.00267
Co5 -0.02614 -0.00349 -0.00412
Co6 -0.00084 -0.00043 0.00163
Co7 0.00044 -0.00013 0.00092
Co8 -0.00017 0.00185 -0.00066
Re1 -0.00330 0.01878 -0.01601
Re2 -0.01054 -0.00790 0.00354
Re3 -0.01867 -0.03106 0.00517
Re4 0.00095 0.00542 -0.00395
Re5 -0.00357 -0.00098 -0.00390
Re6 -0.00016 -0.00396 -0.00314
Re7 -0.00305 0.00207 0.00563
Re8 0.00120 -0.00065 0.00534
Re9 -0.00159 -0.00359 0.00226
Re10 0.00566 0.00052 -0.00095
Re11 0.00088 -0.00603 -0.00017
Re12 -0.00635 0.00376 -0.00956
Re13 -0.05194 -0.00482 0.02692
Re14 -0.01338 0.00849 0.00309
Re15 -0.01802 0.00449 -0.00037
Re16 -0.00306 0.00251 -0.00233
Re17 -0.00384 -0.00197 -0.00474
Re18 0.00293 -0.00061 -0.00486
Re19 -0.00066 0.00019 0.00328
Re20 0.00395 0.00421 0.00272
Re21 -0.00124 -0.00396 0.00239
Re22 0.00485 -0.00323 -0.00050
Re23 -0.00244 -0.00617 -0.00478
Re24 -0.01375 0.00236 -0.00396
Re25 0.00242 -0.00198 0.00345
Re26 0.24029 0.00276 -0.01934
Re27 -0.01494 -0.00093 0.00216
Re28 -0.00112 0.00512 -0.00572
Re29 -0.00098 -0.00059 -0.00748
Re30 -0.00502 -0.00032 -0.00360
Re31 -0.00375 0.00097 0.00224
Re32 0.00000 -0.00421 -0.00460
Re33 -0.00036 -0.00360 0.00234
Re34 -0.01373 0.00136 0.02594
Re35 0.00367 -0.01074 0.00147
Re36 -0.00771 0.00273 -0.00388
Re37 0.00668 -0.00343 0.00264
Re38 -0.01181 0.00808 0.00252
Re39 -0.01066 0.00721 0.00763
Re40 0.00074 0.00281 -0.00180
Re41 -0.00339 0.00040 0.00166
Re42 0.00101 -0.00288 -0.00195
Re43 -0.00295 0.00019 0.00028
Re44 0.00238 0.00240 0.00241
Re45 0.00059 -0.00288 0.00102
Re46 -0.00323 0.00910 -0.02009
Re47 0.01097 -0.00955 -0.00333
Re48 -0.00926 0.01476 -0.00321
Au1 0.00069 0.00012 -0.00072
Au2 0.00239 0.00055 -0.00064
Au3 -0.00093 0.00022 0.00064
Au4 -0.00128 0.00162 0.00109
Au5 -0.00178 -0.00065 -0.00079
Au6 -0.00544 -0.00760 0.01716
Au7 -0.00329 0.01670 0.00574
Au8 -0.00180 -0.00004 -0.00152

Re26 moved by -0.00661 0.01346 0.00000
Co1 -0.00047 0.00551 -0.00511
Co2 -0.00035 0.00191 -0.00099
Co3 -0.00030 0.00007 0.00196
Co4 -0.00170 -0.00165 -0.00252
Co5 -0.00465 0.00005 -0.00184
Co6 -0.00053 -0.00011 0.00259
Co7 0.00012 0.00036 0.00110
Co8 0.00013 0.00105 -0.00069
Re1 -0.02754 0.07398 -0.03320
Re2 0.00710 0.01984 0.00531
Re3 0.01932 0.02854 0.00438
Re4 0.00180 0.00744 -0.00542
Re5 -0.00420 -0.00151 -0.00346
Re6 0.00183 -0.00051 -0.00373
Re7 -0.00121 0.00090 0.00458
Re8 0.00405 0.00436 0.00261
Re9 -0.00154 -0.00393 0.00135
Re10 0.00910 0.00276 -0.00272
Re11 0.00143 -0.00068 0.00124
Re12 -0.00335 0.00804 0.00816
Re13 -0.00576 -0.00136 0.01649
Re14 -0.01098 0.01210 0.00552
Re15 -0.01488 -0.00014 -0.00016
Re16 -0.00273 0.00342 -0.00379
Re17 -0.00420 -0.00212 -0.00476
Re18 0.00446 -0.00098 -0.00389
Re19 -0.00187 0.00162 0.00259
Re20 0.00467 0.00368 0.00313
Re21 -0.00226 -0.00444 0.00199
Re22 0.00545 0.00156 -0.00247
Re23 -0.00076 -0.00432 -0.00404
Re24 -0.01852 0.00186 -0.00335
Re25 0.00841 -0.00085 0.00348
Re26 0.10711 -0.27827 -0.00017
Re27 -0.01321 0.00598 0.00502
Re28 0.00140 0.00568 -0.00501
Re29 -0.00372 -0.00554 -0.00724
Re30 -0.00262 0.00513 -0.00160
Re31 -0.00224 0.00106 0.00449
Re32 0.00695 0.00743 0.00837
Re33 -0.00052 -0.00521 0.00275
Re34 -0.01803 0.01587 0.02689
Re35 0.00804 -0.01228 -0.00289
Re36 -0.00549 0.00493 -0.00406
Re37 0.00668 0.00114 0.00178
Re38 -0.01235 0.01119 0.00256
Re39 -0.01681 0.01019 0.01021
Re40 0.00049 0.00519 -0.00008
Re41 -0.00588 -0.00328 0.00264
Re42 0.00137 -0.00199 -0.00251
Re43 -0.00308 0.00165 0.00288
Re44 0.00167 0.00336 0.00281
Re45 0.00013 -0.00465 -0.00006
Re46 0.01138 0.01533 -0.01849
Re47 0.00817 -0.00742 -0.00780
Re48 -0.00834 0.01122 -0.00227
Au1 0.00063 0.00155 -0.00027
Au2 0.00232 0.00063 -0.00035
Au3 -0.00058 0.00063 0.00160
Au4 -0.00008 -0.00017 0.00072
Au5 -0.00141 -0.00056 -0.00022
Au6 0.00296 0.00705 -0.01618
Au7 -0.02045 0.04734 0.01476
Au8 -0.00455 0.00038 -0.00264

Re26 moved by 0.00661 -0.01346 0.00000
Co1 0.00040 -0.00394 0.00259
Co2 -0.00060 -0.00017 -0.00231
Co3 0.00063 -0.00064 0.00138
Co4 0.00143 0.00222 -0.00086
Co5 0.00448 -0.00156 0.00438
Co6 0.00146 -0.00164 0.00070
Co7 0.00222 -0.00066 0.00180
Co8 -0.00258 -0.00077 -0.00232
Re1 0.02640 -0.07110 0.03507
Re2 -0.00262 -0.01426 0.00390
Re3 -0.02163 -0.03555 0.00281
Re4 0.00219 -0.00169 -0.00097
Re5 -0.00031 -0.00415 -0.00574
Re6 -0.00337 -0.00210 -0.00295
Re7 -0.00047 0.00239 0.00313
Re8 0.00093 0.00112 0.00568
Re9 -0.00197 -0.00190 0.00233
Re10 -0.00564 0.00312 -0.00098
Re11 -0.00509 -0.00480 -0.00410
Re12 0.00499 -0.00743 -0.01170
Re13 0.00298 0.00435 -0.01191
Re14 0.01552 -0.00886 0.00218
Re15 0.01380 -0.00607 0.00850
Re16 0.00377 0.00280 -0.00458
Re17 -0.00006 -0.00332 -0.00467
Re18 -0.00059 -0.00233 -0.00092
Re19 0.00193 -0.00236 0.00555
Re20 0.00113 0.00362 0.00157
Re21 -0.00305 -0.00187 0.00211
Re22 -0.00254 0.00567 -0.00073
Re23 -0.00502 -0.00292 -0.00064
Re24 0.01873 -0.00115 -0.00478
Re25 -0.00689 0.00362 0.00313
Re26 -0.10537 0.28426 0.00499
Re27 0.00912 -0.01244 0.00117
Re28 0.00213 0.00234 -0.00213
Re29 0.00155 -0.00173 0.00316
Re30 0.00131 -0.00325 -0.00248
Re31 0.00071 -0.00168 -0.00075
Re32 -0.00347 -0.00150 -0.00536
Re33 -0.00264 -0.00319 0.00209
Re34 0.01949 -0.00681 -0.03008
Re35 -0.01314 0.00676 -0.00522
Re36 0.00717 -0.00842 -0.00370
Re37 -0.00616 0.00016 0.00404
Re38 0.01692 -0.00602 0.00679
Re39 0.01286 -0.01565 -0.00244
Re40 0.00349 0.00029 -0.00758
Re41 0.00109 0.00039 -0.01024
Re42 -0.00180 0.00037 -0.00339
Re43 0.00110 -0.00178 0.00382
Re44 0.00197 0.00493 0.00290
Re45 -0.00306 -0.00270 0.00318
Re46 -0.00497 -0.00977 0.01553
Re47 -0.01181 -0.00086 0.00224
Re48 0.01027 -0.01098 -0.00451
Au1 0.00233 -0.00064 0.00093
Au2 0.00259 -0.00055 -0.00051
Au3 0.00090 0.00029 -0.00058
Au4 -0.00031 -0.00071 -0.00169
Au5 -0.00156 -0.00024 -0.00052
Au6 -0.00796 -0.00700 0.01727
Au7 0.02432 -0.05033 -0.01543
Au8 0.00236 -0.00123 0.00184

Re26 moved by -0.00393 -0.00635 0.01301
Co1 -0.00659 -0.01149 0.02298
Co2 -0.00029 0.00111 -0.00247
Co3 0.00071 -0.00079 0.00058
Co4 -0.00159 0.00030 -0.00329
Co5 -0.00255 -0.00413 0.00938
Co6 0.00029 -0.00102 0.00064
Co7 0.00125 -0.00007 0.00059
Co8 -0.00093 -0.00055 -0.00295
Re1 0.01652 -0.04497 0.02204
Re2 -0.00561 -0.01029 0.00554
Re3 -0.02008 -0.03296 0.00171
Re4 0.00215 0.00008 -0.00071
Re5 -0.00199 -0.00259 -0.00455
Re6 -0.00181 -0.00282 -0.00211
Re7 -0.00381 0.00251 0.00696
Re8 -0.00059 -0.00164 0.01195
Re9 -0.00187 -0.00219 0.00678
Re10 0.00091 0.00232 -0.00088
Re11 -0.00220 -0.00262 0.00212
Re12 0.00515 0.00826 0.00877
Re13 -0.03668 -0.00069 0.01849
Re14 0.00176 0.00164 0.00306
Re15 -0.00487 0.00071 0.00125
Re16 -0.00070 0.00243 -0.00212
Re17 -0.00155 -0.00262 -0.00407
Re18 0.00071 -0.00173 -0.00265
Re19 0.00180 -0.00274 0.00603
Re20 0.00336 0.00390 0.00302
Re21 -0.00214 -0.00268 0.00187
Re22 0.00110 0.00225 -0.00027
Re23 -0.00230 -0.00376 0.00114
Re24 0.00728 -0.00131 -0.00566
Re25 -0.00146 -0.00062 0.00362
Re26 0.08263 0.14263 -0.23172
Re27 -0.00313 -0.00528 0.00469
Re28 0.00223 0.00407 -0.00279
Re29 0.00483 -0.00397 0.00102
Re30 0.00250 0.00819 0.00806
Re31 -0.00083 0.00010 0.00220
Re32 0.00459 0.00670 0.01660
Re33 -0.00193 -0.00457 0.00639
Re34 -0.01543 0.00870 0.01943
Re35 -0.00966 -0.00260 -0.00324
Re36 -0.00108 -0.00499 -0.00270
Re37 -0.00151 -0.00180 0.00337
Re38 0.00231 0.00173 0.00584
Re39 0.00594 -0.00795 0.00071
Re40 0.00187 0.00286 -0.00323
Re41 -0.00465 0.00183 -0.00173
Re42 -0.00115 -0.00075 -0.00310
Re43 -0.00100 0.00008 0.00405
Re44 0.00146 0.00451 0.00351
Re45 -0.00108 -0.00230 0.00163
Re46 0.00804 -0.00795 0.01224
Re47 0.00090 -0.00929 -0.00096
Re48 -0.00373 0.00566 -0.00521
Au1 0.00156 -0.00022 0.00053
Au2 0.00198 -0.00006 -0.00042
Au3 -0.00006 0.00016 0.00035
Au4 -0.00080 0.00048 0.00017
Au5 -0.00191 -0.00105 -0.00013
Au6 -0.01828 -0.02660 0.05637
Au7 0.00126 0.00127 0.00038
Au8 0.00072 -0.00078 0.00091

Re26 moved by 0.00393 0.00635 -0.01301
Co1 0.00714 0.01407 -0.02717
Co2 -0.00063 0.00065 -0.00080
Co3 -0.00042 0.00023 0.00275
Co4 0.00128 0.00030 -0.00006
Co5 0.00256 0.00240 -0.00677
Co6 0.00063 -0.00069 0.00268
Co7 0.00114 -0.00020 0.00238
Co8 -0.00146 0.00082 0.00001
Re1 -0.01573 0.04407 -0.01808
Re2 0.01002 0.01579 0.00386
Re3 0.01717 0.02591 0.00551
Re4 0.00180 0.00568 -0.00572
Re5 -0.00251 -0.00302 -0.00465
Re6 0.00028 0.00022 -0.00469
Re7 0.00200 0.00089 0.00092
Re8 0.00564 0.00718 -0.00371
Re9 -0.00166 -0.00364 -0.00283
Re10 0.00267 0.00351 -0.00290
Re11 -0.00138 -0.00335 -0.00532
Re12 -0.00337 -0.00730 -0.01149
Re13 0.03393 0.00398 -0.01384
Re14 0.00309 0.00137 0.00460
Re15 0.00393 -0.00698 0.00716
Re16 0.00185 0.00383 -0.00637
Re17 -0.00265 -0.00280 -0.00530
Re18 0.00321 -0.00155 -0.00217
Re19 -0.00172 0.00193 0.00214
Re20 0.00240 0.00334 0.00167
Re21 -0.00316 -0.00362 0.00221
Re22 0.00189 0.00515 -0.00297
Re23 -0.00350 -0.00354 -0.00589
Re24 -0.00716 0.00202 -0.00240
Re25 0.00306 0.00328 0.00304
Re26 -0.08012 -0.13559 0.23121
Re27 -0.00114 -0.00088 0.00163
Re28 0.00128 0.00394 -0.00432
Re29 -0.00723 -0.00318 -0.00497
Re30 -0.00421 -0.00654 -0.01293
Re31 -0.00074 -0.00077 0.00157
Re32 -0.00104 -0.00076 -0.01358
Re33 -0.00112 -0.00376 -0.00183
Re34 0.01781 0.00016 -0.02344
Re35 0.00437 -0.00281 -0.00501
Re36 0.00256 0.00125 -0.00488
Re37 0.00199 0.00339 0.00251
Re38 0.00178 0.00374 0.00356
Re39 -0.01001 0.00244 0.00700
Re40 0.00203 0.00270 -0.00431
Re41 -0.00002 -0.00494 -0.00584
Re42 0.00064 -0.00076 -0.00280
Re43 -0.00102 -0.00022 0.00275
Re44 0.00225 0.00372 0.00219
Re45 -0.00184 -0.00501 0.00152
Re46 -0.00221 0.01388 -0.01561
Re47 -0.00435 0.00087 -0.00476
Re48 0.00560 -0.00537 -0.00151
Au1 0.00137 0.00106 0.00016
Au2 0.00294 0.00013 -0.00046
Au3 0.00050 0.00076 0.00064
Au4 0.00042 -0.00141 -0.00120
Au5 -0.00100 0.00030 -0.00059
Au6 0.01216 0.02440 -0.05119
Au7 0.00085 -0.00058 0.00033
Au8 -0.00287 -0.00010 -0.00164

Re33 moved by 0.01500 0.00000 0.00000
Co1 0.00440 0.00520 0.00423
Co2 0.00213 0.00348 0.00358
Co3 0.02460 0.00172 -0.00528
Co4 0.00056 0.00102 -0.00231
Co5 0.00050 -0.00144 0.00157
Co6 0.00186 -0.00094 0.00138
Co7 0.00196 0.00039 0.00067
Co8 -0.00014 -0.00280 0.00007
Re1 0.00197 -0.00212 0.00065
Re2 0.00169 0.00277 0.00468
Re3 -0.00089 -0.00106 0.00439
Re4 -0.01107 0.00777 -0.00517
Re5 -0.00610 0.00411 -0.00222
Re6 0.00755 -0.00544 -0.00251
Re7 -0.00702 0.00503 0.00207
Re8 0.01791 0.00548 0.00089
Re9 0.00995 0.00854 0.00259
Re10 0.00308 0.00090 0.00309
Re11 0.00131 -0.00260 0.00068
Re12 0.00007 0.00272 0.00017
Re13 0.00034 0.00067 0.00535
Re14 0.00012 0.00255 0.00402
Re15 -0.00154 -0.00105 0.00284
Re16 -0.00520 0.01227 0.00079
Re17 -0.00673 -0.00019 -0.00422
Re18 0.01592 -0.00374 -0.00374
Re19 -0.00255 0.00267 0.00524
Re20 0.02045 -0.00166 -0.00032
Re21 0.01104 -0.00606 0.00036
Re22 0.00160 -0.00034 -0.00686
Re23 -0.00135 -0.00557 -0.00331
Re24 -0.00115 0.00234 -0.00118
Re25 0.00181 0.00092 0.00052
Re26 -0.00010 0.00421 0.00141
Re27 -0.00044 0.00330 -0.00402
Re28 0.00580 0.00740 -0.00647
Re29 0.01252 -0.01690 -0.02280
Re30 0.00309 0.00425 -0.01409
Re31 0.03163 0.00620 0.01763
Re32 0.01811 0.02517 0.00131
Re33 -0.24291 0.00637 -0.00191
Re34 0.00307 0.00356 -0.00222
Re35 -0.00078 -0.00364 -0.00216
Re36 0.00386 0.00318 -0.00722
Re37 0.00263 -0.00045 0.00317
Re38 -0.00018 0.00258 0.00334
Re39 -0.00264 -0.00268 0.00433
Re40 -0.00037 0.00403 -0.00494
Re41 0.03002 -0.00960 0.03519
Re42 0.01234 -0.01827 -0.00160
Re43 0.00078 -0.01659 -0.01277
Re44 0.01020 -0.00761 0.00670
Re45 0.01197 -0.01010 -0.00043
Re46 0.00430 0.00229 -0.00194
Re47 0.00161 -0.00580 -0.00377
Re48 0.00056 -0.00147 -0.00563
Au1 0.00139 0.00052 0.00024
Au2 0.00702 -0.01554 0.00606
Au3 -0.00002 0.00037 0.00089
Au4 0.00135 -0.00003 0.00039
Au5 -0.00025 0.00043 -0.00156
Au6 -0.00268 0.00037 0.00056
Au7 0.00214 0.00061 0.00027
Au8 -0.00108 -0.00171 -0.00067

Re33 moved by -0.01500 0.00000 0.00000
Co1 -0.00448 -0.00356 -0.00671
Co2 -0.00304 -0.00179 -0.00680
Co3 -0.02256 -0.00231 0.00805
Co4 -0.00101 -0.00039 -0.00092
Co5 -0.00036 -0.00024 0.00102
Co6 -0.00085 -0.00081 0.00186
Co7 0.00042 -0.00059 0.00226
Co8 -0.00224 0.00311 -0.00305
Re1 -0.00040 -0.00010 0.00348
Re2 0.00275 0.00290 0.00459
Re3 -0.00265 -0.00691 0.00277
Re4 0.01503 -0.00219 -0.00107
Re5 0.00158 -0.00971 -0.00698
Re6 -0.00911 0.00286 -0.00415
Re7 0.00525 -0.00163 0.00567
Re8 -0.01250 0.00086 0.00710
Re9 -0.01341 -0.01429 0.00116
Re10 0.00050 0.00490 -0.00687
Re11 -0.00491 -0.00340 -0.00388
Re12 0.00144 -0.00214 -0.00395
Re13 -0.00423 0.00261 -0.00044
Re14 0.00464 0.00047 0.00357
Re15 0.00045 -0.00520 0.00554
Re16 0.00652 -0.00616 -0.00905
Re17 0.00252 -0.00517 -0.00519
Re18 -0.01213 0.00048 -0.00105
Re19 0.00275 -0.00340 0.00278
Re20 -0.01483 0.00905 0.00524
Re21 -0.01652 -0.00009 0.00371
Re22 0.00129 0.00756 0.00361
Re23 -0.00447 -0.00163 -0.00143
Re24 0.00100 -0.00151 -0.00690
Re25 -0.00022 0.00172 0.00617
Re26 0.00227 0.00302 0.00247
Re27 -0.00357 -0.00885 0.01040
Re28 -0.00251 0.00051 -0.00059
Re29 -0.01634 0.01072 0.02031
Re30 -0.00475 -0.00215 0.01030
Re31 -0.03685 -0.00683 -0.01513
Re32 -0.01525 -0.02064 0.00188
Re33 0.24076 -0.01355 0.00581
Re34 0.00008 0.00481 -0.00263
Re35 -0.00427 -0.00195 -0.00603
Re36 -0.00207 -0.00627 -0.00080
Re37 -0.00208 0.00194 0.00268
Re38 0.00441 0.00286 0.00601
Re39 -0.00129 -0.00283 0.00330
Re40 0.00422 0.00156 -0.00269
Re41 -0.03264 0.00514 -0.04097
Re42 -0.01273 0.01659 -0.00424
Re43 -0.00204 0.01525 0.01917
Re44 -0.00655 0.01594 -0.00110
Re45 -0.01464 0.00265 0.00352
Re46 0.00106 0.00402 -0.00215
Re47 -0.00515 -0.00242 -0.00196
Re48 0.00160 0.00150 -0.00123
Au1 0.00152 0.00026 0.00047
Au2 -0.00206 0.01621 -0.00715
Au3 0.00040 0.00052 0.00016
Au4 -0.00179 -0.00083 -0.00143
Au5 -0.00268 -0.00123 0.00086
Au6 -0.00222 -0.00037 0.00027
Au7 -0.00002 0.00023 0.00047
Au8 -0.00102 0.00090 -0.00009

Re33 moved by -0.00661 0.01346 0.00000
Co1 0.00209 0.00622 0.00439
Co2 -0.00016 0.00447 0.00298
Co3 -0.00167 0.00128 0.00489
Co4 -0.00399 0.00024 -0.00008
Co5 -0.00083 0.00040 0.00196
Co6 -0.00071 -0.00042 0.00118
Co7 0.00025 0.00032 0.00190
Co8 -0.00022 0.00096 -0.00201
Re1 -0.00128 0.00064 0.00417
Re2 0.00314 0.00284 0.00428
Re3 -0.00009 -0.00286 0.00544
Re4 0.01273 0.00067 0.00293
Re5 0.00196 -0.00580 -0.00482
Re6 -0.00750 0.00452 -0.00290
Re7 0.00413 0.00175 0.00511
Re8 -0.00322 0.01683 0.00156
Re9 0.00314 0.01261 0.00437
Re10 -0.00213 0.00084 -0.00819
Re11 -0.00504 -0.00211 -0.00251
Re12 0.00392 0.00116 0.00097
Re13 -0.00320 0.00234 0.00005
Re14 0.00322 -0.00021 0.00358
Re15 -0.00047 -0.00373 0.00468
Re16 0.01145 -0.00642 -0.00461
Re17 0.00571 -0.00354 -0.00350
Re18 -0.01859 0.00004 -0.00132
Re19 0.00630 -0.00332 0.00254
Re20 -0.01165 0.00569 0.00507
Re21 -0.01652 0.00396 0.00291
Re22 -0.00122 0.00332 0.00313
Re23 -0.00299 -0.00052 0.00015
Re24 0.00026 -0.00050 -0.00454
Re25 -0.00059 0.00308 0.00315
Re26 0.00107 0.00206 0.00096
Re27 0.00240 0.00077 -0.00617
Re28 0.00184 0.00294 -0.00303
Re29 -0.00525 0.01570 0.01972
Re30 0.00345 0.01075 -0.01661
Re31 -0.00174 -0.00347 -0.01004
Re32 0.01657 0.03154 -0.00299
Re33 0.11434 -0.28340 0.03588
Re34 0.00034 0.00544 -0.00315
Re35 -0.00463 0.00008 -0.00689
Re36 0.00172 0.00180 -0.00491
Re37 -0.00088 0.00241 0.00030
Re38 0.00436 0.00098 0.00603
Re39 0.00007 -0.00265 0.00317
Re40 0.00417 0.00919 -0.00421
Re41 -0.03622 0.01536 -0.04002
Re42 -0.00965 0.01052 -0.00553
Re43 -0.01863 0.05535 0.02760
Re44 -0.01068 0.01857 -0.00315
Re45 -0.01242 0.00669 0.00222
Re46 0.00099 0.00418 -0.00266
Re47 -0.00288 -0.00273 -0.00255
Re48 0.00350 -0.00013 -0.00061
Au1 0.00150 0.00020 0.00039
Au2 -0.02244 0.05283 -0.01859
Au3 0.00005 0.00058 0.00006
Au4 -0.00305 -0.00104 -0.00099
Au5 -0.00136 0.00125 -0.00177
Au6 -0.00222 -0.00064 0.00058
Au7 0.00028 0.00024 -0.00027
Au8 -0.00080 -0.00012 0.00033

Re33 moved by 0.00661 -0.01346 0.00000
Co1 -0.00215 -0.00447 -0.00674
Co2 -0.00081 -0.00280 -0.00626
Co3 0.00237 -0.00194 -0.00161
Co4 0.00367 0.00040 -0.00327
Co5 0.00098 -0.00202 0.00059
Co6 0.00176 -0.00130 0.00208
Co7 0.00211 -0.00057 0.00100
Co8 -0.00213 -0.00076 -0.00087
Re1 0.00274 -0.00288 0.00003
Re2 0.00140 0.00284 0.00499
Re3 -0.00343 -0.00512 0.00173
Re4 -0.00884 0.00495 -0.00917
Re5 -0.00632 0.00022 -0.00441
Re6 0.00593 -0.00708 -0.00384
Re7 -0.00584 0.00183 0.00257
Re8 0.00836 -0.01063 0.00652
Re9 -0.00662 -0.01826 -0.00059
Re10 0.00557 0.00481 0.00444
Re11 0.00154 -0.00385 -0.00062
Re12 -0.00243 -0.00057 -0.00475
Re13 -0.00075 0.00103 0.00478
Re14 0.00156 0.00322 0.00398
Re15 -0.00050 -0.00247 0.00373
Re16 -0.01033 0.01252 -0.00370
Re17 -0.00982 -0.00196 -0.00589
Re18 0.02223 -0.00326 -0.00351
Re19 -0.00615 0.00250 0.00549
Re20 0.01732 0.00164 -0.00037
Re21 0.01086 -0.00999 0.00121
Re22 0.00414 0.00405 -0.00634
Re23 -0.00286 -0.00681 -0.00497
Re24 -0.00042 0.00133 -0.00358
Re25 0.00210 -0.00040 0.00346
Re26 0.00112 0.00514 0.00291
Re27 -0.00633 -0.00636 0.01246
Re28 0.00182 0.00507 -0.00417
Re29 0.00152 -0.02208 -0.02243
Re30 -0.00508 -0.00851 0.01275
Re31 -0.00066 0.00301 0.01356
Re32 -0.01428 -0.02671 0.00611
Re33 -0.11687 0.27534 -0.03102
Re34 0.00277 0.00298 -0.00169
Re35 -0.00046 -0.00549 -0.00136
Re36 -0.00012 -0.00488 -0.00284
Re37 0.00134 -0.00088 0.00560
Re38 -0.00011 0.00444 0.00335
Re39 -0.00395 -0.00295 0.00443
Re40 -0.00024 -0.00406 -0.00318
Re41 0.03383 -0.01936 0.03447
Re42 0.00915 -0.01209 -0.00031
Re43 0.01873 -0.05969 -0.02280
Re44 0.01451 -0.01046 0.00903
Re45 0.00966 -0.01418 0.00094
Re46 0.00430 0.00215 -0.00143
Re47 -0.00079 -0.00554 -0.00313
Re48 -0.00143 0.00022 -0.00614
Au1 0.00143 0.00056 0.00034
Au2 0.02550 -0.04877 0.01620
Au3 0.00034 0.00028 0.00096
Au4 0.00271 0.00016 -0.00004
Au5 -0.00158 -0.00207 0.00107
Au6 -0.00265 0.00061 0.00024
Au7 0.00183 0.00062 0.00106
Au8 -0.00128 -0.00073 -0.00107

Re33 moved by -0.00393 -0.00635 0.01301
Co1 0.00108 0.00211 0.00749
Co2 0.00300 0.00621 0.01635
Co3 -0.01739 -0.00020 0.01150
Co4 0.00060 0.00004 -0.00141
Co5 0.00018 -0.00191 0.00076
Co6 0.00064 -0.00085 0.00181
Co7 0.00115 -0.00066 0.00149
Co8 -0.00217 0.00071 -0.00140
Re1 0.00088 -0.00034 0.00286
Re2 0.00250 0.00350 0.00896
Re3 -0.00189 -0.00462 0.00781
Re4 0.00232 0.00549 -0.00588
Re5 -0.00320 -0.00611 -0.00513
Re6 -0.00037 -0.00081 -0.00236
Re7 0.00139 0.00063 0.00391
Re8 -0.00121 -0.00366 0.00837
Re9 -0.01040 -0.01704 0.00274
Re10 0.00629 0.00326 -0.00074
Re11 -0.00023 -0.00414 -0.00096
Re12 -0.00031 -0.00082 -0.00372
Re13 -0.00137 0.00204 0.00359
Re14 0.00308 0.00157 0.00280
Re15 0.00081 -0.00437 0.00568
Re16 0.00271 0.00511 -0.00630
Re17 -0.00518 -0.00430 -0.00528
Re18 -0.00024 0.00001 -0.00310
Re19 -0.00208 0.00106 0.00408
Re20 0.00553 0.00481 -0.00018
Re21 -0.00181 -0.00614 0.00505
Re22 -0.00124 0.00821 -0.00050
Re23 -0.00455 -0.00249 -0.00198
Re24 0.00046 -0.00029 -0.00577
Re25 0.00108 0.00003 0.00747
Re26 0.00172 0.00437 0.00708
Re27 -0.00994 -0.01422 0.03181
Re28 -0.00171 0.00307 -0.00054
Re29 -0.03093 0.01022 0.02045
Re30 -0.01731 -0.02975 0.05254
Re31 -0.00905 -0.00158 0.00976
Re32 -0.01345 -0.02220 0.00181
Re33 0.05495 0.15418 -0.24612
Re34 0.00160 0.00332 -0.00198
Re35 -0.00183 -0.00542 -0.00228
Re36 -0.00672 -0.01557 0.00995
Re37 -0.00061 -0.00025 0.00615
Re38 0.00114 0.00364 0.00309
Re39 -0.00331 -0.00249 0.00452
Re40 0.00231 -0.00385 -0.00135
Re41 0.03333 -0.02716 0.03053
Re42 0.00286 -0.00329 -0.00347
Re43 0.00260 -0.00640 0.00948
Re44 0.00036 0.00757 0.00298
Re45 -0.00282 -0.00755 0.00334
Re46 0.00239 0.00307 -0.00181
Re47 -0.00518 -0.00409 -0.00118
Re48 0.00043 0.00108 -0.00393
Au1 0.00132 0.00057 0.00043
Au2 0.02013 -0.03207 0.00936
Au3 0.00066 0.00051 0.00075
Au4 0.00277 -0.00031 -0.00095
Au5 -0.00302 -0.00322 0.00150
Au6 -0.00217 0.00064 -0.00015
Au7 0.00095 0.00009 0.00125
Au8 -0.00153 0.00105 -0.00102

Re33 moved by 0.00393 0.00635 -0.01301
Co1 -0.00118 -0.00044 -0.00973
Co2 -0.00431 -0.00499 -0.02010
Co3 0.01823 -0.00033 -0.00824
Co4 -0.00106 0.00055 -0.00188
Co5 -0.00014 0.00038 0.00190
Co6 0.00030 -0.00089 0.00141
Co7 0.00120 0.00035 0.00142
Co8 -0.00014 -0.00055 -0.00148
Re1 0.00054 -0.00189 0.00130
Re2 0.00197 0.00209 -0.00017
Re3 -0.00164 -0.00336 -0.00067
Re4 0.00162 0.00018 -0.00043
Re5 -0.00132 0.00045 -0.00410
Re6 -0.00119 -0.00188 -0.00427
Re7 -0.00311 0.00285 0.00384
Re8 0.00656 0.00976 -0.00022
Re9 0.00707 0.01156 0.00110
Re10 -0.00298 0.00255 -0.00298
Re11 -0.00339 -0.00178 -0.00212
Re12 0.00194 0.00161 0.00002
Re13 -0.00249 0.00121 0.00125
Re14 0.00165 0.00147 0.00483
Re15 -0.00192 -0.00185 0.00268
Re16 -0.00159 0.00111 -0.00207
Re17 0.00093 -0.00115 -0.00413
Re18 0.00412 -0.00326 -0.00166
Re19 0.00223 -0.00183 0.00401
Re20 0.00026 0.00247 0.00486
Re21 -0.00340 -0.00015 -0.00099
Re22 0.00427 -0.00113 -0.00265
Re23 -0.00119 -0.00475 -0.00268
Re24 -0.00060 0.00111 -0.00235
Re25 0.00049 0.00270 -0.00087
Re26 0.00044 0.00276 -0.00295
Re27 0.00609 0.00879 -0.02613
Re28 0.00489 0.00487 -0.00648
Re29 0.02733 -0.01645 -0.02371
Re30 0.01417 0.02974 -0.05097
Re31 0.00735 0.00102 -0.00612
Re32 0.01594 0.02642 0.00112
Re33 -0.05670 -0.16127 0.24720
Re34 0.00150 0.00512 -0.00286
Re35 -0.00322 0.00000 -0.00595
Re36 0.00934 0.01343 -0.01995
Re37 0.00117 0.00179 -0.00028
Re38 0.00317 0.00173 0.00633
Re39 -0.00058 -0.00313 0.00306
Re40 0.00171 0.00911 -0.00623
Re41 -0.03634 0.02314 -0.03723
Re42 -0.00328 0.00174 -0.00232
Re43 -0.00445 0.00617 -0.00291
Re44 0.00331 0.00070 0.00267
Re45 -0.00016 0.00032 -0.00018
Re46 0.00297 0.00323 -0.00228
Re47 0.00164 -0.00413 -0.00458
Re48 0.00164 -0.00094 -0.00291
Au1 0.00160 0.00020 0.00029
Au2 -0.01591 0.03309 -0.01022
Au3 -0.00029 0.00036 0.00026
Au4 -0.00308 -0.00056 -0.00013
Au5 0.00001 0.00229 -0.00220
Au6 -0.00267 -0.00058 0.00095
Au7 0.00125 0.00075 -0.00036
Au8 -0.00058 -0.00186 0.00024

Re37 moved by 0.01500 0.00000 0.00000
Co1 -0.00102 0.00098 -0.00112
Co2 0.00108 0.00053 -0.00176
Co3 0.00085 -0.00147 0.00170
Co4 0.00104 -0.00149 -0.00200
Co5 0.00019 -0.00012 0.00114
Co6 -0.00053 -0.00056 0.00159
Co7 0.00113 0.00026 0.00164
Co8 0.00046 0.00021 -0.00143
Re1 0.01443 -0.01100 0.00509
Re2 0.04556 0.02166 -0.00225
Re3 -0.00430 0.00196 0.00353
Re4 0.00102 0.00438 -0.00361
Re5 -0.00348 -0.00181 -0.00428
Re6 0.00717 -0.00106 -0.00088
Re7 -0.00151 0.00241 0.00432
Re8 0.00400 0.00125 0.00385
Re9 0.00058 -0.00292 0.00444
Re10 0.01599 -0.01325 -0.00874
Re11 0.01351 -0.01898 0.00539
Re12 -0.01035 0.00933 -0.00273
Re13 0.00533 0.00174 0.00235
Re14 -0.00145 -0.01005 0.00661
Re15 -0.00726 0.00065 0.00608
Re16 -0.00030 0.00584 -0.00327
Re17 0.00166 -0.00290 -0.00798
Re18 -0.00023 -0.00603 -0.00308
Re19 0.00236 0.00450 0.01126
Re20 0.00502 0.00390 0.00320
Re21 -0.00208 -0.00443 0.00093
Re22 0.00975 0.00533 -0.01321
Re23 0.00621 -0.00600 -0.00468
Re24 -0.01048 0.00907 -0.00333
Re25 0.01462 -0.00809 -0.00033
Re26 -0.00525 0.00753 -0.00009
Re27 -0.00389 -0.01356 0.00159
Re28 0.00054 0.00487 -0.00288
Re29 -0.00231 -0.00245 -0.00282
Re30 -0.00336 -0.00286 -0.00138
Re31 -0.00164 0.00113 0.00157
Re32 0.00263 0.00149 0.00250
Re33 0.00078 -0.00425 0.00207
Re34 0.01412 -0.00010 0.00279
Re35 0.00882 -0.00710 -0.00918
Re36 0.00059 -0.00033 -0.01012
Re37 -0.29580 -0.03391 0.00353
Re38 0.00037 0.00881 0.00594
Re39 0.04871 0.01381 0.01332
Re40 0.00471 0.00247 -0.00176
Re41 -0.00294 0.00087 -0.00497
Re42 0.00823 -0.00056 -0.00608
Re43 0.00101 0.00528 -0.00296
Re44 0.00344 0.00427 0.00033
Re45 0.00004 -0.00472 0.00287
Re46 0.01185 -0.00035 -0.00070
Re47 0.00491 0.00050 0.01089
Re48 -0.00082 0.00117 -0.00073
Au1 0.00339 0.00087 -0.00006
Au2 0.00197 -0.00016 -0.00005
Au3 0.02122 0.03476 0.00156
Au4 -0.00045 -0.00043 -0.00054
Au5 0.02422 -0.01609 0.02363
Au6 -0.00219 -0.00106 0.00058
Au7 0.02135 0.03474 -0.00032
Au8 0.02677 -0.01850 -0.02699

Re37 moved by -0.01500 0.00000 0.00000
Co1 0.00096 0.00064 -0.00143
Co2 -0.00206 0.00116 -0.00162
Co3 -0.00053 0.00090 0.00164
Co4 -0.00141 0.00212 -0.00135
Co5 -0.00010 -0.00152 0.00147
Co6 0.00150 -0.00118 0.00170
Co7 0.00125 -0.00050 0.00125
Co8 -0.00280 0.00007 -0.00158
Re1 -0.01267 0.00861 -0.00099
Re2 -0.04536 -0.01633 0.01283
Re3 0.00054 -0.00996 0.00366
Re4 0.00299 0.00120 -0.00268
Re5 -0.00106 -0.00379 -0.00500
Re6 -0.00878 -0.00165 -0.00580
Re7 -0.00023 0.00101 0.00341
Re8 0.00105 0.00430 0.00434
Re9 -0.00415 -0.00285 -0.00074
Re10 -0.01275 0.01927 0.00514
Re11 -0.01682 0.01283 -0.00835
Re12 0.01180 -0.00862 -0.00097
Re13 -0.00928 0.00156 0.00246
Re14 0.00629 0.01226 0.00128
Re15 0.00612 -0.00667 0.00214
Re16 0.00132 0.00030 -0.00515
Re17 -0.00583 -0.00235 -0.00150
Re18 0.00410 0.00273 -0.00162
Re19 -0.00222 -0.00529 -0.00324
Re20 0.00075 0.00334 0.00154
Re21 -0.00317 -0.00189 0.00321
Re22 -0.00642 0.00179 0.01017
Re23 -0.01196 -0.00143 -0.00006
Re24 0.01047 -0.00838 -0.00471
Re25 -0.01334 0.01089 0.00697
Re26 0.00756 -0.00049 0.00391
Re27 -0.00024 0.00893 0.00495
Re28 0.00299 0.00314 -0.00427
Re29 0.00017 -0.00476 -0.00114
Re30 0.00190 0.00513 -0.00260
Re31 0.00011 -0.00175 0.00211
Re32 0.00085 0.00444 0.00067
Re33 -0.00393 -0.00409 0.00279
Re34 -0.01094 0.00854 -0.00765
Re35 -0.01384 0.00150 0.00101
Re36 0.00110 -0.00302 0.00249
Re37 0.29627 0.03545 0.00244
Re38 0.00407 -0.00339 0.00353
Re39 -0.04824 -0.01918 -0.00433
Re40 -0.00086 0.00298 -0.00593
Re41 -0.00179 -0.00384 -0.00270
Re42 -0.00871 -0.00096 0.00019
Re43 -0.00301 -0.00541 0.00962
Re44 0.00028 0.00401 0.00530
Re45 -0.00297 -0.00263 0.00033
Re46 -0.00652 0.00680 -0.00344
Re47 -0.00897 -0.00860 -0.01645
Re48 0.00285 -0.00114 -0.00596
Au1 -0.00046 -0.00008 0.00066
Au2 0.00293 0.00024 -0.00079
Au3 -0.02130 -0.03520 -0.00054
Au4 0.00005 -0.00045 -0.00049
Au5 -0.02854 0.01633 -0.02595
Au6 -0.00271 0.00094 0.00024
Au7 -0.01879 -0.03259 0.00103
Au8 -0.02752 0.01657 0.02457

Re37 moved by -0.00661 0.01346 0.00000
Co1 0.00053 0.00004 -0.00141
Co2 -0.00185 0.00186 -0.00205
Co3 -0.00129 -0.00048 0.00162
Co4 -0.00108 0.00167 -0.00168
Co5 -0.00216 0.00050 0.00132
Co6 0.00098 -0.00179 0.00144
Co7 0.00155 0.00029 0.00127
Co8 -0.00294 0.00081 -0.00081
Re1 -0.01252 0.00826 -0.00082
Re2 -0.01059 -0.00566 0.00813
Re3 0.00413 -0.00793 0.00497
Re4 0.00361 0.00235 -0.00223
Re5 -0.00069 -0.00354 -0.00561
Re6 -0.00387 -0.00589 -0.00335
Re7 0.00086 0.00167 0.00432
Re8 0.00169 0.00499 0.00498
Re9 -0.00360 -0.00222 0.00028
Re10 -0.00692 0.01226 0.00306
Re11 -0.01101 0.00578 -0.00697
Re12 0.01392 -0.00570 -0.00093
Re13 -0.00496 0.00825 0.00234
Re14 0.00475 0.03924 -0.00152
Re15 0.00565 -0.00263 0.00305
Re16 0.00260 0.00343 -0.00272
Re17 -0.00360 -0.00040 -0.00707
Re18 -0.00166 0.00541 0.00024
Re19 0.00421 0.00331 0.01101
Re20 0.00130 0.00530 0.00219
Re21 -0.00343 -0.00166 0.00393
Re22 -0.00070 0.01190 -0.01312
Re23 -0.00984 0.00254 -0.00341
Re24 0.01214 -0.00543 -0.00498
Re25 -0.01294 0.01074 0.00673
Re26 0.00771 0.00428 0.00249
Re27 -0.00315 0.03957 0.01121
Re28 0.00395 0.00328 -0.00408
Re29 0.00135 -0.00439 -0.00116
Re30 -0.00354 0.00881 -0.00585
Re31 0.00037 -0.00094 0.00216
Re32 0.00117 0.00512 -0.00022
Re33 -0.00366 -0.00304 0.00174
Re34 -0.01943 0.00967 -0.01020
Re35 -0.02413 0.00287 0.00322
Re36 0.00185 -0.00304 0.00168
Re37 0.09971 -0.25980 -0.00124
Re38 0.00803 -0.00133 0.00352
Re39 -0.01454 -0.00980 -0.00004
Re40 0.00003 0.00611 -0.00163
Re41 -0.00012 -0.00055 -0.00507
Re42 -0.00382 -0.00512 -0.00281
Re43 0.00291 0.00402 -0.00403
Re44 0.00046 0.00393 0.00454
Re45 -0.00239 -0.00160 0.00045
Re46 -0.00419 0.00914 -0.00050
Re47 -0.00339 0.00571 0.00925
Re48 0.00412 -0.00004 -0.00607
Au1 0.00091 0.00010 0.00054
Au2 0.00255 -0.00047 -0.00084
Au3 0.02166 0.03294 0.00179
Au4 -0.00015 -0.00070 -0.00052
Au5 -0.02840 0.01650 -0.02645
Au6 -0.00287 0.00172 0.00126
Au7 0.02259 0.03253 -0.00058
Au8 -0.02787 0.01726 0.02522

Re37 moved by 0.00661 -0.01346 0.00000
Co1 -0.00060 0.00158 -0.00114
Co2 0.00096 -0.00016 -0.00125
Co3 0.00163 -0.00010 0.00173
Co4 0.00075 -0.00111 -0.00174
Co5 0.00226 -0.00213 0.00108
Co6 0.00000 0.00005 0.00186
Co7 0.00083 -0.00054 0.00162
Co8 0.00051 -0.00054 -0.00212
Re1 0.01428 -0.01067 0.00489
Re2 0.01420 0.01112 0.00146
Re3 -0.00760 -0.00014 0.00208
Re4 0.00039 0.00321 -0.00405
Re5 -0.00386 -0.00207 -0.00364
Re6 0.00230 0.00316 -0.00323
Re7 -0.00262 0.00174 0.00334
Re8 0.00331 0.00054 0.00322
Re9 0.00007 -0.00348 0.00355
Re10 0.01041 -0.00639 -0.00687
Re11 0.00749 -0.01179 0.00385
Re12 -0.01251 0.00646 -0.00277
Re13 0.00102 -0.00495 0.00247
Re14 0.00133 -0.03973 0.01021
Re15 -0.00670 -0.00374 0.00541
Re16 -0.00158 0.00273 -0.00571
Re17 -0.00055 -0.00494 -0.00248
Re18 0.00557 -0.00873 -0.00505
Re19 -0.00411 -0.00408 -0.00299
Re20 0.00447 0.00196 0.00253
Re21 -0.00188 -0.00468 0.00009
Re22 0.00343 -0.00434 0.01003
Re23 0.00401 -0.00986 -0.00137
Re24 -0.01212 0.00613 -0.00307
Re25 0.01427 -0.00795 -0.00008
Re26 -0.00550 0.00312 0.00152
Re27 -0.00237 -0.04148 -0.00392
Re28 -0.00043 0.00477 -0.00311
Re29 -0.00347 -0.00285 -0.00277
Re30 0.00206 -0.00651 0.00175
Re31 -0.00191 0.00030 0.00158
Re32 0.00235 0.00084 0.00327
Re33 0.00056 -0.00535 0.00309
Re34 0.02291 -0.00137 0.00553
Re35 0.01878 -0.00829 -0.01118
Re36 -0.00022 -0.00042 -0.00932
Re37 -0.09909 0.26110 0.00784
Re38 -0.00392 0.00680 0.00580
Re39 0.01147 0.00440 0.00799
Re40 0.00378 -0.00059 -0.00610
Re41 -0.00462 -0.00243 -0.00258
Re42 0.00329 0.00363 -0.00298
Re43 -0.00491 -0.00418 0.01071
Re44 0.00329 0.00427 0.00120
Re45 -0.00052 -0.00572 0.00276
Re46 0.00964 -0.00278 -0.00366
Re47 -0.00003 -0.01420 -0.01493
Re48 -0.00209 0.00015 -0.00061
Au1 0.00204 0.00068 0.00016
Au2 0.00235 0.00056 0.00000
Au3 -0.02219 -0.03301 -0.00080
Au4 -0.00024 -0.00018 -0.00051
Au5 0.02398 -0.01654 0.02416
Au6 -0.00205 -0.00171 -0.00043
Au7 -0.01956 -0.03071 0.00127
Au8 0.02729 -0.01884 -0.02761

Re37 moved by -0.00393 -0.00635 0.01301
Co1 -0.00022 0.00127 -0.00112
Co2 -0.00022 0.00123 -0.00069
Co3 0.00052 0.00091 0.00443
Co4 -0.00010 0.00091 -0.00107
Co5 0.00086 -0.00192 0.00005
Co6 0.00051 -0.00048 0.00114
Co7 0.00106 -0.00035 0.00093
Co8 -0.00158 -0.00084 -0.00123
Re1 -0.00270 0.00195 0.00275
Re2 -0.03820 0.00257 0.02146
Re3 -0.00286 -0.00544 0.00303
Re4 0.00087 0.00275 -0.00349
Re5 -0.00129 -0.00412 -0.00541
Re6 -0.00134 0.00140 -0.00702
Re7 -0.00130 0.00169 0.00539
Re8 0.00495 0.00406 0.00698
Re9 -0.00009 -0.00273 0.00360
Re10 -0.00218 0.00556 -0.00265
Re11 -0.00319 0.00096 -0.00411
Re12 -0.00121 -0.00032 -0.00203
Re13 -0.00330 -0.00183 0.00367
Re14 0.01653 -0.02703 0.01824
Re15 -0.00079 -0.00432 0.00397
Re16 -0.00095 0.00119 -0.00425
Re17 -0.00634 -0.00949 -0.01056
Re18 0.00451 -0.00018 -0.00528
Re19 0.00230 0.00360 0.01851
Re20 0.00248 0.00583 0.00363
Re21 -0.00352 -0.00184 0.00333
Re22 -0.01388 -0.02343 0.04876
Re23 -0.00401 -0.00558 0.00013
Re24 0.00041 -0.00213 -0.00395
Re25 0.00366 -0.00122 0.00415
Re26 0.00125 0.00048 0.00274
Re27 -0.01225 0.00029 0.01335
Re28 0.00276 0.00358 -0.00421
Re29 -0.00250 -0.00381 -0.00239
Re30 0.00171 -0.00266 -0.00197
Re31 -0.00077 -0.00075 0.00346
Re32 0.00182 0.00125 0.00319
Re33 -0.00146 -0.00716 0.00493
Re34 0.00679 0.00165 -0.00235
Re35 0.00157 -0.00220 -0.00669
Re36 -0.00347 -0.00087 0.00442
Re37 0.09358 0.13642 -0.22795
Re38 -0.00002 0.00245 0.00469
Re39 0.00579 -0.01311 0.01521
Re40 0.00508 0.00602 -0.01368
Re41 -0.00295 -0.00221 -0.00214
Re42 -0.00523 -0.00009 -0.00337
Re43 -0.00867 -0.01270 0.03088
Re44 -0.00017 0.00466 0.00535
Re45 -0.00425 -0.00548 0.00346
Re46 0.00118 0.00218 -0.00235
Re47 0.00912 0.01330 0.02764
Re48 0.00235 -0.00218 0.00246
Au1 0.00100 0.00040 -0.00006
Au2 0.00292 0.00028 -0.00126
Au3 -0.01710 -0.02616 -0.00089
Au4 0.00016 -0.00058 -0.00015
Au5 0.02565 -0.01774 0.02189
Au6 -0.00272 -0.00036 0.00096
Au7 -0.02134 -0.03477 0.00156
Au8 -0.02924 0.01722 0.02202

Re37 moved by 0.00393 0.00635 -0.01301
Co1 0.00013 0.00035 -0.00139
Co2 -0.00081 0.00044 -0.00259
Co3 -0.00015 -0.00147 -0.00098
Co4 -0.00023 -0.00043 -0.00230
Co5 -0.00069 0.00023 0.00251
Co6 0.00041 -0.00120 0.00210
Co7 0.00133 0.00011 0.00194
Co8 -0.00072 0.00113 -0.00171
Re1 0.00412 -0.00410 0.00123
Re2 0.04103 0.00342 -0.01203
Re3 -0.00080 -0.00255 0.00416
Re4 0.00319 0.00284 -0.00283
Re5 -0.00329 -0.00153 -0.00383
Re6 -0.00029 -0.00406 0.00044
Re7 -0.00039 0.00174 0.00235
Re8 0.00001 0.00145 0.00116
Re9 -0.00348 -0.00305 0.00009
Re10 0.00565 0.00018 -0.00111
Re11 -0.00031 -0.00688 0.00103
Re12 0.00268 0.00096 -0.00174
Re13 -0.00062 0.00514 0.00108
Re14 -0.01097 0.02895 -0.01056
Re15 -0.00022 -0.00195 0.00443
Re16 0.00200 0.00498 -0.00402
Re17 0.00220 0.00423 0.00088
Re18 -0.00055 -0.00317 0.00057
Re19 -0.00233 -0.00455 -0.01073
Re20 0.00328 0.00138 0.00104
Re21 -0.00174 -0.00453 0.00073
Re22 0.01529 0.02806 -0.04678
Re23 -0.00183 -0.00182 -0.00472
Re24 -0.00040 0.00285 -0.00416
Re25 -0.00203 0.00385 0.00236
Re26 0.00096 0.00673 0.00125
Re27 0.00820 -0.00564 -0.00716
Re28 0.00073 0.00452 -0.00298
Re29 0.00035 -0.00344 -0.00159
Re30 -0.00329 0.00495 -0.00197
Re31 -0.00080 0.00012 0.00031
Re32 0.00166 0.00470 -0.00014
Re33 -0.00166 -0.00122 -0.00020
Re34 -0.00369 0.00672 -0.00250
Re35 -0.00664 -0.00327 -0.00143
Re36 0.00496 -0.00235 -0.01185
Re37 -0.09193 -0.13353 0.23008
Re38 0.00430 0.00299 0.00474
Re39 -0.00953 0.00750 -0.00758
Re40 -0.00103 -0.00008 0.00496
Re41 -0.00162 -0.00057 -0.00558
Re42 0.00483 -0.00152 -0.00239
Re43 0.00682 0.01281 -0.02456
Re44 0.00389 0.00354 0.00026
Re45 0.00132 -0.00182 -0.00038
Re46 0.00406 0.00405 -0.00188
Re47 -0.01220 -0.02043 -0.03204
Re48 -0.00010 0.00213 -0.00893
Au1 0.00190 0.00038 0.00074
Au2 0.00203 -0.00024 0.00040
Au3 0.01697 0.02621 0.00171
Au4 -0.00056 -0.00029 -0.00086
Au5 -0.02965 0.01753 -0.02321
Au6 -0.00218 0.00033 -0.00012
Au7 0.02428 0.03700 -0.00034
Au8 0.02813 -0.01885 -0.02338

Re39 moved by 0.01500 0.00000 0.00000
Co1 0.00059 0.00150 -0.00213
Co2 -0.00001 0.00227 -0.00225
Co3 0.00130 -0.00128 0.00145
Co4 0.00100 0.00111 -0.00269
Co5 0.00027 -0.00141 0.00012
Co6 0.00201 -0.00106 0.00270
Co7 0.00137 -0.00059 0.00096
Co8 0.00400 0.00623 0.00837
Re1 -0.00363 -0.00224 -0.01144
Re2 0.02134 -0.00452 -0.00207
Re3 0.01148 -0.01361 0.00485
Re4 0.00129 -0.00133 -0.00855
Re5 0.00082 -0.00320 -0.00717
Re6 -0.00185 -0.00071 -0.00449
Re7 0.00135 0.00096 0.00410
Re8 0.00090 0.00438 0.00546
Re9 -0.00278 -0.00347 0.00216
Re10 -0.00563 0.01277 0.00461
Re11 0.01553 -0.00145 0.02304
Re12 0.01195 -0.01712 -0.00150
Re13 -0.00826 0.00615 0.00154
Re14 0.02248 0.02223 0.00432
Re15 0.01273 0.00905 0.00404
Re16 0.00244 0.00167 -0.00417
Re17 0.00066 -0.00234 -0.00359
Re18 0.00143 0.00136 -0.00197
Re19 0.00145 -0.00134 0.00258
Re20 0.00143 0.00462 0.00092
Re21 -0.00222 -0.00050 0.00318
Re22 0.00445 0.00713 -0.00526
Re23 -0.00611 0.00312 -0.00131
Re24 0.00864 -0.00433 -0.00372
Re25 -0.00211 0.00698 0.00408
Re26 0.00990 -0.00861 0.00787
Re27 0.01243 -0.00810 0.00136
Re28 0.00302 0.00262 -0.00332
Re29 0.00009 -0.00464 -0.00224
Re30 -0.00216 0.00263 -0.00008
Re31 0.00247 -0.00121 0.00552
Re32 -0.00084 0.00262 0.00083
Re33 -0.00225 -0.00229 0.00156
Re34 -0.00073 0.00556 -0.00214
Re35 -0.00712 -0.00026 -0.00340
Re36 0.01526 -0.00474 -0.00426
Re37 0.04645 0.01004 0.03018
Re38 0.01485 -0.00241 0.00200
Re39 -0.29098 -0.00344 0.01408
Re40 0.00404 -0.00034 0.00165
Re41 -0.00100 -0.00227 -0.00273
Re42 0.00259 -0.00144 0.00105
Re43 0.00073 0.00010 0.00021
Re44 0.00168 0.00420 0.00420
Re45 0.00058 0.00176 -0.00490
Re46 -0.01110 0.00815 -0.00316
Re47 0.02101 -0.02381 -0.03584
Re48 0.00725 0.00602 -0.01998
Au1 0.06652 0.00340 -0.02171
Au2 0.00241 -0.00012 -0.00061
Au3 0.00101 -0.00003 0.00111
Au4 -0.00013 -0.00020 -0.00028
Au5 0.00023 -0.00203 0.00081
Au6 -0.00258 -0.00191 0.00044
Au7 0.00568 -0.01490 0.00596
Au8 0.00238 0.00463 0.00962

Re39 moved by -0.01500 0.00000 0.00000
Co1 -0.00072 0.00012 -0.00037
Co2 -0.00103 -0.00051 -0.00107
Co3 -0.00092 0.00068 0.00191
Co4 -0.00132 -0.00053 -0.00064
Co5 -0.00018 -0.00017 0.00238
Co6 -0.00106 -0.00058 0.00052
Co7 0.00097 0.00034 0.00197
Co8 -0.00639 -0.00593 -0.01120
Re1 0.00546 -0.00085 0.01519
Re2 -0.01690 0.01014 0.01137
Re3 -0.01470 0.00543 0.00231
Re4 0.00259 0.00688 0.00224
Re5 -0.00518 -0.00245 -0.00208
Re6 0.00038 -0.00201 -0.00218
Re7 -0.00302 0.00234 0.00354
Re8 0.00412 0.00115 0.00266
Re9 -0.00076 -0.00225 0.00158
Re10 0.00913 -0.00698 -0.00825
Re11 -0.01756 -0.00537 -0.02475
Re12 -0.01021 0.01742 -0.00227
Re13 0.00422 -0.00283 0.00324
Re14 -0.01816 -0.02046 0.00329
Re15 -0.01365 -0.01519 0.00435
Re16 -0.00137 0.00452 -0.00415
Re17 -0.00490 -0.00312 -0.00583
Re18 0.00248 -0.00466 -0.00289
Re19 -0.00129 0.00057 0.00547
Re20 0.00433 0.00266 0.00369
Re21 -0.00309 -0.00581 0.00081
Re22 -0.00198 0.00010 0.00227
Re23 0.00022 -0.01032 -0.00337
Re24 -0.00859 0.00513 -0.00438
Re25 0.00381 -0.00419 0.00251
Re26 -0.00766 0.01581 -0.00391
Re27 -0.01659 0.00268 0.00494
Re28 0.00058 0.00538 -0.00382
Re29 -0.00236 -0.00250 -0.00176
Re30 0.00060 -0.00030 -0.00400
Re31 -0.00397 0.00056 -0.00161
Re32 0.00436 0.00333 0.00223
Re33 -0.00091 -0.00611 0.00325
Re34 0.00386 0.00290 -0.00274
Re35 0.00212 -0.00514 -0.00478
Re36 -0.01357 0.00132 -0.00350
Re37 -0.05051 -0.00857 -0.02589
Re38 -0.01028 0.00811 0.00715
Re39 0.28741 -0.00182 -0.00546
Re40 -0.00006 0.00588 -0.00924
Re41 -0.00381 -0.00079 -0.00491
Re42 -0.00299 -0.00001 -0.00699
Re43 -0.00271 -0.00021 0.00659
Re44 0.00200 0.00408 0.00153
Re45 -0.00350 -0.00898 0.00798
Re46 0.01630 -0.00182 -0.00084
Re47 -0.02657 0.01685 0.03203
Re48 -0.00527 -0.00614 0.01355
Au1 -0.05925 -0.00244 0.02069
Au2 0.00250 0.00020 -0.00021
Au3 -0.00065 0.00089 -0.00018
Au4 -0.00024 -0.00064 -0.00076
Au5 -0.00321 0.00132 -0.00158
Au6 -0.00235 0.00189 0.00039
Au7 -0.00359 0.01657 -0.00558
Au8 -0.00442 -0.00559 -0.01049

Re39 moved by -0.00661 0.01346 0.00000
Co1 -0.00263 0.00003 0.00023
Co2 -0.00251 -0.00109 -0.00066
Co3 -0.00107 0.00076 0.00239
Co4 -0.00078 0.00154 -0.00224
Co5 -0.00017 0.00009 0.00175
Co6 -0.00072 -0.00028 0.00070
Co7 0.00105 -0.00009 0.00147
Co8 0.00180 0.00601 0.00761
Re1 -0.00675 0.03023 0.02101
Re2 -0.01248 0.00684 0.00963
Re3 -0.01119 0.00621 0.00255
Re4 -0.00104 0.00310 0.00204
Re5 -0.00306 -0.00232 -0.00325
Re6 0.00103 -0.00098 -0.00176
Re7 -0.00210 0.00281 0.00079
Re8 0.00336 0.00064 0.00280
Re9 0.00020 -0.00296 0.00117
Re10 0.01244 -0.00681 -0.00318
Re11 -0.02211 0.00772 -0.02674
Re12 -0.00927 0.01259 -0.00305
Re13 0.00369 0.00146 0.00305
Re14 0.01338 0.02701 0.00501
Re15 0.00375 0.01390 0.00386
Re16 -0.00081 0.00389 -0.00412
Re17 -0.00394 -0.00229 -0.00482
Re18 0.00434 -0.00138 -0.00250
Re19 -0.00127 0.00141 0.00632
Re20 0.00354 0.00257 0.00236
Re21 -0.00079 -0.00137 0.00364
Re22 0.00427 0.00263 -0.00121
Re23 0.00153 -0.00670 -0.00212
Re24 -0.00685 0.00640 -0.00335
Re25 0.00711 -0.00280 0.00267
Re26 -0.01173 0.01739 -0.00451
Re27 -0.01588 0.00524 0.00444
Re28 0.00023 0.00541 -0.00422
Re29 -0.00166 -0.00069 -0.00063
Re30 0.00037 0.00000 -0.00316
Re31 -0.00256 0.00088 -0.00069
Re32 0.00395 0.00160 0.00289
Re33 -0.00117 -0.00486 0.00324
Re34 0.00370 0.01060 -0.00533
Re35 0.00545 -0.00414 -0.00209
Re36 -0.01929 0.00032 -0.00390
Re37 -0.00685 -0.00314 -0.01567
Re38 -0.00744 0.01353 0.00075
Re39 0.12574 -0.24833 0.00742
Re40 -0.00174 0.00146 -0.00914
Re41 -0.00415 0.00108 -0.00620
Re42 -0.00171 0.00288 -0.00005
Re43 -0.00312 0.00150 0.00317
Re44 0.00226 0.00319 0.00403
Re45 0.00314 0.00080 -0.00507
Re46 0.01326 0.00160 0.00420
Re47 -0.01513 0.02088 0.03065
Re48 0.00379 0.00820 -0.02014
Au1 -0.01752 -0.00315 0.00793
Au2 0.00204 0.00024 -0.00065
Au3 -0.00023 0.00124 -0.00029
Au4 -0.00004 -0.00047 -0.00023
Au5 -0.00212 -0.00009 -0.00097
Au6 -0.00219 0.00139 0.00048
Au7 -0.02370 0.05215 -0.01797
Au8 0.00238 0.00453 0.00960

Re39 moved by 0.00661 -0.01346 0.00000
Co1 0.00258 0.00163 -0.00281
Co2 0.00153 0.00283 -0.00266
Co3 0.00147 -0.00134 0.00091
Co4 0.00046 -0.00093 -0.00112
Co5 0.00025 -0.00171 0.00074
Co6 0.00164 -0.00139 0.00257
Co7 0.00133 -0.00016 0.00148
Co8 -0.00419 -0.00580 -0.01050
Re1 0.00977 -0.03575 -0.01850
Re2 0.01712 -0.00122 -0.00046
Re3 0.00784 -0.01431 0.00460
Re4 0.00496 0.00255 -0.00827
Re5 -0.00145 -0.00338 -0.00597
Re6 -0.00249 -0.00172 -0.00493
Re7 0.00039 0.00057 0.00691
Re8 0.00168 0.00490 0.00532
Re9 -0.00372 -0.00286 0.00257
Re10 -0.00899 0.01256 -0.00050
Re11 0.02029 -0.01438 0.02520
Re12 0.01090 -0.01219 -0.00070
Re13 -0.00761 0.00205 0.00169
Re14 -0.00965 -0.02503 0.00257
Re15 -0.00475 -0.02001 0.00451
Re16 0.00183 0.00233 -0.00422
Re17 -0.00024 -0.00316 -0.00456
Re18 -0.00046 -0.00192 -0.00239
Re19 0.00129 -0.00214 0.00186
Re20 0.00224 0.00468 0.00227
Re21 -0.00451 -0.00493 0.00037
Re22 -0.00134 0.00473 -0.00193
Re23 -0.00727 -0.00048 -0.00261
Re24 0.00684 -0.00556 -0.00476
Re25 -0.00554 0.00539 0.00397
Re26 0.01407 -0.01036 0.00862
Re27 0.01155 -0.01056 0.00186
Re28 0.00333 0.00260 -0.00292
Re29 -0.00058 -0.00653 -0.00340
Re30 -0.00191 0.00232 -0.00094
Re31 0.00098 -0.00144 0.00444
Re32 -0.00037 0.00433 0.00018
Re33 -0.00189 -0.00355 0.00162
Re34 -0.00055 -0.00256 0.00069
Re35 -0.01035 -0.00143 -0.00606
Re36 0.02080 -0.00364 -0.00388
Re37 0.00626 0.00472 0.02126
Re38 0.01188 -0.00767 0.00839
Re39 -0.12783 0.24205 0.00084
Re40 0.00564 0.00402 0.00151
Re41 -0.00068 -0.00403 -0.00146
Re42 0.00119 -0.00425 -0.00586
Re43 0.00106 -0.00159 0.00354
Re44 0.00145 0.00505 0.00170
Re45 -0.00598 -0.00808 0.00814
Re46 -0.00809 0.00484 -0.00814
Re47 0.00957 -0.02814 -0.03463
Re48 -0.00197 -0.00821 0.01378
Au1 0.02099 0.00420 -0.00748
Au2 0.00287 -0.00019 -0.00020
Au3 0.00068 -0.00033 0.00129
Au4 -0.00030 -0.00039 -0.00081
Au5 -0.00081 -0.00070 0.00030
Au6 -0.00270 -0.00144 0.00033
Au7 0.02405 -0.04751 0.01706
Au8 -0.00457 -0.00538 -0.01045

Re39 moved by -0.00393 -0.00635 0.01301
Co1 0.00061 0.00076 -0.00060
Co2 0.00313 0.00135 -0.00340
Co3 0.00002 -0.00054 0.00187
Co4 -0.00123 -0.00208 -0.00128
Co5 0.00016 -0.00124 0.00153
Co6 0.00003 -0.00177 0.00194
Co7 0.00127 -0.00029 0.00132
Co8 0.00047 0.00427 0.01039
Re1 0.00568 -0.01452 0.01169
Re2 0.00612 0.00223 0.00294
Re3 -0.00487 -0.00290 0.00496
Re4 -0.00058 0.00710 -0.00119
Re5 -0.00470 -0.00325 -0.00232
Re6 -0.00128 -0.00142 -0.00392
Re7 -0.00183 0.00118 0.00759
Re8 0.00291 0.00255 0.00315
Re9 -0.00303 -0.00246 0.00292
Re10 0.00386 0.00348 -0.00524
Re11 0.02537 -0.02618 0.02535
Re12 0.00447 -0.00094 -0.00254
Re13 -0.00060 -0.00078 0.00230
Re14 -0.01423 -0.02411 0.00023
Re15 -0.00955 -0.01749 0.00771
Re16 0.00040 0.00352 -0.00355
Re17 -0.00084 -0.00310 -0.00377
Re18 0.00273 -0.00059 -0.00173
Re19 -0.00040 0.00075 0.00530
Re20 0.00394 0.00437 0.00804
Re21 -0.00258 -0.00434 0.00641
Re22 -0.00227 0.00277 0.00333
Re23 -0.00373 -0.00786 -0.00316
Re24 0.00008 0.00111 -0.00355
Re25 -0.00175 0.00203 0.00333
Re26 -0.00025 0.00727 0.00034
Re27 -0.00103 -0.00524 0.00373
Re28 0.00206 0.00364 -0.00303
Re29 -0.00314 -0.00172 -0.00114
Re30 -0.00048 0.00061 -0.00298
Re31 -0.00042 0.00038 0.00348
Re32 0.00178 0.00350 0.00023
Re33 -0.00100 -0.00518 0.00311
Re34 0.00071 -0.00068 0.00057
Re35 -0.00510 -0.00467 -0.00478
Re36 -0.00290 0.00045 -0.00381
Re37 -0.01184 -0.00184 0.01211
Re38 0.00349 0.00470 0.00844
Re39 0.08340 0.12168 -0.24397
Re40 0.00738 0.00202 -0.00095
Re41 -0.00245 -0.00335 -0.00174
Re42 0.00106 0.00121 -0.01393
Re43 -0.00109 -0.00172 0.00754
Re44 0.00150 0.00439 0.00455
Re45 -0.01018 -0.01672 0.02859
Re46 0.00301 0.00556 -0.00475
Re47 -0.03813 0.01333 0.02662
Re48 -0.01840 -0.03238 0.05831
Au1 -0.03920 0.00082 0.01222
Au2 0.00258 0.00016 -0.00017
Au3 0.00004 0.00006 0.00021
Au4 -0.00044 -0.00103 -0.00042
Au5 -0.00201 0.00004 0.00005
Au6 -0.00287 0.00172 -0.00062
Au7 0.01844 -0.03138 0.01040
Au8 0.00768 0.01279 0.02573

Re39 moved by 0.00393 0.00635 -0.01301
Co1 -0.00082 0.00090 -0.00190
Co2 -0.00401 0.00035 0.00005
Co3 0.00031 0.00002 0.00156
Co4 0.00080 0.00254 -0.00204
Co5 -0.00003 -0.00042 0.00094
Co6 0.00098 0.00006 0.00143
Co7 0.00109 0.00002 0.00163
Co8 -0.00281 -0.00394 -0.01299
Re1 -0.00399 0.01216 -0.00783
Re2 -0.00169 0.00345 0.00624
Re3 0.00129 -0.00502 0.00214
Re4 0.00456 -0.00167 -0.00501
Re5 0.00031 -0.00235 -0.00696
Re6 -0.00024 -0.00127 -0.00277
Re7 0.00015 0.00233 0.00005
Re8 0.00207 0.00302 0.00505
Re9 -0.00047 -0.00340 0.00083
Re10 -0.00024 0.00226 0.00150
Re11 -0.02741 0.01958 -0.02790
Re12 -0.00286 0.00159 -0.00117
Re13 -0.00334 0.00413 0.00251
Re14 0.01802 0.02578 0.00690
Re15 0.00871 0.01162 0.00076
Re16 0.00061 0.00271 -0.00480
Re17 -0.00340 -0.00230 -0.00564
Re18 0.00129 -0.00258 -0.00309
Re19 0.00042 -0.00148 0.00286
Re20 0.00178 0.00283 -0.00306
Re21 -0.00277 -0.00205 -0.00245
Re22 0.00484 0.00453 -0.00634
Re23 -0.00206 0.00054 -0.00160
Re24 -0.00012 -0.00035 -0.00443
Re25 0.00335 0.00062 0.00335
Re26 0.00253 -0.00007 0.00363
Re27 -0.00283 -0.00037 0.00248
Re28 0.00156 0.00437 -0.00411
Re29 0.00098 -0.00550 -0.00279
Re30 -0.00107 0.00169 -0.00114
Re31 -0.00108 -0.00106 0.00032
Re32 0.00180 0.00242 0.00290
Re33 -0.00218 -0.00324 0.00173
Re34 0.00250 0.00873 -0.00532
Re35 0.00008 -0.00089 -0.00340
Re36 0.00455 -0.00383 -0.00383
Re37 0.01225 0.00343 -0.00625
Re38 0.00093 0.00102 0.00066
Re39 -0.08580 -0.12499 0.24790
Re40 -0.00363 0.00355 -0.00660
Re41 -0.00230 0.00040 -0.00590
Re42 -0.00128 -0.00218 0.00717
Re43 -0.00086 0.00167 -0.00084
Re44 0.00218 0.00381 0.00086
Re45 0.00735 0.00959 -0.02591
Re46 0.00222 0.00080 0.00066
Re47 0.03295 -0.02043 -0.03183
Re48 0.01877 0.02983 -0.05932
Au1 0.04363 -0.00023 -0.01176
Au2 0.00233 -0.00010 -0.00068
Au3 0.00032 0.00081 0.00078
Au4 0.00010 0.00022 -0.00066
Au5 -0.00086 -0.00087 -0.00069
Au6 -0.00205 -0.00175 0.00141
Au7 -0.01710 0.03343 -0.00994
Au8 -0.01028 -0.01444 -0.02740

Re43 moved by 0.01500 0.00000 0.00000
Co1 0.00132 0.00039 -0.00092
Co2 0.00776 0.00051 0.00810
Co3 0.00787 0.01180 0.00059
Co4 0.00939 0.00035 -0.01225
Co5 -0.00080 -0.00049 0.00072
Co6 0.00577 -0.00310 0.00216
Co7 0.00921 0.01003 0.00247
Co8 -0.00189 0.00008 -0.00132
Re1 -0.00017 -0.00049 0.00207
Re2 0.00328 0.00201 0.00528
Re3 0.00058 -0.00410 0.00448
Re4 0.01170 -0.00166 0.00148
Re5 0.01074 -0.01704 0.00082
Re6 -0.01110 0.00600 -0.00429
Re7 0.01224 -0.00527 0.00517
Re8 -0.00250 0.00449 0.00237
Re9 -0.00350 0.00242 0.00066
Re10 0.00088 0.00161 -0.00170
Re11 -0.00205 -0.00099 -0.00164
Re12 0.00685 0.00160 0.00087
Re13 -0.00071 0.00798 0.00806
Re14 0.00529 0.00127 0.00306
Re15 0.00134 -0.00449 0.00468
Re16 0.00852 0.00031 -0.00300
Re17 0.00617 -0.00709 -0.00469
Re18 -0.00874 0.00658 -0.00141
Re19 0.00626 0.00139 0.00443
Re20 0.00107 0.00924 0.00187
Re21 -0.00842 -0.00148 0.00334
Re22 0.00656 0.00598 -0.01098
Re23 0.00091 -0.00324 0.00621
Re24 -0.00165 -0.00288 -0.00428
Re25 0.00027 0.00299 0.00307
Re26 0.00304 0.00222 0.00191
Re27 0.00100 -0.00258 0.00142
Re28 0.01457 -0.00941 -0.00875
Re29 0.00909 -0.00895 -0.00690
Re30 -0.00295 0.00333 -0.00202
Re31 0.01183 -0.00734 0.00151
Re32 0.04928 0.01743 -0.01513
Re33 -0.00045 -0.02380 -0.00274
Re34 0.00109 0.00669 -0.00207
Re35 -0.00410 -0.00469 -0.00431
Re36 -0.00115 -0.00633 -0.00392
Re37 0.00223 0.00610 -0.00273
Re38 0.00478 0.00247 0.00602
Re39 -0.00024 -0.00428 0.00346
Re40 0.00835 0.00897 -0.02015
Re41 0.00397 0.00020 0.00982
Re42 -0.00210 0.00180 -0.00079
Re43 -0.24111 -0.00256 0.00538
Re44 0.00273 -0.01656 0.00864
Re45 0.04820 0.01142 0.01799
Re46 0.00209 0.00553 -0.00104
Re47 -0.00268 -0.00137 -0.00393
Re48 0.00646 0.00119 -0.00669
Au1 0.00121 0.00007 0.00039
Au2 0.00357 -0.00238 -0.00033
Au3 -0.00002 0.00079 0.00018
Au4 0.00087 -0.00095 -0.00047
Au5 -0.00057 -0.00062 -0.00033
Au6 -0.00255 -0.00015 0.00046
Au7 0.00178 -0.00049 0.00051
Au8 -0.00067 -0.00045 -0.00085

Re43 moved by -0.01500 0.00000 0.00000
Co1 -0.00139 0.00124 -0.00158
Co2 -0.00934 0.00162 -0.01194
Co3 -0.00726 -0.01197 0.00272
Co4 -0.00914 -0.00013 0.00841
Co5 0.00088 -0.00114 0.00181
Co6 -0.00481 0.00138 0.00100
Co7 -0.00711 -0.01073 0.00044
Co8 -0.00052 0.00020 -0.00162
Re1 0.00166 -0.00175 0.00200
Re2 0.00113 0.00360 0.00397
Re3 -0.00417 -0.00390 0.00262
Re4 -0.00775 0.00725 -0.00779
Re5 -0.01492 0.01112 -0.00988
Re6 0.00943 -0.00862 -0.00235
Re7 -0.01371 0.00851 0.00256
Re8 0.00759 0.00098 0.00574
Re9 -0.00019 -0.00829 0.00318
Re10 0.00254 0.00426 -0.00202
Re11 -0.00158 -0.00494 -0.00144
Re12 -0.00540 -0.00099 -0.00474
Re13 -0.00320 -0.00461 -0.00324
Re14 -0.00049 0.00170 0.00449
Re15 -0.00231 -0.00164 0.00374
Re16 -0.00752 0.00596 -0.00537
Re17 -0.01036 0.00165 -0.00477
Re18 0.01273 -0.00994 -0.00336
Re19 -0.00616 -0.00215 0.00366
Re20 0.00487 -0.00187 0.00289
Re21 0.00301 -0.00479 0.00066
Re22 -0.00355 0.00146 0.00728
Re23 -0.00677 -0.00417 -0.01140
Re24 0.00153 0.00361 -0.00376
Re25 0.00127 -0.00034 0.00356
Re26 -0.00084 0.00497 0.00206
Re27 -0.00493 -0.00303 0.00490
Re28 -0.01123 0.01766 0.00179
Re29 -0.01131 0.00176 0.00292
Re30 0.00148 -0.00106 -0.00201
Re31 -0.01361 0.00688 0.00223
Re32 -0.04983 -0.01162 0.01938
Re33 -0.00327 0.01639 0.00791
Re34 0.00213 0.00171 -0.00279
Re35 -0.00088 -0.00094 -0.00388
Re36 0.00292 0.00291 -0.00373
Re37 -0.00179 -0.00459 0.00871
Re38 -0.00055 0.00292 0.00342
Re39 -0.00367 -0.00131 0.00415
Re40 -0.00419 -0.00361 0.01277
Re41 -0.00894 -0.00301 -0.01713
Re42 0.00157 -0.00332 -0.00501
Re43 0.23918 0.00259 -0.00037
Re44 0.00158 0.02364 -0.00264
Re45 -0.04705 -0.01854 -0.01365
Re46 0.00322 0.00077 -0.00310
Re47 -0.00101 -0.00686 -0.00181
Re48 -0.00439 -0.00105 -0.00019
Au1 0.00174 0.00071 0.00031
Au2 0.00136 0.00244 -0.00050
Au3 0.00040 0.00010 0.00083
Au4 -0.00116 0.00008 -0.00051
Au5 -0.00247 -0.00019 -0.00033
Au6 -0.00236 0.00007 0.00039
Au7 0.00032 0.00135 0.00023
Au8 -0.00144 -0.00040 0.00014

Re43 moved by -0.00661 0.01346 0.00000
Co1 -0.00158 0.00228 -0.00101
Co2 -0.00439 0.00843 -0.01118
Co3 0.00707 0.01295 0.00030
Co4 -0.00374 0.00685 0.00803
Co5 0.00046 -0.00158 0.00162
Co6 -0.00175 0.00026 0.00141
Co7 0.00737 0.01165 0.00206
Co8 -0.00091 -0.00065 -0.00152
Re1 0.00260 -0.00082 0.00155
Re2 0.00082 0.00503 0.00251
Re3 -0.00325 -0.00421 0.00360
Re4 -0.01537 0.00882 -0.00781
Re5 -0.01006 0.00349 -0.00887
Re6 0.01031 -0.00620 -0.00281
Re7 -0.01402 0.00912 0.00263
Re8 0.00824 0.00388 0.00538
Re9 0.00252 -0.00670 0.00432
Re10 0.00366 0.00391 -0.00125
Re11 -0.00305 -0.00385 -0.00155
Re12 -0.00088 -0.00286 -0.00207
Re13 0.00186 0.00640 0.00791
Re14 0.00060 0.00231 0.00324
Re15 -0.00194 -0.00041 0.00523
Re16 -0.00620 0.00841 -0.00450
Re17 -0.00913 0.00330 -0.00598
Re18 0.01407 -0.00765 -0.00316
Re19 -0.00198 0.00554 0.00375
Re20 0.00658 0.00022 0.00081
Re21 0.00358 -0.00225 0.00187
Re22 0.00075 0.00650 -0.00951
Re23 -0.00435 0.00127 0.00435
Re24 -0.00236 0.00694 -0.00111
Re25 0.00103 0.00092 0.00356
Re26 0.00000 0.00580 0.00289
Re27 -0.00413 -0.00213 0.00471
Re28 -0.00621 0.01040 0.00032
Re29 -0.01889 0.00347 0.00427
Re30 0.00304 0.00151 -0.00207
Re31 -0.01367 0.00697 0.00250
Re32 -0.01298 -0.00635 0.00721
Re33 -0.01744 0.05725 0.01934
Re34 0.00051 0.00226 -0.00235
Re35 -0.00014 -0.00183 -0.00481
Re36 -0.00106 0.00532 -0.00669
Re37 0.00416 0.00486 -0.00309
Re38 0.00019 0.00299 0.00406
Re39 -0.00256 -0.00052 0.00303
Re40 0.00445 0.01097 -0.02163
Re41 0.00034 0.00342 0.01130
Re42 0.00162 -0.00147 -0.00553
Re43 0.10249 -0.23598 0.01037
Re44 -0.01176 0.06250 -0.01521
Re45 -0.01611 -0.01292 -0.00278
Re46 0.00610 0.00378 -0.00174
Re47 0.00114 -0.00349 -0.00350
Re48 -0.00039 -0.00309 -0.00218
Au1 0.00140 -0.00004 0.00060
Au2 0.00033 0.00416 -0.00062
Au3 0.00057 0.00022 0.00083
Au4 -0.00081 -0.00008 -0.00027
Au5 -0.00228 -0.00030 -0.00090
Au6 -0.00264 -0.00017 0.00036
Au7 -0.00031 0.00086 0.00004
Au8 -0.00150 0.00030 -0.00025

Re43 moved by 0.00661 -0.01346 0.00000
Co1 0.00149 -0.00058 -0.00150
Co2 0.00282 -0.00632 0.00734
Co3 -0.00645 -0.01312 0.00305
Co4 0.00397 -0.00667 -0.01186
Co5 -0.00038 -0.00005 0.00091
Co6 0.00268 -0.00199 0.00197
Co7 -0.00527 -0.01236 0.00087
Co8 -0.00151 0.00092 -0.00144
Re1 -0.00110 -0.00140 0.00249
Re2 0.00362 0.00062 0.00667
Re3 -0.00033 -0.00373 0.00355
Re4 0.01962 -0.00337 0.00171
Re5 0.00553 -0.00910 -0.00040
Re6 -0.01192 0.00350 -0.00384
Re7 0.01253 -0.00587 0.00511
Re8 -0.00329 0.00186 0.00286
Re9 -0.00588 0.00088 -0.00066
Re10 -0.00018 0.00195 -0.00249
Re11 -0.00060 -0.00205 -0.00154
Re12 0.00243 0.00348 -0.00159
Re13 -0.00581 -0.00301 -0.00304
Re14 0.00415 0.00062 0.00444
Re15 0.00097 -0.00578 0.00308
Re16 0.00731 -0.00220 -0.00385
Re17 0.00479 -0.00871 -0.00344
Re18 -0.01009 0.00432 -0.00161
Re19 0.00207 -0.00630 0.00434
Re20 -0.00095 0.00710 0.00380
Re21 -0.00883 -0.00426 0.00222
Re22 0.00228 0.00088 0.00584
Re23 -0.00146 -0.00867 -0.00948
Re24 0.00229 -0.00629 -0.00709
Re25 0.00052 0.00177 0.00311
Re26 0.00217 0.00138 0.00109
Re27 0.00019 -0.00350 0.00158
Re28 0.00982 -0.00242 -0.00745
Re29 0.01636 -0.01055 -0.00807
Re30 -0.00453 0.00077 -0.00194
Re31 0.01190 -0.00742 0.00129
Re32 0.01533 0.01223 -0.00387
Re33 0.01241 -0.06147 -0.01303
Re34 0.00272 0.00611 -0.00251
Re35 -0.00486 -0.00379 -0.00341
Re36 0.00279 -0.00867 -0.00113
Re37 -0.00367 -0.00335 0.00905
Re38 0.00403 0.00246 0.00534
Re39 -0.00132 -0.00505 0.00458
Re40 -0.00095 -0.00526 0.01430
Re41 -0.00474 -0.00660 -0.01854
Re42 -0.00207 -0.00004 -0.00025
Re43 -0.10468 0.23618 -0.00608
Re44 0.01750 -0.05862 0.02231
Re45 0.01453 0.00561 0.00624
Re46 -0.00083 0.00249 -0.00239
Re47 -0.00480 -0.00475 -0.00227
Re48 0.00239 0.00323 -0.00451
Au1 0.00155 0.00081 0.00011
Au2 0.00459 -0.00411 -0.00034
Au3 -0.00018 0.00066 0.00019
Au4 0.00039 -0.00081 -0.00077
Au5 -0.00062 -0.00047 0.00018
Au6 -0.00226 0.00011 0.00049
Au7 0.00241 0.00002 0.00070
Au8 -0.00058 -0.00127 -0.00042

Re43 moved by -0.00393 -0.00635 0.01301
Co1 0.00005 0.00024 -0.00140
Co2 0.00821 -0.00883 0.01175
Co3 -0.00823 -0.01461 0.00616
Co4 -0.01408 0.00329 0.01196
Co5 -0.00012 -0.00062 0.00082
Co6 -0.00114 -0.00037 -0.00010
Co7 -0.00392 -0.00828 0.00436
Co8 -0.00036 0.00007 -0.00113
Re1 0.00044 -0.00168 0.00404
Re2 0.00450 0.00064 0.00733
Re3 -0.00045 -0.00488 0.00445
Re4 0.00485 0.00214 -0.00500
Re5 -0.00406 0.00087 -0.00609
Re6 -0.00182 -0.00222 -0.00309
Re7 -0.00103 0.00105 0.00660
Re8 0.00345 0.00124 0.00457
Re9 -0.00215 -0.00415 0.00173
Re10 0.00270 0.00216 -0.00253
Re11 0.00059 -0.00441 -0.00125
Re12 0.00149 0.00203 -0.00532
Re13 0.00141 0.00541 0.01786
Re14 -0.00011 0.00204 0.00533
Re15 -0.00246 -0.00208 0.00467
Re16 0.00094 0.00301 -0.00466
Re17 -0.00360 -0.00455 -0.00318
Re18 0.00152 -0.00286 -0.00189
Re19 -0.00286 -0.00364 0.00579
Re20 0.00069 0.00310 0.00356
Re21 -0.00364 -0.00445 0.00140
Re22 -0.00565 -0.00698 0.02922
Re23 0.00066 0.00194 0.01290
Re24 0.00171 0.00067 -0.00833
Re25 0.00106 0.00080 0.00541
Re26 0.00341 0.00408 0.00348
Re27 -0.00282 -0.00634 0.00615
Re28 -0.00170 0.00767 -0.00416
Re29 0.00228 -0.00336 -0.00397
Re30 -0.00210 0.00173 0.00168
Re31 0.00033 -0.00048 0.00377
Re32 -0.03380 0.00472 0.01628
Re33 -0.00908 -0.00524 0.00790
Re34 0.00045 0.00566 -0.00292
Re35 -0.00508 -0.00113 -0.00374
Re36 0.00268 -0.00568 -0.00591
Re37 -0.00788 -0.01329 0.02953
Re38 0.00195 0.00514 0.00777
Re39 -0.00520 -0.00470 0.00689
Re40 -0.01781 -0.02908 0.05813
Re41 0.00646 0.01229 0.01795
Re42 0.00219 -0.00323 0.00311
Re43 0.06601 0.12278 -0.26950
Re44 0.02413 -0.03532 0.02010
Re45 -0.00001 -0.00943 0.00535
Re46 0.00316 0.00403 -0.00187
Re47 -0.00365 -0.00773 -0.00081
Re48 -0.00359 0.00073 -0.00502
Au1 0.00195 0.00066 -0.00048
Au2 0.00297 -0.00079 -0.00114
Au3 0.00033 0.00045 -0.00019
Au4 -0.00040 0.00000 -0.00020
Au5 -0.00109 -0.00043 0.00067
Au6 -0.00267 0.00041 0.00084
Au7 0.00121 0.00046 0.00378
Au8 -0.00121 -0.00067 0.00060

Re43 moved by 0.00393 0.00635 -0.01301
Co1 -0.00017 0.00149 -0.00113
Co2 -0.00955 0.01069 -0.01524
Co3 0.00895 0.01462 -0.00255
Co4 0.01400 -0.00289 -0.01549
Co5 0.00028 -0.00103 0.00169
Co6 0.00199 -0.00128 0.00344
Co7 0.00613 0.00776 -0.00122
Co8 -0.00206 0.00020 -0.00179
Re1 0.00107 -0.00056 0.00008
Re2 -0.00013 0.00510 0.00176
Re3 -0.00319 -0.00313 0.00267
Re4 -0.00092 0.00338 -0.00130
Re5 -0.00035 -0.00647 -0.00311
Re6 0.00022 -0.00040 -0.00362
Re7 -0.00077 0.00237 0.00109
Re8 0.00156 0.00434 0.00366
Re9 -0.00143 -0.00163 0.00207
Re10 0.00076 0.00365 -0.00129
Re11 -0.00427 -0.00147 -0.00186
Re12 -0.00003 -0.00135 0.00155
Re13 -0.00547 -0.00228 -0.01326
Re14 0.00500 0.00092 0.00219
Re15 0.00150 -0.00416 0.00363
Re16 0.00006 0.00307 -0.00383
Re17 -0.00073 -0.00103 -0.00610
Re18 0.00241 -0.00045 -0.00294
Re19 0.00296 0.00287 0.00230
Re20 0.00510 0.00420 0.00119
Re21 -0.00165 -0.00193 0.00271
Re22 0.00942 0.01546 -0.03528
Re23 -0.00667 -0.00960 -0.01820
Re24 -0.00174 0.00005 0.00023
Re25 0.00049 0.00193 0.00125
Re26 -0.00120 0.00312 0.00046
Re27 -0.00111 0.00076 0.00006
Re28 0.00525 0.00028 -0.00295
Re29 -0.00444 -0.00379 0.00004
Re30 0.00031 0.00072 -0.00551
Re31 -0.00179 -0.00024 -0.00007
Re32 0.03562 0.00153 -0.01285
Re33 0.00588 -0.00322 -0.00298
Re34 0.00273 0.00271 -0.00202
Re35 0.00011 -0.00452 -0.00446
Re36 -0.00111 0.00251 -0.00175
Re37 0.00861 0.01520 -0.02415
Re38 0.00230 0.00027 0.00160
Re39 0.00136 -0.00088 0.00063
Re40 0.01972 0.03158 -0.06014
Re41 -0.01055 -0.01445 -0.02396
Re42 -0.00233 0.00154 -0.00867
Re43 -0.06705 -0.12066 0.27224
Re44 -0.01923 0.04191 -0.01403
Re45 -0.00276 0.00203 -0.00218
Re46 0.00213 0.00228 -0.00215
Re47 0.00014 -0.00015 -0.00504
Re48 0.00585 -0.00068 -0.00166
Au1 0.00092 0.00015 0.00114
Au2 0.00201 0.00080 0.00029
Au3 0.00004 0.00042 0.00105
Au4 0.00004 -0.00086 -0.00082
Au5 -0.00204 -0.00042 -0.00134
Au6 -0.00221 -0.00048 -0.00001
Au7 0.00092 0.00048 -0.00284
Au8 -0.00088 -0.00039 -0.00126

Re44 moved by 0.01500 0.00000 0.00000
Co1 -0.00103 -0.00065 -0.00262
Co2 0.00038 0.00196 -0.00106
Co3 0.00091 -0.00034 0.00277
Co4 0.00332 0.00320 -0.00669
Co5 0.00001 -0.00092 0.00174
Co6 0.00134 -0.00092 0.00218
Co7 0.02480 0.00161 0.00980
Co8 -0.00086 0.00007 -0.00121
Re1 0.00166 -0.00175 0.00308
Re2 0.00182 0.00439 0.00621
Re3 -0.00360 -0.00320 0.00348
Re4 0.00834 -0.00345 0.01337
Re5 0.00214 0.00151 -0.00239
Re6 0.01305 -0.00326 -0.00226
Re7 0.04734 0.00747 -0.02021
Re8 0.01529 -0.00130 0.00642
Re9 0.01642 -0.00937 0.00515
Re10 0.00269 0.00227 -0.00324
Re11 -0.00080 -0.00426 -0.00208
Re12 0.00048 0.00004 0.00025
Re13 0.00028 0.00038 0.00258
Re14 0.00348 0.00461 0.00283
Re15 -0.00129 -0.00245 0.00433
Re16 -0.00337 0.00520 -0.00560
Re17 -0.00868 0.00583 -0.01019
Re18 0.01070 -0.00635 -0.00228
Re19 -0.00181 0.00357 0.00348
Re20 0.01489 0.01453 0.00346
Re21 0.00795 -0.00834 0.00166
Re22 0.00251 0.00137 -0.00075
Re23 -0.00257 -0.00697 0.00209
Re24 0.00119 0.00284 -0.00269
Re25 0.00253 0.00183 0.00658
Re26 0.00058 0.00316 0.00115
Re27 -0.00359 -0.00324 0.00378
Re28 -0.00275 0.01058 -0.00546
Re29 -0.01395 0.00123 -0.00045
Re30 0.01040 -0.01501 -0.00243
Re31 -0.00683 0.00317 0.00271
Re32 0.01616 -0.00328 0.00396
Re33 0.00687 -0.01416 -0.00159
Re34 0.00499 0.00471 -0.00514
Re35 -0.00139 -0.00594 -0.00960
Re36 -0.00089 -0.00022 -0.00653
Re37 0.00184 -0.00003 0.00072
Re38 0.00427 0.00875 0.01069
Re39 -0.00210 -0.00244 0.00356
Re40 0.02468 0.00139 -0.03784
Re41 -0.00394 -0.00022 -0.00302
Re42 0.00678 0.00077 0.01225
Re43 -0.00079 -0.01544 0.02054
Re44 -0.23309 0.00252 0.02138
Re45 0.01464 0.02316 0.00042
Re46 0.00649 0.00241 -0.00034
Re47 -0.00028 -0.00574 -0.00331
Re48 0.00017 0.00302 -0.00444
Au1 0.00133 0.00065 0.00072
Au2 0.00791 -0.01525 -0.00603
Au3 0.00007 0.00049 0.00030
Au4 0.00097 0.00041 0.00061
Au5 -0.00030 0.00004 -0.00074
Au6 -0.00160 -0.00169 -0.00078
Au7 0.00176 0.00100 0.00036
Au8 0.00212 0.00603 -0.01366

Re44 moved by -0.01500 0.00000 0.00000
Co1 0.00088 0.00223 0.00002
Co2 -0.00121 -0.00027 -0.00212
Co3 -0.00058 -0.00031 0.00057
Co4 -0.00370 -0.00253 0.00342
Co5 0.00014 -0.00071 0.00080
Co6 -0.00044 -0.00076 0.00106
Co7 -0.02420 -0.00190 -0.00735
Co8 -0.00154 0.00011 -0.00175
Re1 -0.00027 -0.00051 0.00100
Re2 0.00271 0.00129 0.00304
Re3 0.00001 -0.00480 0.00365
Re4 -0.00318 0.00823 -0.01845
Re5 -0.00617 -0.00708 -0.00671
Re6 -0.01453 0.00062 -0.00438
Re7 -0.04476 -0.00403 0.02652
Re8 -0.01000 0.00670 0.00171
Re9 -0.01980 0.00344 -0.00120
Re10 0.00084 0.00354 -0.00050
Re11 -0.00277 -0.00163 -0.00104
Re12 0.00092 0.00068 -0.00401
Re13 -0.00419 0.00293 0.00219
Re14 0.00123 -0.00167 0.00485
Re15 0.00027 -0.00376 0.00404
Re16 0.00441 0.00095 -0.00274
Re17 0.00425 -0.01117 0.00083
Re18 -0.00676 0.00295 -0.00252
Re19 0.00170 -0.00438 0.00452
Re20 -0.00913 -0.00725 0.00116
Re21 -0.01361 0.00139 0.00237
Re22 0.00049 0.00593 -0.00242
Re23 -0.00314 -0.00014 -0.00687
Re24 -0.00135 -0.00242 -0.00550
Re25 -0.00099 0.00087 0.00013
Re26 0.00162 0.00401 0.00280
Re27 -0.00036 -0.00238 0.00248
Re28 0.00637 -0.00259 -0.00168
Re29 0.01170 -0.00844 -0.00345
Re30 -0.01193 0.01735 -0.00162
Re31 0.00533 -0.00380 0.00104
Re32 -0.01287 0.00931 -0.00087
Re33 -0.00988 0.00567 0.00642
Re34 -0.00176 0.00371 0.00020
Re35 -0.00371 0.00043 0.00139
Re36 0.00265 -0.00327 -0.00123
Re37 -0.00132 0.00156 0.00523
Re38 -0.00005 -0.00336 -0.00124
Re39 -0.00178 -0.00318 0.00408
Re40 -0.02289 0.00555 0.03178
Re41 -0.00082 -0.00275 -0.00460
Re42 -0.00710 -0.00229 -0.01803
Re43 -0.00194 0.01655 -0.01418
Re44 0.23536 0.00423 -0.01641
Re45 -0.01705 -0.02904 0.00293
Re46 -0.00134 0.00388 -0.00377
Re47 -0.00344 -0.00251 -0.00238
Re48 0.00184 -0.00278 -0.00240
Au1 0.00158 0.00014 0.00002
Au2 -0.00300 0.01469 0.00496
Au3 0.00033 0.00041 0.00074
Au4 -0.00137 -0.00126 -0.00162
Au5 -0.00259 -0.00083 0.00001
Au6 -0.00329 0.00155 0.00157
Au7 0.00030 -0.00012 0.00039
Au8 -0.00413 -0.00693 0.01314

Re44 moved by -0.00661 0.01346 0.00000
Co1 0.00090 0.00130 -0.00057
Co2 -0.00422 -0.00024 -0.00325
Co3 -0.00075 0.00055 0.00164
Co4 -0.00003 0.00339 -0.00587
Co5 -0.00027 -0.00045 0.00111
Co6 -0.00030 -0.00053 0.00238
Co7 -0.00254 0.00181 -0.00210
Co8 -0.00166 -0.00048 -0.00161
Re1 -0.00098 0.00079 0.00004
Re2 0.00230 0.00248 0.00449
Re3 -0.00145 -0.00526 0.00350
Re4 0.00969 0.01349 -0.01834
Re5 -0.00214 -0.00390 -0.00659
Re6 -0.02056 -0.00012 -0.00334
Re7 -0.00243 -0.00136 0.01798
Re8 -0.00985 0.01139 0.00251
Re9 -0.01635 0.00052 -0.00146
Re10 0.00024 0.00621 0.00173
Re11 -0.00286 -0.00160 -0.00120
Re12 0.00318 -0.00047 -0.00450
Re13 -0.00272 0.00286 0.00507
Re14 0.00360 0.00341 0.00268
Re15 0.00056 -0.00412 0.00486
Re16 0.00888 0.00271 -0.00431
Re17 0.00805 -0.01245 -0.00336
Re18 -0.00527 0.00491 -0.00277
Re19 0.00644 -0.00361 0.00555
Re20 0.00766 0.01901 0.00025
Re21 -0.01356 0.00396 0.00215
Re22 0.00156 0.00778 -0.00501
Re23 -0.00594 -0.00453 -0.00614
Re24 0.00068 0.00198 -0.00420
Re25 -0.00058 0.00279 0.00374
Re26 0.00290 0.00379 0.00321
Re27 -0.00033 -0.00396 0.00160
Re28 0.00623 0.00258 -0.00334
Re29 0.00943 -0.00666 -0.00684
Re30 -0.00999 0.01214 -0.00022
Re31 0.00486 0.00025 0.00099
Re32 -0.00971 0.01221 0.00101
Re33 -0.01590 0.00954 0.00924
Re34 -0.00146 0.00465 -0.00136
Re35 -0.00651 -0.00450 0.00222
Re36 0.00177 -0.00263 -0.00392
Re37 -0.00031 0.00096 0.00450
Re38 0.00645 0.00677 0.01309
Re39 -0.00182 -0.00387 0.00380
Re40 -0.02783 0.01969 0.03205
Re41 -0.00054 0.00269 -0.00525
Re42 0.00082 0.01048 0.01496
Re43 -0.02039 0.06088 -0.02544
Re44 0.10416 -0.25989 -0.02481
Re45 0.01699 0.02638 0.00414
Re46 0.00175 0.00428 -0.00230
Re47 -0.00399 -0.00287 -0.00276
Re48 0.00385 0.00066 -0.00524
Au1 0.00180 0.00073 0.00003
Au2 -0.02037 0.04695 0.01490
Au3 0.00019 0.00081 0.00077
Au4 -0.00001 0.00089 0.00101
Au5 -0.00363 -0.00099 -0.00025
Au6 -0.00230 0.00017 0.00127
Au7 0.00101 0.00025 0.00102
Au8 0.00361 0.00540 -0.01312

Re44 moved by 0.00661 -0.01346 0.00000
Co1 -0.00106 0.00033 -0.00201
Co2 0.00323 0.00191 -0.00005
Co3 0.00109 -0.00113 0.00166
Co4 -0.00028 -0.00282 0.00260
Co5 0.00037 -0.00115 0.00143
Co6 0.00116 -0.00117 0.00089
Co7 0.00454 -0.00200 0.00506
Co8 -0.00076 0.00070 -0.00136
Re1 0.00245 -0.00303 0.00412
Re2 0.00214 0.00316 0.00480
Re3 -0.00214 -0.00274 0.00362
Re4 -0.00459 -0.00871 0.01299
Re5 -0.00231 -0.00174 -0.00272
Re6 0.01923 -0.00254 -0.00332
Re7 0.00171 0.00446 -0.01040
Re8 0.01524 -0.00607 0.00564
Re9 0.01288 -0.00633 0.00524
Re10 0.00334 -0.00057 -0.00553
Re11 -0.00067 -0.00432 -0.00191
Re12 -0.00168 0.00110 0.00078
Re13 -0.00114 0.00043 -0.00025
Re14 0.00107 -0.00044 0.00502
Re15 -0.00165 -0.00209 0.00351
Re16 -0.00787 0.00355 -0.00398
Re17 -0.01236 0.00705 -0.00604
Re18 0.00913 -0.00827 -0.00206
Re19 -0.00647 0.00294 0.00248
Re20 -0.00194 -0.01183 0.00440
Re21 0.00822 -0.01099 0.00188
Re22 0.00147 -0.00029 0.00168
Re23 0.00019 -0.00276 0.00134
Re24 -0.00058 -0.00158 -0.00376
Re25 0.00217 -0.00013 0.00287
Re26 -0.00071 0.00344 0.00072
Re27 -0.00363 -0.00166 0.00468
Re28 -0.00268 0.00534 -0.00382
Re29 -0.01155 -0.00058 0.00296
Re30 0.00851 -0.00982 -0.00386
Re31 -0.00640 -0.00112 0.00270
Re32 0.01303 -0.00609 0.00216
Re33 0.01264 -0.01784 -0.00412
Re34 0.00456 0.00377 -0.00349
Re35 0.00152 -0.00088 -0.01041
Re36 0.00002 -0.00089 -0.00386
Re37 0.00085 0.00048 0.00139
Re38 -0.00229 -0.00137 -0.00370
Re39 -0.00207 -0.00173 0.00383
Re40 0.02964 -0.01323 -0.03775
Re41 -0.00432 -0.00526 -0.00219
Re42 -0.00122 -0.01208 -0.02074
Re43 0.01624 -0.05663 0.03031
Re44 -0.10092 0.26784 0.03029
Re45 -0.01871 -0.03274 -0.00082
Re46 0.00354 0.00206 -0.00174
Re47 0.00030 -0.00539 -0.00294
Re48 -0.00181 -0.00047 -0.00159
Au1 0.00112 0.00000 0.00068
Au2 0.02710 -0.05080 -0.01711
Au3 0.00019 0.00010 0.00025
Au4 -0.00038 -0.00171 -0.00200
Au5 0.00064 0.00020 -0.00047
Au6 -0.00264 -0.00023 -0.00038
Au7 0.00108 0.00063 -0.00024
Au8 -0.00579 -0.00624 0.01266

Re44 moved by -0.00393 -0.00635 0.01301
Co1 0.00065 -0.00024 -0.00204
Co2 0.00175 0.00060 -0.00039
Co3 0.00011 -0.00088 0.00079
Co4 -0.00645 -0.01119 0.02877
Co5 0.00042 -0.00113 0.00048
Co6 0.00022 -0.00163 0.00105
Co7 -0.00013 -0.00367 0.00821
Co8 -0.00175 -0.00068 -0.00135
Re1 0.00254 -0.00323 0.00399
Re2 0.00166 0.00322 0.00527
Re3 -0.00226 -0.00264 0.00263
Re4 0.00987 -0.00908 0.01250
Re5 -0.00106 -0.00361 -0.00280
Re6 0.00757 -0.00260 -0.00560
Re7 -0.03211 0.00028 0.01867
Re8 0.00260 0.00216 0.00573
Re9 -0.00706 -0.00071 -0.00041
Re10 0.00153 0.00362 -0.00091
Re11 -0.00143 -0.00283 -0.00143
Re12 -0.00076 0.00042 -0.00094
Re13 -0.00172 0.00155 0.00350
Re14 -0.00076 -0.00255 0.01143
Re15 -0.00054 -0.00407 0.00693
Re16 0.00008 0.00344 -0.00301
Re17 -0.00997 -0.00362 -0.00377
Re18 0.00077 -0.00478 -0.00106
Re19 -0.00151 -0.00206 0.00383
Re20 -0.00511 -0.00827 0.00593
Re21 -0.00284 -0.00447 0.00492
Re22 0.00229 0.00119 0.00156
Re23 0.00237 -0.00454 -0.00221
Re24 0.00275 0.00734 0.00997
Re25 -0.00002 0.00120 0.00462
Re26 0.00086 0.00385 0.00261
Re27 -0.00074 -0.00142 0.00289
Re28 0.00229 0.00291 -0.00273
Re29 0.00056 -0.00914 -0.00062
Re30 -0.00617 0.00803 -0.00465
Re31 -0.00189 -0.00305 0.00180
Re32 0.00034 0.00355 0.00165
Re33 0.00452 -0.01018 0.00032
Re34 0.00068 0.00368 -0.00035
Re35 -0.00476 0.00094 -0.00450
Re36 0.00078 -0.00238 -0.00401
Re37 -0.00241 0.00158 0.00552
Re38 0.00497 0.00676 0.01840
Re39 -0.00077 -0.00076 0.00704
Re40 -0.02553 0.01339 0.02519
Re41 -0.00403 -0.00011 -0.00095
Re42 0.00799 0.01084 0.02407
Re43 0.01195 -0.03530 0.01913
Re44 0.08006 0.11020 -0.24332
Re45 -0.01740 -0.02883 -0.00237
Re46 0.00363 0.00347 -0.00115
Re47 -0.00197 -0.00405 -0.00282
Re48 -0.00083 -0.00256 -0.00075
Au1 0.00189 0.00097 0.00030
Au2 0.00240 -0.00027 -0.00068
Au3 -0.00006 0.00050 0.00044
Au4 0.00040 0.00058 -0.00106
Au5 -0.00288 -0.00044 -0.00075
Au6 -0.00314 0.00072 0.00091
Au7 0.00102 0.00084 0.00039
Au8 -0.01348 -0.02085 0.04520

Re44 moved by 0.00393 0.00635 -0.01301
Co1 -0.00075 0.00186 -0.00050
Co2 -0.00274 0.00111 -0.00288
Co3 0.00019 0.00034 0.00255
Co4 0.00666 0.01256 -0.03378
Co5 -0.00036 -0.00049 0.00206
Co6 0.00076 -0.00007 0.00224
Co7 0.00231 0.00324 -0.00510
Co8 -0.00063 0.00093 -0.00158
Re1 -0.00106 0.00092 0.00023
Re2 0.00286 0.00239 0.00397
Re3 -0.00130 -0.00538 0.00453
Re4 -0.00540 0.01432 -0.01811
Re5 -0.00348 -0.00205 -0.00652
Re6 -0.00890 -0.00013 -0.00103
Re7 0.03153 0.00311 -0.01113
Re8 0.00227 0.00342 0.00242
Re9 0.00373 -0.00517 0.00422
Re10 0.00196 0.00212 -0.00278
Re11 -0.00209 -0.00307 -0.00164
Re12 0.00229 0.00023 -0.00282
Re13 -0.00221 0.00171 0.00129
Re14 0.00551 0.00557 -0.00386
Re15 -0.00042 -0.00201 0.00108
Re16 0.00103 0.00279 -0.00534
Re17 0.00543 -0.00164 -0.00577
Re18 0.00299 0.00122 -0.00352
Re19 0.00160 0.00133 0.00426
Re20 0.01079 0.01537 -0.00118
Re21 -0.00270 -0.00239 -0.00083
Re22 0.00064 0.00630 -0.00488
Re23 -0.00834 -0.00257 -0.00245
Re24 -0.00316 -0.00739 -0.01853
Re25 0.00161 0.00148 0.00207
Re26 0.00132 0.00333 0.00132
Re27 -0.00323 -0.00416 0.00339
Re28 0.00133 0.00515 -0.00446
Re29 -0.00254 0.00179 -0.00340
Re30 0.00457 -0.00558 0.00061
Re31 0.00034 0.00252 0.00195
Re32 0.00336 0.00229 0.00149
Re33 -0.00783 0.00184 0.00462
Re34 0.00259 0.00478 -0.00467
Re35 -0.00009 -0.00659 -0.00362
Re36 0.00094 -0.00102 -0.00378
Re37 0.00284 -0.00005 0.00054
Re38 -0.00071 -0.00130 -0.00902
Re39 -0.00312 -0.00481 0.00074
Re40 0.02857 -0.00718 -0.03195
Re41 -0.00074 -0.00297 -0.00679
Re42 -0.00823 -0.01208 -0.02879
Re43 -0.01456 0.03647 -0.01257
Re44 -0.07620 -0.10233 0.24449
Re45 0.01523 0.02263 0.00565
Re46 0.00161 0.00282 -0.00290
Re47 -0.00171 -0.00416 -0.00287
Re48 0.00290 0.00279 -0.00608
Au1 0.00108 -0.00021 0.00047
Au2 0.00250 0.00012 -0.00012
Au3 0.00045 0.00039 0.00057
Au4 -0.00076 -0.00139 0.00004
Au5 -0.00009 -0.00035 0.00004
Au6 -0.00177 -0.00083 -0.00007
Au7 0.00104 0.00004 0.00041
Au8 0.01031 0.01811 -0.04195

Au1 moved by 0.01500 0.00000 0.00000
Co1 -0.00089 -0.00056 -0.00118
Co2 -0.00083 -0.00051 -0.00020
Co3 0.00095 -0.00033 0.00152
Co4 0.00032 -0.00009 -0.00170
Co5 0.00169 0.00309 0.00124
Co6 0.00045 0.00050 -0.00031
Co7 0.00191 -0.00040 0.00143
Co8 -0.00165 -0.00117 -0.00301
Re1 0.01509 0.02343 -0.00011
Re2 0.06204 0.01124 0.02856
Re3 0.00287 -0.02800 0.01426
Re4 0.00599 0.01010 0.01300
Re5 0.00060 0.00228 -0.01790
Re6 0.02495 -0.01800 -0.03699
Re7 -0.00018 0.00072 0.00413
Re8 0.00326 0.00286 0.00485
Re9 -0.00125 -0.00261 0.00102
Re10 0.00570 0.01038 0.01012
Re11 0.00066 0.00246 -0.01070
Re12 0.00133 -0.00003 -0.00182
Re13 -0.00211 0.00104 0.00216
Re14 0.00313 0.00205 0.00383
Re15 0.00036 -0.00347 0.00385
Re16 0.00163 0.00029 -0.00437
Re17 -0.00139 -0.00294 -0.00449
Re18 0.00161 -0.00148 -0.00303
Re19 -0.00037 -0.00040 0.00410
Re20 0.00301 0.00356 0.00263
Re21 -0.00266 -0.00315 0.00249
Re22 0.00270 0.00212 -0.00020
Re23 -0.00300 -0.00298 -0.00187
Re24 0.00020 -0.00001 -0.00402
Re25 0.01673 0.02826 0.00747
Re26 0.00189 0.00307 0.00204
Re27 -0.00068 -0.00185 0.00322
Re28 0.00148 0.00391 -0.00355
Re29 -0.00080 -0.00339 -0.00231
Re30 -0.00093 0.00168 -0.00119
Re31 -0.00061 0.00003 0.00195
Re32 0.00151 0.00300 0.00097
Re33 -0.00163 -0.00420 0.00225
Re34 0.00277 0.00490 -0.00345
Re35 -0.00104 -0.00169 -0.00308
Re36 0.00183 -0.00197 -0.00420
Re37 0.00218 0.00108 0.00314
Re38 0.00737 -0.02189 -0.00579
Re39 0.05877 0.00651 -0.01953
Re40 0.00366 0.00291 -0.00391
Re41 -0.00217 -0.00315 -0.00422
Re42 0.02541 -0.01650 0.02831
Re43 -0.00127 -0.00027 0.00380
Re44 0.00170 0.00445 0.00343
Re45 -0.00086 -0.00342 0.00112
Re46 0.00308 0.00310 -0.00298
Re47 -0.00074 -0.00591 -0.00497
Re48 0.00192 -0.00039 -0.00278
Au1 -0.25260 -0.00789 -0.00426
Au2 0.00239 0.00111 0.00100
Au3 0.00145 -0.00010 0.00038
Au4 -0.00107 -0.00155 -0.00028
Au5 0.00199 0.00050 -0.00215
Au6 -0.00212 -0.00072 0.00033
Au7 0.00229 -0.00011 0.00051
Au8 0.00202 0.00052 0.00140

Au1 moved by -0.01500 0.00000 0.00000
Co1 0.00076 0.00221 -0.00135
Co2 -0.00011 0.00222 -0.00307
Co3 -0.00062 -0.00025 0.00182
Co4 -0.00064 0.00068 -0.00164
Co5 -0.00158 -0.00471 0.00127
Co6 0.00052 -0.00222 0.00361
Co7 0.00047 0.00016 0.00151
Co8 -0.00072 0.00143 0.00010
Re1 -0.01399 -0.02664 0.00424
Re2 -0.05334 -0.00545 -0.01769
Re3 -0.00630 0.01979 -0.00709
Re4 -0.00199 -0.00449 -0.01919
Re5 -0.00513 -0.00785 0.00868
Re6 -0.02519 0.01431 0.02900
Re7 -0.00154 0.00269 0.00363
Re8 0.00176 0.00265 0.00335
Re9 -0.00224 -0.00318 0.00274
Re10 -0.00234 -0.00468 -0.01390
Re11 -0.00410 -0.00834 0.00760
Re12 0.00021 0.00071 -0.00193
Re13 -0.00180 0.00223 0.00259
Re14 0.00154 0.00102 0.00382
Re15 -0.00138 -0.00277 0.00448
Re16 -0.00057 0.00580 -0.00398
Re17 -0.00283 -0.00249 -0.00493
Re18 0.00229 -0.00179 -0.00180
Re19 0.00043 -0.00033 0.00399
Re20 0.00277 0.00372 0.00208
Re21 -0.00264 -0.00317 0.00161
Re22 0.00031 0.00516 -0.00293
Re23 -0.00273 -0.00427 -0.00278
Re24 -0.00028 0.00071 -0.00408
Re25 -0.01475 -0.02456 -0.00075
Re26 0.00032 0.00419 0.00189
Re27 -0.00317 -0.00379 0.00310
Re28 0.00211 0.00415 -0.00364
Re29 -0.00143 -0.00387 -0.00168
Re30 -0.00055 0.00056 -0.00294
Re31 -0.00091 -0.00066 0.00184
Re32 0.00205 0.00291 0.00214
Re33 -0.00150 -0.00421 0.00261
Re34 0.00034 0.00346 -0.00140
Re35 -0.00395 -0.00380 -0.00510
Re36 -0.00004 -0.00146 -0.00350
Re37 -0.00168 0.00045 0.00270
Re38 -0.00334 0.02761 0.01523
Re39 -0.06701 -0.01233 0.02882
Re40 0.00023 0.00269 -0.00373
Re41 -0.00259 0.00019 -0.00337
Re42 -0.02735 0.01594 -0.03559
Re43 -0.00074 0.00015 0.00298
Re44 0.00197 0.00382 0.00227
Re45 -0.00207 -0.00392 0.00209
Re46 0.00220 0.00323 -0.00107
Re47 -0.00304 -0.00228 -0.00067
Re48 0.00003 0.00053 -0.00400
Au1 0.25578 0.00855 0.00407
Au2 0.00250 -0.00105 -0.00182
Au3 -0.00106 0.00098 0.00063
Au4 0.00069 0.00067 -0.00074
Au5 -0.00481 -0.00124 0.00137
Au6 -0.00279 0.00067 0.00051
Au7 -0.00019 0.00098 0.00021
Au8 -0.00423 -0.00142 -0.00220

Au1 moved by -0.00661 0.01346 0.00000
Co1 -0.00084 0.00329 0.00025
Co2 -0.00178 0.00006 -0.00326
Co3 -0.00044 0.00023 0.00178
Co4 -0.00073 0.00052 -0.00172
Co5 0.00305 0.00245 0.00134
Co6 0.00166 -0.00014 -0.00025
Co7 0.00072 0.00049 0.00159
Co8 -0.00210 -0.00074 0.00003
Re1 0.01663 0.02362 -0.00101
Re2 -0.02204 -0.00283 -0.00629
Re3 -0.01859 0.04959 -0.01895
Re4 0.00636 0.00988 0.01414
Re5 0.00154 0.00232 -0.01759
Re6 -0.02695 0.01454 0.02941
Re7 -0.00221 0.00210 0.00415
Re8 0.00254 0.00297 0.00474
Re9 -0.00206 -0.00197 0.00138
Re10 0.00626 0.00909 0.01036
Re11 0.00239 0.00244 -0.01127
Re12 -0.00004 0.00162 -0.00140
Re13 -0.00273 0.00363 0.00270
Re14 0.00195 0.00211 0.00398
Re15 -0.00023 -0.00219 0.00431
Re16 -0.00039 0.00499 -0.00411
Re17 -0.00344 -0.00288 -0.00497
Re18 0.00224 -0.00198 -0.00167
Re19 0.00008 -0.00085 0.00429
Re20 0.00313 0.00349 0.00189
Re21 -0.00281 -0.00308 0.00167
Re22 0.00164 0.00382 -0.00222
Re23 -0.00432 -0.00381 -0.00315
Re24 -0.00067 0.00095 -0.00447
Re25 0.01812 0.02748 0.00664
Re26 0.00102 0.00502 0.00197
Re27 -0.00253 -0.00254 0.00305
Re28 0.00193 0.00398 -0.00353
Re29 -0.00106 -0.00379 -0.00252
Re30 -0.00077 0.00081 -0.00287
Re31 -0.00051 -0.00002 0.00243
Re32 0.00159 0.00293 0.00183
Re33 -0.00141 -0.00433 0.00268
Re34 0.00176 0.00588 -0.00362
Re35 -0.00226 -0.00104 -0.00328
Re36 0.00085 -0.00127 -0.00404
Re37 -0.00017 0.00054 0.00293
Re38 -0.01650 0.06212 0.02794
Re39 -0.02719 -0.00932 0.01463
Re40 -0.00035 0.00231 -0.00396
Re41 -0.00264 -0.00067 -0.00332
Re42 -0.02717 0.01616 -0.03580
Re43 -0.00117 -0.00053 0.00311
Re44 0.00214 0.00446 0.00353
Re45 -0.00127 -0.00373 0.00115
Re46 0.00020 0.00388 0.00009
Re47 -0.00198 -0.00371 -0.00201
Re48 0.00041 0.00026 -0.00373
Au1 0.10622 -0.23161 -0.00800
Au2 0.00355 0.00052 0.00098
Au3 -0.00093 0.00128 0.00055
Au4 -0.00067 0.00304 -0.00256
Au5 -0.00218 -0.00144 -0.00029
Au6 -0.00325 -0.00013 0.00048
Au7 -0.00004 0.00119 0.00029
Au8 -0.00156 -0.00147 -0.00040

Au1 moved by 0.00661 -0.01346 0.00000
Co1 0.00076 -0.00171 -0.00284
Co2 0.00084 0.00167 0.00000
Co3 0.00077 -0.00082 0.00157
Co4 0.00041 0.00008 -0.00162
Co5 -0.00295 -0.00410 0.00117
Co6 -0.00071 -0.00157 0.00356
Co7 0.00165 -0.00074 0.00134
Co8 -0.00028 0.00098 -0.00294
Re1 -0.01586 -0.02670 0.00515
Re2 0.02686 0.00845 0.01556
Re3 0.01666 -0.06143 0.02763
Re4 -0.00249 -0.00420 -0.02037
Re5 -0.00595 -0.00794 0.00837
Re6 0.02688 -0.01811 -0.03751
Re7 0.00049 0.00131 0.00361
Re8 0.00254 0.00254 0.00344
Re9 -0.00146 -0.00381 0.00240
Re10 -0.00277 -0.00349 -0.01416
Re11 -0.00598 -0.00823 0.00816
Re12 0.00161 -0.00104 -0.00234
Re13 -0.00118 -0.00036 0.00205
Re14 0.00286 0.00092 0.00359
Re15 -0.00086 -0.00392 0.00409
Re16 0.00144 0.00118 -0.00426
Re17 -0.00073 -0.00251 -0.00443
Re18 0.00165 -0.00131 -0.00315
Re19 -0.00003 0.00011 0.00381
Re20 0.00263 0.00377 0.00282
Re21 -0.00250 -0.00327 0.00243
Re22 0.00131 0.00350 -0.00092
Re23 -0.00137 -0.00348 -0.00151
Re24 0.00056 -0.00016 -0.00360
Re25 -0.01583 -0.02398 0.00006
Re26 0.00125 0.00211 0.00203
Re27 -0.00147 -0.00310 0.00321
Re28 0.00168 0.00407 -0.00365
Re29 -0.00120 -0.00346 -0.00147
Re30 -0.00069 0.00144 -0.00125
Re31 -0.00102 -0.00061 0.00136
Re32 0.00198 0.00301 0.00129
Re33 -0.00170 -0.00407 0.00219
Re34 0.00135 0.00247 -0.00124
Re35 -0.00275 -0.00445 -0.00490
Re36 0.00084 -0.00218 -0.00370
Re37 0.00067 0.00098 0.00292
Re38 0.01901 -0.05275 -0.01689
Re39 0.02298 0.00377 -0.00700
Re40 0.00416 0.00326 -0.00366
Re41 -0.00214 -0.00234 -0.00429
Re42 0.02519 -0.01689 0.02854
Re43 -0.00083 0.00042 0.00367
Re44 0.00156 0.00377 0.00220
Re45 -0.00170 -0.00360 0.00203
Re46 0.00502 0.00249 -0.00412
Re47 -0.00175 -0.00451 -0.00365
Re48 0.00163 -0.00013 -0.00306
Au1 -0.10318 0.23231 0.00809
Au2 0.00135 -0.00047 -0.00182
Au3 0.00133 -0.00041 0.00047
Au4 0.00026 -0.00380 0.00146
Au5 -0.00075 0.00068 -0.00042
Au6 -0.00167 0.00008 0.00036
Au7 0.00215 -0.00032 0.00042
Au8 -0.00054 0.00060 -0.00031

Au1 moved by -0.00393 -0.00635 0.01301
Co1 0.00075 0.00139 -0.00379
Co2 0.00181 0.00110 -0.00039
Co3 0.00014 -0.00037 0.00236
Co4 -0.00023 0.00025 -0.00147
Co5 -0.00217 -0.00436 0.00088
Co6 -0.00179 -0.00443 0.00904
Co7 0.00097 -0.00025 0.00215
Co8 -0.00186 0.00220 -0.00017
Re1 -0.01369 -0.02446 0.00402
Re2 0.00402 0.00247 0.00377
Re3 0.01080 -0.03444 0.01484
Re4 0.00838 0.01402 0.02429
Re5 -0.01309 -0.01985 0.04218
Re6 -0.02155 0.01184 0.01861
Re7 -0.00094 0.00199 0.00678
Re8 0.00172 0.00243 0.00363
Re9 -0.00209 -0.00318 0.00275
Re10 0.01199 0.01863 0.02718
Re11 -0.01627 -0.02658 0.04004
Re12 0.00056 -0.00052 -0.00115
Re13 -0.00119 0.00046 0.00199
Re14 0.00193 0.00195 0.00360
Re15 -0.00198 -0.00312 0.00403
Re16 -0.00044 0.00440 -0.00353
Re17 -0.00253 -0.00202 -0.00417
Re18 0.00191 -0.00159 -0.00227
Re19 0.00041 -0.00030 0.00335
Re20 0.00262 0.00370 0.00229
Re21 -0.00265 -0.00324 0.00186
Re22 0.00077 0.00453 -0.00241
Re23 -0.00226 -0.00394 -0.00278
Re24 0.00045 0.00082 -0.00294
Re25 -0.01433 -0.02267 0.00061
Re26 0.00173 0.00303 0.00237
Re27 -0.00188 -0.00427 0.00333
Re28 0.00196 0.00419 -0.00345
Re29 -0.00089 -0.00327 -0.00106
Re30 -0.00065 0.00095 -0.00206
Re31 -0.00112 -0.00112 0.00140
Re32 0.00191 0.00278 0.00183
Re33 -0.00169 -0.00416 0.00243
Re34 -0.00020 0.00109 -0.00070
Re35 -0.00185 -0.00211 -0.00439
Re36 0.00096 -0.00102 -0.00268
Re37 -0.00081 0.00074 0.00232
Re38 0.00157 0.00309 0.00370
Re39 -0.03855 -0.00561 0.01586
Re40 0.00321 0.00286 -0.00305
Re41 -0.00149 -0.00177 -0.00352
Re42 0.02083 -0.01457 0.01926
Re43 -0.00077 0.00053 0.00265
Re44 0.00205 0.00365 0.00216
Re45 -0.00197 -0.00376 0.00208
Re46 0.00362 0.00294 -0.00311
Re47 -0.00264 -0.00352 -0.00274
Re48 0.00079 -0.00038 -0.00270
Au1 0.06845 0.10477 -0.22539
Au2 0.00330 0.00115 0.00258
Au3 0.00017 0.00012 0.00041
Au4 0.00041 -0.00309 -0.00058
Au5 -0.00421 -0.00098 -0.00046
Au6 -0.00238 0.00042 0.00016
Au7 0.00079 0.00033 0.00014
Au8 -0.00084 0.00013 -0.00200

Au1 moved by 0.00393 0.00635 -0.01301
Co1 -0.00084 0.00021 0.00124
Co2 -0.00270 0.00063 -0.00288
Co3 0.00019 -0.00022 0.00099
Co4 -0.00011 0.00036 -0.00188
Co5 0.00225 0.00270 0.00164
Co6 0.00275 0.00273 -0.00576
Co7 0.00140 0.00001 0.00078
Co8 -0.00054 -0.00189 -0.00274
Re1 0.01486 0.02170 -0.00008
Re2 0.00058 0.00297 0.00541
Re3 -0.01377 0.02568 -0.00747
Re4 -0.00465 -0.00875 -0.03109
Re5 0.00955 0.01571 -0.05550
Re6 0.02070 -0.01496 -0.02564
Re7 -0.00073 0.00151 0.00074
Re8 0.00333 0.00305 0.00448
Re9 -0.00137 -0.00257 0.00086
Re10 -0.00824 -0.01243 -0.03035
Re11 0.01152 0.01871 -0.03965
Re12 0.00096 0.00104 -0.00247
Re13 -0.00270 0.00278 0.00274
Re14 0.00278 0.00109 0.00402
Re15 0.00093 -0.00309 0.00431
Re16 0.00149 0.00173 -0.00481
Re17 -0.00171 -0.00340 -0.00524
Re18 0.00198 -0.00171 -0.00257
Re19 -0.00033 -0.00046 0.00473
Re20 0.00312 0.00357 0.00241
Re21 -0.00267 -0.00308 0.00225
Re22 0.00213 0.00282 -0.00079
Re23 -0.00352 -0.00332 -0.00191
Re24 -0.00052 -0.00005 -0.00509
Re25 0.01620 0.02586 0.00616
Re26 0.00051 0.00413 0.00160
Re27 -0.00209 -0.00136 0.00295
Re28 0.00160 0.00380 -0.00371
Re29 -0.00128 -0.00386 -0.00285
Re30 -0.00085 0.00128 -0.00206
Re31 -0.00041 0.00046 0.00235
Re32 0.00166 0.00312 0.00128
Re33 -0.00142 -0.00423 0.00243
Re34 0.00324 0.00715 -0.00402
Re35 -0.00317 -0.00342 -0.00378
Re36 0.00077 -0.00237 -0.00500
Re37 0.00123 0.00078 0.00350
Re38 0.00244 0.00233 0.00568
Re39 0.03362 0.00024 -0.00798
Re40 0.00063 0.00271 -0.00455
Re41 -0.00326 -0.00126 -0.00409
Re42 -0.02205 0.01354 -0.02558
Re43 -0.00125 -0.00063 0.00411
Re44 0.00160 0.00459 0.00349
Re45 -0.00098 -0.00350 0.00095
Re46 0.00173 0.00333 -0.00100
Re47 -0.00102 -0.00475 -0.00296
Re48 0.00110 0.00042 -0.00393
Au1 -0.06455 -0.10267 0.22725
Au2 0.00158 -0.00112 -0.00345
Au3 0.00020 0.00080 0.00064
Au4 -0.00083 0.00230 -0.00045
Au5 0.00136 0.00022 -0.00026
Au6 -0.00252 -0.00046 0.00070
Au7 0.00135 0.00054 0.00061
Au8 -0.00128 -0.00101 0.00128

Au2 moved by 0.01500 0.00000 0.00000
Co1 -0.00027 -0.00051 0.00035
Co2 -0.00124 -0.00034 -0.00150
Co3 0.00084 -0.00033 0.00132
Co4 -0.00130 -0.00087 -0.00165
Co5 0.00003 0.00025 -0.00027
Co6 0.00201 0.00298 0.00171
Co7 0.00182 -0.00027 0.00154
Co8 0.00143 0.00053 0.00010
Re1 0.00058 -0.00075 0.00205
Re2 0.00299 0.00279 0.00447
Re3 -0.00140 -0.00402 0.00341
Re4 0.00692 0.01270 0.01384
Re5 -0.00103 -0.00163 -0.00342
Re6 0.00093 -0.00179 -0.00325
Re7 0.01368 0.02874 0.00674
Re8 0.06114 0.01234 0.02607
Re9 -0.00028 -0.00230 0.00194
Re10 0.00540 0.01044 0.01706
Re11 -0.00194 -0.00241 -0.00182
Re12 0.00074 0.00055 -0.00112
Re13 -0.00287 0.00173 0.00256
Re14 0.00275 0.00157 0.00361
Re15 0.00056 -0.00364 0.00483
Re16 0.00258 0.00089 -0.00131
Re17 -0.00182 -0.00396 -0.00639
Re18 0.00371 -0.00197 -0.00242
Re19 0.00447 -0.00028 0.00458
Re20 0.00402 0.00378 0.00212
Re21 0.05467 0.00561 -0.02043
Re22 0.00236 0.00021 -0.00196
Re23 -0.00255 -0.00600 -0.00227
Re24 0.02286 -0.01456 0.02609
Re25 0.00114 0.00063 0.00338
Re26 0.00117 0.00348 0.00139
Re27 -0.00107 -0.00287 0.00199
Re28 0.00297 0.00512 -0.00467
Re29 0.00204 0.00401 -0.01491
Re30 0.00019 0.00036 -0.00178
Re31 0.01347 0.02475 -0.00039
Re32 0.00281 0.00252 0.00200
Re33 0.00305 -0.02874 0.01261
Re34 0.00134 0.00436 -0.00216
Re35 0.00017 0.00325 -0.01906
Re36 0.02573 -0.01795 -0.03514
Re37 -0.00023 0.00064 0.00326
Re38 0.00308 0.00254 0.00583
Re39 -0.00199 -0.00328 0.00371
Re40 0.00182 0.00303 -0.00418
Re41 -0.00266 -0.00097 -0.00296
Re42 0.00000 -0.00110 -0.00334
Re43 0.00010 -0.00188 0.00333
Re44 0.00722 -0.01950 -0.00716
Re45 -0.00064 -0.00387 0.00135
Re46 0.00438 0.00375 -0.00186
Re47 -0.00099 -0.00352 -0.00309
Re48 0.00090 -0.00020 -0.00381
Au1 0.00140 0.00158 0.00192
Au2 -0.24893 -0.01369 -0.00885
Au3 0.00087 0.00052 0.00058
Au4 0.00019 -0.00113 -0.00051
Au5 -0.00114 -0.00109 -0.00052
Au6 0.00088 0.00114 -0.00162
Au7 0.00172 0.00015 0.00033
Au8 -0.00078 -0.00154 -0.00225

Au2 moved by -0.01500 0.00000 0.00000
Co1 0.00017 0.00213 -0.00286
Co2 0.00027 0.00208 -0.00179
Co3 -0.00051 -0.00026 0.00199
Co4 0.00100 0.00145 -0.00170
Co5 0.00009 -0.00188 0.00284
Co6 -0.00106 -0.00471 0.00155
Co7 0.00055 0.00002 0.00137
Co8 -0.00386 -0.00029 -0.00307
Re1 0.00091 -0.00149 0.00211
Re2 0.00149 0.00285 0.00479
Re3 -0.00219 -0.00400 0.00375
Re4 -0.00322 -0.00718 -0.02018
Re5 -0.00343 -0.00399 -0.00581
Re6 -0.00240 -0.00090 -0.00342
Re7 -0.01501 -0.02430 0.00098
Re8 -0.05180 -0.00672 -0.01649
Re9 -0.00314 -0.00350 0.00187
Re10 -0.00179 -0.00470 -0.02065
Re11 -0.00164 -0.00359 -0.00132
Re12 0.00079 0.00008 -0.00264
Re13 -0.00103 0.00154 0.00225
Re14 0.00203 0.00148 0.00398
Re15 -0.00160 -0.00256 0.00355
Re16 -0.00144 0.00525 -0.00694
Re17 -0.00249 -0.00143 -0.00294
Re18 0.00014 -0.00129 -0.00238
Re19 -0.00443 -0.00047 0.00343
Re20 0.00164 0.00349 0.00263
Re21 -0.06437 -0.01212 0.02587
Re22 0.00063 0.00702 -0.00121
Re23 -0.00325 -0.00115 -0.00243
Re24 -0.02434 0.01631 -0.03543
Re25 0.00042 0.00203 0.00331
Re26 0.00104 0.00371 0.00257
Re27 -0.00286 -0.00277 0.00429
Re28 0.00058 0.00287 -0.00248
Re29 -0.00409 -0.01117 0.01092
Re30 -0.00166 0.00194 -0.00233
Re31 -0.01541 -0.02643 0.00413
Re32 0.00073 0.00344 0.00109
Re33 -0.00604 0.02015 -0.00781
Re34 0.00181 0.00410 -0.00272
Re35 -0.00524 -0.00873 0.01104
Re36 -0.02268 0.01353 0.02620
Re37 0.00073 0.00089 0.00264
Re38 0.00112 0.00291 0.00358
Re39 -0.00191 -0.00231 0.00393
Re40 0.00206 0.00257 -0.00339
Re41 -0.00206 -0.00207 -0.00457
Re42 -0.00052 -0.00045 -0.00255
Re43 -0.00211 0.00177 0.00335
Re44 -0.00369 0.02797 0.01283
Re45 -0.00231 -0.00353 0.00180
Re46 0.00089 0.00256 -0.00226
Re47 -0.00267 -0.00473 -0.00262
Re48 0.00109 0.00032 -0.00297
Au1 0.00152 -0.00081 -0.00119
Au2 0.25406 0.01387 0.00738
Au3 -0.00049 0.00036 0.00043
Au4 -0.00056 0.00024 -0.00051
Au5 -0.00181 0.00033 -0.00019
Au6 -0.00568 -0.00118 0.00240
Au7 0.00038 0.00071 0.00040
Au8 -0.00134 0.00070 0.00157

Au2 moved by -0.00661 0.01346 0.00000
Co1 -0.00122 0.00019 -0.00302
Co2 -0.00116 0.00333 -0.00014
Co3 -0.00015 0.00036 0.00186
Co4 -0.00068 0.00270 -0.00340
Co5 0.00137 -0.00013 -0.00097
Co6 0.00351 0.00224 0.00169
Co7 0.00082 0.00055 0.00138
Co8 -0.00223 -0.00099 -0.00134
Re1 0.00122 -0.00111 0.00254
Re2 0.00188 0.00325 0.00569
Re3 -0.00204 -0.00411 0.00385
Re4 0.00878 0.01056 0.01297
Re5 -0.00172 -0.00094 -0.00356
Re6 -0.00129 -0.00105 -0.00367
Re7 0.01673 0.02835 0.00701
Re8 -0.02231 -0.00291 -0.00632
Re9 -0.00207 -0.00243 0.00146
Re10 0.00719 0.00953 0.01680
Re11 -0.00133 -0.00287 -0.00220
Re12 0.00044 -0.00015 -0.00257
Re13 -0.00167 0.00078 0.00235
Re14 0.00216 0.00106 0.00385
Re15 -0.00115 -0.00234 0.00330
Re16 0.00036 0.00330 -0.00529
Re17 -0.00152 -0.00270 -0.00428
Re18 0.00152 -0.00143 -0.00217
Re19 -0.00200 -0.00038 0.00354
Re20 0.00251 0.00442 0.00266
Re21 -0.02795 -0.00946 0.01265
Re22 0.00129 0.00577 -0.00145
Re23 -0.00264 -0.00235 -0.00245
Re24 -0.02509 0.01599 -0.03572
Re25 0.00005 0.00158 0.00343
Re26 0.00061 0.00401 0.00218
Re27 -0.00255 -0.00203 0.00367
Re28 0.00195 0.00557 -0.00482
Re29 0.00432 0.00353 -0.01556
Re30 -0.00194 0.00285 -0.00222
Re31 0.01589 0.02362 -0.00042
Re32 0.00156 0.00442 0.00147
Re33 -0.01698 0.04845 -0.01808
Re34 0.00203 0.00371 -0.00206
Re35 0.00162 0.00255 -0.02006
Re36 -0.02454 0.01389 0.02671
Re37 0.00028 0.00021 0.00274
Re38 0.00121 0.00346 0.00440
Re39 -0.00207 -0.00245 0.00402
Re40 0.00026 0.00330 -0.00203
Re41 -0.00430 -0.00147 -0.00574
Re42 -0.00128 0.00068 -0.00277
Re43 -0.00366 0.00383 0.00336
Re44 -0.01487 0.05881 0.02428
Re45 -0.00173 -0.00284 0.00188
Re46 -0.00026 0.00241 -0.00248
Re47 -0.00363 -0.00490 -0.00264
Re48 0.00094 -0.00002 -0.00287
Au1 0.00246 0.00083 0.00162
Au2 0.10092 -0.23039 -0.00506
Au3 -0.00048 0.00100 0.00050
Au4 -0.00091 -0.00038 -0.00069
Au5 -0.00224 -0.00048 -0.00021
Au6 -0.00286 -0.00128 0.00069
Au7 0.00082 0.00105 0.00020
Au8 -0.00220 -0.00057 0.00152

Au2 moved by 0.00661 -0.01346 0.00000
Co1 0.00114 0.00145 0.00052
Co2 0.00025 -0.00166 -0.00319
Co3 0.00048 -0.00096 0.00146
Co4 0.00032 -0.00205 0.00003
Co5 -0.00127 -0.00149 0.00353
Co6 -0.00255 -0.00396 0.00157
Co7 0.00156 -0.00079 0.00153
Co8 -0.00012 0.00121 -0.00159
Re1 0.00025 -0.00115 0.00163
Re2 0.00264 0.00238 0.00355
Re3 -0.00152 -0.00391 0.00332
Re4 -0.00483 -0.00518 -0.01937
Re5 -0.00275 -0.00466 -0.00567
Re6 -0.00030 -0.00167 -0.00303
Re7 -0.01768 -0.02404 0.00068
Re8 0.02765 0.00843 0.01447
Re9 -0.00149 -0.00334 0.00227
Re10 -0.00373 -0.00366 -0.02037
Re11 -0.00229 -0.00312 -0.00094
Re12 0.00111 0.00079 -0.00119
Re13 -0.00223 0.00250 0.00247
Re14 0.00259 0.00197 0.00377
Re15 0.00008 -0.00384 0.00506
Re16 0.00072 0.00288 -0.00299
Re17 -0.00274 -0.00273 -0.00507
Re18 0.00242 -0.00183 -0.00264
Re19 0.00205 -0.00037 0.00448
Re20 0.00331 0.00286 0.00200
Re21 0.02241 0.00319 -0.00860
Re22 0.00167 0.00153 -0.00173
Re23 -0.00315 -0.00486 -0.00227
Re24 0.02355 -0.01446 0.02639
Re25 0.00150 0.00109 0.00326
Re26 0.00160 0.00320 0.00179
Re27 -0.00141 -0.00358 0.00263
Re28 0.00162 0.00241 -0.00235
Re29 -0.00658 -0.01052 0.01159
Re30 0.00051 -0.00066 -0.00188
Re31 -0.01818 -0.02508 0.00417
Re32 0.00205 0.00142 0.00170
Re33 0.01557 -0.06072 0.02428
Re34 0.00116 0.00475 -0.00283
Re35 -0.00654 -0.00808 0.01196
Re36 0.02777 -0.01817 -0.03574
Re37 0.00021 0.00131 0.00317
Re38 0.00301 0.00196 0.00503
Re39 -0.00182 -0.00317 0.00360
Re40 0.00357 0.00234 -0.00551
Re41 -0.00037 -0.00163 -0.00175
Re42 0.00074 -0.00216 -0.00311
Re43 0.00164 -0.00393 0.00331
Re44 0.01685 -0.04668 -0.01730
Re45 -0.00127 -0.00439 0.00135
Re46 0.00545 0.00388 -0.00164
Re47 0.00002 -0.00333 -0.00307
Re48 0.00105 0.00013 -0.00392
Au1 0.00047 -0.00006 -0.00090
Au2 -0.09614 0.23037 0.00393
Au3 0.00087 -0.00012 0.00052
Au4 0.00053 -0.00051 -0.00034
Au5 -0.00070 -0.00029 -0.00050
Au6 -0.00206 0.00121 0.00016
Au7 0.00128 -0.00018 0.00050
Au8 0.00006 -0.00029 -0.00220

Au2 moved by -0.00393 -0.00635 0.01301
Co1 0.00213 0.00101 -0.00001
Co2 0.00011 0.00166 -0.00398
Co3 0.00018 -0.00089 0.00236
Co4 0.00085 -0.00189 -0.00238
Co5 -0.00219 -0.00376 0.00874
Co6 -0.00171 -0.00430 0.00154
Co7 0.00105 -0.00048 0.00201
Co8 -0.00059 0.00084 -0.00361
Re1 0.00004 -0.00173 0.00185
Re2 0.00146 0.00341 0.00514
Re3 -0.00211 -0.00432 0.00362
Re4 0.01468 0.02288 0.02881
Re5 -0.00194 -0.00258 -0.00486
Re6 -0.00069 -0.00053 -0.00249
Re7 -0.01614 -0.02364 0.00091
Re8 0.00414 0.00187 0.00402
Re9 -0.00214 -0.00419 0.00199
Re10 0.01051 0.01653 0.02946
Re11 -0.00159 -0.00285 -0.00098
Re12 0.00082 0.00033 -0.00166
Re13 -0.00190 0.00236 0.00172
Re14 0.00235 0.00188 0.00402
Re15 -0.00054 -0.00351 0.00487
Re16 -0.00015 0.00413 -0.00565
Re17 -0.00277 -0.00240 -0.00492
Re18 0.00094 -0.00215 -0.00120
Re19 -0.00210 -0.00035 0.00297
Re20 0.00263 0.00409 0.00247
Re21 -0.03518 -0.00533 0.01321
Re22 0.00020 0.00564 -0.00132
Re23 -0.00193 -0.00406 -0.00210
Re24 0.01911 -0.01202 0.01717
Re25 0.00096 0.00123 0.00711
Re26 0.00150 0.00363 0.00232
Re27 -0.00302 -0.00315 0.00396
Re28 0.00013 0.00117 -0.00198
Re29 -0.02022 -0.03494 0.05065
Re30 -0.00097 0.00026 -0.00123
Re31 -0.01470 -0.02261 0.00310
Re32 0.00221 0.00253 0.00174
Re33 0.01004 -0.03270 0.01235
Re34 0.00160 0.00460 -0.00317
Re35 -0.01485 -0.02429 0.05136
Re36 -0.01830 0.01037 0.01790
Re37 0.00079 0.00082 0.00205
Re38 0.00314 0.00210 0.00508
Re39 -0.00205 -0.00304 0.00382
Re40 0.00282 0.00252 -0.00543
Re41 -0.00117 -0.00213 -0.00390
Re42 0.00026 -0.00038 -0.00181
Re43 -0.00018 -0.00116 0.00260
Re44 0.00184 0.00351 0.00234
Re45 -0.00239 -0.00415 0.00151
Re46 0.00445 0.00323 -0.00128
Re47 -0.00241 -0.00374 -0.00251
Re48 0.00110 0.00016 -0.00303
Au1 0.00223 0.00155 0.00336
Au2 0.06762 0.10800 -0.25102
Au3 0.00020 0.00007 0.00091
Au4 0.00003 -0.00030 -0.00096
Au5 -0.00134 0.00002 -0.00063
Au6 -0.00550 -0.00058 0.00027
Au7 0.00098 0.00040 0.00089
Au8 -0.00231 0.00138 0.00193

Au2 moved by 0.00393 0.00635 -0.01301
Co1 -0.00217 0.00062 -0.00249
Co2 -0.00104 0.00003 0.00068
Co3 0.00016 0.00032 0.00099
Co4 -0.00122 0.00255 -0.00095
Co5 0.00231 0.00216 -0.00619
Co6 0.00265 0.00254 0.00171
Co7 0.00134 0.00026 0.00093
Co8 -0.00182 -0.00059 0.00067
Re1 0.00141 -0.00054 0.00228
Re2 0.00306 0.00221 0.00402
Re3 -0.00147 -0.00372 0.00355
Re4 -0.01045 -0.01686 -0.03455
Re5 -0.00254 -0.00307 -0.00434
Re6 -0.00086 -0.00212 -0.00414
Re7 0.01477 0.02767 0.00691
Re8 0.00096 0.00334 0.00400
Re9 -0.00135 -0.00156 0.00178
Re10 -0.00727 -0.01119 -0.03368
Re11 -0.00191 -0.00299 -0.00206
Re12 0.00070 0.00029 -0.00212
Re13 -0.00203 0.00093 0.00308
Re14 0.00238 0.00116 0.00358
Re15 -0.00050 -0.00261 0.00331
Re16 0.00113 0.00208 -0.00273
Re17 -0.00143 -0.00307 -0.00450
Re18 0.00287 -0.00119 -0.00348
Re19 0.00208 -0.00039 0.00505
Re20 0.00307 0.00314 0.00225
Re21 0.02896 -0.00067 -0.00904
Re22 0.00275 0.00162 -0.00184
Re23 -0.00383 -0.00321 -0.00261
Re24 -0.01992 0.01328 -0.02548
Re25 0.00063 0.00150 -0.00065
Re26 0.00072 0.00357 0.00163
Re27 -0.00087 -0.00244 0.00219
Re28 0.00336 0.00672 -0.00503
Re29 0.01669 0.02537 -0.05044
Re30 -0.00052 0.00186 -0.00272
Re31 0.01284 0.02146 0.00047
Re32 0.00134 0.00332 0.00138
Re33 -0.01249 0.02373 -0.00743
Re34 0.00154 0.00378 -0.00173
Re35 0.01084 0.02071 -0.06399
Re36 0.02081 -0.01428 -0.02587
Re37 -0.00027 0.00069 0.00385
Re38 0.00105 0.00333 0.00426
Re39 -0.00186 -0.00256 0.00380
Re40 0.00111 0.00302 -0.00222
Re41 -0.00365 -0.00088 -0.00371
Re42 -0.00074 -0.00113 -0.00405
Re43 -0.00179 0.00097 0.00410
Re44 0.00156 0.00469 0.00317
Re45 -0.00052 -0.00314 0.00167
Re46 0.00078 0.00305 -0.00281
Re47 -0.00131 -0.00450 -0.00319
Re48 0.00089 -0.00006 -0.00376
Au1 0.00067 -0.00081 -0.00266
Au2 -0.06181 -0.10668 0.25129
Au3 0.00020 0.00081 0.00011
Au4 -0.00041 -0.00057 -0.00005
Au5 -0.00159 -0.00078 -0.00007
Au6 0.00069 0.00054 0.00058
Au7 0.00112 0.00047 -0.00017
Au8 0.00016 -0.00218 -0.00258

Au3 moved by 0.01500 0.00000 0.00000
Co1 0.00243 0.00147 0.00010
Co2 -0.00060 -0.00054 -0.00332
Co3 0.00010 0.00119 0.00331
Co4 -0.00024 -0.00099 -0.00008
Co5 0.00100 -0.00077 0.00150
Co6 0.00111 -0.00102 0.00170
Co7 0.00128 0.00123 -0.00023
Co8 -0.00072 -0.00022 -0.00168
Re1 0.00347 -0.00083 0.00201
Re2 0.00735 -0.02229 -0.00570
Re3 0.05215 0.00541 -0.01844
Re4 0.00353 0.00283 -0.00301
Re5 -0.00156 -0.00407 -0.00477
Re6 0.02495 -0.01824 0.02965
Re7 -0.00142 0.00168 0.00397
Re8 0.00303 0.00289 0.00503
Re9 -0.00085 -0.00279 0.00140
Re10 0.00186 0.00333 -0.00258
Re11 -0.00125 -0.00441 -0.00227
Re12 0.00247 0.00048 -0.00160
Re13 0.01777 0.03422 -0.00119
Re14 0.05795 0.01041 0.02359
Re15 0.00454 -0.02824 0.01417
Re16 0.00379 0.00823 0.00986
Re17 0.00088 0.00293 -0.01934
Re18 0.02887 -0.01669 -0.03366
Re19 0.00106 -0.00114 0.00401
Re20 0.00343 0.00373 0.00262
Re21 -0.00251 -0.00331 0.00166
Re22 0.00397 0.00993 0.00847
Re23 0.00011 0.00319 -0.01258
Re24 0.00052 -0.00040 -0.00426
Re25 0.00102 0.00032 0.00305
Re26 0.00219 0.00334 0.00189
Re27 -0.00172 -0.00284 0.00322
Re28 0.00239 0.00082 -0.00375
Re29 0.00001 -0.00293 -0.00203
Re30 -0.00105 0.00063 -0.00270
Re31 -0.00106 -0.00056 0.00159
Re32 0.00193 0.00296 0.00174
Re33 -0.00179 -0.00446 0.00279
Re34 0.00318 0.00172 0.00028
Re35 -0.00200 -0.00273 -0.00263
Re36 0.00128 -0.00168 -0.00419
Re37 0.02173 0.03621 0.00677
Re38 0.00279 0.00242 0.00497
Re39 -0.00107 -0.00290 0.00387
Re40 0.00201 0.00300 -0.00403
Re41 -0.00254 -0.00125 -0.00374
Re42 -0.00050 -0.00084 -0.00265
Re43 -0.00121 0.00026 0.00367
Re44 0.00173 0.00406 0.00249
Re45 -0.00111 -0.00352 0.00134
Re46 0.00398 0.00393 -0.00344
Re47 -0.00067 -0.00333 -0.00144
Re48 0.00204 -0.00012 -0.00341
Au1 0.00272 -0.00026 0.00041
Au2 0.00314 -0.00038 -0.00042
Au3 -0.25483 -0.01993 0.00034
Au4 -0.00103 -0.00134 -0.00055
Au5 -0.00234 -0.00133 -0.00037
Au6 -0.00208 -0.00066 0.00048
Au7 0.00203 0.00348 0.00047
Au8 0.00234 0.00073 -0.00235

Au3 moved by -0.01500 0.00000 0.00000
Co1 -0.00260 0.00015 -0.00267
Co2 -0.00035 0.00228 0.00005
Co3 0.00022 -0.00178 0.00004
Co4 -0.00008 0.00156 -0.00324
Co5 -0.00088 -0.00088 0.00105
Co6 -0.00015 -0.00070 0.00158
Co7 0.00111 -0.00147 0.00318
Co8 -0.00165 0.00047 -0.00125
Re1 -0.00199 -0.00142 0.00201
Re2 -0.00304 0.02819 0.01494
Re3 -0.05991 -0.01363 0.02714
Re4 0.00039 0.00278 -0.00328
Re5 -0.00293 -0.00150 -0.00447
Re6 -0.02794 0.01653 -0.03769
Re7 -0.00030 0.00173 0.00376
Re8 0.00198 0.00267 0.00315
Re9 -0.00264 -0.00299 0.00238
Re10 0.00162 0.00246 -0.00112
Re11 -0.00237 -0.00144 -0.00080
Re12 -0.00100 0.00017 -0.00212
Re13 -0.02214 -0.03201 0.00602
Re14 -0.04919 -0.00728 -0.01454
Re15 -0.00543 0.02182 -0.00582
Re16 -0.00267 -0.00211 -0.01824
Re17 -0.00515 -0.00828 0.00993
Re18 -0.02366 0.01247 0.02760
Re19 -0.00099 0.00039 0.00410
Re20 0.00232 0.00353 0.00212
Re21 -0.00277 -0.00304 0.00244
Re22 -0.00113 -0.00267 -0.01163
Re23 -0.00574 -0.01040 0.00790
Re24 -0.00058 0.00120 -0.00385
Re25 0.00055 0.00234 0.00359
Re26 -0.00011 0.00386 0.00210
Re27 -0.00220 -0.00281 0.00303
Re28 0.00119 0.00709 -0.00342
Re29 -0.00220 -0.00427 -0.00195
Re30 -0.00042 0.00162 -0.00141
Re31 -0.00046 -0.00008 0.00216
Re32 0.00164 0.00298 0.00138
Re33 -0.00136 -0.00392 0.00207
Re34 0.00004 0.00659 -0.00503
Re35 -0.00299 -0.00283 -0.00548
Re36 0.00041 -0.00177 -0.00357
Re37 -0.02079 -0.03353 -0.00084
Re38 0.00141 0.00303 0.00440
Re39 -0.00273 -0.00269 0.00379
Re40 0.00190 0.00266 -0.00361
Re41 -0.00224 -0.00185 -0.00389
Re42 -0.00001 -0.00070 -0.00326
Re43 -0.00080 -0.00037 0.00315
Re44 0.00199 0.00418 0.00322
Re45 -0.00185 -0.00382 0.00183
Re46 0.00130 0.00235 -0.00066
Re47 -0.00300 -0.00489 -0.00426
Re48 0.00001 0.00022 -0.00336
Au1 0.00020 0.00103 0.00031
Au2 0.00177 0.00044 -0.00042
Au3 0.25545 0.02086 0.00012
Au4 0.00064 0.00045 -0.00047
Au5 -0.00057 0.00057 -0.00034
Au6 -0.00283 0.00059 0.00036
Au7 0.00006 -0.00263 0.00023
Au8 -0.00433 -0.00156 0.00155

Au3 moved by -0.00661 0.01346 0.00000
Co1 -0.00087 -0.00063 -0.00109
Co2 -0.00170 -0.00007 -0.00005
Co3 0.00127 -0.00014 0.00332
Co4 -0.00130 -0.00050 -0.00310
Co5 -0.00005 -0.00010 0.00116
Co6 -0.00005 -0.00035 0.00158
Co7 0.00240 0.00050 0.00002
Co8 -0.00172 0.00034 -0.00128
Re1 -0.00048 -0.00136 0.00201
Re2 -0.01599 0.06112 0.02774
Re3 -0.02548 -0.01127 0.01394
Re4 -0.00109 0.00232 -0.00340
Re5 -0.00272 -0.00262 -0.00443
Re6 -0.02709 0.01564 -0.03684
Re7 -0.00078 0.00111 0.00393
Re8 0.00195 0.00380 0.00420
Re9 -0.00179 -0.00238 0.00112
Re10 -0.00026 0.00293 -0.00026
Re11 -0.00120 -0.00276 -0.00121
Re12 0.00025 0.00072 -0.00179
Re13 0.01835 0.03287 -0.00030
Re14 -0.01978 -0.00485 -0.00546
Re15 -0.01849 0.05259 -0.01721
Re16 0.00454 0.00862 0.00976
Re17 0.00136 0.00206 -0.01902
Re18 -0.02177 0.01380 0.02733
Re19 -0.00118 -0.00006 0.00454
Re20 0.00292 0.00363 0.00279
Re21 -0.00320 -0.00253 0.00203
Re22 0.00594 0.00888 0.00735
Re23 0.00192 0.00186 -0.01271
Re24 -0.00082 0.00127 -0.00433
Re25 0.00015 0.00403 0.00414
Re26 0.00083 0.00400 0.00190
Re27 -0.00245 -0.00185 0.00320
Re28 0.00106 0.00619 -0.00362
Re29 -0.00343 -0.00454 -0.00188
Re30 -0.00063 0.00118 -0.00152
Re31 -0.00084 -0.00088 0.00226
Re32 0.00174 0.00284 0.00116
Re33 -0.00154 -0.00397 0.00239
Re34 0.00125 0.00483 -0.00354
Re35 -0.00499 -0.00256 -0.00722
Re36 0.00042 -0.00024 -0.00369
Re37 0.02267 0.03421 0.00732
Re38 0.00169 0.00375 0.00475
Re39 -0.00274 -0.00216 0.00354
Re40 0.00214 0.00280 -0.00429
Re41 -0.00217 -0.00132 -0.00354
Re42 -0.00013 -0.00098 -0.00336
Re43 -0.00060 -0.00027 0.00337
Re44 0.00195 0.00453 0.00326
Re45 -0.00168 -0.00384 0.00185
Re46 0.00299 0.00472 -0.00367
Re47 -0.00160 -0.00279 -0.00141
Re48 0.00007 0.00026 -0.00300
Au1 0.00043 0.00128 0.00013
Au2 0.00222 0.00081 -0.00050
Au3 0.09433 -0.24128 0.00218
Au4 -0.00062 0.00281 0.00125
Au5 -0.00208 0.00303 -0.00204
Au6 -0.00323 0.00000 0.00023
Au7 0.00328 0.00257 0.00026
Au8 -0.00153 -0.00160 -0.00026

Au3 moved by 0.00661 -0.01346 0.00000
Co1 0.00079 0.00224 -0.00145
Co2 0.00073 0.00180 -0.00323
Co3 -0.00093 -0.00047 0.00004
Co4 0.00099 0.00108 -0.00022
Co5 0.00016 -0.00155 0.00138
Co6 0.00100 -0.00138 0.00172
Co7 -0.00003 -0.00072 0.00293
Co8 -0.00066 -0.00009 -0.00165
Re1 0.00195 -0.00089 0.00203
Re2 0.01875 -0.05159 -0.01686
Re3 0.02165 0.00332 -0.00679
Re4 0.00494 0.00328 -0.00290
Re5 -0.00177 -0.00302 -0.00482
Re6 0.02402 -0.01759 0.02886
Re7 -0.00093 0.00230 0.00380
Re8 0.00308 0.00174 0.00402
Re9 -0.00175 -0.00339 0.00265
Re10 0.00367 0.00290 -0.00345
Re11 -0.00236 -0.00314 -0.00185
Re12 0.00130 -0.00006 -0.00198
Re13 -0.02305 -0.03039 0.00513
Re14 0.02483 0.00782 0.01307
Re15 0.01926 -0.06270 0.02711
Re16 -0.00356 -0.00244 -0.01813
Re17 -0.00553 -0.00752 0.00965
Re18 0.02712 -0.01792 -0.03338
Re19 0.00124 -0.00069 0.00357
Re20 0.00286 0.00362 0.00192
Re21 -0.00211 -0.00379 0.00211
Re22 -0.00297 -0.00166 -0.01047
Re23 -0.00768 -0.00897 0.00802
Re24 0.00080 -0.00057 -0.00376
Re25 0.00142 -0.00139 0.00250
Re26 0.00140 0.00321 0.00202
Re27 -0.00155 -0.00367 0.00312
Re28 0.00252 0.00182 -0.00356
Re29 0.00132 -0.00264 -0.00208
Re30 -0.00085 0.00107 -0.00259
Re31 -0.00069 0.00023 0.00150
Re32 0.00180 0.00309 0.00196
Re33 -0.00160 -0.00444 0.00247
Re34 0.00192 0.00353 -0.00126
Re35 0.00007 -0.00304 -0.00085
Re36 0.00125 -0.00311 -0.00402
Re37 -0.02138 -0.03184 -0.00136
Re38 0.00259 0.00161 0.00470
Re39 -0.00118 -0.00342 0.00404
Re40 0.00180 0.00284 -0.00336
Re41 -0.00263 -0.00177 -0.00409
Re42 -0.00036 -0.00053 -0.00254
Re43 -0.00140 0.00016 0.00345
Re44 0.00176 0.00373 0.00244
Re45 -0.00126 -0.00350 0.00134
Re46 0.00231 0.00156 -0.00043
Re47 -0.00207 -0.00543 -0.00429
Re48 0.00189 -0.00017 -0.00378
Au1 0.00250 -0.00050 0.00058
Au2 0.00268 -0.00075 -0.00035
Au3 -0.09406 0.24230 -0.00211
Au4 0.00026 -0.00381 -0.00235
Au5 -0.00086 -0.00368 0.00126
Au6 -0.00167 -0.00007 0.00060
Au7 -0.00116 -0.00169 0.00044
Au8 -0.00057 0.00073 -0.00046

Au3 moved by -0.00393 -0.00635 0.01301
Co1 0.00061 0.00181 -0.00378
Co2 -0.00123 0.00278 -0.00038
Co3 0.00125 0.00197 0.00552
Co4 0.00177 0.00047 -0.00048
Co5 -0.00037 -0.00131 0.00159
Co6 0.00037 -0.00111 0.00226
Co7 -0.00122 -0.00412 0.00853
Co8 -0.00115 0.00010 -0.00129
Re1 -0.00014 -0.00099 0.00163
Re2 0.00243 0.00428 0.00399
Re3 -0.03279 -0.00684 0.01404
Re4 0.00420 0.00267 -0.00245
Re5 -0.00149 -0.00279 -0.00395
Re6 0.01954 -0.01444 0.01808
Re7 -0.00075 0.00212 0.00307
Re8 0.00305 0.00196 0.00463
Re9 -0.00173 -0.00340 0.00259
Re10 0.00275 0.00305 -0.00278
Re11 -0.00244 -0.00257 -0.00180
Re12 0.00001 -0.00030 -0.00097
Re13 -0.02202 -0.03000 0.00493
Re14 0.00163 0.00188 0.00361
Re15 0.01252 -0.03478 0.01487
Re16 0.00637 0.01131 0.01712
Re17 -0.01396 -0.02116 0.04516
Re18 -0.01917 0.00952 0.01721
Re19 0.00044 0.00001 0.00690
Re20 0.00257 0.00427 0.00219
Re21 -0.00286 -0.00379 0.00248
Re22 0.00897 0.01657 0.02108
Re23 -0.01865 -0.02918 0.04165
Re24 -0.00033 -0.00006 -0.00298
Re25 0.00087 0.00008 0.00260
Re26 0.00052 0.00452 0.00235
Re27 -0.00283 -0.00373 0.00298
Re28 0.00114 0.00579 -0.00266
Re29 -0.00193 -0.00300 -0.00154
Re30 -0.00079 0.00143 -0.00194
Re31 -0.00072 0.00029 0.00118
Re32 0.00193 0.00284 0.00186
Re33 -0.00117 -0.00446 0.00248
Re34 0.00174 0.00498 -0.00335
Re35 -0.00125 -0.00361 -0.00339
Re36 0.00132 -0.00183 -0.00248
Re37 -0.01906 -0.02926 -0.00101
Re38 0.00269 0.00241 0.00409
Re39 -0.00141 -0.00353 0.00355
Re40 0.00204 0.00310 -0.00312
Re41 -0.00262 -0.00197 -0.00335
Re42 -0.00021 -0.00064 -0.00257
Re43 -0.00138 0.00005 0.00266
Re44 0.00169 0.00411 0.00278
Re45 -0.00181 -0.00366 0.00157
Re46 0.00074 0.00020 0.00015
Re47 -0.00153 -0.00318 -0.00352
Re48 0.00099 0.00030 -0.00309
Au1 0.00127 0.00026 0.00030
Au2 0.00230 -0.00012 0.00004
Au3 0.07623 0.12693 -0.21633
Au4 0.00036 0.00013 -0.00211
Au5 -0.00058 -0.00332 -0.00048
Au6 -0.00226 0.00008 -0.00005
Au7 -0.00050 -0.00194 0.00036
Au8 -0.00393 -0.00117 -0.00026

Au3 moved by 0.00393 0.00635 -0.01301
Co1 -0.00076 -0.00018 0.00123
Co2 0.00024 -0.00101 -0.00288
Co3 -0.00095 -0.00261 -0.00221
Co4 -0.00203 0.00012 -0.00284
Co5 0.00048 -0.00030 0.00098
Co6 0.00059 -0.00061 0.00104
Co7 0.00360 0.00389 -0.00558
Co8 -0.00121 0.00014 -0.00164
Re1 0.00159 -0.00128 0.00242
Re2 0.00183 0.00129 0.00519
Re3 0.02830 -0.00097 -0.00667
Re4 -0.00033 0.00293 -0.00382
Re5 -0.00298 -0.00286 -0.00529
Re6 -0.02179 0.01218 -0.02511
Re7 -0.00098 0.00131 0.00465
Re8 0.00192 0.00359 0.00348
Re9 -0.00178 -0.00230 0.00101
Re10 0.00080 0.00271 -0.00101
Re11 -0.00110 -0.00339 -0.00132
Re12 0.00141 0.00085 -0.00263
Re13 0.01773 0.03277 -0.00032
Re14 0.00320 0.00086 0.00397
Re15 -0.01281 0.02786 -0.00632
Re16 -0.00554 -0.00547 -0.02599
Re17 0.01075 0.01738 -0.05883
Re18 0.02377 -0.01321 -0.02225
Re19 -0.00034 -0.00069 0.00098
Re20 0.00321 0.00294 0.00246
Re21 -0.00236 -0.00249 0.00148
Re22 -0.00579 -0.00889 -0.02367
Re23 0.01159 0.01992 -0.04272
Re24 0.00024 0.00068 -0.00496
Re25 0.00072 0.00252 0.00399
Re26 0.00162 0.00269 0.00162
Re27 -0.00111 -0.00189 0.00331
Re28 0.00245 0.00216 -0.00449
Re29 -0.00030 -0.00421 -0.00244
Re30 -0.00069 0.00081 -0.00219
Re31 -0.00079 -0.00094 0.00257
Re32 0.00159 0.00308 0.00124
Re33 -0.00197 -0.00392 0.00238
Re34 0.00132 0.00344 -0.00153
Re35 -0.00383 -0.00190 -0.00479
Re36 0.00041 -0.00157 -0.00521
Re37 0.01988 0.03128 0.00704
Re38 0.00156 0.00298 0.00533
Re39 -0.00250 -0.00206 0.00406
Re40 0.00184 0.00248 -0.00450
Re41 -0.00209 -0.00099 -0.00420
Re42 -0.00030 -0.00090 -0.00336
Re43 -0.00064 -0.00020 0.00411
Re44 0.00203 0.00412 0.00293
Re45 -0.00113 -0.00368 0.00161
Re46 0.00447 0.00598 -0.00409
Re47 -0.00215 -0.00505 -0.00221
Re48 0.00105 -0.00015 -0.00362
Au1 0.00169 0.00052 0.00045
Au2 0.00260 0.00018 -0.00088
Au3 -0.07499 -0.12456 0.21846
Au4 -0.00075 -0.00102 0.00109
Au5 -0.00238 0.00264 -0.00024
Au6 -0.00264 -0.00013 0.00090
Au7 0.00259 0.00277 0.00033
Au8 0.00192 0.00032 -0.00048

Au7 moved by 0.01500 0.00000 0.00000
Co1 -0.00072 -0.00022 -0.00141
Co2 0.00004 0.00044 -0.00135
Co3 0.00012 0.00078 0.00034
Co4 0.00031 -0.00014 -0.00198
Co5 0.00082 -0.00049 0.00110
Co6 0.00122 -0.00107 0.00161
Co7 0.00089 0.00114 0.00329
Co8 -0.00180 -0.00115 0.00014
Re1 0.00128 -0.00308 0.00227
Re2 0.00295 0.00293 0.00454
Re3 -0.00115 -0.00421 0.00334
Re4 0.00215 0.00111 -0.00311
Re5 -0.00094 -0.00297 -0.00442
Re6 -0.00057 -0.00114 -0.00381
Re7 -0.00093 0.00131 0.00389
Re8 0.00281 0.00307 0.00410
Re9 -0.00189 -0.00313 0.00194
Re10 0.00293 0.00110 -0.00043
Re11 -0.00130 -0.00276 -0.00064
Re12 0.00090 -0.00025 -0.00164
Re13 0.01575 0.03331 0.00495
Re14 0.00283 0.00142 0.00415
Re15 0.00059 -0.00295 0.00438
Re16 0.00074 0.00352 -0.00459
Re17 -0.00235 -0.00276 -0.00434
Re18 0.00164 -0.00171 -0.00191
Re19 -0.00031 -0.00004 0.00403
Re20 0.00293 0.00354 0.00190
Re21 -0.00251 -0.00328 0.00178
Re22 0.00275 0.00470 -0.00322
Re23 -0.00169 -0.00287 -0.00064
Re24 0.00106 0.00050 -0.00422
Re25 0.00455 0.00153 0.00392
Re26 0.00534 -0.01911 -0.00761
Re27 0.05326 0.00479 -0.01810
Re28 0.00315 0.00429 -0.00378
Re29 -0.00034 -0.00701 -0.00137
Re30 0.02281 -0.01279 0.02738
Re31 -0.00125 -0.00070 0.00230
Re32 0.00200 0.00293 0.00202
Re33 -0.00048 -0.00453 0.00244
Re34 0.00152 0.00445 -0.00283
Re35 -0.00220 -0.00416 -0.00610
Re36 0.00158 -0.00182 -0.00412
Re37 0.02011 0.03354 -0.00099
Re38 0.06423 0.01216 0.02923
Re39 0.00280 -0.02723 0.01384
Re40 0.00535 0.00829 0.01026
Re41 0.00049 0.00390 -0.01636
Re42 0.02759 -0.01865 -0.03699
Re43 -0.00027 -0.00121 0.00321
Re44 0.00257 0.00444 0.00323
Re45 -0.00171 -0.00338 0.00109
Re46 0.00606 0.00972 0.00780
Re47 0.00133 0.00268 -0.01230
Re48 0.00139 -0.00025 -0.00363
Au1 0.00271 -0.00022 0.00011
Au2 0.00312 0.00011 -0.00027
Au3 0.00118 0.00340 0.00046
Au4 0.00320 0.00067 -0.00237
Au5 0.00161 0.00056 0.00128
Au6 -0.00219 -0.00115 -0.00145
Au7 -0.25604 -0.01860 0.00004
Au8 -0.00203 -0.00131 -0.00036

Au7 moved by -0.01500 0.00000 0.00000
Co1 0.00063 0.00185 -0.00111
Co2 -0.00099 0.00128 -0.00193
Co3 0.00022 -0.00137 0.00303
Co4 -0.00066 0.00074 -0.00136
Co5 -0.00072 -0.00114 0.00144
Co6 -0.00026 -0.00066 0.00168
Co7 0.00146 -0.00139 -0.00034
Co8 -0.00057 0.00139 -0.00306
Re1 0.00018 0.00085 0.00178
Re2 0.00143 0.00272 0.00472
Re3 -0.00243 -0.00384 0.00378
Re4 0.00182 0.00444 -0.00317
Re5 -0.00354 -0.00269 -0.00483
Re6 -0.00100 -0.00152 -0.00288
Re7 -0.00077 0.00210 0.00384
Re8 0.00223 0.00248 0.00406
Re9 -0.00163 -0.00263 0.00183
Re10 0.00067 0.00461 -0.00327
Re11 -0.00223 -0.00316 -0.00241
Re12 0.00063 0.00085 -0.00210
Re13 -0.01929 -0.02904 -0.00009
Re14 0.00189 0.00162 0.00342
Re15 -0.00153 -0.00323 0.00401
Re16 0.00033 0.00271 -0.00379
Re17 -0.00190 -0.00273 -0.00509
Re18 0.00226 -0.00159 -0.00291
Re19 0.00038 -0.00070 0.00410
Re20 0.00284 0.00371 0.00281
Re21 -0.00280 -0.00306 0.00231
Re22 0.00018 0.00259 0.00005
Re23 -0.00404 -0.00435 -0.00408
Re24 -0.00105 0.00024 -0.00384
Re25 -0.00300 0.00113 0.00270
Re26 -0.00331 0.02648 0.01156
Re27 -0.06141 -0.01052 0.02585
Re28 0.00041 0.00372 -0.00341
Re29 -0.00190 -0.00008 -0.00260
Re30 -0.02555 0.01598 -0.03269
Re31 -0.00029 0.00006 0.00145
Re32 0.00153 0.00300 0.00109
Re33 -0.00264 -0.00387 0.00246
Re34 0.00159 0.00394 -0.00198
Re35 -0.00290 -0.00132 -0.00202
Re36 0.00008 -0.00156 -0.00360
Re37 -0.02005 -0.03315 0.00694
Re38 -0.05565 -0.00651 -0.01818
Re39 -0.00649 0.02137 -0.00620
Re40 -0.00145 -0.00278 -0.01791
Re41 -0.00529 -0.00691 0.00880
Re42 -0.02670 0.01614 0.02974
Re43 -0.00172 0.00110 0.00358
Re44 0.00111 0.00380 0.00250
Re45 -0.00122 -0.00397 0.00209
Re46 -0.00089 -0.00346 -0.01181
Re47 -0.00492 -0.01087 0.00663
Re48 0.00063 0.00040 -0.00317
Au1 0.00023 0.00100 0.00059
Au2 0.00179 -0.00004 -0.00059
Au3 -0.00079 -0.00251 0.00054
Au4 -0.00347 -0.00153 0.00128
Au5 -0.00465 -0.00138 -0.00205
Au6 -0.00274 0.00111 0.00233
Au7 0.25802 0.01969 -0.00018
Au8 -0.00009 0.00044 -0.00036

Au7 moved by -0.00661 0.01346 0.00000
Co1 -0.00064 0.00325 -0.00258
Co2 -0.00103 0.00114 -0.00184
Co3 0.00155 0.00009 -0.00039
Co4 -0.00074 0.00057 -0.00138
Co5 -0.00028 -0.00003 0.00159
Co6 -0.00011 -0.00051 0.00147
Co7 0.00230 0.00049 0.00281
Co8 -0.00208 -0.00095 -0.00313
Re1 -0.00087 0.00264 0.00136
Re2 0.00171 0.00319 0.00494
Re3 -0.00223 -0.00333 0.00361
Re4 0.00201 0.00323 -0.00328
Re5 -0.00439 -0.00308 -0.00458
Re6 -0.00109 -0.00150 -0.00286
Re7 -0.00128 0.00145 0.00386
Re8 0.00235 0.00242 0.00398
Re9 -0.00186 -0.00277 0.00187
Re10 0.00180 0.00300 -0.00270
Re11 -0.00424 -0.00282 -0.00272
Re12 0.00026 0.00108 -0.00198
Re13 0.01871 0.03485 0.00551
Re14 0.00221 0.00218 0.00372
Re15 -0.00055 -0.00289 0.00381
Re16 0.00069 0.00311 -0.00441
Re17 -0.00177 -0.00254 -0.00427
Re18 0.00198 -0.00203 -0.00286
Re19 0.00039 -0.00041 0.00404
Re20 0.00276 0.00380 0.00251
Re21 -0.00267 -0.00318 0.00253
Re22 0.00124 0.00498 -0.00299
Re23 -0.00252 -0.00173 -0.00089
Re24 -0.00051 0.00059 -0.00383
Re25 -0.00087 0.00123 0.00276
Re26 -0.01653 0.05704 0.02362
Re27 -0.02647 -0.00849 0.01357
Re28 -0.00034 0.00342 -0.00351
Re29 -0.00181 -0.00143 -0.00243
Re30 -0.02602 0.01704 -0.03336
Re31 -0.00074 -0.00063 0.00145
Re32 0.00125 0.00374 0.00173
Re33 -0.00188 -0.00415 0.00209
Re34 0.00037 0.00384 -0.00119
Re35 -0.00231 -0.00244 -0.00331
Re36 0.00065 -0.00181 -0.00406
Re37 0.02123 0.03210 -0.00062
Re38 -0.02314 -0.00409 -0.00587
Re39 -0.01732 0.04893 -0.01673
Re40 0.00500 0.00757 0.00900
Re41 0.00105 0.00418 -0.01820
Re42 -0.02722 0.01685 0.03003
Re43 -0.00215 0.00047 0.00323
Re44 0.00204 0.00404 0.00328
Re45 -0.00118 -0.00308 0.00106
Re46 0.00749 0.00929 0.00860
Re47 0.00260 0.00165 -0.01280
Re48 0.00084 0.00095 -0.00305
Au1 0.00043 0.00117 0.00046
Au2 0.00191 0.00049 -0.00036
Au3 0.00250 0.00262 0.00061
Au4 -0.00064 -0.00158 -0.00049
Au5 -0.00197 -0.00142 -0.00053
Au6 -0.00360 -0.00016 0.00251
Au7 0.09710 -0.23448 0.00010
Au8 -0.00140 0.00288 0.00150

Au7 moved by 0.00661 -0.01346 0.00000
Co1 0.00052 -0.00154 0.00001
Co2 0.00009 0.00058 -0.00144
Co3 -0.00122 -0.00067 0.00374
Co4 0.00039 0.00002 -0.00196
Co5 0.00037 -0.00160 0.00095
Co6 0.00107 -0.00122 0.00181
Co7 0.00008 -0.00075 0.00014
Co8 -0.00029 0.00121 0.00022
Re1 0.00234 -0.00483 0.00266
Re2 0.00282 0.00245 0.00425
Re3 -0.00139 -0.00458 0.00360
Re4 0.00194 0.00238 -0.00302
Re5 -0.00003 -0.00254 -0.00467
Re6 -0.00048 -0.00119 -0.00383
Re7 -0.00043 0.00195 0.00388
Re8 0.00265 0.00312 0.00420
Re9 -0.00166 -0.00304 0.00189
Re10 0.00172 0.00276 -0.00101
Re11 0.00079 -0.00313 -0.00034
Re12 0.00123 -0.00041 -0.00176
Re13 -0.02181 -0.03060 -0.00070
Re14 0.00260 0.00076 0.00393
Re15 -0.00053 -0.00327 0.00451
Re16 0.00041 0.00314 -0.00396
Re17 -0.00250 -0.00294 -0.00516
Re18 0.00193 -0.00125 -0.00197
Re19 -0.00033 -0.00034 0.00410
Re20 0.00302 0.00347 0.00219
Re21 -0.00262 -0.00315 0.00156
Re22 0.00168 0.00232 -0.00019
Re23 -0.00321 -0.00550 -0.00381
Re24 0.00041 0.00013 -0.00429
Re25 0.00243 0.00144 0.00389
Re26 0.01707 -0.04612 -0.01831
Re27 0.02224 0.00293 -0.00728
Re28 0.00383 0.00456 -0.00365
Re29 -0.00041 -0.00574 -0.00157
Re30 0.02316 -0.01400 0.02802
Re31 -0.00079 0.00001 0.00230
Re32 0.00231 0.00218 0.00140
Re33 -0.00127 -0.00423 0.00276
Re34 0.00268 0.00460 -0.00361
Re35 -0.00273 -0.00308 -0.00481
Re36 0.00109 -0.00157 -0.00367
Re37 -0.02150 -0.03142 0.00656
Re38 0.02768 0.00948 0.01529
Re39 0.01507 -0.05829 0.02591
Re40 -0.00116 -0.00197 -0.01658
Re41 -0.00572 -0.00722 0.01053
Re42 0.02819 -0.01914 -0.03730
Re43 0.00015 -0.00058 0.00357
Re44 0.00169 0.00421 0.00243
Re45 -0.00176 -0.00424 0.00213
Re46 -0.00218 -0.00312 -0.01267
Re47 -0.00629 -0.00975 0.00715
Re48 0.00121 -0.00089 -0.00370
Au1 0.00250 -0.00040 0.00025
Au2 0.00300 -0.00043 -0.00048
Au3 -0.00212 -0.00173 0.00039
Au4 0.00025 0.00071 -0.00053
Au5 -0.00097 0.00063 -0.00018
Au6 -0.00135 0.00010 -0.00162
Au7 -0.09519 0.23520 0.00012
Au8 -0.00068 -0.00387 -0.00229

Au7 moved by -0.00393 -0.00635 0.01301
Co1 0.00054 -0.00136 -0.00210
Co2 -0.00027 0.00090 -0.00158
Co3 -0.00265 -0.00359 0.00898
Co4 -0.00011 0.00042 -0.00149
Co5 -0.00001 -0.00141 0.00144
Co6 0.00059 -0.00088 0.00241
Co7 0.00245 0.00190 0.00530
Co8 0.00094 0.00034 -0.00018
Re1 0.00091 -0.00120 0.00148
Re2 0.00177 0.00318 0.00391
Re3 -0.00253 -0.00396 0.00347
Re4 0.00113 0.00406 -0.00262
Re5 -0.00295 -0.00246 -0.00401
Re6 -0.00075 -0.00138 -0.00315
Re7 -0.00078 0.00210 0.00292
Re8 0.00283 0.00274 0.00417
Re9 -0.00146 -0.00310 0.00195
Re10 0.00157 0.00386 -0.00270
Re11 -0.00058 -0.00339 -0.00192
Re12 0.00104 0.00035 -0.00148
Re13 -0.01940 -0.02797 -0.00005
Re14 0.00323 0.00143 0.00360
Re15 -0.00101 -0.00431 0.00417
Re16 0.00061 0.00318 -0.00338
Re17 -0.00232 -0.00323 -0.00462
Re18 0.00220 -0.00145 -0.00237
Re19 -0.00006 -0.00045 0.00341
Re20 0.00279 0.00395 0.00252
Re21 -0.00318 -0.00313 0.00201
Re22 0.00012 0.00082 0.00029
Re23 -0.00253 -0.00350 -0.00349
Re24 -0.00028 0.00081 -0.00309
Re25 -0.00081 0.00099 0.00254
Re26 0.00209 0.00222 0.00113
Re27 -0.03297 -0.00459 0.01441
Re28 0.00337 0.00388 -0.00270
Re29 -0.00008 -0.00466 -0.00129
Re30 0.01910 -0.01139 0.01676
Re31 -0.00021 -0.00012 0.00148
Re32 0.00222 0.00300 0.00105
Re33 -0.00201 -0.00470 0.00295
Re34 0.00188 0.00480 -0.00325
Re35 -0.00341 -0.00239 -0.00409
Re36 0.00040 -0.00193 -0.00284
Re37 -0.02002 -0.03138 0.00665
Re38 0.00353 0.00343 0.00356
Re39 0.00878 -0.03145 0.01391
Re40 0.00752 0.01175 0.01930
Re41 -0.01272 -0.02020 0.04114
Re42 -0.02193 0.01323 0.01968
Re43 -0.00066 0.00001 0.00667
Re44 0.00143 0.00459 0.00273
Re45 -0.00214 -0.00426 0.00224
Re46 0.01078 0.01572 0.02049
Re47 -0.01763 -0.02924 0.03925
Re48 0.00048 -0.00043 -0.00261
Au1 0.00151 0.00032 0.00024
Au2 0.00237 -0.00038 -0.00008
Au3 -0.00127 -0.00203 0.00050
Au4 -0.00320 -0.00114 -0.00043
Au5 -0.00115 0.00036 -0.00188
Au6 -0.00373 0.00158 0.00260
Au7 0.07709 0.12097 -0.21180
Au8 -0.00043 0.00021 -0.00212

Au7 moved by 0.00393 0.00635 -0.01301
Co1 -0.00067 0.00305 -0.00043
Co2 -0.00068 0.00082 -0.00170
Co3 0.00298 0.00300 -0.00563
Co4 -0.00023 0.00018 -0.00185
Co5 0.00014 -0.00021 0.00112
Co6 0.00037 -0.00084 0.00089
Co7 -0.00011 -0.00219 -0.00241
Co8 -0.00325 -0.00010 -0.00273
Re1 0.00060 -0.00110 0.00257
Re2 0.00267 0.00247 0.00533
Re3 -0.00103 -0.00405 0.00370
Re4 0.00285 0.00149 -0.00364
Re5 -0.00154 -0.00317 -0.00523
Re6 -0.00081 -0.00130 -0.00356
Re7 -0.00091 0.00131 0.00480
Re8 0.00217 0.00279 0.00401
Re9 -0.00205 -0.00268 0.00182
Re10 0.00190 0.00194 -0.00106
Re11 -0.00301 -0.00254 -0.00120
Re12 0.00051 0.00033 -0.00222
Re13 0.01581 0.03181 0.00500
Re14 0.00154 0.00155 0.00400
Re15 -0.00002 -0.00186 0.00418
Re16 0.00044 0.00300 -0.00498
Re17 -0.00187 -0.00214 -0.00476
Re18 0.00170 -0.00184 -0.00248
Re19 0.00009 -0.00031 0.00467
Re20 0.00299 0.00329 0.00217
Re21 -0.00211 -0.00320 0.00211
Re22 0.00274 0.00638 -0.00329
Re23 -0.00323 -0.00375 -0.00125
Re24 0.00023 -0.00004 -0.00494
Re25 0.00229 0.00168 0.00406
Re26 -0.00015 0.00495 0.00276
Re27 0.02811 -0.00074 -0.00794
Re28 0.00015 0.00411 -0.00445
Re29 -0.00209 -0.00258 -0.00268
Re30 -0.02124 0.01408 -0.02104
Re31 -0.00134 -0.00049 0.00226
Re32 0.00127 0.00291 0.00201
Re33 -0.00111 -0.00360 0.00174
Re34 0.00127 0.00357 -0.00163
Re35 -0.00161 -0.00317 -0.00408
Re36 0.00122 -0.00154 -0.00475
Re37 0.02017 0.03229 -0.00088
Re38 0.00070 0.00178 0.00580
Re39 -0.01213 0.02514 -0.00604
Re40 -0.00381 -0.00648 -0.02743
Re41 0.00887 0.01889 -0.05281
Re42 0.02216 -0.01522 -0.02601
Re43 -0.00131 -0.00007 -0.00010
Re44 0.00230 0.00360 0.00292
Re45 -0.00072 -0.00303 0.00077
Re46 -0.00526 -0.00910 -0.02409
Re47 0.01276 0.01886 -0.04145
Re48 0.00152 0.00039 -0.00400
Au1 0.00143 0.00048 0.00050
Au2 0.00254 0.00045 -0.00077
Au3 0.00163 0.00287 0.00049
Au4 0.00291 0.00028 -0.00061
Au5 -0.00180 -0.00114 0.00116
Au6 -0.00122 -0.00158 -0.00170
Au7 -0.07407 -0.11863 0.21359
Au8 -0.00168 -0.00110 0.00138
```

### The modes' shifts

Each relaxed mode's eigenvector was applied to the two cells' dynamical matrices, which gives its frequency in each to first order and keeps the modes paired. The bulk modulus from the two cells is 8.4257/0.02400 = 351.1 GPa. For the highest mode the slope is (270.22 − 257.83)/8.4257 = 1.47 cm⁻¹ per GPa, and its Grüneisen parameter, the modulus times the slope over the frequency, is 351.1 × 1.47/264.0 = 1.96. An error bar is half the difference between the slopes from squeezing and from stretching, so it holds both the noise and the curvature.

| cm⁻¹ | Symmetry | Squeezed | Stretched | Slope (cm⁻¹ per GPa) | Grüneisen parameter | Kinetic energy and motion |
| --- | --- | --- | --- | --- | --- | --- |
| 83.38 | Ag | 85.52 | 81.32 | 0.50 ± 0.01 | 2.10 | Re 77%, Au 21% |
| 88.85 | Au | 94.76 | 82.75 | 1.43 ± 0.07 | 5.64 | Re 86% |
| 89.05 | Ag | 90.92 | 87.20 | 0.44 ± 0.02 | 1.74 | Re 91% |
| 98.25 | Ag | 100.44 | 96.12 | 0.51 ± 0.01 | 1.83 | Re 75%, Au 24% |
| 98.26 | Au | 100.57 | 96.02 | 0.54 ± 0.01 | 1.93 | Re 74%, Au 25% |
| 99.18 | Ag | 101.12 | 97.29 | 0.45 ± 0.01 | 1.61 | Re 76%, Au 22% |
| 100.01 | Au | 101.84 | 98.21 | 0.43 ± 0.01 | 1.51 | Re 69%, Au 30% |
| 101.03 | Ag | 103.53 | 98.60 | 0.59 ± 0.01 | 2.03 | Re 69%, Au 30% |
| 101.16 | Au | 103.54 | 98.83 | 0.56 ± 0.02 | 1.94 | Re 65%, Au 34% |
| 101.82 | Ag | 103.76 | 99.89 | 0.46 ± 0.02 | 1.59 | Re 71%, Au 27% |
| 103.26 | Ag | 105.78 | 100.82 | 0.59 ± 0.01 | 2.00 | Re 67%, Au 32% |
| 104.02 | Ag | 107.05 | 101.05 | 0.71 ± 0.02 | 2.40 | Re 64%, Au 34% |
| 104.02 | Au | 106.40 | 101.69 | 0.56 ± 0.02 | 1.89 | Re 68%, Au 32% |
| 104.54 | Au | 107.33 | 101.82 | 0.65 ± 0.02 | 2.19 | Re 65%, Au 34% |
| 104.61 | Ag | 107.44 | 101.83 | 0.67 ± 0.02 | 2.24 | Re 62%, Au 37% |
| 105.38 | Au | 107.79 | 102.99 | 0.57 ± 0.02 | 1.90 | Re 86% |
| 106.86 | Au | 108.96 | 104.80 | 0.49 ± 0.02 | 1.62 | Re 72%, Au 25% |
| 107.62 | Ag | 110.62 | 104.76 | 0.70 ± 0.01 | 2.27 | Re 67%, Au 31% |
| 107.97 | Au | 110.23 | 105.72 | 0.54 ± 0.02 | 1.74 | Re 75%, Au 23% |
| 109.85 | Ag | 112.43 | 107.40 | 0.60 ± 0.01 | 1.91 | Re 69%, Au 29% |
| 110.60 | Au | 112.82 | 108.39 | 0.53 ± 0.02 | 1.67 | Re 87% |
| 111.24 | Ag | 114.82 | 107.66 | 0.85 ± 0.03 | 2.68 | Re 80%, Au 17% |
| 112.07 | Ag | 114.47 | 109.74 | 0.56 ± 0.01 | 1.76 | Re 92% |
| 113.66 | Au | 116.98 | 110.35 | 0.79 ± 0.03 | 2.43 | Re 84% |
| 114.12 | Ag | 116.31 | 112.02 | 0.51 ± 0.01 | 1.57 | Re 93% |
| 117.62 | Ag | 120.37 | 114.92 | 0.65 ± 0.02 | 1.93 | Re 81%, Au 17% |
| 118.66 | Au | 121.33 | 116.05 | 0.63 ± 0.02 | 1.85 | Re 77%, Au 18% |
| 119.23 | Au | 121.73 | 116.79 | 0.59 ± 0.02 | 1.73 | Re 82% |
| 120.49 | Ag | 123.74 | 117.33 | 0.76 ± 0.02 | 2.22 | Re 74%, Au 22% |
| 120.85 | Au | 123.58 | 118.19 | 0.64 ± 0.02 | 1.86 | Re 72%, Au 24% |
| 122.46 | Ag | 124.78 | 120.18 | 0.55 ± 0.02 | 1.57 | Re 80%, Au 16% |
| 123.61 | Au | 125.89 | 121.38 | 0.53 ± 0.02 | 1.52 | Re 81% |
| 125.92 | Ag | 128.27 | 123.62 | 0.55 ± 0.02 | 1.54 | Re 85% |
| 126.21 | Au | 129.58 | 122.93 | 0.79 ± 0.02 | 2.20 | Re 79% |
| 126.71 | Ag | 130.32 | 123.19 | 0.85 ± 0.02 | 2.34 | Re 79%, Au 15% |
| 130.81 | Ag | 133.84 | 127.82 | 0.72 ± 0.02 | 1.92 | Re 89% |
| 131.67 | Au | 134.75 | 128.64 | 0.73 ± 0.02 | 1.93 | Re 89% |
| 132.36 | Au | 135.19 | 129.56 | 0.67 ± 0.02 | 1.77 | Re 94% |
| 132.86 | Ag | 135.94 | 129.83 | 0.72 ± 0.02 | 1.92 | Re 88% |
| 133.04 | Ag | 135.62 | 130.49 | 0.61 ± 0.02 | 1.61 | Re 89% |
| 134.67 | Au | 137.43 | 131.94 | 0.65 ± 0.02 | 1.70 | Re 93% |
| 135.38 | Au | 138.07 | 132.72 | 0.63 ± 0.02 | 1.65 | Re 89% |
| 135.46 | Ag | 138.00 | 132.95 | 0.60 ± 0.02 | 1.55 | Re 93% |
| 136.52 | Au | 139.36 | 133.72 | 0.67 ± 0.02 | 1.72 | Re 98% |
| 137.10 | Ag | 140.53 | 133.74 | 0.81 ± 0.02 | 2.07 | Re 90% |
| 138.14 | Ag | 140.85 | 135.45 | 0.64 ± 0.02 | 1.63 | Re 89% |
| 138.66 | Ag | 141.38 | 135.98 | 0.64 ± 0.02 | 1.62 | Re 96% |
| 139.41 | Au | 142.60 | 136.28 | 0.75 ± 0.02 | 1.89 | Re 86% |
| 140.16 | Ag | 143.51 | 136.89 | 0.79 ± 0.02 | 1.97 | Re 82%, Au 15% |
| 140.38 | Au | 143.32 | 137.48 | 0.69 ± 0.02 | 1.73 | Re 87% |
| 141.18 | Ag | 144.18 | 138.22 | 0.71 ± 0.02 | 1.76 | Re 93% |
| 142.04 | Au | 145.21 | 138.91 | 0.75 ± 0.02 | 1.85 | Re 77%, Au 22% |
| 142.27 | Ag | 145.58 | 139.01 | 0.78 ± 0.02 | 1.92 | Re 80%, Au 18% |
| 142.53 | Au | 146.07 | 139.06 | 0.83 ± 0.02 | 2.05 | Re 87% |
| 143.62 | Ag | 147.14 | 140.15 | 0.83 ± 0.02 | 2.03 | Re 91% |
| 144.54 | Ag | 147.68 | 141.45 | 0.74 ± 0.02 | 1.80 | Re 92% |
| 144.77 | Au | 147.57 | 141.99 | 0.66 ± 0.02 | 1.60 | Re 95% |
| 145.48 | Au | 148.98 | 142.01 | 0.83 ± 0.03 | 1.99 | Re 83%, Au 15% |
| 145.68 | Ag | 148.74 | 142.66 | 0.72 ± 0.02 | 1.74 | Re 92% |
| 147.09 | Au | 150.32 | 143.90 | 0.76 ± 0.02 | 1.82 | Re 79%, Au 21% |
| 147.18 | Ag | 150.25 | 144.13 | 0.73 ± 0.02 | 1.73 | Re 83%, Au 17% |
| 149.10 | Ag | 152.64 | 145.62 | 0.83 ± 0.02 | 1.96 | Re 81%, Au 17% |
| 149.78 | Ag | 153.12 | 146.49 | 0.79 ± 0.02 | 1.84 | Re 80%, Au 16% |
| 150.77 | Au | 154.55 | 147.05 | 0.89 ± 0.02 | 2.07 | Re 80%, Au 16% |
| 151.63 | Au | 154.98 | 148.32 | 0.79 ± 0.02 | 1.83 | Re 80%, Au 18% |
| 151.72 | Au | 154.95 | 148.52 | 0.76 ± 0.02 | 1.77 | Re 85% |
| 152.81 | Ag | 156.38 | 149.31 | 0.84 ± 0.02 | 1.93 | Re 89% |
| 153.91 | Au | 157.47 | 150.41 | 0.84 ± 0.02 | 1.91 | Re 86% |
| 154.15 | Ag | 157.75 | 150.62 | 0.85 ± 0.02 | 1.93 | Re 90% |
| 154.38 | Au | 158.61 | 150.23 | 0.99 ± 0.03 | 2.26 | Re 88% |
| 154.83 | Ag | 158.69 | 151.04 | 0.91 ± 0.02 | 2.06 | Re 82% |
| 155.68 | Ag | 159.39 | 152.02 | 0.87 ± 0.03 | 1.97 | Re 71%, Au 25% |
| 155.75 | Au | 159.30 | 152.26 | 0.84 ± 0.02 | 1.88 | Re 83% |
| 157.73 | Au | 161.29 | 154.23 | 0.84 ± 0.03 | 1.87 | Re 78%, Au 21% |
| 157.76 | Ag | 161.63 | 153.96 | 0.91 ± 0.03 | 2.03 | Re 89% |
| 158.84 | Ag | 162.71 | 155.04 | 0.91 ± 0.02 | 2.01 | Re 86% |
| 159.30 | Ag | 163.06 | 155.58 | 0.89 ± 0.03 | 1.96 | Re 86% |
| 159.56 | Au | 163.35 | 155.83 | 0.89 ± 0.03 | 1.96 | Re 85% |
| 159.78 | Au | 163.72 | 155.90 | 0.93 ± 0.03 | 2.04 | Re 87% |
| 160.21 | Ag | 163.97 | 156.50 | 0.89 ± 0.03 | 1.94 | Re 81%, Au 15% |
| 162.15 | Ag | 166.03 | 158.33 | 0.91 ± 0.03 | 1.98 | Re 91% |
| 162.50 | Au | 166.41 | 158.65 | 0.92 ± 0.03 | 1.99 | Re 81%, Au 16% |
| 164.28 | Au | 168.43 | 160.19 | 0.98 ± 0.03 | 2.09 | Re 81%, Au 18% |
| 164.67 | Au | 168.70 | 160.71 | 0.95 ± 0.03 | 2.02 | Re 91% |
| 165.09 | Ag | 168.85 | 161.38 | 0.89 ± 0.03 | 1.88 | Re 86% |
| 165.62 | Au | 169.77 | 161.56 | 0.97 ± 0.03 | 2.07 | Re 82%, Au 17% |
| 165.86 | Ag | 169.94 | 161.85 | 0.96 ± 0.03 | 2.03 | Re 76%, Au 19% |
| 166.33 | Au | 170.80 | 161.96 | 1.05 ± 0.03 | 2.21 | Re 91% |
| 167.61 | Au | 171.70 | 163.59 | 0.96 ± 0.03 | 2.02 | Re 88% |
| 167.77 | Ag | 172.07 | 163.53 | 1.01 ± 0.03 | 2.12 | Re 91% |
| 168.44 | Au | 172.67 | 164.27 | 1.00 ± 0.03 | 2.08 | Re 89% |
| 169.35 | Ag | 173.29 | 165.45 | 0.93 ± 0.03 | 1.93 | Re 82%, Au 16% |
| 169.71 | Au | 173.64 | 165.85 | 0.93 ± 0.03 | 1.91 | Re 93% |
| 170.33 | Ag | 174.44 | 166.28 | 0.97 ± 0.03 | 2.00 | Re 85% |
| 170.96 | Ag | 175.00 | 166.99 | 0.95 ± 0.03 | 1.95 | Re 87% |
| 171.53 | Au | 175.45 | 167.65 | 0.93 ± 0.03 | 1.90 | Re 91% |
| 172.73 | Au | 176.98 | 168.54 | 1.00 ± 0.03 | 2.04 | Re 80%, Au 18% |
| 173.56 | Ag | 177.67 | 169.50 | 0.97 ± 0.03 | 1.96 | Re 90% |
| 174.02 | Au | 178.26 | 169.83 | 1.00 ± 0.03 | 2.02 | Re 87% |
| 174.63 | Ag | 179.75 | 169.64 | 1.20 ± 0.03 | 2.41 | Re 92% |
| 175.56 | Ag | 180.23 | 170.97 | 1.10 ± 0.03 | 2.20 | Re 92% |
| 176.00 | Au | 180.24 | 171.81 | 1.00 ± 0.03 | 1.99 | Re 91% |
| 177.37 | Ag | 181.73 | 173.05 | 1.03 ± 0.03 | 2.04 | Re 84% |
| 177.82 | Au | 181.99 | 173.70 | 0.98 ± 0.03 | 1.94 | Re 89% |
| 178.17 | Ag | 182.29 | 174.11 | 0.97 ± 0.03 | 1.91 | Re 88% |
| 178.51 | Au | 182.74 | 174.34 | 1.00 ± 0.03 | 1.96 | Re 87% |
| 179.21 | Au | 183.51 | 174.96 | 1.01 ± 0.03 | 1.99 | Re 79% |
| 179.22 | Ag | 183.49 | 175.01 | 1.01 ± 0.03 | 1.97 | Re 88% |
| 180.55 | Au | 185.10 | 176.07 | 1.07 ± 0.03 | 2.08 | Re 80%, Au 17% |
| 181.18 | Ag | 185.52 | 176.87 | 1.03 ± 0.03 | 1.99 | Re 84% |
| 181.62 | Ag | 186.23 | 177.08 | 1.09 ± 0.03 | 2.10 | Re 94% |
| 181.83 | Au | 186.32 | 177.40 | 1.06 ± 0.03 | 2.04 | Re 89% |
| 182.13 | Au | 186.78 | 177.54 | 1.10 ± 0.03 | 2.12 | Re 69%, Au 28% |
| 183.24 | Au | 187.55 | 178.96 | 1.02 ± 0.03 | 1.95 | Re 92% |
| 184.11 | Ag | 188.26 | 180.00 | 0.98 ± 0.03 | 1.87 | Re 91% |
| 184.29 | Au | 189.25 | 179.41 | 1.17 ± 0.03 | 2.22 | Re 62%, Au 35% |
| 185.02 | Ag | 189.21 | 180.87 | 0.99 ± 0.03 | 1.88 | Re 83% |
| 185.40 | Au | 190.79 | 180.12 | 1.27 ± 0.03 | 2.40 | Re 92% |
| 185.62 | Ag | 190.27 | 181.05 | 1.09 ± 0.03 | 2.07 | Re 78%, Au 18% |
| 187.21 | Ag | 191.83 | 182.63 | 1.09 ± 0.03 | 2.05 | Re 77%, Au 17% |
| 187.37 | Au | 191.82 | 182.99 | 1.05 ± 0.03 | 1.96 | Re 84% |
| 187.99 | Au | 192.73 | 183.32 | 1.12 ± 0.03 | 2.09 | Re 80%, Au 16% |
| 189.10 | Ag | 193.90 | 184.37 | 1.13 ± 0.03 | 2.10 | Re 82%, Au 15% |
| 189.41 | Au | 194.29 | 184.59 | 1.15 ± 0.03 | 2.13 | Re 87% |
| 189.45 | Ag | 194.15 | 184.83 | 1.11 ± 0.03 | 2.05 | Re 84% |
| 190.62 | Au | 195.34 | 185.96 | 1.11 ± 0.03 | 2.05 | Re 76%, Au 20% |
| 191.67 | Au | 196.07 | 187.32 | 1.04 ± 0.03 | 1.90 | Re 86% |
| 191.76 | Ag | 196.48 | 187.11 | 1.11 ± 0.03 | 2.04 | Re 82% |
| 192.53 | Au | 197.26 | 187.87 | 1.11 ± 0.03 | 2.03 | Re 76%, Au 18% |
| 192.99 | Ag | 197.83 | 188.25 | 1.14 ± 0.03 | 2.07 | Re 90% |
| 193.24 | Ag | 198.23 | 188.31 | 1.18 ± 0.03 | 2.14 | Re 84% |
| 193.98 | Au | 198.75 | 189.28 | 1.12 ± 0.03 | 2.03 | Re 83% |
| 194.26 | Ag | 198.95 | 189.64 | 1.11 ± 0.03 | 2.00 | Re 78%, Au 17% |
| 196.08 | Au | 200.87 | 191.37 | 1.13 ± 0.03 | 2.02 | Re 80% |
| 196.89 | Ag | 201.66 | 192.21 | 1.12 ± 0.03 | 2.00 | Re 84% |
| 197.48 | Au | 202.27 | 192.75 | 1.13 ± 0.03 | 2.01 | Re 77% |
| 198.26 | Ag | 202.78 | 193.79 | 1.07 ± 0.03 | 1.89 | Re 78%, Au 17% |
| 198.65 | Au | 203.93 | 193.44 | 1.25 ± 0.03 | 2.20 | Re 78%, Au 16% |
| 198.82 | Ag | 203.58 | 194.12 | 1.12 ± 0.03 | 1.98 | Re 75%, Au 18% |
| 198.91 | Au | 203.38 | 194.49 | 1.05 ± 0.03 | 1.86 | Re 79% |
| 200.16 | Au | 205.80 | 194.60 | 1.33 ± 0.04 | 2.33 | Re 57%, Co 34% |
| 200.87 | Ag | 206.03 | 195.79 | 1.22 ± 0.03 | 2.12 | Re 65%, Au 21% |
| 201.02 | Au | 206.10 | 196.02 | 1.20 ± 0.03 | 2.09 | Re 76% |
| 202.23 | Ag | 207.60 | 196.94 | 1.26 ± 0.03 | 2.20 | Re 62%, Co 24% |
| 202.86 | Au | 208.57 | 197.23 | 1.35 ± 0.04 | 2.33 | Re 60%, Co 32% |
| 203.71 | Ag | 208.45 | 199.03 | 1.12 ± 0.03 | 1.93 | Re 76% |
| 203.88 | Ag | 209.47 | 198.38 | 1.32 ± 0.04 | 2.27 | Re 67%, Au 17%, Co 15% |
| 204.87 | Ag | 210.79 | 199.02 | 1.40 ± 0.04 | 2.40 | Re 58%, Co 32% |
| 207.40 | Au | 213.17 | 201.70 | 1.36 ± 0.04 | 2.30 | Re 64%, Co 28% |
| 207.49 | Ag | 212.95 | 202.10 | 1.29 ± 0.04 | 2.18 | Re 81% |
| 208.67 | Au | 213.69 | 203.70 | 1.19 ± 0.03 | 2.00 | Re 82% |
| 210.73 | Ag | 216.66 | 204.87 | 1.40 ± 0.04 | 2.33 | Re 64%, Co 30% |
| 210.94 | Au | 217.01 | 204.94 | 1.43 ± 0.04 | 2.38 | Re 54%, Co 41% |
| 211.46 | Ag | 217.82 | 205.19 | 1.50 ± 0.04 | 2.49 | Re 49%, Co 47% |
| 212.92 | Au | 217.98 | 207.93 | 1.19 ± 0.03 | 1.97 | Re 75%, Co 19% |
| 213.64 | Ag | 218.63 | 208.72 | 1.18 ± 0.03 | 1.93 | Re 75%, Co 19% |
| 214.46 | Au | 219.20 | 209.80 | 1.12 ± 0.03 | 1.83 | Re 79% |
| 215.35 | Au | 220.54 | 210.23 | 1.22 ± 0.03 | 2.00 | Re 70%, Au 22% |
| 216.27 | Au | 222.55 | 210.08 | 1.48 ± 0.04 | 2.40 | Co 50%, Re 45% |
| 216.50 | Ag | 221.77 | 211.35 | 1.24 ± 0.03 | 2.00 | Re 68%, Au 16%, Co 16% |
| 217.37 | Ag | 223.68 | 211.15 | 1.49 ± 0.04 | 2.40 | Co 49%, Re 44% |
| 218.61 | Au | 223.11 | 214.16 | 1.06 ± 0.03 | 1.71 | Re 88% |
| 219.22 | Ag | 224.01 | 214.49 | 1.13 ± 0.03 | 1.81 | Re 81% |
| 221.44 | Ag | 226.70 | 216.25 | 1.24 ± 0.04 | 1.97 | Re 75%, Au 23% |
| 222.11 | Au | 227.60 | 216.68 | 1.30 ± 0.04 | 2.05 | Re 66%, Co 24% |
| 222.73 | Ag | 228.09 | 217.45 | 1.26 ± 0.04 | 1.99 | Re 72%, Co 20% |
| 223.15 | Au | 228.38 | 217.99 | 1.23 ± 0.04 | 1.94 | Re 78% |
| 223.89 | Au | 229.03 | 218.82 | 1.21 ± 0.03 | 1.90 | Re 78%, Au 20% |
| 224.11 | Ag | 229.32 | 218.98 | 1.23 ± 0.03 | 1.92 | Re 76%, Au 18% |
| 225.77 | Ag | 230.59 | 221.01 | 1.14 ± 0.03 | 1.77 | Re 81% |
| 225.93 | Au | 230.63 | 221.29 | 1.11 ± 0.03 | 1.72 | Re 85% |
| 226.62 | Au | 230.89 | 222.41 | 1.01 ± 0.03 | 1.56 | Re 90% |
| 228.48 | Ag | 232.86 | 224.15 | 1.03 ± 0.03 | 1.59 | Re 92% |
| 234.85 | Ag | 241.55 | 228.23 | 1.58 ± 0.05 | 2.36 | Co 83%, Re 17% |
| 237.80 | Ag | 244.39 | 231.28 | 1.56 ± 0.04 | 2.30 | Co 83%, Re 17% |
| 239.16 | Au | 245.80 | 232.58 | 1.57 ± 0.05 | 2.30 | Co 84%, Re 16% |
| 240.32 | Au | 246.87 | 233.84 | 1.55 ± 0.04 | 2.26 | Co 82%, Re 18% |
| 245.05 | Ag | 251.38 | 238.80 | 1.49 ± 0.04 | 2.14 | Co 88% |
| 245.94 | Au | 252.21 | 239.73 | 1.48 ± 0.04 | 2.11 | Co 85% |
| 247.86 | Ag | 254.20 | 241.57 | 1.50 ± 0.04 | 2.12 | Co 88% |
| 251.03 | Au | 257.54 | 244.59 | 1.54 ± 0.04 | 2.15 | Co 87% |
| 251.75 | Ag | 258.35 | 245.22 | 1.56 ± 0.05 | 2.17 | Co 88% |
| 253.55 | Au | 259.87 | 247.30 | 1.49 ± 0.04 | 2.07 | Co 88% |
| 254.97 | Ag | 261.46 | 248.52 | 1.54 ± 0.05 | 2.11 | Co 89% |
| 257.35 | Au | 263.72 | 251.03 | 1.51 ± 0.05 | 2.05 | Co 88% |
| 259.77 | Ag | 266.24 | 253.37 | 1.53 ± 0.04 | 2.06 | Co 89% |
| 260.72 | Au | 267.15 | 254.35 | 1.52 ± 0.04 | 2.05 | Co 89% |
| 260.87 | Ag | 267.30 | 254.49 | 1.52 ± 0.05 | 2.05 | Co 89% |
| 263.99 | Au | 270.22 | 257.83 | 1.47 ± 0.04 | 1.96 | Co 89% |

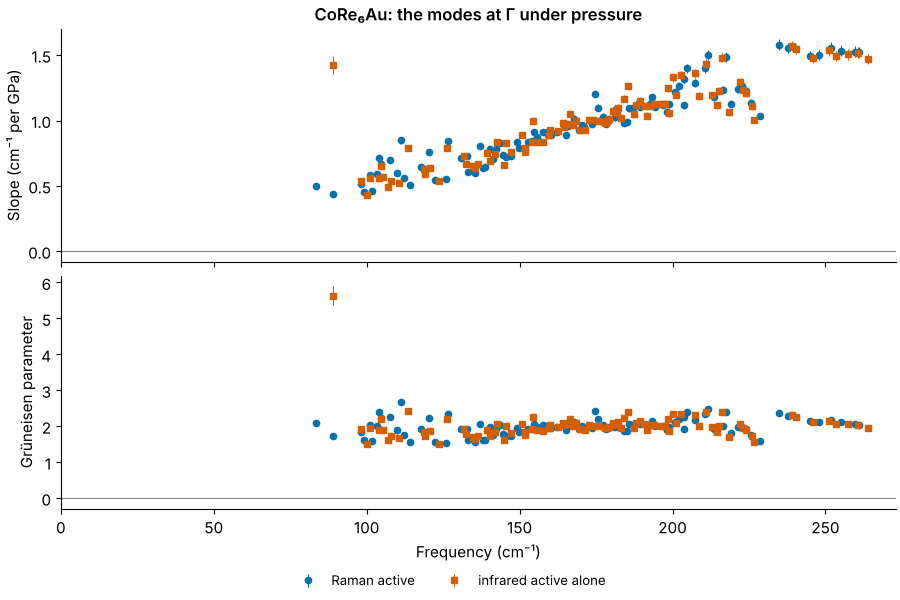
The slope with pressure (top) and the Grüneisen parameter (bottom) of each mode at Γ of ordering F1-5 (P-1). An error bar is half the difference between the slopes from squeezing and from stretching.

The error bars are numerical, and rounded up. They leave out the functional's own error, which is usually the larger, and all effects of temperature.

### Ordering F1-1 (Pmmn)

It stands for 29% of the polymorph at 300 K. Its modes are its own, so what follows isn't averaged with other orderings.

The modes are from r²SCAN+rVV10, in our DFT code. The log of the vibrations tells of the occupations.

Pressure shortens bonds and usually raises their frequencies, and a mode that falls instead may point to a coming distortion. The elastic constants and the atoms' shifts under strain, from strained cells, gave the cell and the atoms for a small pressure of each sign. Each of those cells then had its force constants calculated as the relaxed one had, by displacements of 0.015 Å in r²SCAN+rVV10, in our DFT code.

The relaxed cell was strained in each of the six ways, in both senses, with the atoms held at their fractional places. The stress in GPa, positive in tension, and the forces in eV/Å are from r²SCAN+rVV10 on a mesh of 9×7×4 k-points. Shears are engineering strains, and tensors are listed as xx, yy, zz, yz, xz and xy. Our DFT code returned:

```
strain xx +1%
stress 6.7229 1.8835 2.0015 0.0000 0.0000 0.0000
Co1 0.00000 0.00000 -0.00016
Co2 0.00000 0.00000 0.00016
Re1 0.00000 0.00000 0.05214
Re2 0.00000 0.03342 0.01599
Re3 0.00000 -0.03342 0.01599
Re4 0.00000 0.03342 -0.01599
Re5 0.00000 -0.03342 -0.01599
Re6 0.00000 0.00000 -0.05214
Re7 0.00000 0.00000 0.11692
Re8 0.00000 0.09957 0.06767
Re9 0.00000 -0.09957 0.06767
Re10 0.00000 0.09957 -0.06767
Re11 0.00000 -0.09957 -0.06767
Re12 0.00000 0.00000 -0.11692
Au1 0.00000 0.00000 -0.00384
Au2 0.00000 0.00000 0.00384

strain xx -1%
stress -7.6077 -2.2530 -2.3118 0.0000 0.0000 0.0000
Co1 0.00000 0.00000 0.00095
Co2 0.00000 0.00000 -0.00095
Re1 0.00000 0.00000 0.05732
Re2 0.00000 0.01474 0.02686
Re3 0.00000 -0.01474 0.02686
Re4 0.00000 0.01474 -0.02686
Re5 0.00000 -0.01474 -0.02686
Re6 0.00000 0.00000 -0.05732
Re7 0.00000 0.00000 0.02023
Re8 0.00000 0.02565 0.00388
Re9 0.00000 -0.02565 0.00388
Re10 0.00000 0.02565 -0.00388
Re11 0.00000 -0.02565 -0.00388
Re12 0.00000 0.00000 -0.02023
Au1 0.00000 0.00000 -0.00947
Au2 0.00000 0.00000 0.00947

strain yy +1%
stress 1.8557 6.2304 2.0475 0.0000 0.0000 0.0000
Co1 0.00000 0.00000 0.03888
Co2 0.00000 0.00000 -0.03888
Re1 0.00000 0.00000 0.14258
Re2 0.00000 0.13276 0.01208
Re3 0.00000 -0.13276 0.01208
Re4 0.00000 0.13276 -0.01208
Re5 0.00000 -0.13276 -0.01208
Re6 0.00000 0.00000 -0.14258
Re7 0.00000 0.00000 0.10906
Re8 0.00000 0.15621 0.02762
Re9 0.00000 -0.15621 0.02762
Re10 0.00000 0.15621 -0.02762
Re11 0.00000 -0.15621 -0.02762
Re12 0.00000 0.00000 -0.10906
Au1 0.00000 0.00000 0.06458
Au2 0.00000 0.00000 -0.06458

strain yy -1%
stress -2.2822 -7.0595 -2.2875 0.0000 0.0000 0.0000
Co1 0.00000 0.00000 -0.04298
Co2 0.00000 0.00000 0.04298
Re1 0.00000 0.00000 -0.02904
Re2 0.00000 -0.09253 0.02801
Re3 0.00000 0.09253 0.02801
Re4 0.00000 -0.09253 -0.02801
Re5 0.00000 0.09253 -0.02801
Re6 0.00000 0.00000 0.02904
Re7 0.00000 0.00000 0.02881
Re8 0.00000 -0.03544 0.04833
Re9 0.00000 0.03544 0.04833
Re10 0.00000 -0.03544 -0.04833
Re11 0.00000 0.03544 -0.04833
Re12 0.00000 0.00000 -0.02881
Au1 0.00000 0.00000 -0.08374
Au2 0.00000 0.00000 0.08374

strain zz +1%
stress 1.9423 1.9681 6.1338 0.0000 0.0000 0.0000
Co1 0.00000 0.00000 -0.04741
Co2 0.00000 0.00000 0.04741
Re1 0.00000 0.00000 0.21984
Re2 0.00000 0.07866 0.14797
Re3 0.00000 -0.07866 0.14797
Re4 0.00000 0.07866 -0.14797
Re5 0.00000 -0.07866 -0.14797
Re6 0.00000 0.00000 -0.21984
Re7 0.00000 0.00000 0.12670
Re8 0.00000 0.08114 0.09649
Re9 0.00000 -0.08114 0.09649
Re10 0.00000 0.08114 -0.09649
Re11 0.00000 -0.08114 -0.09649
Re12 0.00000 0.00000 -0.12670
Au1 0.00000 0.00000 -0.07172
Au2 0.00000 0.00000 0.07172

strain zz -1%
stress -2.3724 -2.3709 -6.7838 0.0000 0.0000 0.0000
Co1 0.00000 0.00000 0.05169
Co2 0.00000 0.00000 -0.05169
Re1 0.00000 0.00000 -0.11555
Re2 0.00000 -0.03511 -0.11412
Re3 0.00000 0.03511 -0.11412
Re4 0.00000 -0.03511 0.11412
Re5 0.00000 0.03511 0.11412
Re6 0.00000 0.00000 0.11555
Re7 0.00000 0.00000 0.01250
Re8 0.00000 0.04662 -0.02804
Re9 0.00000 -0.04662 -0.02804
Re10 0.00000 0.04662 0.02804
Re11 0.00000 -0.04662 0.02804
Re12 0.00000 0.00000 -0.01250
Au1 0.00000 0.00000 0.06612
Au2 0.00000 0.00000 -0.06612

strain yz +2%
stress -0.2132 -0.1887 -0.3572 4.2497 0.0000 0.0000
Co1 0.00000 0.10323 0.00065
Co2 0.00000 -0.10323 -0.00065
Re1 0.00000 0.17240 0.04173
Re2 0.00000 0.01653 0.12893
Re3 0.00000 -0.02320 -0.09016
Re4 0.00000 0.02320 0.09016
Re5 0.00000 -0.01653 -0.12893
Re6 0.00000 -0.17240 -0.04173
Re7 0.00000 0.09922 0.06106
Re8 0.00000 0.02293 0.08159
Re9 0.00000 -0.10056 -0.01535
Re10 0.00000 0.10056 0.01535
Re11 0.00000 -0.02293 -0.08159
Re12 0.00000 -0.09922 -0.06106
Au1 0.00000 0.12918 -0.00833
Au2 0.00000 -0.12918 0.00833

strain yz -2%
stress -0.2132 -0.1887 -0.3572 -4.2497 0.0000 0.0000
Co1 0.00000 -0.10323 0.00065
Co2 0.00000 0.10323 -0.00065
Re1 0.00000 -0.17240 0.04173
Re2 0.00000 0.02320 -0.09016
Re3 0.00000 -0.01653 0.12893
Re4 0.00000 0.01653 -0.12893
Re5 0.00000 -0.02320 0.09016
Re6 0.00000 0.17240 -0.04173
Re7 0.00000 -0.09922 0.06106
Re8 0.00000 0.10056 -0.01535
Re9 0.00000 -0.02293 0.08159
Re10 0.00000 0.02293 -0.08159
Re11 0.00000 -0.10056 0.01535
Re12 0.00000 0.09922 -0.06106
Au1 0.00000 -0.12918 -0.00833
Au2 0.00000 0.12918 0.00833

strain xz +2%
stress -0.4195 -0.1721 -0.1298 0.0000 3.9426 0.0000
Co1 -0.00314 0.00000 0.00656
Co2 0.00314 0.00000 -0.00656
Re1 0.03099 0.00000 0.06573
Re2 0.00834 0.02295 0.01137
Re3 0.00834 -0.02295 0.01137
Re4 -0.00834 0.02295 -0.01137
Re5 -0.00834 -0.02295 -0.01137
Re6 -0.03099 0.00000 -0.06573
Re7 0.13799 0.00000 0.07232
Re8 0.07537 0.06038 0.02664
Re9 0.07537 -0.06038 0.02664
Re10 -0.07537 0.06038 -0.02664
Re11 -0.07537 -0.06038 -0.02664
Re12 -0.13799 0.00000 -0.07232
Au1 0.01081 0.00000 0.00494
Au2 -0.01081 0.00000 -0.00494

strain xz -2%
stress -0.4195 -0.1721 -0.1298 0.0000 -3.9426 0.0000
Co1 0.00314 0.00000 0.00656
Co2 -0.00314 0.00000 -0.00656
Re1 -0.03099 0.00000 0.06573
Re2 -0.00834 0.02295 0.01137
Re3 -0.00834 -0.02295 0.01137
Re4 0.00834 0.02295 -0.01137
Re5 0.00834 -0.02295 -0.01137
Re6 0.03099 0.00000 -0.06573
Re7 -0.13799 0.00000 0.07232
Re8 -0.07537 0.06038 0.02664
Re9 -0.07537 -0.06038 0.02664
Re10 0.07537 0.06038 -0.02664
Re11 0.07537 -0.06038 -0.02664
Re12 0.13799 0.00000 -0.07232
Au1 -0.01081 0.00000 0.00494
Au2 0.01081 0.00000 -0.00494

strain xy +2%
stress -0.4122 -0.1616 -0.1393 0.0000 0.0000 3.9148
Co1 0.00000 0.00000 -0.00728
Co2 0.00000 0.00000 0.00728
Re1 0.00000 0.00000 0.04292
Re2 0.02706 0.02199 0.02997
Re3 -0.02706 -0.02199 0.02997
Re4 0.02706 0.02199 -0.02997
Re5 -0.02706 -0.02199 -0.02997
Re6 0.00000 0.00000 -0.04292
Re7 0.00000 0.00000 0.05947
Re8 0.13295 0.06139 0.04321
Re9 -0.13295 -0.06139 0.04321
Re10 0.13295 0.06139 -0.04321
Re11 -0.13295 -0.06139 -0.04321
Re12 0.00000 0.00000 -0.05947
Au1 0.00000 0.00000 -0.01809
Au2 0.00000 0.00000 0.01809

strain xy -2%
stress -0.4122 -0.1616 -0.1393 0.0000 0.0000 -3.9148
Co1 0.00000 0.00000 -0.00728
Co2 0.00000 0.00000 0.00728
Re1 0.00000 0.00000 0.04292
Re2 -0.02706 0.02199 0.02997
Re3 0.02706 -0.02199 0.02997
Re4 -0.02706 0.02199 -0.02997
Re5 0.02706 -0.02199 -0.02997
Re6 0.00000 0.00000 -0.04292
Re7 0.00000 0.00000 0.05947
Re8 -0.13295 0.06139 0.04321
Re9 0.13295 -0.06139 0.04321
Re10 -0.13295 0.06139 -0.04321
Re11 0.13295 -0.06139 -0.04321
Re12 0.00000 0.00000 -0.05947
Au1 0.00000 0.00000 -0.01809
Au2 0.00000 0.00000 0.01809
```

### The squeezed cell

Its vectors, as rows in Å, are:

```
4.3549  0.0000  0.0000
0.0000  5.4393  0.0000
0.0000  0.0000  9.4537
```

It returned this stress in GPa, positive in tension:

```
-4.2735   0.0000   0.0000
 0.0000  -4.2760   0.0000
 0.0000   0.0000  -4.2822
```

So its pressure is +4.2765 GPa from the relaxed cell's 0.0008, at a volume -1.20% from it. The largest force left on an atom is 6.6 meV/Å. Its displaced cells returned these forces in eV/Å, with the shifts in Å:

```
at rest
Co1 0.00000 0.00000 -0.00007
Co2 0.00000 0.00000 0.00007
Re1 0.00000 0.00000 0.00664
Re2 0.00000 0.00560 0.00239
Re3 0.00000 -0.00560 0.00239
Re4 0.00000 0.00560 -0.00239
Re5 0.00000 -0.00560 -0.00239
Re6 0.00000 0.00000 -0.00664
Re7 0.00000 0.00000 0.00267
Re8 0.00000 0.00292 0.00159
Re9 0.00000 -0.00292 0.00159
Re10 0.00000 0.00292 -0.00159
Re11 0.00000 -0.00292 -0.00159
Re12 0.00000 0.00000 -0.00267
Au1 0.00000 0.00000 0.00106
Au2 0.00000 0.00000 -0.00106

Co1 moved by 0.00556 0.00695 0.01207
Co1 -0.04727 -0.08436 -0.17999
Co2 0.00197 0.00014 -0.00391
Re1 -0.00035 -0.00073 0.00820
Re2 0.00152 0.00670 0.00316
Re3 0.00151 -0.00714 0.00095
Re4 0.00082 0.03133 0.02811
Re5 0.00077 -0.01560 0.00977
Re6 0.00332 0.00012 -0.00394
Re7 0.00485 0.02981 0.00334
Re8 0.01087 0.02654 0.02071
Re9 0.01036 0.00368 0.01648
Re10 0.00159 0.01495 0.03108
Re11 0.00158 -0.01135 0.02042
Re12 0.00780 0.00597 0.02999
Au1 -0.00019 0.00232 0.01302
Au2 0.00084 -0.00237 0.00260

Co1 moved by -0.00556 -0.00695 -0.01207
Co1 0.04744 0.08278 0.18077
Co2 -0.00204 -0.00021 0.00408
Re1 0.00050 0.00063 0.00495
Re2 -0.00169 0.00441 0.00130
Re3 -0.00170 -0.00394 0.00375
Re4 -0.00090 -0.01853 -0.03068
Re5 -0.00095 0.00456 -0.01390
Re6 -0.00312 0.00003 -0.00904
Re7 -0.00484 -0.02969 0.00185
Re8 -0.00967 -0.02028 -0.01744
Re9 -0.01015 -0.00932 -0.01366
Re10 -0.00153 -0.01034 -0.03656
Re11 -0.00155 0.00581 -0.02396
Re12 -0.00917 -0.00591 -0.03602
Au1 0.00019 -0.00234 -0.01088
Au2 -0.00082 0.00231 -0.00455

Re1 moved by 0.00556 0.00695 0.01207
Co1 -0.00044 -0.00072 0.00154
Co2 0.00328 0.00010 0.00258
Re1 -0.10075 -0.16973 -0.21811
Re2 0.01685 0.01789 0.02490
Re3 0.01794 0.04284 0.03719
Re4 -0.00093 0.01206 -0.00656
Re5 -0.00093 -0.00532 -0.01167
Re6 0.00620 0.00002 -0.01483
Re7 -0.00240 0.01195 0.04590
Re8 0.00315 0.00934 0.01018
Re9 0.00316 -0.00804 0.00961
Re10 0.01828 -0.01681 0.02307
Re11 0.01832 0.02820 0.04704
Re12 -0.01233 0.00277 0.00541
Au1 0.00073 0.07506 0.00028
Au2 0.02987 0.00039 0.04348

Re1 moved by -0.00556 -0.00695 -0.01207
Co1 0.00041 0.00065 -0.00171
Co2 -0.00316 0.00000 -0.00251
Re1 0.10152 0.16775 0.22755
Re2 -0.01696 -0.00708 -0.01937
Re3 -0.01593 -0.05247 -0.03134
Re4 0.00085 -0.00130 0.00123
Re5 0.00085 -0.00635 0.00565
Re6 -0.00631 0.00005 0.00196
Re7 0.00240 -0.01196 -0.04086
Re8 -0.00320 -0.00345 -0.00729
Re9 -0.00319 0.00236 -0.00663
Re10 -0.01827 0.02183 -0.02537
Re11 -0.01822 -0.03139 -0.04589
Re12 0.01233 -0.00275 -0.01042
Au1 -0.00061 -0.07565 0.00205
Au2 -0.03252 -0.00023 -0.04706

Re2 moved by 0.00937 0.01171 0.00000
Co1 0.00276 -0.00041 0.00128
Co2 0.00150 0.01255 -0.01660
Re1 0.03000 0.05176 -0.01115
Re2 -0.17126 -0.21121 -0.00286
Re3 0.03402 0.05169 0.00707
Re4 0.00526 0.00781 -0.00305
Re5 0.00656 -0.01174 -0.00447
Re6 -0.00155 0.00610 -0.00981
Re7 0.00664 0.00297 0.00923
Re8 -0.00296 0.01853 0.00824
Re9 -0.00441 -0.00576 -0.00061
Re10 0.03050 0.02030 -0.00046
Re11 -0.01717 0.00584 -0.00426
Re12 0.02792 0.01009 0.02266
Au1 0.05020 0.03287 0.02216
Au2 0.00201 0.00859 -0.01738

Re2 moved by -0.00937 -0.01171 0.00000
Co1 -0.00265 0.00036 -0.00137
Co2 -0.00141 -0.01245 0.01733
Re1 -0.02707 -0.04962 0.02299
Re2 0.17208 0.21987 0.00867
Re3 -0.03390 -0.06133 -0.00232
Re4 -0.00524 0.00315 -0.00190
Re5 -0.00664 0.00073 -0.00033
Re6 0.00145 -0.00600 -0.00382
Re7 -0.00679 -0.00299 -0.00385
Re8 0.00304 -0.01295 -0.00556
Re9 0.00443 0.00008 0.00361
Re10 -0.03052 -0.01443 -0.00114
Re11 0.01705 -0.01152 0.00146
Re12 -0.02794 -0.00964 -0.02658
Au1 -0.05390 -0.03464 -0.02198
Au2 -0.00199 -0.00862 0.01481

Re2 moved by 0.00000 0.00000 0.01500
Co1 0.00000 0.00246 -0.00034
Co2 0.00000 -0.01923 0.02626
Re1 0.00000 -0.01259 0.04144
Re2 0.00000 -0.00364 -0.28450
Re3 0.00000 -0.01179 -0.00915
Re4 0.00000 0.00636 0.00382
Re5 0.00000 -0.00824 0.00716
Re6 0.00000 -0.00534 -0.01509
Re7 0.00000 -0.00010 0.01482
Re8 0.00000 0.01426 0.03686
Re9 0.00000 -0.00352 0.00721
Re10 0.00000 0.01120 0.06490
Re11 0.00000 -0.00583 0.00213
Re12 0.00000 0.03352 0.04968
Au1 0.00000 0.02704 0.01322
Au2 0.00000 -0.02456 0.04157

Re2 moved by 0.00000 0.00000 -0.01500
Co1 0.00000 -0.00255 0.00024
Co2 0.00000 0.01867 -0.02494
Re1 0.00000 0.01356 -0.02861
Re2 0.00000 0.01111 0.28807
Re3 0.00000 0.00026 0.01321
Re4 0.00000 0.00487 -0.00859
Re5 0.00000 -0.00293 -0.01170
Re6 0.00000 0.00496 0.00051
Re7 0.00000 -0.00009 -0.00931
Re8 0.00000 -0.00824 -0.03391
Re9 0.00000 -0.00236 -0.00373
Re10 0.00000 -0.00523 -0.06650
Re11 0.00000 0.00022 -0.00529
Re12 0.00000 -0.03128 -0.05096
Au1 0.00000 -0.02765 -0.01159
Au2 0.00000 0.02669 -0.04691

Re7 moved by 0.00556 0.00695 0.01207
Co1 0.00497 0.02956 0.00085
Co2 0.00808 0.00597 0.03271
Re1 -0.00239 0.01185 0.04998
Re2 0.00394 0.01403 0.01198
Re3 0.00393 -0.01046 0.01194
Re4 0.01659 -0.01425 0.02380
Re5 0.01663 0.02728 0.05552
Re6 -0.01232 0.00275 0.00155
Re7 -0.08316 -0.13046 -0.27330
Re8 0.01984 0.01654 0.00648
Re9 0.02076 0.03718 0.03568
Re10 -0.00093 -0.00241 0.01913
Re11 -0.00089 0.01158 0.03757
Re12 0.00378 0.00082 -0.01777
Au1 0.00055 -0.00062 0.00153
Au2 0.00064 0.00063 0.00235

Re7 moved by -0.00556 -0.00695 -0.01207
Co1 -0.00471 -0.02990 -0.00066
Co2 -0.00889 -0.00592 -0.03331
Re1 0.00241 -0.01206 -0.03675
Re2 -0.00403 -0.00298 -0.00744
Re3 -0.00404 -0.00050 -0.00751
Re4 -0.01654 0.02485 -0.02719
Re5 -0.01649 -0.03530 -0.05554
Re6 0.01232 -0.00278 -0.01429
Re7 0.08228 0.12851 0.27526
Re8 -0.01991 -0.01099 -0.00289
Re9 -0.01903 -0.04142 -0.03144
Re10 0.00083 0.00845 -0.02331
Re11 0.00087 -0.01917 -0.04417
Re12 -0.00398 -0.00092 0.01283
Au1 -0.00054 0.00055 0.00062
Au2 -0.00056 -0.00046 -0.00420

Re8 moved by 0.00937 0.01171 0.00000
Co1 0.01668 0.02481 0.00781
Co2 0.00271 0.00344 -0.01025
Re1 0.00527 0.00105 0.01228
Re2 -0.00294 0.02129 0.01137
Re3 -0.00438 -0.00851 0.00287
Re4 0.03044 0.02316 -0.00808
Re5 -0.01732 0.00321 -0.00461
Re6 0.03094 0.00886 0.01760
Re7 0.03486 0.04577 -0.01035
Re8 -0.14172 -0.20518 -0.00420
Re9 0.03123 0.06534 -0.00046
Re10 0.00837 0.00780 -0.00421
Re11 0.00510 -0.01078 -0.00242
Re12 -0.00160 0.00824 0.00708
Au1 0.00001 0.00076 0.00185
Au2 0.00235 0.01075 -0.01629

Re8 moved by -0.00937 -0.01171 0.00000
Co1 -0.01794 -0.02562 -0.00859
Co2 -0.00255 -0.00340 0.01033
Re1 -0.00543 -0.00098 0.00103
Re2 0.00306 -0.01018 -0.00620
Re3 0.00446 -0.00268 0.00197
Re4 -0.03059 -0.01156 0.00473
Re5 0.01692 -0.01417 0.00010
Re6 -0.03067 -0.00877 -0.02997
Re7 -0.03218 -0.04372 0.01440
Re8 0.14047 0.20681 0.00619
Re9 -0.03117 -0.06892 0.00369
Re10 -0.00836 -0.00183 0.00096
Re11 -0.00528 0.00488 -0.00087
Re12 0.00137 -0.00847 -0.01308
Au1 0.00002 -0.00075 0.00044
Au2 -0.00213 -0.01065 0.01487

Re8 moved by 0.00000 0.00000 0.01500
Co1 0.00000 0.00409 0.02121
Co2 0.00000 -0.01207 0.03425
Re1 0.00000 0.00059 0.01721
Re2 0.00000 0.01451 0.03755
Re3 0.00000 -0.00286 0.00771
Re4 0.00000 0.00530 0.06438
Re5 0.00000 -0.00932 0.00115
Re6 0.00000 0.02494 0.03921
Re7 0.00000 -0.03084 0.02643
Re8 0.00000 -0.00370 -0.31293
Re9 0.00000 -0.00007 -0.00914
Re10 0.00000 0.00617 0.00319
Re11 0.00000 -0.00390 -0.00161
Re12 0.00000 0.02018 0.03475
Au1 0.00000 0.00199 0.00136
Au2 0.00000 -0.01503 0.03529

Re8 moved by 0.00000 0.00000 -0.01500
Co1 0.00000 -0.00456 -0.02120
Co2 0.00000 0.01303 -0.03530
Re1 0.00000 -0.00074 -0.00372
Re2 0.00000 -0.00316 -0.03322
Re3 0.00000 -0.00826 -0.00322
Re4 0.00000 0.00614 -0.06702
Re5 0.00000 -0.00197 -0.00628
Re6 0.00000 -0.02304 -0.04861
Re7 0.00000 0.03148 -0.02109
Re8 0.00000 0.00965 0.31069
Re9 0.00000 -0.00536 0.01262
Re10 0.00000 -0.00046 -0.00641
Re11 0.00000 -0.00191 -0.00139
Re12 0.00000 -0.02218 -0.04238
Au1 0.00000 -0.00207 0.00106
Au2 0.00000 0.01342 -0.03454

Au1 moved by 0.00556 0.00695 0.01207
Co1 -0.00018 0.00233 0.01188
Co2 0.00087 -0.00237 0.00367
Re1 0.00062 0.07550 0.00558
Re2 0.03233 0.04894 0.02549
Re3 0.03099 -0.00839 -0.00013
Re4 0.00127 0.02643 0.04326
Re5 0.00123 -0.01687 0.02112
Re6 0.02986 0.00034 0.03800
Re7 0.00060 -0.00061 0.00301
Re8 -0.00008 0.00403 0.00254
Re9 -0.00008 -0.00315 0.00074
Re10 0.00126 0.02634 0.03463
Re11 0.00125 -0.01268 0.02024
Re12 0.00067 0.00062 0.00078
Au1 -0.10255 -0.14294 -0.20644
Au2 0.00194 0.00249 -0.00437

Au1 moved by -0.00556 -0.00695 -0.01207
Co1 0.00020 -0.00232 -0.01203
Co2 -0.00079 0.00230 -0.00348
Re1 -0.00073 -0.07522 0.00733
Re2 -0.02944 -0.03658 -0.01984
Re3 -0.03072 -0.00296 0.00522
Re4 -0.00110 -0.01699 -0.05172
Re5 -0.00115 0.00610 -0.02636
Re6 -0.03252 -0.00028 -0.05255
Re7 -0.00049 0.00056 0.00210
Re8 -0.00007 0.00167 0.00041
Re9 -0.00007 -0.00259 0.00238
Re10 -0.00139 -0.01854 -0.03477
Re11 -0.00141 0.00675 -0.02278
Re12 -0.00053 -0.00047 -0.00578
Au1 0.10224 0.14114 0.20968
Au2 -0.00202 -0.00258 0.00219
```

### The stretched cell

Its vectors, as rows in Å, are:

```
4.3836  0.0000  0.0000
0.0000  5.4839  0.0000
0.0000  0.0000  9.5417
```

It returned this stress in GPa, positive in tension:

```
4.0326  0.0000  0.0000
0.0000  4.0069  0.0000
0.0000  0.0000  4.0080
```

So its pressure is -4.0166 GPa from the relaxed cell's 0.0008, at a volume +1.20% from it. The largest force left on an atom is 3.5 meV/Å. Its displaced cells returned these forces in eV/Å, with the shifts in Å:

```
at rest
Co1 0.00000 0.00000 0.00000
Co2 0.00000 0.00000 0.00000
Re1 0.00000 0.00000 0.00318
Re2 0.00000 0.00186 0.00302
Re3 0.00000 -0.00186 0.00302
Re4 0.00000 0.00186 -0.00302
Re5 0.00000 -0.00186 -0.00302
Re6 0.00000 0.00000 -0.00318
Re7 0.00000 0.00000 0.00189
Re8 0.00000 0.00319 -0.00008
Re9 0.00000 -0.00319 -0.00008
Re10 0.00000 0.00319 0.00008
Re11 0.00000 -0.00319 0.00008
Re12 0.00000 0.00000 -0.00189
Au1 0.00000 0.00000 -0.00033
Au2 0.00000 0.00000 0.00033

Co1 moved by 0.00555 0.00694 0.01208
Co1 -0.04151 -0.07641 -0.16439
Co2 0.00201 0.00033 -0.00412
Re1 -0.00037 -0.00088 0.00498
Re2 0.00155 0.00278 0.00361
Re3 0.00154 -0.00348 0.00193
Re4 0.00082 0.02457 0.02340
Re5 0.00078 -0.00987 0.00766
Re6 0.00335 0.00022 -0.00104
Re7 0.00460 0.02594 0.00331
Re8 0.00898 0.02452 0.01773
Re9 0.00855 0.00299 0.01498
Re10 0.00157 0.01354 0.02865
Re11 0.00156 -0.01029 0.02045
Re12 0.00615 0.00610 0.02813
Au1 -0.00029 0.00202 0.01060
Au2 0.00073 -0.00208 0.00413

Co1 moved by -0.00555 -0.00694 -0.01208
Co1 0.04168 0.07493 0.16527
Co2 -0.00207 -0.00042 0.00417
Re1 0.00052 0.00079 0.00127
Re2 -0.00172 0.00085 0.00213
Re3 -0.00172 -0.00012 0.00402
Re4 -0.00090 -0.01939 -0.02742
Re5 -0.00095 0.00631 -0.01308
Re6 -0.00316 -0.00008 -0.00503
Re7 -0.00460 -0.02580 0.00031
Re8 -0.00792 -0.01773 -0.01778
Re9 -0.00834 -0.00917 -0.01549
Re10 -0.00152 -0.00829 -0.03059
Re11 -0.00153 0.00419 -0.02065
Re12 -0.00735 -0.00606 -0.03257
Au1 0.00029 -0.00202 -0.01125
Au2 -0.00071 0.00201 -0.00330

Re1 moved by 0.00555 0.00694 0.01208
Co1 -0.00046 -0.00087 0.00183
Co2 0.00332 0.00020 0.00195
Re1 -0.08973 -0.15610 -0.20541
Re2 0.01334 0.01352 0.02604
Re3 0.01436 0.04348 0.03558
Re4 -0.00085 0.00884 -0.00922
Re5 -0.00086 -0.00369 -0.01614
Re6 0.00557 0.00030 -0.01003
Re7 -0.00246 0.01140 0.04270
Re8 0.00308 0.00921 0.00740
Re9 0.00309 -0.00779 0.00701
Re10 0.01885 -0.01651 0.02313
Re11 0.01889 0.02710 0.04692
Re12 -0.01286 0.00303 0.00784
Au1 0.00089 0.06712 0.00044
Au2 0.02583 0.00078 0.03996

Re1 moved by -0.00555 -0.00694 -0.01208
Co1 0.00042 0.00079 -0.00187
Co2 -0.00319 -0.00010 -0.00203
Re1 0.09033 0.15420 0.20760
Re2 -0.01351 -0.01024 -0.01942
Re3 -0.01254 -0.04575 -0.02862
Re4 0.00080 -0.00556 0.00277
Re5 0.00079 -0.00030 0.00930
Re6 -0.00567 -0.00023 0.00422
Re7 0.00245 -0.01142 -0.03942
Re8 -0.00313 -0.00284 -0.00789
Re9 -0.00313 0.00158 -0.00737
Re10 -0.01875 0.02204 -0.02207
Re11 -0.01871 -0.03086 -0.04253
Re12 0.01279 -0.00299 -0.01109
Au1 -0.00081 -0.06769 -0.00092
Au2 -0.02815 -0.00064 -0.04066

Re2 moved by 0.00937 0.01172 0.00000
Co1 0.00280 -0.00063 0.00128
Co2 0.00148 0.01173 -0.01429
Re1 0.02403 0.04869 -0.01342
Re2 -0.15317 -0.19581 -0.00356
Re3 0.03516 0.04639 0.00768
Re4 0.00522 0.00310 -0.00346
Re5 0.00579 -0.00688 -0.00489
Re6 -0.00142 0.00468 -0.00763
Re7 0.00649 0.00273 0.00768
Re8 -0.00288 0.01785 0.00644
Re9 -0.00419 -0.00569 -0.00223
Re10 0.02431 0.02093 0.00141
Re11 -0.01840 0.00613 -0.00205
Re12 0.02911 0.00953 0.02235
Au1 0.04368 0.02960 0.01851
Au2 0.00199 0.00765 -0.01382

Re2 moved by -0.00937 -0.01172 0.00000
Co1 -0.00270 0.00057 -0.00127
Co2 -0.00143 -0.01168 0.01485
Re1 -0.02137 -0.04666 0.01835
Re2 0.15374 0.19704 0.01034
Re3 -0.03492 -0.04868 -0.00172
Re4 -0.00520 0.00043 -0.00270
Re5 -0.00585 0.00334 -0.00112
Re6 0.00136 -0.00459 0.00100
Re7 -0.00663 -0.00274 -0.00394
Re8 0.00292 -0.01173 -0.00711
Re9 0.00420 -0.00058 0.00192
Re10 -0.02439 -0.01455 0.00028
Re11 0.01821 -0.01228 0.00262
Re12 -0.02903 -0.00904 -0.02470
Au1 -0.04695 -0.03119 -0.02087
Au2 -0.00197 -0.00766 0.01406

Re2 moved by 0.00000 0.00000 0.01500
Co1 0.00000 0.00186 -0.00017
Co2 0.00000 -0.01648 0.02274
Re1 0.00000 -0.00965 0.03693
Re2 0.00000 -0.00889 -0.25920
Re3 0.00000 -0.00804 -0.00864
Re4 0.00000 0.00235 0.00332
Re5 0.00000 -0.00424 0.00663
Re6 0.00000 -0.00737 -0.01524
Re7 0.00000 -0.00027 0.01241
Re8 0.00000 0.01430 0.03258
Re9 0.00000 -0.00337 0.00507
Re10 0.00000 0.01070 0.06186
Re11 0.00000 -0.00535 0.00504
Re12 0.00000 0.03157 0.04831
Au1 0.00000 0.02388 0.01099
Au2 0.00000 -0.02103 0.03738

Re2 moved by 0.00000 0.00000 -0.01500
Co1 0.00000 -0.00199 0.00020
Co2 0.00000 0.01601 -0.02166
Re1 0.00000 0.01057 -0.03113
Re2 0.00000 0.00890 0.26373
Re3 0.00000 0.00402 0.01395
Re4 0.00000 0.00138 -0.00934
Re5 0.00000 0.00061 -0.01234
Re6 0.00000 0.00718 0.00799
Re7 0.00000 0.00005 -0.00858
Re8 0.00000 -0.00782 -0.03304
Re9 0.00000 -0.00301 -0.00491
Re10 0.00000 -0.00422 -0.06025
Re11 0.00000 -0.00072 -0.00481
Re12 0.00000 -0.02941 -0.04802
Au1 0.00000 -0.02449 -0.01213
Au2 0.00000 0.02295 -0.03966

Re7 moved by 0.00555 0.00694 0.01208
Co1 0.00471 0.02568 0.00168
Co2 0.00641 0.00612 0.02998
Re1 -0.00246 0.01130 0.04405
Re2 0.00385 0.00935 0.01122
Re3 0.00385 -0.00610 0.01135
Re4 0.01728 -0.01723 0.02241
Re5 0.01731 0.02954 0.05230
Re6 -0.01284 0.00301 0.00665
Re7 -0.07425 -0.11976 -0.25331
Re8 0.01593 0.01587 0.00512
Re9 0.01678 0.03391 0.03192
Re10 -0.00077 -0.00015 0.01712
Re11 -0.00074 0.00723 0.03121
Re12 0.00373 0.00116 -0.01511
Au1 0.00056 -0.00060 0.00018
Au2 0.00065 0.00068 0.00322

Re7 moved by -0.00555 -0.00694 -0.01208
Co1 -0.00448 -0.02604 -0.00133
Co2 -0.00709 -0.00605 -0.03073
Re1 0.00245 -0.01152 -0.03804
Re2 -0.00393 -0.00586 -0.00554
Re3 -0.00394 0.00264 -0.00571
Re4 -0.01717 0.02031 -0.02694
Re5 -0.01713 -0.03007 -0.05355
Re6 0.01281 -0.00301 -0.01228
Re7 0.07339 0.11777 0.25293
Re8 -0.01601 -0.00991 -0.00498
Re9 -0.01521 -0.03874 -0.03106
Re10 0.00067 0.00661 -0.01782
Re11 0.00070 -0.01493 -0.03385
Re12 -0.00392 -0.00124 0.01206
Au1 -0.00055 0.00053 -0.00080
Au2 -0.00057 -0.00051 -0.00236

Re8 moved by 0.00937 0.01172 0.00000
Co1 0.01375 0.02259 0.00699
Co2 0.00268 0.00313 -0.00882
Re1 0.00517 0.00116 0.00838
Re2 -0.00286 0.01657 0.01182
Re3 -0.00416 -0.00441 0.00319
Re4 0.02424 0.01978 -0.00812
Re5 -0.01853 0.00750 -0.00466
Re6 0.03192 0.00823 0.02059
Re7 0.02818 0.04251 -0.01008
Re8 -0.12650 -0.18633 -0.00689
Re9 0.03217 0.05591 -0.00234
Re10 0.00810 0.00748 -0.00232
Re11 0.00466 -0.01062 -0.00064
Re12 -0.00133 0.00637 0.00484
Au1 0.00003 0.00062 0.00051
Au2 0.00250 0.00951 -0.01246

Re8 moved by -0.00937 -0.01172 0.00000
Co1 -0.01479 -0.02333 -0.00760
Co2 -0.00252 -0.00307 0.00877
Re1 -0.00531 -0.00110 -0.00201
Re2 0.00295 -0.01301 -0.00546
Re3 0.00423 0.00070 0.00291
Re4 -0.02446 -0.01569 0.00351
Re5 0.01808 -0.01092 -0.00105
Re6 -0.03154 -0.00811 -0.02615
Re7 -0.02578 -0.04056 0.01264
Re8 0.12534 0.18833 0.00544
Re9 -0.03204 -0.05989 0.00228
Re10 -0.00810 -0.00098 0.00241
Re11 -0.00482 0.00424 0.00070
Re12 0.00110 -0.00659 -0.00918
Au1 -0.00001 -0.00060 -0.00102
Au2 -0.00230 -0.00944 0.01380

Re8 moved by 0.00000 0.00000 0.01500
Co1 0.00000 0.00248 0.02053
Co2 0.00000 -0.00933 0.03058
Re1 0.00000 0.00040 0.01245
Re2 0.00000 0.01057 0.03558
Re3 0.00000 0.00083 0.00787
Re4 0.00000 0.00128 0.05905
Re5 0.00000 -0.00487 0.00178
Re6 0.00000 0.02480 0.04054
Re7 0.00000 -0.02824 0.02448
Re8 0.00000 -0.00483 -0.28780
Re9 0.00000 -0.00005 -0.00972
Re10 0.00000 0.00617 0.00491
Re11 0.00000 -0.00399 0.00044
Re12 0.00000 0.01539 0.02822
Au1 0.00000 0.00149 -0.00014
Au2 0.00000 -0.01208 0.03123

Re8 moved by 0.00000 0.00000 -0.01500
Co1 0.00000 -0.00296 -0.02042
Co2 0.00000 0.01023 -0.03169
Re1 0.00000 -0.00057 -0.00596
Re2 0.00000 -0.00678 -0.03004
Re3 0.00000 -0.00449 -0.00211
Re4 0.00000 0.00269 -0.06306
Re5 0.00000 0.00113 -0.00807
Re6 0.00000 -0.02296 -0.04305
Re7 0.00000 0.02885 -0.02087
Re8 0.00000 0.01098 0.28234
Re9 0.00000 -0.00595 0.00987
Re10 0.00000 0.00011 -0.00482
Re11 0.00000 -0.00229 -0.00003
Re12 0.00000 -0.01709 -0.03384
Au1 0.00000 -0.00156 -0.00026
Au2 0.00000 0.01066 -0.02798

Au1 moved by 0.00555 0.00694 0.01208
Co1 -0.00028 0.00203 0.01092
Co2 0.00075 -0.00208 0.00375
Re1 0.00080 0.06756 0.00371
Re2 0.02814 0.04070 0.02395
Re3 0.02696 -0.00422 0.00127
Re4 0.00125 0.02000 0.03654
Re5 0.00121 -0.01151 0.01760
Re6 0.02582 0.00073 0.03654
Re7 0.00060 -0.00058 0.00227
Re8 -0.00006 0.00427 0.00057
Re9 -0.00006 -0.00357 -0.00077
Re10 0.00137 0.02324 0.03053
Re11 0.00135 -0.01115 0.01894
Re12 0.00068 0.00066 0.00107
Au1 -0.09040 -0.12846 -0.18429
Au2 0.00186 0.00238 -0.00262

Au1 moved by -0.00555 -0.00694 -0.01208
Co1 0.00029 -0.00201 -0.01094
Co2 -0.00068 0.00201 -0.00369
Re1 -0.00091 -0.06726 0.00233
Re2 -0.02558 -0.03589 -0.01709
Re3 -0.02671 0.00034 0.00504
Re4 -0.00110 -0.01785 -0.04589
Re5 -0.00114 0.00818 -0.02409
Re6 -0.02816 -0.00069 -0.04409
Re7 -0.00050 0.00055 0.00130
Re8 -0.00009 0.00197 -0.00094
Re9 -0.00008 -0.00270 0.00054
Re10 -0.00148 -0.01511 -0.02770
Re11 -0.00150 0.00469 -0.01821
Re12 -0.00055 -0.00053 -0.00452
Au1 0.09009 0.12678 0.18469
Au2 -0.00193 -0.00247 0.00324
```

### The modes' shifts

Each relaxed mode's eigenvector was applied to the two cells' dynamical matrices, which gives its frequency in each to first order and keeps the modes paired. The bulk modulus from the two cells is 8.2931/0.02400 = 345.5 GPa. For the highest mode the slope is (276.12 − 264.34)/8.2931 = 1.42 cm⁻¹ per GPa, and its Grüneisen parameter, the modulus times the slope over the frequency, is 345.5 × 1.42/270.2 = 1.82. An error bar is half the difference between the slopes from squeezing and from stretching, so it holds both the noise and the curvature.

| cm⁻¹ | Symmetry | Squeezed | Stretched | Slope (cm⁻¹ per GPa) | Grüneisen parameter | Kinetic energy and motion |
| --- | --- | --- | --- | --- | --- | --- |
| 78.55 | B3g | 80.48 | 76.74 | 0.45 ± 0.01 | 1.98 | Re 78%, Au 21% |
| 87.89 | B2g | 89.75 | 86.06 | 0.45 ± 0.02 | 1.75 | Re 93% |
| 104.90 | Ag | 107.07 | 102.96 | 0.50 ± 0.02 | 1.63 | Re 60%, Au 38% |
| 105.33 | B2u | 107.26 | 103.46 | 0.46 ± 0.01 | 1.50 | Re 78%, Au 18% |
| 106.29 | B3u | 109.83 | 102.65 | 0.87 ± 0.05 | 2.81 | Re 73%, Au 22% |
| 109.67 | B3g | 111.84 | 107.61 | 0.51 ± 0.01 | 1.61 | Re 89% |
| 117.73 | B3g | 119.82 | 115.91 | 0.47 ± 0.02 | 1.38 | Re 88% |
| 119.38 | B2g | 124.31 | 114.22 | 1.22 ± 0.07 | 3.52 | Re 55%, Au 44% |
| 123.83 | B3u | 131.42 | 115.88 | 1.87 ± 0.11 | 5.23 | Re 97% |
| 142.33 | B1g | 145.27 | 139.43 | 0.70 ± 0.02 | 1.71 | Re 100% |
| 144.42 | B2g | 147.52 | 141.35 | 0.74 ± 0.02 | 1.78 | Re 100% |
| 144.60 | Ag | 149.25 | 140.12 | 1.10 ± 0.02 | 2.63 | Re 99% |
| 145.74 | Au | 148.45 | 143.03 | 0.65 ± 0.02 | 1.55 | Re 100% |
| 148.17 | Ag | 150.98 | 145.46 | 0.66 ± 0.01 | 1.55 | Re 68%, Au 32% |
| 151.69 | B2u | 155.17 | 148.29 | 0.83 ± 0.02 | 1.89 | Re 86% |
| 152.60 | B3g | 155.18 | 150.08 | 0.62 ± 0.02 | 1.39 | Re 81%, Au 18% |
| 156.97 | B1u | 161.23 | 152.78 | 1.02 ± 0.03 | 2.24 | Au 66%, Re 34% |
| 161.12 | B1u | 165.80 | 156.60 | 1.11 ± 0.02 | 2.38 | Re 92% |
| 162.21 | B2g | 167.49 | 156.85 | 1.28 ± 0.05 | 2.73 | Re 74%, Au 19% |
| 170.55 | B2u | 173.97 | 167.17 | 0.82 ± 0.03 | 1.66 | Re 81%, Au 18% |
| 171.81 | B2u | 175.61 | 168.06 | 0.91 ± 0.03 | 1.83 | Re 91% |
| 174.30 | B1u | 179.19 | 169.48 | 1.17 ± 0.03 | 2.32 | Re 92% |
| 174.45 | B2u | 178.21 | 170.73 | 0.90 ± 0.03 | 1.79 | Re 96% |
| 179.15 | B3g | 182.50 | 175.88 | 0.80 ± 0.02 | 1.54 | Re 91% |
| 181.52 | Ag | 186.00 | 177.24 | 1.06 ± 0.01 | 2.01 | Re 100% |
| 183.17 | B3u | 188.85 | 177.59 | 1.36 ± 0.04 | 2.56 | Au 61%, Re 39% |
| 183.38 | Ag | 188.34 | 178.57 | 1.18 ± 0.02 | 2.22 | Re 88% |
| 187.62 | B1u | 192.43 | 182.92 | 1.15 ± 0.03 | 2.11 | Re 100% |
| 187.74 | B3u | 192.00 | 183.52 | 1.02 ± 0.03 | 1.88 | Re 98% |
| 188.52 | Au | 192.66 | 184.40 | 1.00 ± 0.03 | 1.83 | Re 100% |
| 189.21 | B1g | 193.61 | 184.83 | 1.06 ± 0.04 | 1.93 | Re 100% |
| 190.27 | Ag | 194.76 | 186.09 | 1.04 ± 0.01 | 1.90 | Re 86% |
| 191.66 | B3g | 195.71 | 187.65 | 0.97 ± 0.03 | 1.75 | Re 96% |
| 195.23 | Ag | 198.70 | 191.83 | 0.83 ± 0.02 | 1.47 | Re 89% |
| 195.54 | B3u | 202.26 | 188.88 | 1.61 ± 0.05 | 2.85 | Co 89% |
| 199.09 | B1u | 203.87 | 194.41 | 1.14 ± 0.03 | 1.98 | Re 98% |
| 200.67 | B2g | 207.47 | 193.94 | 1.63 ± 0.05 | 2.81 | Co 86% |
| 203.46 | B2g | 209.63 | 197.36 | 1.48 ± 0.04 | 2.51 | Re 66%, Au 30% |
| 210.83 | B1u | 214.99 | 206.76 | 0.99 ± 0.03 | 1.63 | Re 93% |
| 216.18 | B2u | 221.22 | 211.20 | 1.21 ± 0.03 | 1.93 | Re 68%, Au 30% |
| 217.22 | B3g | 222.65 | 211.87 | 1.30 ± 0.04 | 2.07 | Re 64%, Au 36% |
| 240.18 | B3g | 246.61 | 233.83 | 1.54 ± 0.04 | 2.22 | Co 87% |
| 243.75 | B2u | 250.00 | 237.59 | 1.50 ± 0.04 | 2.12 | Co 83%, Re 17% |
| 261.44 | Ag | 267.89 | 255.06 | 1.55 ± 0.05 | 2.05 | Co 89% |
| 270.20 | B1u | 276.12 | 264.34 | 1.42 ± 0.04 | 1.82 | Co 89% |

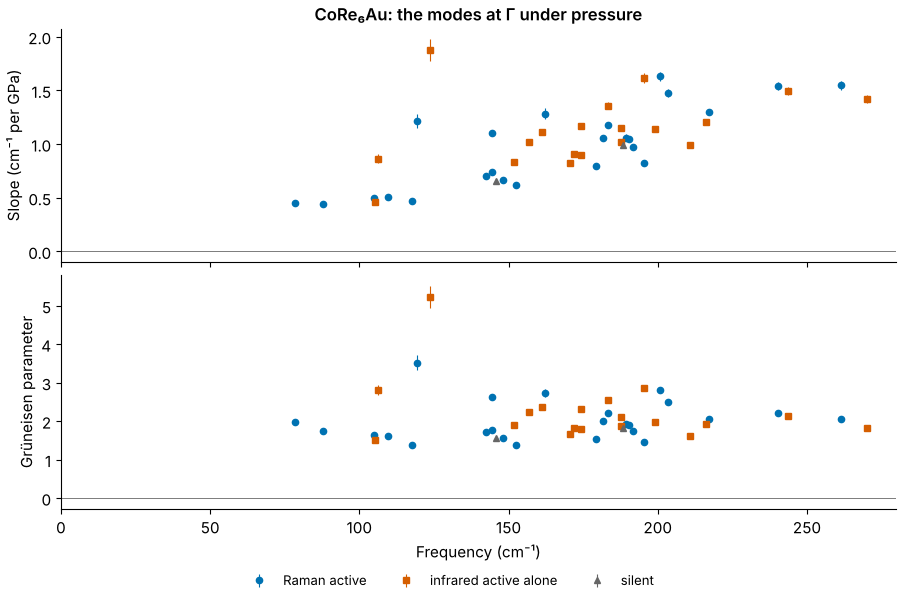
The slope with pressure (top) and the Grüneisen parameter (bottom) of each mode at Γ of ordering F1-1 (Pmmn). An error bar is half the difference between the slopes from squeezing and from stretching.

The error bars are numerical, and rounded up. They leave out the functional's own error, which is usually the larger, and all effects of temperature.

```
Our DFT code, r²SCAN+rVV10, the stress and forces of a strained cell: 64 atoms (P-1 at rest), 5×5×4 k-points, 500 eV, 21 s (median of 12 runs) on one NVIDIA GB200 GPU
Our DFT code, r²SCAN+rVV10, the forces in the squeezed cell: 64 atoms (P-1 at rest), 4×4×4 k-points, 500 eV, 21 s (median of 193 runs) on one NVIDIA GB200 GPU
Our DFT code, r²SCAN+rVV10, the forces in the stretched cell: 64 atoms (P-1 at rest), 4×4×4 k-points, 500 eV, 22 s (median of 193 runs) on one NVIDIA GB200 GPU
```

## Thermal expansion and heat capacity of polymorph F1

The phonons here are calculated in the learned interatomic potential that was used for the structure search.

A harmonic crystal doesn't expand. A real one does because its frequencies change with strain, so that straining it can lower the phonons' free energy at the cost of some elastic energy. Two routes are taken. The first expands to first order about the static structure, which gives every direction. The second finds the least of the free energy over several volumes, which also gives the bulk modulus against temperature, but it keeps the static shape of the cell at each volume. Neither includes the change of frequency that the phonons' own amplitudes bring.

Polymorph F1 is an ensemble of orderings. The values are for ordering F1-5 (P-1, 64 atoms), ordering F1-1 (Pmmn, 16 atoms) and ordering F1-41 (P1, 64 atoms), which stand for 52%, 29% and 15% of its weight at 300 K, each for itself and for any uncalculated orderings that are assigned to it. Its values are their averages with those weights, scaled to add up to one, at every temperature, and a spread is their weighted standard deviation. Each is a periodic ordering, so disorder within a crystal isn't included.

### Ordering F1-5

The ordering (P-1, 64 atoms) was taken from DFT and relaxed again in the learned potential, since phonons need a structure at rest in the forces that are used. Its volume went from 14.165 to 14.245 Å³ per atom, a change of 0.6%, and the furthest that an atom moved within the cell was 0.016 Å. The conventional cell is then a = 10.345, b = 10.349 and c = 10.946 Å, with α = 105.3°, β = 105.2° and γ = 116.2°.

The force constants come from moving each of the 64 atoms of the primitive cell by ±0.02 Å along three axes, in a supercell of 3072 atoms whose shortest repeat is 37.3 Å. On a mesh of 6×6×6 wave vectors, which avoids Γ, the frequencies reach 7.80 THz and average 4.99 THz. The lowest is 0.38 THz, so none is imaginary.

The mesh's modes are spread as follows, per atom of the crystal. Each mode is divided among the elements by their shares of its kinetic energy.

| Frequency (THz) | All | Co | Re | Au |
| --- | --- | --- | --- | --- |
| 0.26 to 0.52 | 0.0009 | 0.0000 | 0.0007 | 0.0001 |
| 0.52 to 0.78 | 0.0012 | 0.0000 | 0.0009 | 0.0002 |
| 0.78 to 1.04 | 0.0039 | 0.0002 | 0.0032 | 0.0006 |
| 1.04 to 1.30 | 0.0043 | 0.0002 | 0.0035 | 0.0006 |
| 1.30 to 1.56 | 0.0071 | 0.0003 | 0.0058 | 0.0011 |
| 1.56 to 1.82 | 0.0143 | 0.0005 | 0.0116 | 0.0022 |
| 1.82 to 2.08 | 0.0137 | 0.0004 | 0.0111 | 0.0022 |
| 2.08 to 2.34 | 0.0253 | 0.0007 | 0.0205 | 0.0041 |
| 2.34 to 2.60 | 0.0340 | 0.0008 | 0.0275 | 0.0057 |
| 2.60 to 2.86 | 0.0459 | 0.0009 | 0.0371 | 0.0078 |
| 2.86 to 3.12 | 0.0595 | 0.0009 | 0.0441 | 0.0144 |
| 3.12 to 3.38 | 0.1120 | 0.0016 | 0.0793 | 0.0311 |
| 3.38 to 3.64 | 0.1400 | 0.0026 | 0.1042 | 0.0333 |
| 3.64 to 3.90 | 0.1848 | 0.0033 | 0.1516 | 0.0299 |
| 3.90 to 4.16 | 0.2253 | 0.0040 | 0.1959 | 0.0254 |
| 4.16 to 4.42 | 0.2114 | 0.0044 | 0.1822 | 0.0248 |
| 4.42 to 4.68 | 0.1963 | 0.0047 | 0.1672 | 0.0244 |
| 4.68 to 4.94 | 0.2085 | 0.0058 | 0.1768 | 0.0259 |
| 4.94 to 5.20 | 0.1888 | 0.0063 | 0.1649 | 0.0177 |
| 5.20 to 5.46 | 0.2037 | 0.0083 | 0.1798 | 0.0156 |
| 5.46 to 5.72 | 0.1866 | 0.0068 | 0.1598 | 0.0201 |
| 5.72 to 5.98 | 0.1933 | 0.0077 | 0.1531 | 0.0325 |
| 5.98 to 6.24 | 0.1464 | 0.0129 | 0.1116 | 0.0219 |
| 6.24 to 6.50 | 0.1888 | 0.0443 | 0.1216 | 0.0229 |
| 6.50 to 6.76 | 0.1463 | 0.0389 | 0.0975 | 0.0099 |
| 6.76 to 7.02 | 0.0234 | 0.0150 | 0.0080 | 0.0004 |
| 7.02 to 7.28 | 0.0777 | 0.0664 | 0.0112 | 0.0001 |
| 7.28 to 7.54 | 0.0644 | 0.0564 | 0.0079 | 0.0001 |
| 7.54 to 7.80 | 0.0923 | 0.0809 | 0.0113 | 0.0001 |

#### Heat capacity and entropy

With x = hν/kT, a mode adds k·x²eˣ/(eˣ − 1)² to the heat capacity, k[x/(eˣ − 1) − ln(1 − e⁻ˣ)] to the entropy, and hν/2 + kT ln(1 − e⁻ˣ) to the free energy. These are averaged over the mesh, and given per atom. The mean square frequency is 26.69 THz², which corresponds to a Debye temperature of (h/k)·√(5⟨ν²⟩/3) = 320 K.

| T (K) | Free energy (meV) | Energy (meV) | Entropy (k) | Cv (k) | Cv (J/(g K)) |
| --- | --- | --- | --- | --- | --- |
| 0 | 30.96 | 30.96 | 0.0000 | 0.0000 | 0.0000 |
| 30 | 30.93 | 31.05 | 0.0471 | 0.1702 | 0.0082 |
| 40 | 30.86 | 31.30 | 0.1269 | 0.4109 | 0.0199 |
| 50 | 30.70 | 31.78 | 0.2500 | 0.7074 | 0.0343 |
| 75 | 29.72 | 34.09 | 0.6751 | 1.4084 | 0.0682 |
| 100 | 27.76 | 37.69 | 1.1525 | 1.8989 | 0.0920 |
| 125 | 24.77 | 42.14 | 1.6126 | 2.2137 | 0.1072 |
| 150 | 20.84 | 47.15 | 2.0356 | 2.4178 | 0.1171 |
| 200 | 10.44 | 58.12 | 2.7669 | 2.6497 | 0.1284 |
| 250 | −2.83 | 69.82 | 3.3723 | 2.7684 | 0.1341 |
| 300 | −18.49 | 81.91 | 3.8835 | 2.8363 | 0.1374 |
| 350 | −36.19 | 94.23 | 4.3242 | 2.8784 | 0.1394 |
| 400 | −55.67 | 106.69 | 4.7104 | 2.9062 | 0.1408 |
| 450 | −76.72 | 119.26 | 5.0539 | 2.9255 | 0.1417 |
| 500 | −99.17 | 131.90 | 5.3629 | 2.9395 | 0.1424 |
| 600 | −147.77 | 157.31 | 5.9006 | 2.9578 | 0.1433 |
| 700 | −200.64 | 182.85 | 6.3574 | 2.9689 | 0.1438 |
| 800 | −257.17 | 208.47 | 6.7544 | 2.9761 | 0.1442 |
| 900 | −316.92 | 234.14 | 7.1052 | 2.9811 | 0.1444 |
| 1000 | −379.52 | 259.84 | 7.4195 | 2.9847 | 0.1446 |

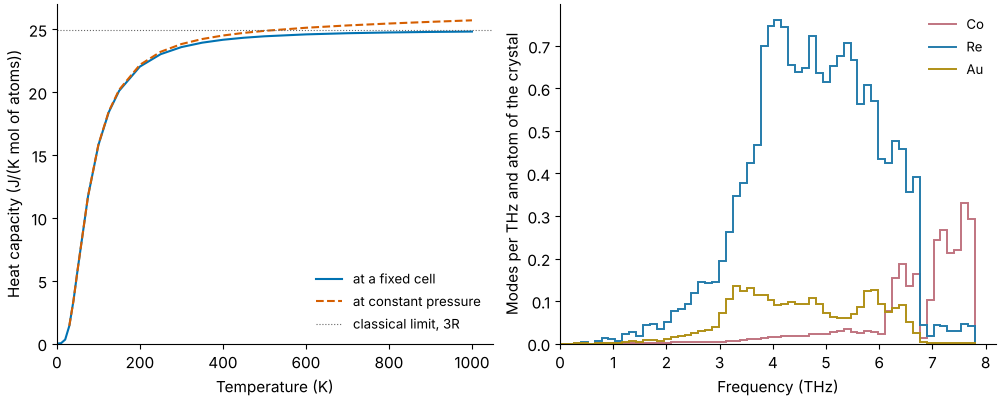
The lattice's heat capacity in ordering F1-5 (left), and the density of the phonons from which it comes, divided among the elements by their shares of each mode's kinetic energy (right).

#### Stiffness

The cell was strained by ±0.6% in each of the six Voigt directions, with shears as engineering strains, and its atoms were relaxed each time. x, y and z are the Cartesian axes in which the conventional cell's unit vectors are a = (1.000, 0.000, 0.000), b = (−0.441, 0.898, 0.000), c = (−0.263, −0.424, 0.867). Stresses are in GPa, and positive in tension.

| Strain | xx | yy | zz | yz | xz | xy | Energy (meV/atom) | Largest shift (Å) |
| --- | --- | --- | --- | --- | --- | --- | --- | --- |
| +xx | 3.555 | 1.270 | 1.111 | 0.001 | 0.001 | −0.223 | 0.960 | 0.003 |
| −xx | −3.739 | −1.312 | −1.170 | −0.001 | 0.000 | 0.239 | 0.993 | 0.003 |
| +yy | 1.256 | 3.332 | 1.203 | 0.003 | −0.005 | −0.008 | 0.899 | 0.004 |
| −yy | −1.327 | −3.489 | −1.252 | −0.003 | 0.006 | −0.002 | 0.927 | 0.004 |
| +zz | 1.120 | 1.197 | 3.337 | −0.002 | 0.005 | 0.077 | 0.902 | 0.006 |
| −zz | −1.161 | −1.258 | −3.528 | 0.002 | −0.004 | −0.098 | 0.937 | 0.006 |
| +yz | −0.006 | −0.003 | −0.022 | 1.072 | 0.007 | −0.004 | 0.289 | 0.005 |
| −yz | −0.010 | −0.008 | −0.019 | −1.072 | −0.007 | 0.001 | 0.289 | 0.005 |
| +xz | −0.009 | −0.016 | −0.007 | 0.006 | 1.065 | 0.009 | 0.288 | 0.003 |
| −xz | −0.011 | −0.006 | −0.015 | −0.007 | −1.065 | −0.001 | 0.288 | 0.004 |
| +xy | −0.240 | −0.027 | 0.080 | −0.002 | 0.005 | 1.283 | 0.346 | 0.002 |
| −xy | 0.222 | −0.022 | −0.093 | 0.002 | −0.004 | −1.287 | 0.347 | 0.002 |

Each column of the stiffness is the difference between two such stresses over 0.012. So C₁₁ = (3.555 − (−3.739))/0.012 = 607.9 GPa. Making the matrix symmetric and giving it the relaxed structure's symmetry changes no entry by more than 0.1 GPa.

| C (GPa) | xx | yy | zz | yz | xz | xy |
| --- | --- | --- | --- | --- | --- | --- |
| xx | 607.9 | 215.2 | 190.0 | 0.3 | 0.1 | −38.5 |
| yy | 215.2 | 568.4 | 204.6 | 0.5 | −0.9 | −0.4 |
| zz | 190.0 | 204.6 | 572.2 | −0.3 | 0.7 | 14.5 |
| yz | 0.3 | 0.5 | −0.3 | 178.7 | 1.1 | −0.4 |
| xz | 0.1 | −0.9 | 0.7 | 1.1 | 177.5 | 0.8 |
| xy | −38.5 | −0.4 | 14.5 | −0.4 | 0.8 | 214.2 |

Its least eigenvalue is 176.8 GPa, so it resists every strain. Its inverse is the compliance S, and one over the sum of S's upper left nine entries is the static bulk modulus under even pressure, 329.2 GPa.

#### Grüneisen parameters

The force constants were calculated again in each of the twelve strained cells. A mode with eigenvector e and angular frequency ω then has γᵢ = −⟨e|∂D/∂εᵢ|e⟩/(2ω²) = −∂ln ω/∂εᵢ, where D is the dynamical matrix, and its volume parameter is the mean of γ along x, y and z. The optical modes at Γ are these. Modes within 0.005 THz share their mean.

| Mode | THz | Mostly | γ xx | γ yy | γ zz | γ volume |
| --- | --- | --- | --- | --- | --- | --- |
| 4 | 2.46 | Re 77% | 0.58 | 1.24 | 3.90 | 1.91 |
| 5 | 2.58 | Re 92% | 2.78 | 1.76 | 0.55 | 1.70 |
| 6 | 2.88 | Re 77% | 1.66 | 2.01 | 1.71 | 1.79 |
| 7 | 2.88 | Re 76% | 1.66 | 2.01 | 1.71 | 1.79 |
| 8 | 2.88 | Re 73% | 1.66 | 2.01 | 1.71 | 1.79 |
| 9 | 2.90 | Re 78% | 1.72 | 1.91 | 1.22 | 1.62 |
| 10 | 2.92 | Re 71% | 2.47 | 0.82 | 1.29 | 1.53 |
| 11 | 2.97 | Re 74% | 2.52 | 1.14 | 1.38 | 1.68 |
| 12 | 3.00 | Re 75% | 1.73 | 1.50 | 2.27 | 1.83 |
| 13 | 3.01 | Re 83% | 1.73 | 1.50 | 2.27 | 1.83 |
| 14 | 3.04 | Re 68% | 1.98 | 2.55 | 1.22 | 1.92 |
| 15 | 3.04 | Re 69% | 1.98 | 2.55 | 1.22 | 1.92 |
| 16 | 3.08 | Re 68% | 1.77 | 2.64 | 1.03 | 1.81 |
| 17 | 3.10 | Re 67% | 2.67 | 2.17 | 1.34 | 2.06 |
| 18 | 3.11 | Re 74% | 1.10 | 0.78 | 2.65 | 1.51 |
| 19 | 3.16 | Re 66% | 2.28 | 2.00 | 1.39 | 1.89 |
| 20 | 3.16 | Re 65% | 2.55 | 1.99 | 1.40 | 1.98 |
| 21 | 3.23 | Re 82% | 2.45 | 1.90 | 0.84 | 1.73 |
| 22 | 3.24 | Re 70% | 1.56 | 1.88 | 1.75 | 1.73 |
| 23 | 3.25 | Re 90% | 2.32 | 1.83 | 0.94 | 1.70 |
| 24 | 3.26 | Re 75% | 1.44 | 2.01 | 1.51 | 1.66 |
| 25 | 3.36 | Re 77% | 2.66 | 2.30 | 1.63 | 2.20 |
| 26 | 3.38 | Re 84% | 1.43 | 1.88 | 2.05 | 1.79 |
| 27 | 3.41 | Re 78% | 2.17 | 1.89 | 2.09 | 2.05 |
| 28 | 3.46 | Re 77% | 1.16 | 1.65 | 1.74 | 1.51 |
| 29 | 3.50 | Re 75% | 2.38 | 2.17 | 1.54 | 2.03 |
| 30 | 3.54 | Re 75% | 1.83 | 1.88 | 2.32 | 2.01 |
| 31 | 3.55 | Re 78% | 1.94 | 2.12 | 2.19 | 2.08 |
| 32 | 3.55 | Re 73% | 1.79 | 1.87 | 1.61 | 1.76 |
| 33 | 3.61 | Re 77% | 2.17 | 1.95 | 1.68 | 1.94 |
| 34 | 3.61 | Re 80% | 2.17 | 1.95 | 1.68 | 1.94 |
| 35 | 3.67 | Re 87% | 1.08 | 1.66 | 1.81 | 1.52 |
| 36 | 3.77 | Re 80% | 2.80 | 2.24 | 1.80 | 2.28 |
| 37 | 3.81 | Re 76% | 2.65 | 2.43 | 1.99 | 2.36 |
| 38 | 3.83 | Re 88% | 3.78 | 2.40 | 1.53 | 2.57 |
| 39 | 3.84 | Re 86% | 1.62 | 2.22 | 1.84 | 1.89 |
| 40 | 3.87 | Re 87% | 2.71 | 2.08 | 1.91 | 2.23 |
| 41 | 3.87 | Re 92% | 2.39 | 1.38 | 1.23 | 1.66 |
| 42 | 3.89 | Re 91% | 2.93 | 2.42 | 1.61 | 2.32 |
| 43 | 3.90 | Re 89% | 2.73 | 1.48 | 1.87 | 2.03 |
| 44 | 3.93 | Re 94% | 2.14 | 1.43 | 1.66 | 1.74 |
| 45 | 3.93 | Re 96% | 2.14 | 1.43 | 1.66 | 1.74 |
| 46 | 3.97 | Re 91% | 2.22 | 1.77 | 1.71 | 1.90 |
| 47 | 3.99 | Re 95% | 2.34 | 1.93 | 1.36 | 1.88 |
| 48 | 4.01 | Re 88% | 2.09 | 2.05 | 1.51 | 1.89 |
| 49 | 4.03 | Re 93% | 2.20 | 1.55 | 1.57 | 1.77 |
| 50 | 4.04 | Re 93% | 1.84 | 1.70 | 1.74 | 1.76 |
| 51 | 4.07 | Re 86% | 1.47 | 1.71 | 1.83 | 1.67 |
| 52 | 4.11 | Re 89% | 2.40 | 2.27 | 1.40 | 2.02 |
| 53 | 4.13 | Re 84% | 1.92 | 1.44 | 1.68 | 1.68 |
| 54 | 4.15 | Re 82% | 2.47 | 1.91 | 2.30 | 2.23 |
| 55 | 4.17 | Re 81% | 2.05 | 1.61 | 2.11 | 1.92 |
| 56 | 4.17 | Re 78% | 2.05 | 1.61 | 2.11 | 1.92 |
| 57 | 4.20 | Re 80% | 2.06 | 1.97 | 2.61 | 2.21 |
| 58 | 4.22 | Re 89% | 2.30 | 1.56 | 1.81 | 1.89 |
| 59 | 4.22 | Re 94% | 2.30 | 1.56 | 1.81 | 1.89 |
| 60 | 4.24 | Re 94% | 2.30 | 1.47 | 1.38 | 1.71 |
| 61 | 4.25 | Re 93% | 1.97 | 1.74 | 1.90 | 1.87 |
| 62 | 4.29 | Re 83% | 1.62 | 1.65 | 2.35 | 1.87 |
| 63 | 4.30 | Re 79% | 2.41 | 1.92 | 1.92 | 2.08 |
| 64 | 4.33 | Re 80% | 2.18 | 1.82 | 1.43 | 1.81 |
| 65 | 4.37 | Re 83% | 2.40 | 1.53 | 1.93 | 1.95 |
| 66 | 4.40 | Re 74% | 1.84 | 2.06 | 1.76 | 1.89 |
| 67 | 4.44 | Re 76% | 2.04 | 1.65 | 1.76 | 1.82 |
| 68 | 4.45 | Re 81% | 2.04 | 1.65 | 1.76 | 1.82 |
| 69 | 4.47 | Re 81% | 2.33 | 2.01 | 1.73 | 2.02 |
| 70 | 4.49 | Re 87% | 1.65 | 1.94 | 1.91 | 1.83 |
| 71 | 4.54 | Re 92% | 1.79 | 1.81 | 1.61 | 1.74 |
| 72 | 4.55 | Re 84% | 1.83 | 1.45 | 2.39 | 1.89 |
| 73 | 4.55 | Re 81% | 1.67 | 1.72 | 2.76 | 2.05 |
| 74 | 4.56 | Re 85% | 2.07 | 1.95 | 2.23 | 2.08 |
| 75 | 4.57 | Re 80% | 1.73 | 1.94 | 2.29 | 1.99 |
| 76 | 4.60 | Re 92% | 2.00 | 2.13 | 1.79 | 1.97 |
| 77 | 4.63 | Re 80% | 1.78 | 2.08 | 1.85 | 1.90 |
| 78 | 4.65 | Re 90% | 2.28 | 2.12 | 1.57 | 1.99 |
| 79 | 4.67 | Re 95% | 2.07 | 1.88 | 1.80 | 1.92 |
| 80 | 4.67 | Re 85% | 2.36 | 1.94 | 1.87 | 2.06 |
| 81 | 4.69 | Re 78% | 1.99 | 1.92 | 2.07 | 1.99 |
| 82 | 4.70 | Re 83% | 2.20 | 2.11 | 1.93 | 2.08 |
| 83 | 4.75 | Re 82% | 2.77 | 2.03 | 1.59 | 2.13 |
| 84 | 4.77 | Re 82% | 2.25 | 2.23 | 1.39 | 1.96 |
| 85 | 4.78 | Re 71% | 1.83 | 2.43 | 1.55 | 1.94 |
| 86 | 4.80 | Re 86% | 1.73 | 2.03 | 2.08 | 1.95 |
| 87 | 4.84 | Re 93% | 2.37 | 2.23 | 1.73 | 2.11 |
| 88 | 4.84 | Re 90% | 2.37 | 2.23 | 1.73 | 2.11 |
| 89 | 4.87 | Re 76% | 2.14 | 2.09 | 1.97 | 2.07 |
| 90 | 4.88 | Re 84% | 2.28 | 2.16 | 1.78 | 2.07 |
| 91 | 4.91 | Re 95% | 2.17 | 2.22 | 2.04 | 2.14 |
| 92 | 4.92 | Re 94% | 2.17 | 2.22 | 2.04 | 2.14 |
| 93 | 4.93 | Re 89% | 2.37 | 1.65 | 2.06 | 2.02 |
| 94 | 4.95 | Re 92% | 2.05 | 2.40 | 1.78 | 2.08 |
| 95 | 4.96 | Re 88% | 2.56 | 2.04 | 1.56 | 2.05 |
| 96 | 4.98 | Re 85% | 2.36 | 1.80 | 1.89 | 2.02 |
| 97 | 4.99 | Re 94% | 1.96 | 2.05 | 1.93 | 1.98 |
| 98 | 5.02 | Re 89% | 1.98 | 2.18 | 1.86 | 2.01 |
| 99 | 5.05 | Re 91% | 2.08 | 2.08 | 1.70 | 1.95 |
| 100 | 5.09 | Re 81% | 2.10 | 2.01 | 2.04 | 2.05 |
| 101 | 5.09 | Re 87% | 2.02 | 1.99 | 2.05 | 2.02 |
| 102 | 5.14 | Re 92% | 1.90 | 2.08 | 2.07 | 2.02 |
| 103 | 5.16 | Re 91% | 2.36 | 1.81 | 2.04 | 2.07 |
| 104 | 5.18 | Re 89% | 2.40 | 2.14 | 1.62 | 2.05 |
| 105 | 5.18 | Re 89% | 2.40 | 2.14 | 1.62 | 2.05 |
| 106 | 5.21 | Re 89% | 2.19 | 2.35 | 2.00 | 2.18 |
| 107 | 5.22 | Re 84% | 2.90 | 1.54 | 1.60 | 2.01 |
| 108 | 5.23 | Re 87% | 2.09 | 2.14 | 1.90 | 2.04 |
| 109 | 5.26 | Re 81% | 2.41 | 1.92 | 2.05 | 2.13 |
| 110 | 5.26 | Re 89% | 2.41 | 1.92 | 2.05 | 2.13 |
| 111 | 5.28 | Re 85% | 2.55 | 1.74 | 1.94 | 2.08 |
| 112 | 5.29 | Re 87% | 2.54 | 2.12 | 1.70 | 2.12 |
| 113 | 5.29 | Re 80% | 2.54 | 2.12 | 1.70 | 2.12 |
| 114 | 5.34 | Re 76% | 2.34 | 2.23 | 1.86 | 2.14 |
| 115 | 5.35 | Re 95% | 1.98 | 2.52 | 2.15 | 2.22 |
| 116 | 5.36 | Re 91% | 2.37 | 2.29 | 1.76 | 2.14 |
| 117 | 5.39 | Re 88% | 1.65 | 1.86 | 2.24 | 1.92 |
| 118 | 5.42 | Re 77% | 2.49 | 2.45 | 1.49 | 2.14 |
| 119 | 5.43 | Re 86% | 2.42 | 2.15 | 1.61 | 2.06 |
| 120 | 5.44 | Re 78% | 2.57 | 1.97 | 1.72 | 2.08 |
| 121 | 5.44 | Re 87% | 2.57 | 1.97 | 1.72 | 2.08 |
| 122 | 5.50 | Re 81% | 2.20 | 2.14 | 2.08 | 2.14 |
| 123 | 5.51 | Re 80% | 2.41 | 2.14 | 1.78 | 2.11 |
| 124 | 5.51 | Re 81% | 2.41 | 2.14 | 1.78 | 2.11 |
| 125 | 5.53 | Re 86% | 2.15 | 2.37 | 1.64 | 2.05 |
| 126 | 5.55 | Re 90% | 1.89 | 2.28 | 2.28 | 2.15 |
| 127 | 5.57 | Re 93% | 2.34 | 1.95 | 2.00 | 2.09 |
| 128 | 5.58 | Re 89% | 2.34 | 1.95 | 2.00 | 2.09 |
| 129 | 5.61 | Re 77% | 2.37 | 1.97 | 1.93 | 2.09 |
| 130 | 5.61 | Re 87% | 2.37 | 1.97 | 1.93 | 2.09 |
| 131 | 5.63 | Re 90% | 2.09 | 1.75 | 2.12 | 1.98 |
| 132 | 5.66 | Re 76% | 2.23 | 2.02 | 2.08 | 2.11 |
| 133 | 5.67 | Re 83% | 2.23 | 1.87 | 1.90 | 2.00 |
| 134 | 5.68 | Re 89% | 2.31 | 2.10 | 2.05 | 2.15 |
| 135 | 5.68 | Re 89% | 2.31 | 2.10 | 2.05 | 2.15 |
| 136 | 5.71 | Re 78% | 2.26 | 2.18 | 1.78 | 2.08 |
| 137 | 5.73 | Re 82% | 2.19 | 1.72 | 2.48 | 2.13 |
| 138 | 5.75 | Re 79% | 2.26 | 1.73 | 2.17 | 2.05 |
| 139 | 5.78 | Re 85% | 2.41 | 1.94 | 1.81 | 2.06 |
| 140 | 5.80 | Re 90% | 2.21 | 2.33 | 1.91 | 2.15 |
| 141 | 5.82 | Re 89% | 2.15 | 1.85 | 1.78 | 1.93 |
| 142 | 5.82 | Re 81% | 2.15 | 1.85 | 1.78 | 1.93 |
| 143 | 5.84 | Re 82% | 2.06 | 2.12 | 2.05 | 2.08 |
| 144 | 5.86 | Re 76% | 2.12 | 1.85 | 1.97 | 1.98 |
| 145 | 5.89 | Re 80% | 2.68 | 2.02 | 1.92 | 2.21 |
| 146 | 5.94 | Re 74% | 2.58 | 1.92 | 1.85 | 2.11 |
| 147 | 5.94 | Re 77% | 2.58 | 1.92 | 1.85 | 2.11 |
| 148 | 5.98 | Re 78% | 2.64 | 2.42 | 1.57 | 2.21 |
| 149 | 6.02 | Re 74% | 3.14 | 1.96 | 1.79 | 2.30 |
| 150 | 6.07 | Re 78% | 3.02 | 2.23 | 1.75 | 2.33 |
| 151 | 6.09 | Re 80% | 2.89 | 2.01 | 1.76 | 2.22 |
| 152 | 6.14 | Re 80% | 2.52 | 1.92 | 1.49 | 1.98 |
| 153 | 6.18 | Co 49% | 3.66 | 2.04 | 1.19 | 2.30 |
| 154 | 6.20 | Re 82% | 2.10 | 2.27 | 1.48 | 1.95 |
| 155 | 6.23 | Re 83% | 2.43 | 2.10 | 1.55 | 2.03 |
| 156 | 6.28 | Re 72% | 1.99 | 2.00 | 2.03 | 2.00 |
| 157 | 6.29 | Re 71% | 2.52 | 2.31 | 1.33 | 2.05 |
| 158 | 6.32 | Co 48% | 3.95 | 2.43 | 1.01 | 2.46 |
| 159 | 6.34 | Re 61% | 2.88 | 2.21 | 1.66 | 2.25 |
| 160 | 6.35 | Re 57% | 3.22 | 2.37 | 1.34 | 2.31 |
| 161 | 6.39 | Re 81% | 2.23 | 2.13 | 1.48 | 1.95 |
| 162 | 6.41 | Re 75% | 2.27 | 1.97 | 1.90 | 2.04 |
| 163 | 6.45 | Co 51% | 3.46 | 2.30 | 1.38 | 2.38 |
| 164 | 6.47 | Co 57% | 3.10 | 2.11 | 1.48 | 2.23 |
| 165 | 6.47 | Re 79% | 3.10 | 2.11 | 1.48 | 2.23 |
| 166 | 6.48 | Co 56% | 3.54 | 2.38 | 1.35 | 2.42 |
| 167 | 6.51 | Re 60% | 2.66 | 1.76 | 2.16 | 2.19 |
| 168 | 6.52 | Re 73% | 2.80 | 1.98 | 1.47 | 2.08 |
| 169 | 6.55 | Re 62% | 2.58 | 2.25 | 1.52 | 2.12 |
| 170 | 6.55 | Re 78% | 2.58 | 2.25 | 1.52 | 2.12 |
| 171 | 6.58 | Re 70% | 2.91 | 2.16 | 1.22 | 2.09 |
| 172 | 6.59 | Re 79% | 2.22 | 2.21 | 1.47 | 1.97 |
| 173 | 6.62 | Re 78% | 2.58 | 1.77 | 1.37 | 1.90 |
| 174 | 6.67 | Re 69% | 2.71 | 1.98 | 1.39 | 2.03 |
| 175 | 6.69 | Co 50% | 3.54 | 2.22 | 1.40 | 2.39 |
| 176 | 6.70 | Re 60% | 3.20 | 2.10 | 1.30 | 2.20 |
| 177 | 6.99 | Co 85% | 1.32 | 1.44 | 4.07 | 2.28 |
| 178 | 7.04 | Co 85% | 1.31 | 1.63 | 3.78 | 2.24 |
| 179 | 7.10 | Co 85% | 2.17 | 3.32 | 1.28 | 2.26 |
| 180 | 7.13 | Co 81% | 2.24 | 3.11 | 1.32 | 2.22 |
| 181 | 7.28 | Co 88% | 1.69 | 2.57 | 2.16 | 2.14 |
| 182 | 7.29 | Co 87% | 2.07 | 2.96 | 1.25 | 2.09 |
| 183 | 7.30 | Co 89% | 1.83 | 2.86 | 1.64 | 2.11 |
| 184 | 7.39 | Co 88% | 1.74 | 2.42 | 2.12 | 2.09 |
| 185 | 7.50 | Co 88% | 1.87 | 2.88 | 1.60 | 2.12 |
| 186 | 7.50 | Co 88% | 1.87 | 2.88 | 1.60 | 2.12 |
| 187 | 7.56 | Co 88% | 1.59 | 2.08 | 2.62 | 2.09 |
| 188 | 7.59 | Co 87% | 1.57 | 2.24 | 2.40 | 2.07 |
| 189 | 7.66 | Co 88% | 1.32 | 1.42 | 3.47 | 2.07 |
| 190 | 7.68 | Co 88% | 1.27 | 1.23 | 3.60 | 2.03 |
| 191 | 7.69 | Co 88% | 1.24 | 1.40 | 3.47 | 2.04 |
| 192 | 7.77 | Co 88% | 1.23 | 1.18 | 3.49 | 1.97 |

Over the whole mesh, with the branches numbered by frequency at each wave vector:

| Branch | Range (THz) | Mean γ | Its standard deviation | Heat capacity at 300 K (k) | Mostly |
| --- | --- | --- | --- | --- | --- |
| 1 | 0.38 to 2.12 | 1.60 | 0.06 | 0.995 | Re 81% |
| 2 | 0.42 to 2.22 | 1.68 | 0.07 | 0.995 | Re 81% |
| 3 | 0.70 to 2.35 | 1.77 | 0.21 | 0.992 | Re 81% |
| 4 | 1.66 to 2.55 | 1.69 | 0.08 | 0.990 | Re 80% |
| 5 | 2.06 to 2.68 | 1.72 | 0.13 | 0.988 | Re 81% |
| 6 | 2.14 to 2.80 | 1.75 | 0.09 | 0.987 | Re 81% |
| 7 | 2.27 to 2.86 | 1.75 | 0.15 | 0.986 | Re 81% |
| 8 | 2.28 to 2.90 | 1.77 | 0.11 | 0.985 | Re 80% |
| 9 | 2.42 to 3.03 | 1.82 | 0.12 | 0.984 | Re 79% |
| 10 | 2.50 to 3.06 | 1.84 | 0.10 | 0.983 | Re 79% |
| 11 | 2.63 to 3.07 | 1.84 | 0.12 | 0.982 | Re 79% |
| 12 | 2.72 to 3.14 | 1.86 | 0.13 | 0.981 | Re 74% |
| 13 | 2.89 to 3.24 | 1.95 | 0.14 | 0.980 | Re 72% |
| 14 | 3.00 to 3.28 | 1.93 | 0.17 | 0.979 | Re 70% |
| 15 | 3.02 to 3.32 | 1.93 | 0.15 | 0.979 | Re 70% |
| 16 | 3.04 to 3.34 | 1.93 | 0.17 | 0.978 | Re 70% |
| 17 | 3.08 to 3.36 | 1.93 | 0.19 | 0.978 | Re 71% |
| 18 | 3.14 to 3.38 | 1.90 | 0.14 | 0.977 | Re 72% |
| 19 | 3.16 to 3.43 | 1.90 | 0.19 | 0.977 | Re 71% |
| 20 | 3.18 to 3.49 | 1.90 | 0.16 | 0.976 | Re 72% |
| 21 | 3.19 to 3.50 | 1.88 | 0.14 | 0.976 | Re 73% |
| 22 | 3.25 to 3.55 | 1.88 | 0.16 | 0.976 | Re 73% |
| 23 | 3.30 to 3.56 | 1.85 | 0.11 | 0.975 | Re 73% |
| 24 | 3.33 to 3.57 | 1.86 | 0.10 | 0.975 | Re 73% |
| 25 | 3.38 to 3.61 | 1.84 | 0.12 | 0.974 | Re 73% |
| 26 | 3.40 to 3.62 | 1.85 | 0.13 | 0.974 | Re 75% |
| 27 | 3.43 to 3.64 | 1.85 | 0.09 | 0.973 | Re 74% |
| 28 | 3.44 to 3.66 | 1.84 | 0.11 | 0.973 | Re 75% |
| 29 | 3.50 to 3.68 | 1.85 | 0.08 | 0.973 | Re 76% |
| 30 | 3.53 to 3.69 | 1.85 | 0.09 | 0.972 | Re 76% |
| 31 | 3.57 to 3.71 | 1.86 | 0.11 | 0.972 | Re 78% |
| 32 | 3.59 to 3.74 | 1.88 | 0.15 | 0.971 | Re 79% |
| 33 | 3.61 to 3.77 | 1.85 | 0.12 | 0.971 | Re 79% |
| 34 | 3.64 to 3.79 | 1.85 | 0.13 | 0.971 | Re 80% |
| 35 | 3.69 to 3.82 | 1.82 | 0.13 | 0.970 | Re 83% |
| 36 | 3.72 to 3.83 | 1.85 | 0.10 | 0.970 | Re 83% |
| 37 | 3.75 to 3.85 | 1.85 | 0.12 | 0.970 | Re 84% |
| 38 | 3.77 to 3.88 | 1.87 | 0.13 | 0.969 | Re 84% |
| 39 | 3.79 to 3.90 | 1.88 | 0.15 | 0.969 | Re 85% |
| 40 | 3.83 to 3.91 | 1.86 | 0.13 | 0.969 | Re 86% |
| 41 | 3.84 to 3.92 | 1.86 | 0.10 | 0.968 | Re 85% |
| 42 | 3.85 to 3.95 | 1.86 | 0.13 | 0.968 | Re 86% |
| 43 | 3.88 to 3.95 | 1.87 | 0.12 | 0.968 | Re 86% |
| 44 | 3.89 to 3.97 | 1.86 | 0.14 | 0.968 | Re 87% |
| 45 | 3.92 to 3.99 | 1.87 | 0.12 | 0.967 | Re 86% |
| 46 | 3.94 to 4.01 | 1.87 | 0.09 | 0.967 | Re 86% |
| 47 | 3.96 to 4.02 | 1.88 | 0.11 | 0.967 | Re 87% |
| 48 | 3.97 to 4.03 | 1.87 | 0.09 | 0.966 | Re 87% |
| 49 | 3.99 to 4.06 | 1.87 | 0.09 | 0.966 | Re 87% |
| 50 | 4.01 to 4.08 | 1.86 | 0.08 | 0.966 | Re 88% |
| 51 | 4.03 to 4.09 | 1.88 | 0.09 | 0.965 | Re 87% |
| 52 | 4.04 to 4.12 | 1.88 | 0.08 | 0.965 | Re 88% |
| 53 | 4.06 to 4.13 | 1.89 | 0.09 | 0.965 | Re 87% |
| 54 | 4.08 to 4.16 | 1.90 | 0.09 | 0.965 | Re 87% |
| 55 | 4.08 to 4.17 | 1.90 | 0.10 | 0.964 | Re 87% |
| 56 | 4.10 to 4.20 | 1.90 | 0.09 | 0.964 | Re 88% |
| 57 | 4.13 to 4.22 | 1.91 | 0.10 | 0.964 | Re 88% |
| 58 | 4.15 to 4.22 | 1.91 | 0.10 | 0.963 | Re 87% |
| 59 | 4.17 to 4.26 | 1.91 | 0.08 | 0.963 | Re 87% |
| 60 | 4.18 to 4.27 | 1.91 | 0.08 | 0.963 | Re 87% |
| 61 | 4.19 to 4.29 | 1.92 | 0.09 | 0.962 | Re 87% |
| 62 | 4.21 to 4.32 | 1.93 | 0.08 | 0.962 | Re 87% |
| 63 | 4.23 to 4.33 | 1.93 | 0.08 | 0.962 | Re 86% |
| 64 | 4.25 to 4.35 | 1.93 | 0.09 | 0.961 | Re 86% |
| 65 | 4.27 to 4.38 | 1.94 | 0.10 | 0.961 | Re 86% |
| 66 | 4.29 to 4.40 | 1.94 | 0.09 | 0.961 | Re 85% |
| 67 | 4.30 to 4.43 | 1.95 | 0.10 | 0.960 | Re 85% |
| 68 | 4.33 to 4.46 | 1.97 | 0.10 | 0.960 | Re 85% |
| 69 | 4.36 to 4.47 | 1.95 | 0.09 | 0.960 | Re 85% |
| 70 | 4.37 to 4.50 | 1.95 | 0.08 | 0.959 | Re 85% |
| 71 | 4.39 to 4.52 | 1.96 | 0.09 | 0.959 | Re 85% |
| 72 | 4.40 to 4.54 | 1.97 | 0.08 | 0.958 | Re 85% |
| 73 | 4.42 to 4.55 | 1.97 | 0.07 | 0.958 | Re 85% |
| 74 | 4.44 to 4.57 | 1.96 | 0.07 | 0.958 | Re 85% |
| 75 | 4.46 to 4.58 | 1.97 | 0.08 | 0.957 | Re 85% |
| 76 | 4.49 to 4.62 | 1.96 | 0.06 | 0.957 | Re 85% |
| 77 | 4.50 to 4.64 | 1.97 | 0.07 | 0.957 | Re 85% |
| 78 | 4.52 to 4.65 | 1.98 | 0.06 | 0.956 | Re 85% |
| 79 | 4.54 to 4.68 | 1.98 | 0.07 | 0.956 | Re 86% |
| 80 | 4.56 to 4.69 | 1.99 | 0.07 | 0.955 | Re 86% |
| 81 | 4.59 to 4.72 | 2.00 | 0.08 | 0.955 | Re 85% |
| 82 | 4.60 to 4.74 | 2.01 | 0.08 | 0.955 | Re 85% |
| 83 | 4.62 to 4.75 | 2.02 | 0.06 | 0.954 | Re 85% |
| 84 | 4.65 to 4.78 | 2.02 | 0.08 | 0.954 | Re 85% |
| 85 | 4.67 to 4.79 | 2.01 | 0.06 | 0.954 | Re 84% |
| 86 | 4.70 to 4.80 | 2.01 | 0.07 | 0.953 | Re 85% |
| 87 | 4.72 to 4.82 | 2.02 | 0.06 | 0.953 | Re 85% |
| 88 | 4.73 to 4.83 | 2.02 | 0.05 | 0.953 | Re 85% |
| 89 | 4.76 to 4.86 | 2.03 | 0.06 | 0.952 | Re 85% |
| 90 | 4.78 to 4.88 | 2.03 | 0.06 | 0.952 | Re 85% |
| 91 | 4.80 to 4.91 | 2.03 | 0.06 | 0.951 | Re 85% |
| 92 | 4.81 to 4.92 | 2.04 | 0.06 | 0.951 | Re 85% |
| 93 | 4.83 to 4.93 | 2.04 | 0.06 | 0.951 | Re 85% |
| 94 | 4.86 to 4.95 | 2.04 | 0.05 | 0.950 | Re 85% |
| 95 | 4.88 to 4.97 | 2.05 | 0.05 | 0.950 | Re 86% |
| 96 | 4.90 to 4.99 | 2.04 | 0.05 | 0.949 | Re 86% |
| 97 | 4.92 to 5.02 | 2.04 | 0.06 | 0.949 | Re 86% |
| 98 | 4.94 to 5.03 | 2.05 | 0.05 | 0.949 | Re 87% |
| 99 | 4.96 to 5.06 | 2.04 | 0.05 | 0.948 | Re 87% |
| 100 | 5.00 to 5.07 | 2.05 | 0.05 | 0.948 | Re 86% |
| 101 | 5.02 to 5.10 | 2.05 | 0.05 | 0.947 | Re 87% |
| 102 | 5.04 to 5.12 | 2.05 | 0.05 | 0.947 | Re 87% |
| 103 | 5.05 to 5.15 | 2.07 | 0.06 | 0.946 | Re 87% |
| 104 | 5.08 to 5.17 | 2.06 | 0.06 | 0.946 | Re 88% |
| 105 | 5.09 to 5.18 | 2.06 | 0.06 | 0.945 | Re 88% |
| 106 | 5.12 to 5.20 | 2.06 | 0.06 | 0.945 | Re 88% |
| 107 | 5.13 to 5.22 | 2.06 | 0.06 | 0.945 | Re 89% |
| 108 | 5.16 to 5.24 | 2.07 | 0.06 | 0.944 | Re 89% |
| 109 | 5.17 to 5.26 | 2.06 | 0.05 | 0.944 | Re 89% |
| 110 | 5.20 to 5.28 | 2.07 | 0.05 | 0.943 | Re 88% |
| 111 | 5.21 to 5.30 | 2.06 | 0.05 | 0.943 | Re 88% |
| 112 | 5.24 to 5.32 | 2.06 | 0.05 | 0.943 | Re 88% |
| 113 | 5.27 to 5.34 | 2.07 | 0.05 | 0.942 | Re 88% |
| 114 | 5.29 to 5.36 | 2.07 | 0.05 | 0.942 | Re 88% |
| 115 | 5.31 to 5.39 | 2.07 | 0.05 | 0.941 | Re 88% |
| 116 | 5.32 to 5.41 | 2.08 | 0.06 | 0.941 | Re 88% |
| 117 | 5.35 to 5.42 | 2.07 | 0.04 | 0.940 | Re 88% |
| 118 | 5.38 to 5.43 | 2.06 | 0.05 | 0.940 | Re 88% |
| 119 | 5.40 to 5.45 | 2.06 | 0.05 | 0.939 | Re 89% |
| 120 | 5.42 to 5.48 | 2.07 | 0.04 | 0.939 | Re 89% |
| 121 | 5.43 to 5.49 | 2.06 | 0.05 | 0.939 | Re 89% |
| 122 | 5.45 to 5.51 | 2.05 | 0.05 | 0.938 | Re 88% |
| 123 | 5.48 to 5.52 | 2.04 | 0.05 | 0.938 | Re 88% |
| 124 | 5.49 to 5.55 | 2.04 | 0.05 | 0.937 | Re 87% |
| 125 | 5.52 to 5.57 | 2.05 | 0.04 | 0.937 | Re 86% |
| 126 | 5.54 to 5.61 | 2.05 | 0.05 | 0.936 | Re 87% |
| 127 | 5.55 to 5.63 | 2.06 | 0.05 | 0.936 | Re 86% |
| 128 | 5.56 to 5.66 | 2.06 | 0.05 | 0.936 | Re 85% |
| 129 | 5.58 to 5.70 | 2.06 | 0.05 | 0.935 | Re 85% |
| 130 | 5.61 to 5.74 | 2.07 | 0.06 | 0.934 | Re 83% |
| 131 | 5.62 to 5.76 | 2.10 | 0.05 | 0.934 | Re 82% |
| 132 | 5.64 to 5.77 | 2.10 | 0.06 | 0.933 | Re 81% |
| 133 | 5.65 to 5.81 | 2.09 | 0.06 | 0.933 | Re 81% |
| 134 | 5.68 to 5.82 | 2.08 | 0.05 | 0.932 | Re 82% |
| 135 | 5.70 to 5.83 | 2.09 | 0.05 | 0.932 | Re 81% |
| 136 | 5.71 to 5.84 | 2.11 | 0.06 | 0.932 | Re 80% |
| 137 | 5.73 to 5.87 | 2.12 | 0.06 | 0.931 | Re 79% |
| 138 | 5.77 to 5.89 | 2.10 | 0.06 | 0.931 | Re 79% |
| 139 | 5.78 to 5.90 | 2.12 | 0.05 | 0.930 | Re 79% |
| 140 | 5.80 to 5.92 | 2.12 | 0.06 | 0.930 | Re 79% |
| 141 | 5.82 to 5.93 | 2.13 | 0.06 | 0.929 | Re 79% |
| 142 | 5.82 to 5.96 | 2.14 | 0.06 | 0.929 | Re 78% |
| 143 | 5.85 to 5.96 | 2.14 | 0.05 | 0.928 | Re 79% |
| 144 | 5.86 to 6.00 | 2.14 | 0.06 | 0.928 | Re 79% |
| 145 | 5.90 to 6.04 | 2.14 | 0.05 | 0.927 | Re 79% |
| 146 | 5.94 to 6.06 | 2.15 | 0.05 | 0.927 | Re 78% |
| 147 | 5.96 to 6.09 | 2.15 | 0.05 | 0.926 | Re 78% |
| 148 | 5.99 to 6.11 | 2.17 | 0.05 | 0.925 | Re 78% |
| 149 | 6.01 to 6.15 | 2.18 | 0.07 | 0.925 | Re 79% |
| 150 | 6.04 to 6.17 | 2.16 | 0.05 | 0.924 | Re 78% |
| 151 | 6.07 to 6.20 | 2.15 | 0.06 | 0.923 | Re 77% |
| 152 | 6.11 to 6.22 | 2.16 | 0.07 | 0.923 | Re 74% |
| 153 | 6.15 to 6.24 | 2.17 | 0.07 | 0.922 | Re 73% |
| 154 | 6.19 to 6.27 | 2.22 | 0.08 | 0.921 | Re 68% |
| 155 | 6.21 to 6.29 | 2.19 | 0.09 | 0.921 | Re 70% |
| 156 | 6.25 to 6.31 | 2.17 | 0.08 | 0.920 | Re 70% |
| 157 | 6.27 to 6.33 | 2.19 | 0.08 | 0.920 | Re 68% |
| 158 | 6.29 to 6.34 | 2.20 | 0.10 | 0.919 | Re 67% |
| 159 | 6.31 to 6.37 | 2.21 | 0.09 | 0.919 | Re 65% |
| 160 | 6.33 to 6.40 | 2.24 | 0.09 | 0.918 | Re 63% |
| 161 | 6.35 to 6.41 | 2.28 | 0.10 | 0.918 | Re 58% |
| 162 | 6.37 to 6.44 | 2.22 | 0.08 | 0.917 | Re 63% |
| 163 | 6.39 to 6.46 | 2.21 | 0.08 | 0.916 | Re 64% |
| 164 | 6.41 to 6.48 | 2.21 | 0.07 | 0.916 | Re 63% |
| 165 | 6.43 to 6.49 | 2.22 | 0.07 | 0.915 | Re 62% |
| 166 | 6.45 to 6.53 | 2.23 | 0.08 | 0.915 | Re 62% |
| 167 | 6.49 to 6.54 | 2.21 | 0.07 | 0.914 | Re 63% |
| 168 | 6.51 to 6.57 | 2.14 | 0.08 | 0.914 | Re 67% |
| 169 | 6.52 to 6.62 | 2.11 | 0.11 | 0.913 | Re 68% |
| 170 | 6.55 to 6.65 | 2.15 | 0.10 | 0.912 | Re 65% |
| 171 | 6.57 to 6.67 | 2.14 | 0.08 | 0.911 | Re 66% |
| 172 | 6.61 to 6.70 | 2.14 | 0.10 | 0.911 | Re 65% |
| 173 | 6.63 to 6.73 | 2.11 | 0.12 | 0.910 | Re 66% |
| 174 | 6.65 to 6.75 | 2.10 | 0.10 | 0.909 | Re 68% |
| 175 | 6.67 to 6.78 | 2.09 | 0.10 | 0.909 | Re 69% |
| 176 | 6.69 to 6.79 | 2.06 | 0.09 | 0.908 | Re 72% |
| 177 | 6.99 to 7.01 | 2.26 | 0.01 | 0.902 | Co 84% |
| 178 | 7.05 to 7.10 | 2.23 | 0.03 | 0.900 | Co 85% |
| 179 | 7.07 to 7.15 | 2.23 | 0.02 | 0.899 | Co 85% |
| 180 | 7.13 to 7.19 | 2.20 | 0.02 | 0.898 | Co 83% |
| 181 | 7.25 to 7.28 | 2.15 | 0.02 | 0.895 | Co 87% |
| 182 | 7.26 to 7.29 | 2.14 | 0.02 | 0.894 | Co 87% |
| 183 | 7.27 to 7.31 | 2.13 | 0.02 | 0.894 | Co 87% |
| 184 | 7.37 to 7.41 | 2.09 | 0.01 | 0.891 | Co 87% |
| 185 | 7.47 to 7.50 | 2.13 | 0.01 | 0.889 | Co 88% |
| 186 | 7.49 to 7.50 | 2.12 | 0.01 | 0.888 | Co 87% |
| 187 | 7.54 to 7.56 | 2.09 | 0.01 | 0.887 | Co 88% |
| 188 | 7.56 to 7.60 | 2.08 | 0.01 | 0.886 | Co 87% |
| 189 | 7.62 to 7.65 | 2.06 | 0.01 | 0.884 | Co 88% |
| 190 | 7.66 to 7.71 | 2.05 | 0.02 | 0.883 | Co 88% |
| 191 | 7.67 to 7.74 | 2.02 | 0.01 | 0.882 | Co 88% |
| 192 | 7.77 to 7.80 | 1.98 | 0.01 | 0.880 | Co 87% |

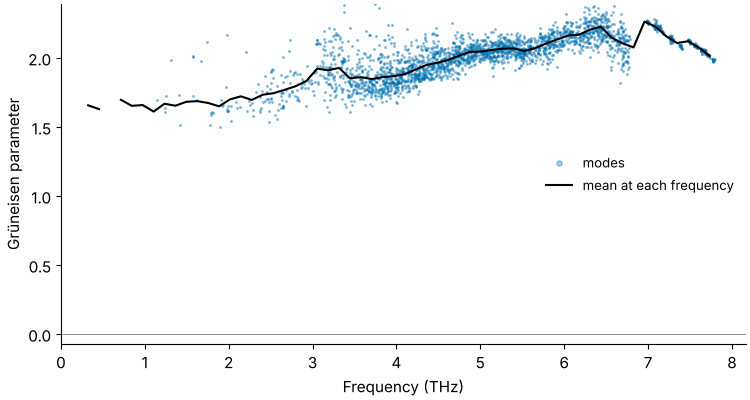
The volume Grüneisen parameters of 2,500 modes of ordering F1-5 picked at random from the mesh, of which 10 lie outside the plot. A positive one softens as the crystal swells. Modes with a negative one hold 0.0% of the heat capacity at 300 K.

#### Expansion to first order

Warming at a fixed cell builds up a thermal pressure, positive in compression, whose slope with temperature is Σ c·γᵢ/V over the modes, where c is a mode's heat capacity. Letting the cell yield turns that into α = S·Σ c·γ/V. At 300 K, Cv = 2.8363 k per atom and V = 14.245 Å³ per atom, so Cv/V = 2.7489 MPa/K.

| Direction | γ, weighted by heat capacity | Thermal pressure's slope (MPa/K) | α (10⁻⁶/K) |
| --- | --- | --- | --- |
| xx | 2.196 | 6.038 | 6.36 |
| yy | 1.982 | 5.449 | 5.44 |
| zz | 1.839 | 5.055 | 4.83 |
| yz | 0.006 | 0.018 | 0.08 |
| xz | 0.012 | 0.033 | 0.20 |
| xy | −0.231 | −0.636 | −2.14 |

The first three add up to a volume coefficient of 16.6×10⁻⁶/K, and the shears are engineering strains. The tensor's principal values are 4.7, 4.9, 7.1×10⁻⁶/K. Zero-point motion alone swells the static cell by 0.21% in volume. The heat capacity at constant pressure adds T·V·α·C·α, which is 0.0290 k per atom at 300 K.

| T (K) | γ = αBV/Cv | α along a (10⁻⁶/K) | along b | along c | α volume | Volume over the static one (%) | Cp (J/(K mol of atoms)) |
| --- | --- | --- | --- | --- | --- | --- | --- |
| 30 | 1.841 | 0.31 | 0.33 | 0.30 | 0.92 | 0.215 | 1.415 |
| 40 | 1.886 | 0.82 | 0.85 | 0.69 | 2.28 | 0.216 | 3.417 |
| 50 | 1.915 | 1.47 | 1.52 | 1.18 | 3.99 | 0.220 | 5.884 |
| 75 | 1.953 | 3.07 | 3.15 | 2.32 | 8.10 | 0.235 | 11.724 |
| 100 | 1.969 | 4.20 | 4.29 | 3.14 | 11.01 | 0.259 | 15.823 |
| 125 | 1.978 | 4.93 | 5.03 | 3.67 | 12.89 | 0.289 | 18.466 |
| 150 | 1.983 | 5.40 | 5.50 | 4.01 | 14.11 | 0.323 | 20.190 |
| 200 | 1.988 | 5.93 | 6.04 | 4.41 | 15.51 | 0.397 | 22.171 |
| 250 | 1.991 | 6.20 | 6.31 | 4.62 | 16.22 | 0.477 | 23.209 |
| 300 | 1.992 | 6.36 | 6.47 | 4.73 | 16.63 | 0.559 | 23.823 |
| 350 | 1.993 | 6.46 | 6.56 | 4.81 | 16.88 | 0.643 | 24.222 |
| 400 | 1.993 | 6.52 | 6.63 | 4.86 | 17.05 | 0.728 | 24.502 |
| 450 | 1.994 | 6.56 | 6.67 | 4.89 | 17.17 | 0.813 | 24.710 |
| 500 | 1.994 | 6.60 | 6.70 | 4.91 | 17.25 | 0.899 | 24.873 |
| 600 | 1.994 | 6.64 | 6.74 | 4.95 | 17.36 | 1.073 | 25.119 |
| 700 | 1.995 | 6.66 | 6.77 | 4.97 | 17.43 | 1.247 | 25.303 |
| 800 | 1.995 | 6.68 | 6.79 | 4.98 | 17.47 | 1.421 | 25.456 |
| 900 | 1.995 | 6.69 | 6.80 | 4.99 | 17.50 | 1.596 | 25.589 |
| 1000 | 1.995 | 6.70 | 6.81 | 4.99 | 17.53 | 1.771 | 25.710 |

Under 30 K the mesh is too coarse for the few modes that count.

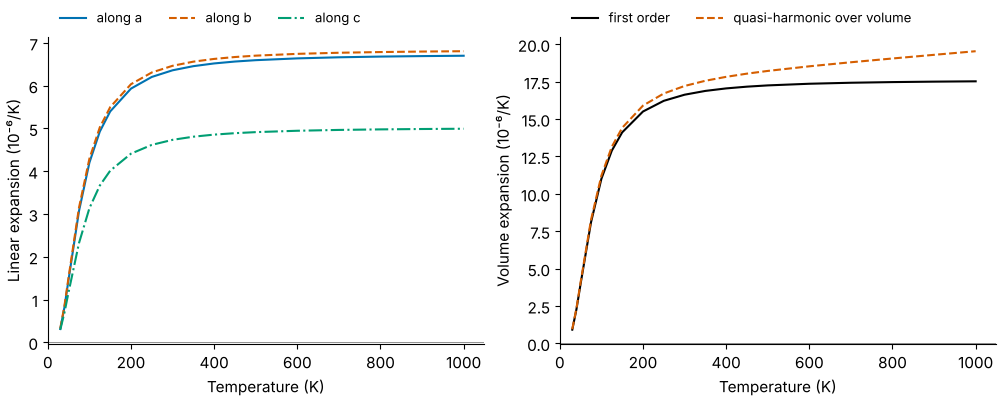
The coefficients of thermal expansion of ordering F1-5, along the conventional cell's axes to first order (left) and of its volume (right). The quasi-harmonic curve ends where its least free energy leaves the volumes in the fit, or at 1,000 K.

#### The quasi-harmonic approximation over volume

At each of these volumes the cell's shape and the atoms were relaxed in the static potential, and the phonons were calculated again. Energies are in meV per atom, the static one being measured from the static minimum.

| Change (%) | Volume (Å³/atom) | Static energy | Static pressure (GPa) | Lowest mode (THz) | Mean (THz) | Phonons' free energy at 0 K | 300 K | 600 K | 900 K | In the fit |
| --- | --- | --- | --- | --- | --- | --- | --- | --- | --- | --- |
| −3.5 | 13.747 | 19.25 | 12.807 | 0.41 | 5.355 | 33.22 | −12.79 | −136.87 | −300.70 | yes |
| −2.0 | 13.961 | 6.10 | 6.994 | 0.40 | 5.196 | 32.23 | −15.22 | −141.51 | −307.60 | yes |
| −1.0 | 14.103 | 1.49 | 3.393 | 0.39 | 5.092 | 31.59 | −16.85 | −144.64 | −312.25 | yes |
| 0.0 | 14.245 | 0.00 | 0.000 | 0.38 | 4.990 | 30.96 | −18.49 | −147.77 | −316.92 | yes |
| 1.0 | 14.388 | 1.43 | −3.194 | 0.38 | 4.890 | 30.34 | −20.12 | −150.92 | −321.59 | yes |
| 2.0 | 14.530 | 5.62 | −6.198 | 0.37 | 4.791 | 29.72 | −21.78 | −154.09 | −326.32 | yes |
| 3.5 | 14.744 | 16.71 | −10.367 | 0.36 | 4.646 | 28.82 | −24.26 | −158.88 | −333.45 | yes |
| 5.0 | 14.958 | 33.11 | −14.153 | 0.35 | 4.506 | 27.95 | −26.73 | −163.66 | −340.58 | yes |
| 7.0 | 15.243 | 62.36 | −18.650 | 0.34 | 4.327 | 26.84 | −29.99 | −169.97 | −349.98 | yes |
| 9.5 | 15.599 | 109.32 | −23.454 | 0.33 | 4.116 | 25.53 | −34.03 | −177.81 | −361.68 | yes |

The static energy is fitted by a third-order Birch–Murnaghan curve, which gives the calculated pressures within 0.07 GPa, and the phonons' free energy by a parabola, which misses it at 300 K by at most 0.034 meV per atom. Their sum F is least at the equilibrium volume. There B = V·∂²F/∂V², α = (∂s/∂V)/B with s the entropy, and Cp = Cv + T·V·B·α².

| T (K) | Volume (Å³/atom) | B (GPa) | α volume (10⁻⁶/K) | The same to first order | Cp (J/(K mol of atoms)) |
| --- | --- | --- | --- | --- | --- |
| 0 | 14.2756 | 326.9 | 0.0 | 0.0 | 0.000 |
| 50 | 14.2761 | 326.7 | 4.1 | 4.0 | 5.944 |
| 75 | 14.2784 | 326.3 | 8.3 | 8.1 | 11.801 |
| 100 | 14.2821 | 325.6 | 11.2 | 11.0 | 15.896 |
| 125 | 14.2863 | 325.0 | 13.1 | 12.9 | 18.529 |
| 150 | 14.2914 | 324.2 | 14.4 | 14.1 | 20.245 |
| 200 | 14.3020 | 322.7 | 15.9 | 15.5 | 22.215 |
| 250 | 14.3141 | 321.2 | 16.7 | 16.2 | 23.247 |
| 300 | 14.3261 | 319.6 | 17.2 | 16.6 | 23.857 |
| 350 | 14.3386 | 318.0 | 17.6 | 16.9 | 24.255 |
| 400 | 14.3511 | 316.5 | 17.8 | 17.1 | 24.534 |
| 450 | 14.3641 | 314.9 | 18.0 | 17.2 | 24.743 |
| 500 | 14.3770 | 313.3 | 18.2 | 17.3 | 24.909 |
| 600 | 14.4034 | 310.1 | 18.5 | 17.4 | 25.162 |
| 700 | 14.4303 | 306.8 | 18.8 | 17.4 | 25.358 |
| 800 | 14.4576 | 303.6 | 19.1 | 17.5 | 25.524 |
| 900 | 14.4854 | 300.4 | 19.3 | 17.5 | 25.675 |
| 1000 | 14.5136 | 297.1 | 19.5 | 17.5 | 25.817 |

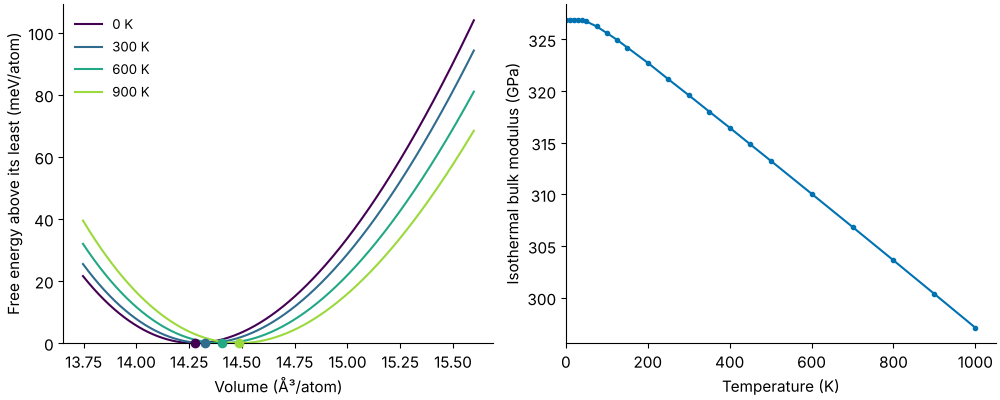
The fitted quasi-harmonic free energy of ordering F1-5 against volume, each curve measured from its own lowest value, with a dot on each minimum that lies inside the range (left). The bulk modulus is the curvature at the minimum (right).

#### Error bars

The first-order calculation was repeated with a supercell of 1344 atoms, a mesh of 4×4×4 and strains of ±1.0%. Its lowest mode is 0.58 THz. At 300 K the two runs give the following.

| Run | α along a (10⁻⁶/K) | along b | along c | α volume | γ = αBV/Cv | Static B (GPa) | Cp (J/(K mol of atoms)) | Entropy (J/(K mol of atoms)) |
| --- | --- | --- | --- | --- | --- | --- | --- | --- |
| Main | 6.36 | 6.47 | 4.73 | 16.63 | 1.99 | 329.25 | 23.82 | 32.29 |
| Repeated | 6.40 | 6.45 | 4.71 | 16.63 | 1.99 | 329.40 | 23.82 | 32.29 |

The fit over volume was repeated without an outer volume.

| Fit | B (GPa) | α volume (10⁻⁶/K) |
| --- | --- | --- |
| All volumes | 319.60 | 17.21 |
| Without the smallest | 320.56 | 17.24 |
| Without the largest | 319.10 | 17.23 |

| Value | Source | Arithmetic | Change |
| --- | --- | --- | --- |
| Volume expansion, first order (10⁻⁶/K) | supercell, mesh and strain | 16.63 − 16.63 | 0.00 |
| Volume expansion, first order (10⁻⁶/K) | the two theories | 17.21 − 16.63 | 0.58 |
| Volume expansion, quasi-harmonic over volume (10⁻⁶/K) | the two theories | 16.63 − 17.21 | −0.58 |
| Volume expansion, quasi-harmonic over volume (10⁻⁶/K) | the fit's range | 17.24 − 17.21 | 0.03 |
| Grüneisen parameter, αBV/Cv | supercell, mesh and strain | 1.99 − 1.99 | 0.00 |
| Grüneisen parameter, αBV/Cv | the two theories | 0.58 × 0.1198, which is BV/Cv in 10⁶ K | 0.07 |
| Cp (J/(K mol of atoms)) | supercell, mesh and strain | 23.82 − 23.82 | 0.00 |
| Cp (J/(K mol of atoms)) | the expansion's bar | 2 × 0.58/16.63 × 0.24, which is Cp − Cv | 0.02 |
| Vibrational entropy (J/(K mol of atoms)) | supercell, mesh and strain | 32.29 − 32.29 | 0.00 |
| Static bulk modulus (GPa) | supercell, mesh and strain | 329.40 − 329.25 | 0.15 |
| Bulk modulus, quasi-harmonic over volume (GPa) | the fit's range | 320.56 − 319.60 | 0.96 |

A value's bar is the root of the sum of the squares of its changes, and at least one in the last place that is printed.

### Ordering F1-1

The ordering (Pmmn, 16 atoms) was taken from DFT and relaxed again in the learned potential, since phonons need a structure at rest in the forces that are used. Its volume went from 14.180 to 14.250 Å³ per atom, a change of 0.5%, and the furthest that an atom moved within the cell was 0.020 Å. The conventional cell is then a = 4.384, b = 5.471 and c = 9.504 Å, with α = 90.0°, β = 90.0° and γ = 90.0°.

The force constants come from moving each of the 16 atoms of the primitive cell by ±0.02 Å along three axes, in a supercell of 2928 atoms whose shortest repeat is 36.1 Å. On a mesh of 14×12×6 wave vectors, which avoids Γ, the frequencies reach 7.95 THz and average 4.98 THz. The lowest is 0.42 THz, so none is imaginary.

The mesh's modes are spread as follows, per atom of the crystal. Each mode is divided among the elements by their shares of its kinetic energy.

| Frequency (THz) | All | Co | Re | Au |
| --- | --- | --- | --- | --- |
| 0.27 to 0.53 | 0.0010 | 0.0000 | 0.0008 | 0.0001 |
| 0.53 to 0.80 | 0.0014 | 0.0001 | 0.0011 | 0.0002 |
| 0.80 to 1.06 | 0.0031 | 0.0001 | 0.0025 | 0.0005 |
| 1.06 to 1.33 | 0.0055 | 0.0002 | 0.0044 | 0.0008 |
| 1.33 to 1.59 | 0.0094 | 0.0003 | 0.0077 | 0.0014 |
| 1.59 to 1.86 | 0.0129 | 0.0004 | 0.0105 | 0.0020 |
| 1.86 to 2.12 | 0.0188 | 0.0006 | 0.0153 | 0.0030 |
| 2.12 to 2.39 | 0.0268 | 0.0007 | 0.0216 | 0.0044 |
| 2.39 to 2.65 | 0.0430 | 0.0009 | 0.0348 | 0.0074 |
| 2.65 to 2.92 | 0.0487 | 0.0008 | 0.0380 | 0.0099 |
| 2.92 to 3.18 | 0.0992 | 0.0010 | 0.0682 | 0.0300 |
| 3.18 to 3.45 | 0.1112 | 0.0016 | 0.0799 | 0.0297 |
| 3.45 to 3.71 | 0.1388 | 0.0022 | 0.1033 | 0.0333 |
| 3.71 to 3.98 | 0.1822 | 0.0028 | 0.1525 | 0.0268 |
| 3.98 to 4.24 | 0.2226 | 0.0032 | 0.1969 | 0.0225 |
| 4.24 to 4.51 | 0.1890 | 0.0038 | 0.1627 | 0.0225 |
| 4.51 to 4.77 | 0.2292 | 0.0080 | 0.1906 | 0.0305 |
| 4.77 to 5.04 | 0.1904 | 0.0074 | 0.1614 | 0.0215 |
| 5.04 to 5.30 | 0.2099 | 0.0083 | 0.1820 | 0.0197 |
| 5.30 to 5.57 | 0.2560 | 0.0138 | 0.2224 | 0.0197 |
| 5.57 to 5.83 | 0.2001 | 0.0108 | 0.1652 | 0.0241 |
| 5.83 to 6.10 | 0.1570 | 0.0088 | 0.1226 | 0.0255 |
| 6.10 to 6.36 | 0.2045 | 0.0413 | 0.1407 | 0.0225 |
| 6.36 to 6.63 | 0.1463 | 0.0302 | 0.1007 | 0.0155 |
| 6.63 to 6.89 | 0.0430 | 0.0095 | 0.0323 | 0.0012 |
| 6.89 to 7.16 | 0.0300 | 0.0257 | 0.0043 | 0.0000 |
| 7.16 to 7.42 | 0.0950 | 0.0818 | 0.0131 | 0.0001 |
| 7.42 to 7.69 | 0.0146 | 0.0131 | 0.0015 | 0.0000 |
| 7.69 to 7.95 | 0.1104 | 0.0973 | 0.0130 | 0.0001 |

#### Heat capacity and entropy

With x = hν/kT, a mode adds k·x²eˣ/(eˣ − 1)² to the heat capacity, k[x/(eˣ − 1) − ln(1 − e⁻ˣ)] to the entropy, and hν/2 + kT ln(1 − e⁻ˣ) to the free energy. These are averaged over the mesh, and given per atom. The mean square frequency is 26.63 THz², which corresponds to a Debye temperature of (h/k)·√(5⟨ν²⟩/3) = 320 K.

| T (K) | Free energy (meV) | Energy (meV) | Entropy (k) | Cv (k) | Cv (J/(g K)) |
| --- | --- | --- | --- | --- | --- |
| 0 | 30.90 | 30.90 | 0.0000 | 0.0000 | 0.0000 |
| 30 | 30.88 | 31.00 | 0.0486 | 0.1737 | 0.0084 |
| 40 | 30.80 | 31.25 | 0.1296 | 0.4151 | 0.0201 |
| 50 | 30.64 | 31.73 | 0.2536 | 0.7118 | 0.0345 |
| 75 | 29.65 | 34.05 | 0.6804 | 1.4122 | 0.0684 |
| 100 | 27.67 | 37.66 | 1.1588 | 1.9018 | 0.0921 |
| 125 | 24.67 | 42.12 | 1.6195 | 2.2158 | 0.1073 |
| 150 | 20.72 | 47.13 | 2.0427 | 2.4193 | 0.1172 |
| 200 | 10.29 | 58.11 | 2.7744 | 2.6506 | 0.1284 |
| 250 | −3.00 | 69.81 | 3.3799 | 2.7690 | 0.1341 |
| 300 | −18.70 | 81.90 | 3.8913 | 2.8366 | 0.1374 |
| 350 | −36.44 | 94.22 | 4.3319 | 2.8787 | 0.1394 |
| 400 | −55.95 | 106.69 | 4.7183 | 2.9064 | 0.1408 |
| 450 | −77.03 | 119.25 | 5.0618 | 2.9257 | 0.1417 |
| 500 | −99.52 | 131.89 | 5.3708 | 2.9396 | 0.1424 |
| 600 | −148.19 | 157.31 | 5.9085 | 2.9579 | 0.1433 |
| 700 | −201.12 | 182.85 | 6.3654 | 2.9689 | 0.1438 |
| 800 | −257.72 | 208.46 | 6.7623 | 2.9762 | 0.1442 |
| 900 | −317.53 | 234.13 | 7.1132 | 2.9812 | 0.1444 |
| 1000 | −380.21 | 259.84 | 7.4274 | 2.9847 | 0.1446 |

#### Stiffness

The cell was strained by ±0.6% in each of the six Voigt directions, with shears as engineering strains, and its atoms were relaxed each time. x, y and z are the Cartesian axes in which the conventional cell's unit vectors are a = (1.000, 0.000, 0.000), b = (0.000, 1.000, 0.000), c = (0.000, 0.000, 1.000). Stresses are in GPa, and positive in tension.

| Strain | xx | yy | zz | yz | xz | xy | Energy (meV/atom) | Largest shift (Å) |
| --- | --- | --- | --- | --- | --- | --- | --- | --- |
| +xx | 3.926 | 1.030 | 1.093 | 0.000 | 0.000 | 0.000 | 1.055 | 0.001 |
| −xx | −4.109 | −1.088 | −1.155 | 0.000 | 0.000 | 0.000 | 1.088 | 0.002 |
| +yy | 1.046 | 3.383 | 1.250 | 0.000 | 0.000 | 0.000 | 0.913 | 0.005 |
| −yy | −1.073 | −3.615 | −1.292 | 0.000 | 0.000 | 0.000 | 0.954 | 0.005 |
| +zz | 1.113 | 1.235 | 3.183 | 0.000 | 0.000 | 0.000 | 0.857 | 0.007 |
| −zz | −1.135 | −1.307 | −3.376 | 0.000 | 0.000 | 0.000 | 0.892 | 0.006 |
| +yz | 0.000 | −0.008 | −0.026 | 1.018 | 0.000 | 0.000 | 0.272 | 0.007 |
| −yz | 0.000 | −0.008 | −0.026 | −1.018 | 0.000 | 0.000 | 0.272 | 0.007 |
| +xz | −0.017 | −0.008 | −0.002 | 0.000 | 1.044 | 0.000 | 0.278 | 0.005 |
| −xz | −0.017 | −0.008 | −0.002 | 0.000 | −1.044 | 0.000 | 0.278 | 0.005 |
| +xy | −0.019 | −0.004 | −0.009 | 0.000 | 0.000 | 1.059 | 0.283 | 0.003 |
| −xy | −0.019 | −0.004 | −0.009 | 0.000 | 0.000 | −1.059 | 0.283 | 0.003 |

Each column of the stiffness is the difference between two such stresses over 0.012. So C₁₁ = (3.926 − (−4.109))/0.012 = 669.6 GPa. Making the matrix symmetric and giving it the relaxed structure's symmetry changes no entry by more than 0.1 GPa.

| C (GPa) | xx | yy | zz | yz | xz | xy |
| --- | --- | --- | --- | --- | --- | --- |
| xx | 669.6 | 176.5 | 187.4 | 0.0 | 0.0 | 0.0 |
| yy | 176.5 | 583.2 | 211.8 | 0.0 | 0.0 | 0.0 |
| zz | 187.4 | 211.8 | 546.6 | 0.0 | 0.0 | 0.0 |
| yz | 0.0 | 0.0 | 0.0 | 169.7 | 0.0 | 0.0 |
| xz | 0.0 | 0.0 | 0.0 | 0.0 | 174.0 | 0.0 |
| xy | 0.0 | 0.0 | 0.0 | 0.0 | 0.0 | 176.5 |

Its least eigenvalue is 169.7 GPa, so it resists every strain. Its inverse is the compliance S, and one over the sum of S's upper left nine entries is the static bulk modulus under even pressure, 326.8 GPa.

#### Grüneisen parameters

The force constants were calculated again in each of the twelve strained cells. A mode with eigenvector e and angular frequency ω then has γᵢ = −⟨e|∂D/∂εᵢ|e⟩/(2ω²) = −∂ln ω/∂εᵢ, where D is the dynamical matrix, and its volume parameter is the mean of γ along x, y and z. The optical modes at Γ are these. Each tensor is given the relaxed structure's symmetry, since a supercell can have less. Modes within 0.005 THz share their mean.

| Mode | THz | Mostly | γ xx | γ yy | γ zz | γ volume |
| --- | --- | --- | --- | --- | --- | --- |
| 4 | 2.35 | Re 76% | 0.07 | 1.36 | 3.78 | 1.73 |
| 5 | 2.55 | Re 92% | 3.61 | 1.12 | 0.40 | 1.71 |
| 6 | 3.04 | Re 79% | −0.36 | 0.54 | 3.65 | 1.28 |
| 7 | 3.15 | Re 58% | 0.33 | 2.49 | 2.89 | 1.90 |
| 8 | 3.17 | Re 71% | 4.50 | 0.92 | 0.51 | 1.98 |
| 9 | 3.28 | Re 92% | −0.66 | 1.64 | 3.24 | 1.41 |
| 10 | 3.34 | Re 63% | 8.44 | 1.52 | 1.31 | 3.76 |
| 11 | 3.51 | Re 85% | 1.26 | 1.95 | 2.54 | 1.92 |
| 12 | 3.97 | Re 100% | 9.33 | 1.92 | 1.58 | 4.28 |
| 13 | 4.16 | Re 100% | 4.09 | 0.46 | 0.75 | 1.77 |
| 14 | 4.26 | Re 99% | 3.08 | 0.96 | 1.19 | 1.74 |
| 15 | 4.26 | Re 92% | 3.08 | 0.96 | 1.19 | 1.74 |
| 16 | 4.27 | Re 99% | 3.08 | 0.96 | 1.19 | 1.74 |
| 17 | 4.35 | Re 82% | 1.43 | 1.46 | 3.72 | 2.20 |
| 18 | 4.39 | Re 86% | 2.53 | 0.62 | 1.13 | 1.43 |
| 19 | 4.45 | Re 85% | 0.51 | 1.46 | 3.58 | 1.85 |
| 20 | 4.59 | Au 71% | 1.35 | 1.27 | 3.85 | 2.16 |
| 21 | 4.75 | Re 71% | 4.91 | 1.18 | 1.45 | 2.51 |
| 22 | 4.82 | Re 97% | 0.96 | 3.13 | 2.60 | 2.23 |
| 23 | 4.96 | Re 81% | 2.01 | 0.81 | 2.19 | 1.67 |
| 24 | 5.07 | Re 97% | 2.04 | 1.62 | 1.77 | 1.81 |
| 25 | 5.12 | Re 93% | 2.11 | 1.18 | 2.13 | 1.81 |
| 26 | 5.16 | Re 92% | 2.41 | 1.42 | 2.12 | 1.98 |
| 27 | 5.20 | Re 93% | 1.43 | 3.13 | 1.87 | 2.14 |
| 28 | 5.26 | Re 100% | 1.76 | 3.30 | 1.72 | 2.26 |
| 29 | 5.39 | Re 81% | 1.12 | 2.29 | 2.46 | 1.96 |
| 30 | 5.40 | Au 61% | 4.39 | 1.10 | 1.92 | 2.47 |
| 31 | 5.51 | Re 100% | 1.61 | 1.99 | 2.62 | 2.07 |
| 32 | 5.54 | Re 94% | 1.78 | 1.25 | 2.32 | 1.78 |
| 33 | 5.57 | Re 99% | 4.72 | 1.06 | 0.68 | 2.15 |
| 34 | 5.60 | Re 82% | 1.46 | 2.02 | 2.98 | 2.15 |
| 35 | 5.60 | Re 100% | 4.62 | 0.71 | 0.93 | 2.09 |
| 36 | 5.61 | Re 100% | 4.50 | 0.80 | 0.98 | 2.09 |
| 37 | 5.74 | Re 95% | 1.21 | 1.73 | 2.35 | 1.76 |
| 38 | 5.77 | Re 98% | 0.93 | 2.09 | 2.73 | 1.92 |
| 39 | 5.96 | Re 66% | 4.83 | 1.29 | 1.51 | 2.54 |
| 40 | 6.09 | Re 90% | 1.06 | 1.57 | 2.39 | 1.67 |
| 41 | 6.15 | Co 89% | 6.49 | 1.00 | 0.69 | 2.73 |
| 42 | 6.28 | Co 90% | 6.26 | 1.43 | 0.55 | 2.75 |
| 43 | 6.30 | Re 61% | 0.94 | 4.54 | 0.93 | 2.14 |
| 44 | 6.31 | Re 69% | 0.72 | 4.35 | 0.77 | 1.95 |
| 45 | 7.07 | Co 87% | 1.35 | 4.34 | 1.09 | 2.26 |
| 46 | 7.10 | Co 83% | 1.32 | 4.10 | 0.97 | 2.13 |
| 47 | 7.66 | Co 89% | 1.38 | 1.24 | 3.56 | 2.06 |
| 48 | 7.88 | Co 88% | 1.34 | 1.28 | 2.99 | 1.87 |

Over the whole mesh, with the branches numbered by frequency at each wave vector:

| Branch | Range (THz) | Mean γ | Its standard deviation | Heat capacity at 300 K (k) | Mostly |
| --- | --- | --- | --- | --- | --- |
| 1 | 0.42 to 3.12 | 1.82 | 0.29 | 0.988 | Re 76% |
| 2 | 0.46 to 3.12 | 1.89 | 0.27 | 0.987 | Re 75% |
| 3 | 0.75 to 3.50 | 1.91 | 0.21 | 0.984 | Re 73% |
| 4 | 1.84 to 3.55 | 1.84 | 0.15 | 0.982 | Re 74% |
| 5 | 2.23 to 3.70 | 1.87 | 0.20 | 0.979 | Re 75% |
| 6 | 2.98 to 3.71 | 1.76 | 0.21 | 0.976 | Re 79% |
| 7 | 3.12 to 3.87 | 1.77 | 0.26 | 0.974 | Re 76% |
| 8 | 3.22 to 3.89 | 1.83 | 0.37 | 0.973 | Re 76% |
| 9 | 3.31 to 4.05 | 1.82 | 0.28 | 0.971 | Re 77% |
| 10 | 3.38 to 4.10 | 1.85 | 0.30 | 0.970 | Re 79% |
| 11 | 3.55 to 4.18 | 1.87 | 0.38 | 0.968 | Re 83% |
| 12 | 3.81 to 4.20 | 1.97 | 0.57 | 0.967 | Re 88% |
| 13 | 3.92 to 4.34 | 1.93 | 0.44 | 0.965 | Re 88% |
| 14 | 3.94 to 4.39 | 1.85 | 0.17 | 0.964 | Re 88% |
| 15 | 3.96 to 4.51 | 1.87 | 0.20 | 0.962 | Re 89% |
| 16 | 4.08 to 4.57 | 1.90 | 0.20 | 0.961 | Re 88% |
| 17 | 4.13 to 4.69 | 1.99 | 0.29 | 0.960 | Re 86% |
| 18 | 4.18 to 4.76 | 2.01 | 0.28 | 0.958 | Re 83% |
| 19 | 4.30 to 4.84 | 1.98 | 0.17 | 0.957 | Re 83% |
| 20 | 4.41 to 4.87 | 2.05 | 0.20 | 0.955 | Re 83% |
| 21 | 4.49 to 4.95 | 1.98 | 0.17 | 0.954 | Re 83% |
| 22 | 4.56 to 5.05 | 1.97 | 0.11 | 0.952 | Re 84% |
| 23 | 4.62 to 5.13 | 1.94 | 0.12 | 0.951 | Re 86% |
| 24 | 4.64 to 5.19 | 1.94 | 0.10 | 0.950 | Re 89% |
| 25 | 4.72 to 5.29 | 1.98 | 0.09 | 0.948 | Re 87% |
| 26 | 4.76 to 5.31 | 1.99 | 0.10 | 0.947 | Re 85% |
| 27 | 4.94 to 5.38 | 2.03 | 0.12 | 0.945 | Re 85% |
| 28 | 5.01 to 5.44 | 2.01 | 0.09 | 0.943 | Re 87% |
| 29 | 5.15 to 5.50 | 2.08 | 0.11 | 0.942 | Re 86% |
| 30 | 5.24 to 5.52 | 2.10 | 0.10 | 0.940 | Re 86% |
| 31 | 5.36 to 5.75 | 2.04 | 0.08 | 0.938 | Re 86% |
| 32 | 5.42 to 5.77 | 2.07 | 0.10 | 0.937 | Re 85% |
| 33 | 5.49 to 5.88 | 2.06 | 0.12 | 0.935 | Re 85% |
| 34 | 5.53 to 5.93 | 2.12 | 0.15 | 0.933 | Re 86% |
| 35 | 5.60 to 6.05 | 2.11 | 0.14 | 0.932 | Re 80% |
| 36 | 5.64 to 6.06 | 2.18 | 0.10 | 0.930 | Re 78% |
| 37 | 5.69 to 6.21 | 2.17 | 0.15 | 0.926 | Re 80% |
| 38 | 5.81 to 6.27 | 2.22 | 0.17 | 0.925 | Re 77% |
| 39 | 5.94 to 6.46 | 2.10 | 0.15 | 0.922 | Re 80% |
| 40 | 5.98 to 6.52 | 2.10 | 0.14 | 0.921 | Re 76% |
| 41 | 6.14 to 6.59 | 2.20 | 0.18 | 0.918 | Re 66% |
| 42 | 6.17 to 6.61 | 2.19 | 0.17 | 0.917 | Re 65% |
| 43 | 6.23 to 6.73 | 2.22 | 0.14 | 0.915 | Re 63% |
| 44 | 6.24 to 6.78 | 2.20 | 0.19 | 0.913 | Re 65% |
| 45 | 7.07 to 7.30 | 2.18 | 0.08 | 0.897 | Co 87% |
| 46 | 7.10 to 7.32 | 2.15 | 0.07 | 0.895 | Co 85% |
| 47 | 7.64 to 7.84 | 2.02 | 0.02 | 0.881 | Co 89% |
| 48 | 7.80 to 7.95 | 1.96 | 0.05 | 0.878 | Co 87% |

#### Expansion to first order

Warming at a fixed cell builds up a thermal pressure, positive in compression, whose slope with temperature is Σ c·γᵢ/V over the modes, where c is a mode's heat capacity. Letting the cell yield turns that into α = S·Σ c·γ/V. At 300 K, Cv = 2.8366 k per atom and V = 14.250 Å³ per atom, so Cv/V = 2.7484 MPa/K.

| Direction | γ, weighted by heat capacity | Thermal pressure's slope (MPa/K) | α (10⁻⁶/K) |
| --- | --- | --- | --- |
| xx | 2.355 | 6.473 | 7.06 |
| yy | 1.829 | 5.026 | 4.71 |
| zz | 1.815 | 4.987 | 4.88 |
| yz | 0.000 | 0.000 | 0.00 |
| xz | 0.000 | 0.000 | 0.00 |
| xy | 0.000 | 0.000 | 0.00 |

The first three add up to a volume coefficient of 16.6×10⁻⁶/K, and the shears are engineering strains. The tensor's principal values are 4.7, 4.9, 7.1×10⁻⁶/K. Zero-point motion alone swells the static cell by 0.21% in volume. The heat capacity at constant pressure adds T·V·α·C·α, which is 0.0290 k per atom at 300 K.

| T (K) | γ = αBV/Cv | α along a (10⁻⁶/K) | along b | along c | α volume | Volume over the static one (%) | Cp (J/(K mol of atoms)) |
| --- | --- | --- | --- | --- | --- | --- | --- |
| 30 | 1.857 | 0.30 | 0.27 | 0.39 | 0.96 | 0.214 | 1.444 |
| 40 | 1.892 | 0.85 | 0.62 | 0.86 | 2.33 | 0.216 | 3.452 |
| 50 | 1.915 | 1.57 | 1.08 | 1.39 | 4.04 | 0.219 | 5.920 |
| 75 | 1.946 | 3.37 | 2.21 | 2.57 | 8.15 | 0.234 | 11.756 |
| 100 | 1.960 | 4.64 | 3.04 | 3.37 | 11.05 | 0.259 | 15.847 |
| 125 | 1.968 | 5.46 | 3.59 | 3.88 | 12.93 | 0.289 | 18.483 |
| 150 | 1.972 | 5.99 | 3.95 | 4.20 | 14.14 | 0.323 | 20.203 |
| 200 | 1.977 | 6.58 | 4.37 | 4.58 | 15.53 | 0.397 | 22.178 |
| 250 | 1.979 | 6.89 | 4.59 | 4.77 | 16.24 | 0.477 | 23.214 |
| 300 | 1.980 | 7.06 | 4.71 | 4.88 | 16.65 | 0.559 | 23.826 |
| 350 | 1.981 | 7.17 | 4.79 | 4.95 | 16.90 | 0.643 | 24.225 |
| 400 | 1.981 | 7.24 | 4.84 | 4.99 | 17.07 | 0.728 | 24.503 |
| 450 | 1.981 | 7.29 | 4.87 | 5.03 | 17.19 | 0.814 | 24.711 |
| 500 | 1.982 | 7.32 | 4.90 | 5.05 | 17.27 | 0.900 | 24.874 |
| 600 | 1.982 | 7.37 | 4.93 | 5.08 | 17.38 | 1.073 | 25.119 |
| 700 | 1.982 | 7.40 | 4.95 | 5.10 | 17.45 | 1.247 | 25.303 |
| 800 | 1.982 | 7.42 | 4.96 | 5.11 | 17.49 | 1.422 | 25.455 |
| 900 | 1.982 | 7.43 | 4.97 | 5.12 | 17.52 | 1.597 | 25.588 |
| 1000 | 1.982 | 7.44 | 4.98 | 5.12 | 17.54 | 1.772 | 25.709 |

Under 30 K the mesh is too coarse for the few modes that count.

#### The quasi-harmonic approximation over volume

At each of these volumes the cell's shape and the atoms were relaxed in the static potential, and the phonons were calculated again. Energies are in meV per atom, the static one being measured from the static minimum.

| Change (%) | Volume (Å³/atom) | Static energy | Static pressure (GPa) | Lowest mode (THz) | Mean (THz) | Phonons' free energy at 0 K | 300 K | 600 K | 900 K | In the fit |
| --- | --- | --- | --- | --- | --- | --- | --- | --- | --- | --- |
| −3.5 | 13.751 | 19.11 | 12.719 | 0.44 | 5.342 | 33.14 | −13.04 | −137.36 | −301.43 | yes |
| −2.0 | 13.965 | 6.05 | 6.943 | 0.43 | 5.185 | 32.17 | −15.45 | −141.97 | −308.28 | yes |
| −1.0 | 14.107 | 1.48 | 3.368 | 0.43 | 5.082 | 31.53 | −17.07 | −145.07 | −312.90 | yes |
| 0.0 | 14.250 | 0.00 | 0.000 | 0.42 | 4.981 | 30.90 | −18.70 | −148.19 | −317.53 | yes |
| 1.0 | 14.392 | 1.42 | −3.169 | 0.41 | 4.883 | 30.29 | −20.31 | −151.28 | −322.15 | yes |
| 2.0 | 14.535 | 5.58 | −6.148 | 0.40 | 4.786 | 29.69 | −21.93 | −154.40 | −326.78 | yes |
| 3.5 | 14.748 | 16.58 | −10.277 | 0.39 | 4.643 | 28.81 | −24.38 | −159.12 | −333.81 | yes |
| 5.0 | 14.962 | 32.83 | −14.022 | 0.38 | 4.503 | 27.94 | −26.86 | −163.91 | −340.95 | yes |
| 7.0 | 15.247 | 61.80 | −18.450 | 0.37 | 4.327 | 26.84 | −30.09 | −170.17 | −350.29 | yes |
| 9.5 | 15.603 | 108.22 | −23.150 | 0.35 | 4.120 | 25.56 | −34.09 | −177.93 | −361.86 | yes |

The static energy is fitted by a third-order Birch–Murnaghan curve, which gives the calculated pressures within 0.09 GPa, and the phonons' free energy by a parabola, which misses it at 300 K by at most 0.041 meV per atom. Their sum F is least at the equilibrium volume. There B = V·∂²F/∂V², α = (∂s/∂V)/B with s the entropy, and Cp = Cv + T·V·B·α².

| T (K) | Volume (Å³/atom) | B (GPa) | α volume (10⁻⁶/K) | The same to first order | Cp (J/(K mol of atoms)) |
| --- | --- | --- | --- | --- | --- |
| 0 | 14.2792 | 324.5 | 0.0 | 0.0 | 0.000 |
| 50 | 14.2797 | 324.3 | 4.1 | 4.0 | 5.977 |
| 75 | 14.2820 | 323.8 | 8.3 | 8.1 | 11.829 |
| 100 | 14.2857 | 323.1 | 11.2 | 11.1 | 15.916 |
| 125 | 14.2899 | 322.5 | 13.1 | 12.9 | 18.543 |
| 150 | 14.2950 | 321.7 | 14.4 | 14.1 | 20.255 |
| 200 | 14.3056 | 320.2 | 15.9 | 15.5 | 22.219 |
| 250 | 14.3177 | 318.6 | 16.7 | 16.2 | 23.248 |
| 300 | 14.3297 | 317.0 | 17.2 | 16.6 | 23.857 |
| 350 | 14.3422 | 315.4 | 17.5 | 16.9 | 24.253 |
| 400 | 14.3547 | 313.8 | 17.8 | 17.1 | 24.531 |
| 450 | 14.3677 | 312.2 | 18.0 | 17.2 | 24.740 |
| 500 | 14.3807 | 310.6 | 18.2 | 17.3 | 24.904 |
| 600 | 14.4071 | 307.3 | 18.5 | 17.4 | 25.156 |
| 700 | 14.4339 | 304.1 | 18.8 | 17.4 | 25.351 |
| 800 | 14.4612 | 300.8 | 19.0 | 17.5 | 25.517 |
| 900 | 14.4890 | 297.5 | 19.3 | 17.5 | 25.667 |
| 1000 | 14.5173 | 294.2 | 19.5 | 17.5 | 25.808 |

#### Error bars

The first-order calculation was repeated with a supercell of 1216 atoms, a mesh of 10×8×4 and strains of ±1.0%. Its lowest mode is 0.61 THz. At 300 K the two runs give the following.

| Run | α along a (10⁻⁶/K) | along b | along c | α volume | γ = αBV/Cv | Static B (GPa) | Cp (J/(K mol of atoms)) | Entropy (J/(K mol of atoms)) |
| --- | --- | --- | --- | --- | --- | --- | --- | --- |
| Main | 7.06 | 4.71 | 4.88 | 16.65 | 1.98 | 326.82 | 23.83 | 32.35 |
| Repeated | 6.97 | 4.67 | 4.91 | 16.56 | 1.97 | 326.99 | 23.82 | 32.35 |

The fit over volume was repeated without an outer volume.

| Fit | B (GPa) | α volume (10⁻⁶/K) |
| --- | --- | --- |
| All volumes | 317.04 | 17.18 |
| Without the smallest | 318.21 | 17.18 |
| Without the largest | 316.46 | 17.20 |

The potential was tested against r²SCAN+rVV10 (with parallel spins, and no U) in a cell of 16 atoms of ordering F1-1, at rest and with every atom moved at random by about 0.06 Å along each axis, one way and then the opposite way. The part of the forces that changes sign is harmonic, and the part that keeps its sign is anharmonic.

| Part | DFT's rms force (eV/Å) | The potential's over DFT's, by least squares | Rms miss |
| --- | --- | --- | --- |
| Harmonic | 1.2459 | 1.00 | 4% |
| Anharmonic | 0.2038 | 0.90 | 18% |

Scaling each set of constants to match DFT gives a further row. The expansion goes as the cubic constants over the square of the harmonic ones, γ as their plain ratio, B as the harmonic ones, and the entropy as −1.5R times their logarithm.

| Value | Source | Arithmetic | Change |
| --- | --- | --- | --- |
| Volume expansion, first order (10⁻⁶/K) | supercell, mesh and strain | 16.56 − 16.65 | −0.09 |
| Volume expansion, first order (10⁻⁶/K) | the two theories | 17.18 − 16.65 | 0.53 |
| Volume expansion, first order (10⁻⁶/K) | the potential against DFT | 16.65 × (1.00²/0.90 − 1) | 1.85 |
| Volume expansion, quasi-harmonic over volume (10⁻⁶/K) | the two theories | 16.65 − 17.18 | −0.53 |
| Volume expansion, quasi-harmonic over volume (10⁻⁶/K) | the fit's range | 17.20 − 17.18 | 0.02 |
| Volume expansion, quasi-harmonic over volume (10⁻⁶/K) | the potential against DFT | 17.18 × (1.00²/0.90 − 1) | 1.91 |
| Grüneisen parameter, αBV/Cv | supercell, mesh and strain | 1.97 − 1.98 | −0.01 |
| Grüneisen parameter, αBV/Cv | the two theories | 0.53 × 0.1189, which is BV/Cv in 10⁶ K | 0.06 |
| Grüneisen parameter, αBV/Cv | the potential against DFT | 1.98 × (1.00/0.90 − 1) | 0.22 |
| Cp (J/(K mol of atoms)) | supercell, mesh and strain | 23.82 − 23.83 | −0.01 |
| Cp (J/(K mol of atoms)) | the expansion's bar | 2 × 1.93/16.65 × 0.24, which is Cp − Cv | 0.06 |
| Vibrational entropy (J/(K mol of atoms)) | supercell, mesh and strain | 32.35 − 32.35 | 0.00 |
| Vibrational entropy (J/(K mol of atoms)) | the potential against DFT | 1.5R × ln 1.00 | 0.00 |
| Static bulk modulus (GPa) | supercell, mesh and strain | 326.99 − 326.82 | 0.17 |
| Static bulk modulus (GPa) | the potential against DFT | 326.82 × (1/1.00 − 1) | 0.00 |
| Bulk modulus, quasi-harmonic over volume (GPa) | the fit's range | 318.21 − 317.04 | 1.17 |
| Bulk modulus, quasi-harmonic over volume (GPa) | the potential against DFT | 317.04 × (1/1.00 − 1) | 0.00 |

A value's bar is the root of the sum of the squares of its changes, and at least one in the last place that is printed.

### Ordering F1-41

The ordering (P1, 64 atoms) was taken from DFT and relaxed again in the learned potential, since phonons need a structure at rest in the forces that are used. Its volume went from 14.180 to 14.246 Å³ per atom, a change of 0.5%, and the furthest that an atom moved within the cell was 0.017 Å. The conventional cell is then a = 10.347, b = 10.347 and c = 10.948 Å, with α = 105.3°, β = 105.3° and γ = 116.2°.

The force constants come from moving each of the 64 atoms of the primitive cell by ±0.02 Å along three axes, in a supercell of 3072 atoms whose shortest repeat is 37.3 Å. On a mesh of 6×6×6 wave vectors, which avoids Γ, the frequencies reach 7.76 THz and average 4.99 THz. The lowest is 0.39 THz, so none is imaginary.

The mesh's modes are spread as follows, per atom of the crystal. Each mode is divided among the elements by their shares of its kinetic energy.

| Frequency (THz) | All | Re | Co | Au |
| --- | --- | --- | --- | --- |
| 0.26 to 0.52 | 0.0009 | 0.0007 | 0.0000 | 0.0001 |
| 0.52 to 0.78 | 0.0012 | 0.0009 | 0.0000 | 0.0002 |
| 0.78 to 1.04 | 0.0039 | 0.0032 | 0.0002 | 0.0006 |
| 1.04 to 1.29 | 0.0043 | 0.0035 | 0.0002 | 0.0006 |
| 1.29 to 1.55 | 0.0071 | 0.0058 | 0.0003 | 0.0011 |
| 1.55 to 1.81 | 0.0139 | 0.0113 | 0.0005 | 0.0021 |
| 1.81 to 2.07 | 0.0137 | 0.0111 | 0.0004 | 0.0021 |
| 2.07 to 2.33 | 0.0243 | 0.0197 | 0.0007 | 0.0039 |
| 2.33 to 2.59 | 0.0334 | 0.0270 | 0.0008 | 0.0056 |
| 2.59 to 2.85 | 0.0454 | 0.0369 | 0.0009 | 0.0076 |
| 2.85 to 3.11 | 0.0571 | 0.0427 | 0.0009 | 0.0135 |
| 3.11 to 3.37 | 0.1092 | 0.0775 | 0.0015 | 0.0302 |
| 3.37 to 3.62 | 0.1411 | 0.1061 | 0.0026 | 0.0324 |
| 3.62 to 3.88 | 0.1888 | 0.1551 | 0.0035 | 0.0302 |
| 3.88 to 4.14 | 0.2050 | 0.1762 | 0.0035 | 0.0254 |
| 4.14 to 4.40 | 0.2154 | 0.1857 | 0.0044 | 0.0253 |
| 4.40 to 4.66 | 0.2041 | 0.1739 | 0.0047 | 0.0255 |
| 4.66 to 4.92 | 0.2049 | 0.1742 | 0.0058 | 0.0248 |
| 4.92 to 5.18 | 0.1868 | 0.1609 | 0.0062 | 0.0196 |
| 5.18 to 5.44 | 0.1921 | 0.1695 | 0.0073 | 0.0153 |
| 5.44 to 5.69 | 0.1901 | 0.1653 | 0.0070 | 0.0178 |
| 5.69 to 5.95 | 0.1892 | 0.1525 | 0.0075 | 0.0292 |
| 5.95 to 6.21 | 0.1590 | 0.1242 | 0.0098 | 0.0251 |
| 6.21 to 6.47 | 0.1740 | 0.1129 | 0.0407 | 0.0205 |
| 6.47 to 6.73 | 0.1523 | 0.0974 | 0.0406 | 0.0144 |
| 6.73 to 6.99 | 0.0482 | 0.0254 | 0.0212 | 0.0016 |
| 6.99 to 7.25 | 0.0648 | 0.0094 | 0.0553 | 0.0001 |
| 7.25 to 7.51 | 0.0758 | 0.0093 | 0.0664 | 0.0001 |
| 7.51 to 7.77 | 0.0938 | 0.0114 | 0.0822 | 0.0001 |

#### Heat capacity and entropy

With x = hν/kT, a mode adds k·x²eˣ/(eˣ − 1)² to the heat capacity, k[x/(eˣ − 1) − ln(1 − e⁻ˣ)] to the entropy, and hν/2 + kT ln(1 − e⁻ˣ) to the free energy. These are averaged over the mesh, and given per atom. The mean square frequency is 26.69 THz², which corresponds to a Debye temperature of (h/k)·√(5⟨ν²⟩/3) = 320 K.

| T (K) | Free energy (meV) | Energy (meV) | Entropy (k) | Cv (k) | Cv (J/(g K)) |
| --- | --- | --- | --- | --- | --- |
| 0 | 30.96 | 30.96 | 0.0000 | 0.0000 | 0.0000 |
| 30 | 30.93 | 31.05 | 0.0471 | 0.1704 | 0.0083 |
| 40 | 30.86 | 31.30 | 0.1270 | 0.4112 | 0.0199 |
| 50 | 30.70 | 31.78 | 0.2501 | 0.7076 | 0.0343 |
| 75 | 29.72 | 34.09 | 0.6753 | 1.4084 | 0.0682 |
| 100 | 27.75 | 37.69 | 1.1527 | 1.8989 | 0.0920 |
| 125 | 24.77 | 42.14 | 1.6129 | 2.2137 | 0.1072 |
| 150 | 20.83 | 47.15 | 2.0358 | 2.4179 | 0.1171 |
| 200 | 10.43 | 58.12 | 2.7672 | 2.6498 | 0.1284 |
| 250 | −2.83 | 69.82 | 3.3725 | 2.7685 | 0.1341 |
| 300 | −18.50 | 81.91 | 3.8838 | 2.8363 | 0.1374 |
| 350 | −36.20 | 94.23 | 4.3244 | 2.8784 | 0.1394 |
| 400 | −55.68 | 106.69 | 4.7107 | 2.9062 | 0.1408 |
| 450 | −76.73 | 119.26 | 5.0542 | 2.9255 | 0.1417 |
| 500 | −99.19 | 131.89 | 5.3632 | 2.9395 | 0.1424 |
| 600 | −147.79 | 157.31 | 5.9009 | 2.9578 | 0.1433 |
| 700 | −200.66 | 182.85 | 6.3577 | 2.9689 | 0.1438 |
| 800 | −257.19 | 208.47 | 6.7547 | 2.9761 | 0.1442 |
| 900 | −316.94 | 234.14 | 7.1055 | 2.9811 | 0.1444 |
| 1000 | −379.55 | 259.84 | 7.4198 | 2.9847 | 0.1446 |

#### Stiffness

The cell was strained by ±0.6% in each of the six Voigt directions, with shears as engineering strains, and its atoms were relaxed each time. x, y and z are the Cartesian axes in which the conventional cell's unit vectors are a = (1.000, 0.000, 0.000), b = (−0.441, 0.898, 0.000), c = (−0.264, −0.423, 0.867). Stresses are in GPa, and positive in tension.

| Strain | xx | yy | zz | yz | xz | xy | Energy (meV/atom) | Largest shift (Å) |
| --- | --- | --- | --- | --- | --- | --- | --- | --- |
| +xx | 3.549 | 1.273 | 1.111 | −0.001 | 0.004 | −0.222 | 0.958 | 0.003 |
| −xx | −3.733 | −1.316 | −1.169 | 0.001 | −0.004 | 0.237 | 0.991 | 0.003 |
| +yy | 1.259 | 3.331 | 1.201 | 0.001 | −0.003 | −0.011 | 0.895 | 0.004 |
| −yy | −1.332 | −3.489 | −1.250 | −0.001 | 0.004 | 0.000 | 0.924 | 0.004 |
| +zz | 1.120 | 1.195 | 3.342 | −0.003 | −0.001 | 0.077 | 0.903 | 0.006 |
| −zz | −1.160 | −1.257 | −3.533 | 0.003 | 0.001 | −0.099 | 0.938 | 0.006 |
| +yz | −0.009 | −0.004 | −0.023 | 1.073 | 0.008 | −0.004 | 0.290 | 0.005 |
| −yz | −0.007 | −0.007 | −0.017 | −1.074 | −0.008 | 0.000 | 0.290 | 0.005 |
| +xz | −0.007 | −0.015 | −0.012 | 0.008 | 1.067 | 0.004 | 0.285 | 0.003 |
| −xz | −0.014 | −0.008 | −0.009 | −0.009 | −1.067 | 0.003 | 0.288 | 0.003 |
| +xy | −0.239 | −0.030 | 0.082 | −0.002 | 0.001 | 1.285 | 0.347 | 0.002 |
| −xy | 0.220 | −0.020 | −0.094 | 0.002 | −0.001 | −1.290 | 0.347 | 0.002 |

Each column of the stiffness is the difference between two such stresses over 0.012. So C₁₁ = (3.549 − (−3.733))/0.012 = 606.8 GPa. Making the matrix symmetric and giving it the relaxed structure's symmetry changes no entry by more than 0.1 GPa.

| C (GPa) | xx | yy | zz | yz | xz | xy |
| --- | --- | --- | --- | --- | --- | --- |
| xx | 606.8 | 215.8 | 190.1 | −0.2 | 0.6 | −38.2 |
| yy | 215.8 | 568.3 | 204.3 | 0.2 | −0.6 | −0.9 |
| zz | 190.1 | 204.3 | 572.9 | −0.5 | −0.2 | 14.7 |
| yz | −0.2 | 0.2 | −0.5 | 178.9 | 1.4 | −0.3 |
| xz | 0.6 | −0.6 | −0.2 | 1.4 | 177.8 | 0.2 |
| xy | −38.2 | −0.9 | 14.7 | −0.3 | 0.2 | 214.6 |

Its least eigenvalue is 176.8 GPa, so it resists every strain. Its inverse is the compliance S, and one over the sum of S's upper left nine entries is the static bulk modulus under even pressure, 329.3 GPa.

#### Grüneisen parameters

The force constants were calculated again in each of the twelve strained cells. A mode with eigenvector e and angular frequency ω then has γᵢ = −⟨e|∂D/∂εᵢ|e⟩/(2ω²) = −∂ln ω/∂εᵢ, where D is the dynamical matrix, and its volume parameter is the mean of γ along x, y and z. The optical modes at Γ are these. Modes within 0.005 THz share their mean.

| Mode | THz | Mostly | γ xx | γ yy | γ zz | γ volume |
| --- | --- | --- | --- | --- | --- | --- |
| 4 | 2.46 | Re 78% | 0.51 | 1.17 | 3.96 | 1.88 |
| 5 | 2.58 | Re 92% | 2.81 | 1.82 | 0.49 | 1.70 |
| 6 | 2.87 | Re 73% | 2.19 | 1.41 | 1.44 | 1.68 |
| 7 | 2.88 | Re 78% | 1.88 | 1.56 | 2.03 | 1.82 |
| 8 | 2.91 | Re 72% | 1.59 | 1.95 | 1.35 | 1.63 |
| 9 | 2.91 | Re 73% | 2.26 | 1.44 | 1.22 | 1.64 |
| 10 | 2.94 | Re 77% | 1.67 | 1.75 | 1.64 | 1.69 |
| 11 | 2.95 | Re 74% | 1.61 | 1.91 | 1.60 | 1.71 |
| 12 | 2.97 | Re 82% | 1.95 | 1.42 | 1.95 | 1.78 |
| 13 | 3.00 | Re 81% | 1.56 | 1.58 | 2.32 | 1.82 |
| 14 | 3.01 | Re 70% | 2.04 | 2.62 | 1.05 | 1.90 |
| 15 | 3.02 | Re 70% | 2.04 | 2.62 | 1.05 | 1.90 |
| 16 | 3.09 | Re 64% | 1.89 | 1.71 | 1.54 | 1.71 |
| 17 | 3.09 | Re 72% | 1.89 | 1.71 | 1.54 | 1.71 |
| 18 | 3.12 | Re 66% | 2.05 | 1.50 | 2.05 | 1.87 |
| 19 | 3.15 | Re 65% | 2.47 | 2.10 | 1.55 | 2.04 |
| 20 | 3.18 | Re 68% | 2.50 | 2.04 | 1.39 | 1.98 |
| 21 | 3.22 | Re 81% | 2.23 | 2.03 | 0.98 | 1.75 |
| 22 | 3.26 | Re 75% | 1.41 | 1.78 | 1.89 | 1.69 |
| 23 | 3.26 | Re 82% | 1.74 | 2.08 | 1.26 | 1.69 |
| 24 | 3.28 | Re 89% | 2.31 | 1.85 | 0.92 | 1.70 |
| 25 | 3.34 | Re 82% | 1.89 | 2.00 | 1.96 | 1.95 |
| 26 | 3.36 | Re 74% | 3.10 | 2.57 | 1.42 | 2.36 |
| 27 | 3.41 | Re 76% | 1.75 | 1.71 | 2.00 | 1.82 |
| 28 | 3.48 | Re 82% | 1.76 | 1.60 | 1.98 | 1.78 |
| 29 | 3.50 | Re 75% | 1.67 | 1.70 | 1.49 | 1.62 |
| 30 | 3.53 | Re 79% | 2.61 | 2.20 | 1.65 | 2.15 |
| 31 | 3.55 | Re 76% | 1.30 | 1.85 | 1.87 | 1.67 |
| 32 | 3.58 | Re 76% | 2.14 | 1.95 | 2.32 | 2.14 |
| 33 | 3.59 | Re 85% | 1.66 | 1.92 | 1.51 | 1.70 |
| 34 | 3.62 | Re 75% | 2.51 | 1.87 | 2.16 | 2.18 |
| 35 | 3.63 | Re 82% | 1.38 | 1.93 | 1.64 | 1.65 |
| 36 | 3.75 | Re 78% | 2.76 | 2.43 | 1.78 | 2.32 |
| 37 | 3.77 | Re 84% | 2.84 | 2.37 | 1.74 | 2.32 |
| 38 | 3.79 | Re 87% | 2.43 | 1.68 | 1.81 | 1.97 |
| 39 | 3.80 | Re 94% | 2.32 | 1.65 | 1.39 | 1.79 |
| 40 | 3.85 | Re 86% | 2.87 | 2.31 | 1.57 | 2.25 |
| 41 | 3.86 | Re 88% | 3.04 | 1.60 | 1.81 | 2.15 |
| 42 | 3.87 | Re 88% | 1.77 | 2.18 | 2.09 | 2.01 |
| 43 | 3.89 | Re 91% | 2.43 | 2.30 | 1.91 | 2.22 |
| 44 | 3.92 | Re 87% | 3.04 | 1.45 | 1.97 | 2.16 |
| 45 | 3.93 | Re 92% | 2.14 | 1.67 | 1.60 | 1.80 |
| 46 | 3.95 | Re 97% | 2.49 | 1.77 | 1.25 | 1.84 |
| 47 | 3.97 | Re 90% | 2.25 | 1.56 | 1.57 | 1.79 |
| 48 | 3.99 | Re 89% | 2.52 | 2.05 | 1.51 | 2.03 |
| 49 | 4.03 | Re 90% | 2.25 | 1.60 | 1.49 | 1.78 |
| 50 | 4.05 | Re 91% | 1.86 | 1.92 | 1.64 | 1.81 |
| 51 | 4.08 | Re 89% | 1.80 | 1.56 | 1.96 | 1.77 |
| 52 | 4.09 | Re 89% | 2.10 | 1.89 | 1.46 | 1.82 |
| 53 | 4.14 | Re 82% | 1.88 | 1.87 | 1.98 | 1.91 |
| 54 | 4.16 | Re 81% | 2.27 | 1.97 | 2.00 | 2.08 |
| 55 | 4.17 | Re 80% | 2.06 | 1.91 | 2.30 | 2.09 |
| 56 | 4.19 | Re 78% | 2.02 | 1.85 | 1.93 | 1.93 |
| 57 | 4.22 | Re 88% | 1.58 | 1.65 | 2.72 | 1.98 |
| 58 | 4.24 | Re 92% | 2.46 | 1.54 | 1.62 | 1.87 |
| 59 | 4.25 | Re 86% | 2.58 | 1.49 | 1.80 | 1.96 |
| 60 | 4.26 | Re 81% | 2.08 | 1.55 | 2.31 | 1.98 |
| 61 | 4.27 | Re 86% | 2.01 | 1.44 | 2.03 | 1.83 |
| 62 | 4.29 | Re 92% | 2.52 | 1.72 | 1.13 | 1.79 |
| 63 | 4.32 | Re 89% | 2.10 | 1.80 | 1.69 | 1.86 |
| 64 | 4.34 | Re 87% | 2.31 | 1.59 | 1.85 | 1.92 |
| 65 | 4.39 | Re 76% | 2.18 | 1.72 | 1.67 | 1.86 |
| 66 | 4.41 | Re 80% | 2.20 | 1.74 | 1.65 | 1.86 |
| 67 | 4.41 | Re 82% | 2.20 | 1.74 | 1.65 | 1.86 |
| 68 | 4.44 | Re 72% | 2.02 | 1.73 | 1.89 | 1.88 |
| 69 | 4.49 | Re 79% | 2.16 | 1.74 | 2.01 | 1.97 |
| 70 | 4.50 | Re 85% | 2.08 | 1.46 | 1.91 | 1.82 |
| 71 | 4.53 | Re 81% | 1.79 | 1.94 | 2.31 | 2.01 |
| 72 | 4.53 | Re 87% | 1.79 | 1.94 | 2.31 | 2.01 |
| 73 | 4.54 | Re 89% | 1.94 | 1.95 | 1.72 | 1.87 |
| 74 | 4.57 | Re 89% | 1.88 | 1.93 | 1.86 | 1.89 |
| 75 | 4.57 | Re 80% | 1.88 | 1.93 | 1.86 | 1.89 |
| 76 | 4.61 | Re 91% | 1.74 | 1.97 | 1.71 | 1.81 |
| 77 | 4.61 | Re 88% | 2.38 | 1.87 | 2.01 | 2.09 |
| 78 | 4.63 | Re 89% | 2.30 | 2.12 | 1.81 | 2.08 |
| 79 | 4.64 | Re 82% | 2.18 | 1.79 | 2.00 | 1.99 |
| 80 | 4.66 | Re 85% | 2.36 | 2.03 | 1.90 | 2.10 |
| 81 | 4.68 | Re 82% | 2.10 | 1.96 | 1.79 | 1.95 |
| 82 | 4.71 | Re 83% | 2.20 | 2.03 | 1.79 | 2.01 |
| 83 | 4.72 | Re 83% | 2.39 | 2.00 | 1.91 | 2.10 |
| 84 | 4.77 | Re 82% | 2.31 | 2.13 | 1.63 | 2.02 |
| 85 | 4.78 | Re 84% | 1.63 | 2.23 | 1.81 | 1.89 |
| 86 | 4.80 | Re 85% | 2.20 | 2.15 | 1.74 | 2.03 |
| 87 | 4.82 | Re 87% | 2.05 | 2.29 | 1.78 | 2.04 |
| 88 | 4.86 | Re 88% | 2.38 | 2.21 | 1.66 | 2.08 |
| 89 | 4.88 | Re 85% | 2.35 | 2.20 | 2.00 | 2.18 |
| 90 | 4.89 | Re 89% | 2.33 | 2.08 | 1.62 | 2.01 |
| 91 | 4.91 | Re 87% | 2.14 | 1.99 | 1.96 | 2.03 |
| 92 | 4.91 | Re 94% | 2.27 | 2.06 | 1.92 | 2.09 |
| 93 | 4.93 | Re 91% | 1.99 | 2.26 | 1.81 | 2.02 |
| 94 | 4.93 | Re 89% | 1.81 | 2.23 | 2.33 | 2.13 |
| 95 | 4.96 | Re 87% | 1.85 | 2.19 | 1.91 | 1.98 |
| 96 | 4.99 | Re 82% | 2.36 | 1.93 | 1.92 | 2.07 |
| 97 | 5.01 | Re 89% | 2.52 | 1.96 | 1.70 | 2.06 |
| 98 | 5.04 | Re 78% | 2.02 | 2.06 | 1.87 | 1.98 |
| 99 | 5.06 | Re 82% | 2.12 | 2.12 | 1.96 | 2.07 |
| 100 | 5.07 | Re 85% | 1.99 | 1.99 | 2.12 | 2.04 |
| 101 | 5.09 | Re 84% | 2.27 | 2.02 | 1.73 | 2.01 |
| 102 | 5.11 | Re 86% | 2.55 | 1.85 | 1.78 | 2.06 |
| 103 | 5.14 | Re 89% | 2.31 | 2.15 | 1.73 | 2.06 |
| 104 | 5.16 | Re 89% | 2.18 | 1.95 | 2.10 | 2.08 |
| 105 | 5.16 | Re 88% | 2.27 | 1.79 | 1.87 | 1.98 |
| 106 | 5.20 | Re 89% | 2.00 | 2.06 | 2.07 | 2.05 |
| 107 | 5.20 | Re 88% | 2.00 | 2.06 | 2.07 | 2.05 |
| 108 | 5.23 | Re 80% | 2.61 | 1.98 | 1.65 | 2.08 |
| 109 | 5.24 | Re 91% | 2.28 | 2.08 | 1.84 | 2.07 |
| 110 | 5.26 | Re 88% | 2.65 | 2.27 | 1.78 | 2.23 |
| 111 | 5.28 | Re 90% | 2.38 | 2.16 | 1.74 | 2.09 |
| 112 | 5.30 | Re 83% | 2.50 | 2.08 | 1.78 | 2.12 |
| 113 | 5.32 | Re 82% | 2.49 | 2.22 | 1.59 | 2.10 |
| 114 | 5.36 | Re 86% | 2.52 | 2.06 | 1.83 | 2.14 |
| 115 | 5.36 | Re 84% | 2.45 | 2.11 | 1.84 | 2.13 |
| 116 | 5.37 | Re 87% | 2.45 | 2.11 | 1.84 | 2.13 |
| 117 | 5.39 | Re 85% | 2.16 | 2.31 | 1.85 | 2.10 |
| 118 | 5.41 | Re 88% | 1.96 | 1.83 | 2.02 | 1.94 |
| 119 | 5.41 | Re 85% | 2.45 | 2.02 | 1.72 | 2.07 |
| 120 | 5.44 | Re 85% | 2.75 | 2.02 | 1.74 | 2.17 |
| 121 | 5.47 | Re 76% | 2.39 | 2.11 | 1.90 | 2.13 |
| 122 | 5.48 | Re 84% | 2.62 | 2.05 | 1.78 | 2.15 |
| 123 | 5.49 | Re 83% | 2.14 | 2.28 | 1.73 | 2.05 |
| 124 | 5.52 | Re 89% | 2.11 | 2.26 | 2.08 | 2.15 |
| 125 | 5.53 | Re 83% | 2.31 | 2.06 | 1.92 | 2.10 |
| 126 | 5.54 | Re 84% | 2.18 | 2.19 | 2.00 | 2.12 |
| 127 | 5.58 | Re 92% | 1.92 | 2.33 | 2.01 | 2.09 |
| 128 | 5.59 | Re 91% | 2.19 | 1.97 | 1.99 | 2.05 |
| 129 | 5.60 | Re 87% | 2.38 | 1.86 | 2.04 | 2.09 |
| 130 | 5.61 | Re 85% | 2.38 | 1.86 | 2.04 | 2.09 |
| 131 | 5.66 | Re 87% | 2.04 | 1.93 | 2.17 | 2.05 |
| 132 | 5.68 | Re 88% | 2.31 | 1.90 | 2.00 | 2.07 |
| 133 | 5.69 | Re 80% | 2.00 | 2.02 | 2.07 | 2.03 |
| 134 | 5.72 | Re 87% | 2.29 | 1.84 | 2.12 | 2.08 |
| 135 | 5.73 | Re 83% | 2.23 | 2.01 | 1.82 | 2.02 |
| 136 | 5.73 | Re 86% | 2.23 | 2.01 | 1.82 | 2.02 |
| 137 | 5.76 | Re 83% | 2.24 | 1.99 | 2.07 | 2.10 |
| 138 | 5.76 | Re 85% | 2.24 | 1.99 | 2.07 | 2.10 |
| 139 | 5.78 | Re 87% | 2.18 | 2.12 | 1.85 | 2.05 |
| 140 | 5.78 | Re 86% | 2.18 | 2.12 | 1.85 | 2.05 |
| 141 | 5.82 | Re 84% | 2.18 | 1.88 | 2.04 | 2.03 |
| 142 | 5.86 | Re 89% | 2.27 | 2.00 | 1.71 | 1.99 |
| 143 | 5.86 | Re 83% | 2.27 | 2.00 | 1.71 | 1.99 |
| 144 | 5.89 | Re 76% | 2.23 | 1.89 | 2.15 | 2.09 |
| 145 | 5.92 | Re 75% | 2.84 | 2.18 | 1.62 | 2.22 |
| 146 | 5.94 | Re 82% | 2.29 | 2.28 | 1.66 | 2.08 |
| 147 | 5.97 | Re 75% | 2.79 | 1.99 | 1.83 | 2.20 |
| 148 | 5.98 | Re 81% | 2.73 | 2.26 | 1.63 | 2.21 |
| 149 | 6.04 | Re 76% | 2.77 | 2.00 | 1.89 | 2.22 |
| 150 | 6.09 | Re 84% | 2.32 | 2.03 | 1.66 | 2.00 |
| 151 | 6.12 | Re 77% | 2.10 | 2.02 | 1.78 | 1.97 |
| 152 | 6.13 | Re 74% | 2.82 | 2.21 | 1.56 | 2.19 |
| 153 | 6.18 | Re 79% | 2.30 | 2.18 | 1.67 | 2.05 |
| 154 | 6.20 | Re 76% | 2.10 | 1.87 | 1.98 | 1.98 |
| 155 | 6.22 | Re 72% | 2.80 | 2.08 | 1.45 | 2.11 |
| 156 | 6.25 | Re 65% | 2.86 | 2.35 | 1.38 | 2.19 |
| 157 | 6.26 | Re 72% | 2.48 | 2.27 | 1.57 | 2.11 |
| 158 | 6.28 | Re 71% | 2.71 | 2.08 | 1.58 | 2.12 |
| 159 | 6.33 | Re 55% | 3.41 | 2.18 | 1.41 | 2.33 |
| 160 | 6.35 | Co 56% | 3.87 | 2.31 | 1.15 | 2.44 |
| 161 | 6.38 | Re 73% | 2.58 | 1.96 | 1.57 | 2.04 |
| 162 | 6.41 | Re 72% | 3.04 | 1.77 | 1.47 | 2.09 |
| 163 | 6.45 | Re 50% | 3.14 | 2.23 | 1.59 | 2.32 |
| 164 | 6.48 | Re 46% | 3.39 | 2.26 | 1.48 | 2.38 |
| 165 | 6.49 | Re 57% | 2.91 | 1.91 | 1.85 | 2.23 |
| 166 | 6.51 | Re 51% | 3.18 | 2.22 | 1.43 | 2.28 |
| 167 | 6.52 | Co 48% | 3.24 | 2.19 | 1.74 | 2.39 |
| 168 | 6.54 | Re 67% | 1.91 | 2.01 | 2.43 | 2.12 |
| 169 | 6.56 | Re 72% | 2.64 | 2.15 | 1.49 | 2.09 |
| 170 | 6.59 | Re 76% | 2.44 | 2.23 | 1.44 | 2.04 |
| 171 | 6.62 | Re 74% | 2.88 | 2.04 | 1.36 | 2.09 |
| 172 | 6.65 | Re 72% | 2.50 | 1.92 | 1.47 | 1.96 |
| 173 | 6.65 | Re 82% | 2.50 | 1.92 | 1.47 | 1.96 |
| 174 | 6.67 | Re 75% | 2.52 | 2.02 | 1.44 | 1.99 |
| 175 | 6.70 | Re 51% | 3.40 | 2.13 | 1.38 | 2.30 |
| 176 | 6.71 | Re 49% | 3.44 | 2.14 | 1.36 | 2.31 |
| 177 | 6.88 | Co 82% | 1.33 | 1.34 | 4.29 | 2.32 |
| 178 | 7.02 | Co 85% | 1.32 | 1.63 | 3.83 | 2.26 |
| 179 | 7.06 | Co 84% | 2.08 | 3.22 | 1.49 | 2.26 |
| 180 | 7.12 | Co 81% | 2.02 | 3.36 | 1.33 | 2.23 |
| 181 | 7.24 | Co 89% | 1.79 | 2.55 | 1.97 | 2.10 |
| 182 | 7.28 | Co 89% | 2.07 | 3.13 | 1.15 | 2.12 |
| 183 | 7.34 | Co 89% | 1.94 | 2.38 | 1.99 | 2.10 |
| 184 | 7.42 | Co 87% | 1.86 | 2.94 | 1.59 | 2.13 |
| 185 | 7.44 | Co 87% | 1.89 | 3.23 | 1.30 | 2.14 |
| 186 | 7.50 | Co 87% | 1.57 | 2.33 | 2.40 | 2.10 |
| 187 | 7.54 | Co 88% | 1.64 | 2.52 | 2.11 | 2.09 |
| 188 | 7.55 | Co 89% | 1.44 | 1.64 | 3.03 | 2.04 |
| 189 | 7.61 | Co 88% | 1.57 | 2.05 | 2.57 | 2.06 |
| 190 | 7.64 | Co 88% | 1.31 | 1.34 | 3.53 | 2.06 |
| 191 | 7.68 | Co 88% | 1.20 | 1.27 | 3.61 | 2.03 |
| 192 | 7.74 | Co 88% | 1.23 | 1.23 | 3.48 | 1.98 |

Over the whole mesh, with the branches numbered by frequency at each wave vector:

| Branch | Range (THz) | Mean γ | Its standard deviation | Heat capacity at 300 K (k) | Mostly |
| --- | --- | --- | --- | --- | --- |
| 1 | 0.39 to 2.12 | 1.60 | 0.07 | 0.995 | Re 81% |
| 2 | 0.42 to 2.22 | 1.68 | 0.08 | 0.995 | Re 81% |
| 3 | 0.70 to 2.35 | 1.77 | 0.20 | 0.992 | Re 81% |
| 4 | 1.67 to 2.56 | 1.68 | 0.08 | 0.990 | Re 81% |
| 5 | 2.06 to 2.68 | 1.71 | 0.13 | 0.988 | Re 81% |
| 6 | 2.14 to 2.81 | 1.74 | 0.09 | 0.987 | Re 81% |
| 7 | 2.27 to 2.85 | 1.74 | 0.15 | 0.986 | Re 81% |
| 8 | 2.28 to 2.90 | 1.77 | 0.11 | 0.985 | Re 80% |
| 9 | 2.43 to 3.01 | 1.82 | 0.12 | 0.984 | Re 79% |
| 10 | 2.50 to 3.02 | 1.83 | 0.09 | 0.983 | Re 79% |
| 11 | 2.64 to 3.09 | 1.83 | 0.11 | 0.982 | Re 79% |
| 12 | 2.72 to 3.15 | 1.86 | 0.14 | 0.981 | Re 74% |
| 13 | 2.90 to 3.24 | 1.95 | 0.12 | 0.980 | Re 72% |
| 14 | 2.99 to 3.28 | 1.93 | 0.17 | 0.979 | Re 70% |
| 15 | 3.00 to 3.31 | 1.93 | 0.15 | 0.979 | Re 70% |
| 16 | 3.05 to 3.35 | 1.94 | 0.16 | 0.978 | Re 70% |
| 17 | 3.10 to 3.38 | 1.92 | 0.17 | 0.978 | Re 71% |
| 18 | 3.14 to 3.40 | 1.89 | 0.15 | 0.977 | Re 72% |
| 19 | 3.15 to 3.43 | 1.88 | 0.15 | 0.977 | Re 72% |
| 20 | 3.18 to 3.48 | 1.88 | 0.16 | 0.976 | Re 73% |
| 21 | 3.21 to 3.50 | 1.89 | 0.13 | 0.976 | Re 74% |
| 22 | 3.27 to 3.52 | 1.86 | 0.11 | 0.976 | Re 74% |
| 23 | 3.31 to 3.54 | 1.86 | 0.10 | 0.975 | Re 74% |
| 24 | 3.33 to 3.56 | 1.86 | 0.12 | 0.975 | Re 73% |
| 25 | 3.37 to 3.60 | 1.83 | 0.09 | 0.974 | Re 75% |
| 26 | 3.39 to 3.61 | 1.85 | 0.09 | 0.974 | Re 74% |
| 27 | 3.43 to 3.63 | 1.85 | 0.09 | 0.974 | Re 76% |
| 28 | 3.46 to 3.65 | 1.83 | 0.07 | 0.973 | Re 76% |
| 29 | 3.52 to 3.67 | 1.84 | 0.07 | 0.973 | Re 77% |
| 30 | 3.53 to 3.69 | 1.84 | 0.07 | 0.972 | Re 78% |
| 31 | 3.56 to 3.71 | 1.84 | 0.07 | 0.972 | Re 79% |
| 32 | 3.59 to 3.73 | 1.88 | 0.11 | 0.972 | Re 80% |
| 33 | 3.63 to 3.75 | 1.85 | 0.10 | 0.971 | Re 81% |
| 34 | 3.64 to 3.78 | 1.84 | 0.11 | 0.971 | Re 82% |
| 35 | 3.68 to 3.79 | 1.87 | 0.13 | 0.970 | Re 82% |
| 36 | 3.73 to 3.81 | 1.88 | 0.13 | 0.970 | Re 83% |
| 37 | 3.74 to 3.82 | 1.88 | 0.12 | 0.970 | Re 84% |
| 38 | 3.76 to 3.85 | 1.90 | 0.13 | 0.970 | Re 85% |
| 39 | 3.78 to 3.87 | 1.89 | 0.11 | 0.969 | Re 84% |
| 40 | 3.80 to 3.89 | 1.88 | 0.11 | 0.969 | Re 85% |
| 41 | 3.81 to 3.91 | 1.90 | 0.10 | 0.969 | Re 84% |
| 42 | 3.84 to 3.93 | 1.87 | 0.08 | 0.968 | Re 85% |
| 43 | 3.86 to 3.95 | 1.88 | 0.10 | 0.968 | Re 85% |
| 44 | 3.89 to 3.96 | 1.90 | 0.09 | 0.968 | Re 86% |
| 45 | 3.90 to 3.97 | 1.88 | 0.09 | 0.968 | Re 86% |
| 46 | 3.93 to 3.99 | 1.87 | 0.08 | 0.967 | Re 86% |
| 47 | 3.95 to 4.02 | 1.88 | 0.08 | 0.967 | Re 86% |
| 48 | 3.97 to 4.04 | 1.88 | 0.08 | 0.967 | Re 86% |
| 49 | 3.97 to 4.06 | 1.87 | 0.08 | 0.966 | Re 86% |
| 50 | 4.01 to 4.08 | 1.87 | 0.07 | 0.966 | Re 86% |
| 51 | 4.02 to 4.10 | 1.87 | 0.07 | 0.965 | Re 86% |
| 52 | 4.05 to 4.12 | 1.88 | 0.07 | 0.965 | Re 87% |
| 53 | 4.06 to 4.14 | 1.90 | 0.08 | 0.965 | Re 86% |
| 54 | 4.08 to 4.18 | 1.89 | 0.08 | 0.964 | Re 86% |
| 55 | 4.10 to 4.19 | 1.91 | 0.07 | 0.964 | Re 86% |
| 56 | 4.12 to 4.21 | 1.91 | 0.08 | 0.964 | Re 87% |
| 57 | 4.14 to 4.23 | 1.90 | 0.07 | 0.963 | Re 87% |
| 58 | 4.15 to 4.24 | 1.91 | 0.08 | 0.963 | Re 87% |
| 59 | 4.17 to 4.26 | 1.91 | 0.08 | 0.963 | Re 87% |
| 60 | 4.19 to 4.28 | 1.92 | 0.08 | 0.963 | Re 86% |
| 61 | 4.22 to 4.29 | 1.93 | 0.08 | 0.962 | Re 86% |
| 62 | 4.23 to 4.31 | 1.92 | 0.08 | 0.962 | Re 86% |
| 63 | 4.25 to 4.33 | 1.91 | 0.07 | 0.962 | Re 87% |
| 64 | 4.26 to 4.34 | 1.92 | 0.06 | 0.961 | Re 86% |
| 65 | 4.28 to 4.39 | 1.93 | 0.07 | 0.961 | Re 86% |
| 66 | 4.30 to 4.40 | 1.94 | 0.07 | 0.961 | Re 85% |
| 67 | 4.32 to 4.42 | 1.94 | 0.07 | 0.960 | Re 85% |
| 68 | 4.34 to 4.45 | 1.95 | 0.07 | 0.960 | Re 85% |
| 69 | 4.36 to 4.48 | 1.95 | 0.07 | 0.960 | Re 85% |
| 70 | 4.37 to 4.51 | 1.95 | 0.07 | 0.959 | Re 85% |
| 71 | 4.40 to 4.51 | 1.96 | 0.07 | 0.959 | Re 85% |
| 72 | 4.42 to 4.54 | 1.96 | 0.07 | 0.958 | Re 85% |
| 73 | 4.44 to 4.55 | 1.96 | 0.08 | 0.958 | Re 85% |
| 74 | 4.45 to 4.57 | 1.97 | 0.07 | 0.958 | Re 85% |
| 75 | 4.48 to 4.59 | 1.96 | 0.05 | 0.957 | Re 85% |
| 76 | 4.49 to 4.61 | 1.98 | 0.05 | 0.957 | Re 85% |
| 77 | 4.51 to 4.62 | 1.97 | 0.06 | 0.957 | Re 85% |
| 78 | 4.53 to 4.64 | 1.99 | 0.05 | 0.956 | Re 85% |
| 79 | 4.56 to 4.66 | 1.98 | 0.05 | 0.956 | Re 86% |
| 80 | 4.57 to 4.70 | 1.99 | 0.06 | 0.956 | Re 85% |
| 81 | 4.60 to 4.71 | 2.01 | 0.06 | 0.955 | Re 85% |
| 82 | 4.61 to 4.72 | 2.01 | 0.05 | 0.955 | Re 85% |
| 83 | 4.63 to 4.75 | 2.02 | 0.05 | 0.954 | Re 85% |
| 84 | 4.65 to 4.77 | 2.02 | 0.06 | 0.954 | Re 85% |
| 85 | 4.67 to 4.78 | 2.02 | 0.06 | 0.954 | Re 85% |
| 86 | 4.69 to 4.80 | 2.02 | 0.05 | 0.953 | Re 85% |
| 87 | 4.71 to 4.82 | 2.02 | 0.05 | 0.953 | Re 85% |
| 88 | 4.72 to 4.84 | 2.02 | 0.05 | 0.953 | Re 85% |
| 89 | 4.75 to 4.85 | 2.03 | 0.05 | 0.952 | Re 85% |
| 90 | 4.77 to 4.87 | 2.03 | 0.05 | 0.952 | Re 85% |
| 91 | 4.79 to 4.89 | 2.03 | 0.05 | 0.952 | Re 85% |
| 92 | 4.82 to 4.92 | 2.03 | 0.04 | 0.951 | Re 85% |
| 93 | 4.83 to 4.94 | 2.03 | 0.04 | 0.951 | Re 86% |
| 94 | 4.85 to 4.96 | 2.03 | 0.05 | 0.950 | Re 85% |
| 95 | 4.87 to 4.97 | 2.03 | 0.04 | 0.950 | Re 85% |
| 96 | 4.90 to 4.99 | 2.05 | 0.04 | 0.950 | Re 86% |
| 97 | 4.92 to 5.02 | 2.05 | 0.03 | 0.949 | Re 85% |
| 98 | 4.95 to 5.04 | 2.05 | 0.03 | 0.949 | Re 84% |
| 99 | 4.98 to 5.05 | 2.05 | 0.03 | 0.948 | Re 85% |
| 100 | 5.00 to 5.08 | 2.06 | 0.03 | 0.948 | Re 86% |
| 101 | 5.02 to 5.09 | 2.05 | 0.04 | 0.947 | Re 86% |
| 102 | 5.03 to 5.12 | 2.06 | 0.04 | 0.947 | Re 86% |
| 103 | 5.07 to 5.14 | 2.06 | 0.04 | 0.946 | Re 87% |
| 104 | 5.09 to 5.15 | 2.05 | 0.04 | 0.946 | Re 87% |
| 105 | 5.10 to 5.17 | 2.06 | 0.05 | 0.946 | Re 87% |
| 106 | 5.12 to 5.19 | 2.07 | 0.04 | 0.945 | Re 88% |
| 107 | 5.14 to 5.21 | 2.06 | 0.04 | 0.945 | Re 88% |
| 108 | 5.17 to 5.24 | 2.07 | 0.04 | 0.944 | Re 88% |
| 109 | 5.19 to 5.25 | 2.07 | 0.04 | 0.944 | Re 88% |
| 110 | 5.20 to 5.27 | 2.06 | 0.04 | 0.943 | Re 88% |
| 111 | 5.24 to 5.29 | 2.07 | 0.04 | 0.943 | Re 88% |
| 112 | 5.26 to 5.31 | 2.07 | 0.04 | 0.942 | Re 88% |
| 113 | 5.28 to 5.34 | 2.06 | 0.03 | 0.942 | Re 88% |
| 114 | 5.30 to 5.37 | 2.07 | 0.04 | 0.942 | Re 88% |
| 115 | 5.31 to 5.38 | 2.06 | 0.04 | 0.941 | Re 89% |
| 116 | 5.33 to 5.40 | 2.07 | 0.04 | 0.941 | Re 89% |
| 117 | 5.36 to 5.42 | 2.07 | 0.04 | 0.940 | Re 88% |
| 118 | 5.38 to 5.44 | 2.08 | 0.03 | 0.940 | Re 88% |
| 119 | 5.40 to 5.46 | 2.07 | 0.05 | 0.939 | Re 88% |
| 120 | 5.43 to 5.47 | 2.07 | 0.04 | 0.939 | Re 88% |
| 121 | 5.45 to 5.49 | 2.06 | 0.05 | 0.939 | Re 88% |
| 122 | 5.47 to 5.51 | 2.05 | 0.05 | 0.938 | Re 88% |
| 123 | 5.49 to 5.53 | 2.05 | 0.04 | 0.938 | Re 88% |
| 124 | 5.50 to 5.56 | 2.05 | 0.05 | 0.937 | Re 87% |
| 125 | 5.53 to 5.58 | 2.04 | 0.05 | 0.937 | Re 87% |
| 126 | 5.55 to 5.60 | 2.04 | 0.04 | 0.936 | Re 87% |
| 127 | 5.57 to 5.63 | 2.04 | 0.04 | 0.936 | Re 88% |
| 128 | 5.58 to 5.65 | 2.04 | 0.04 | 0.935 | Re 87% |
| 129 | 5.60 to 5.68 | 2.05 | 0.04 | 0.935 | Re 86% |
| 130 | 5.61 to 5.72 | 2.07 | 0.04 | 0.934 | Re 84% |
| 131 | 5.64 to 5.75 | 2.08 | 0.05 | 0.934 | Re 83% |
| 132 | 5.66 to 5.78 | 2.08 | 0.04 | 0.933 | Re 82% |
| 133 | 5.68 to 5.80 | 2.08 | 0.04 | 0.933 | Re 82% |
| 134 | 5.70 to 5.81 | 2.08 | 0.04 | 0.932 | Re 81% |
| 135 | 5.71 to 5.83 | 2.08 | 0.04 | 0.932 | Re 82% |
| 136 | 5.74 to 5.85 | 2.09 | 0.04 | 0.931 | Re 81% |
| 137 | 5.75 to 5.87 | 2.10 | 0.04 | 0.931 | Re 81% |
| 138 | 5.77 to 5.88 | 2.11 | 0.04 | 0.930 | Re 80% |
| 139 | 5.78 to 5.91 | 2.11 | 0.04 | 0.930 | Re 81% |
| 140 | 5.80 to 5.93 | 2.12 | 0.04 | 0.929 | Re 80% |
| 141 | 5.84 to 5.96 | 2.14 | 0.04 | 0.929 | Re 79% |
| 142 | 5.85 to 5.98 | 2.12 | 0.05 | 0.928 | Re 79% |
| 143 | 5.88 to 5.99 | 2.12 | 0.04 | 0.928 | Re 79% |
| 144 | 5.89 to 6.01 | 2.13 | 0.04 | 0.927 | Re 79% |
| 145 | 5.91 to 6.04 | 2.12 | 0.03 | 0.927 | Re 79% |
| 146 | 5.95 to 6.05 | 2.14 | 0.03 | 0.926 | Re 79% |
| 147 | 5.97 to 6.08 | 2.15 | 0.03 | 0.926 | Re 79% |
| 148 | 5.99 to 6.10 | 2.14 | 0.04 | 0.925 | Re 78% |
| 149 | 6.02 to 6.13 | 2.13 | 0.04 | 0.924 | Re 79% |
| 150 | 6.06 to 6.16 | 2.10 | 0.04 | 0.924 | Re 79% |
| 151 | 6.09 to 6.20 | 2.12 | 0.05 | 0.923 | Re 78% |
| 152 | 6.13 to 6.21 | 2.14 | 0.05 | 0.923 | Re 76% |
| 153 | 6.14 to 6.24 | 2.14 | 0.06 | 0.922 | Re 76% |
| 154 | 6.19 to 6.26 | 2.14 | 0.06 | 0.921 | Re 73% |
| 155 | 6.21 to 6.28 | 2.14 | 0.07 | 0.921 | Re 72% |
| 156 | 6.24 to 6.30 | 2.20 | 0.07 | 0.920 | Re 68% |
| 157 | 6.26 to 6.33 | 2.20 | 0.07 | 0.920 | Re 68% |
| 158 | 6.28 to 6.35 | 2.18 | 0.06 | 0.919 | Re 68% |
| 159 | 6.33 to 6.37 | 2.25 | 0.08 | 0.918 | Re 62% |
| 160 | 6.34 to 6.39 | 2.31 | 0.08 | 0.918 | Re 56% |
| 161 | 6.37 to 6.42 | 2.28 | 0.07 | 0.917 | Re 59% |
| 162 | 6.39 to 6.44 | 2.23 | 0.06 | 0.917 | Re 62% |
| 163 | 6.41 to 6.47 | 2.21 | 0.07 | 0.916 | Re 64% |
| 164 | 6.43 to 6.49 | 2.25 | 0.06 | 0.916 | Re 61% |
| 165 | 6.45 to 6.51 | 2.22 | 0.06 | 0.915 | Re 62% |
| 166 | 6.48 to 6.52 | 2.24 | 0.07 | 0.915 | Re 59% |
| 167 | 6.50 to 6.56 | 2.21 | 0.07 | 0.914 | Re 61% |
| 168 | 6.53 to 6.58 | 2.13 | 0.07 | 0.913 | Re 67% |
| 169 | 6.54 to 6.60 | 2.13 | 0.07 | 0.913 | Re 67% |
| 170 | 6.56 to 6.64 | 2.15 | 0.06 | 0.912 | Re 65% |
| 171 | 6.59 to 6.68 | 2.17 | 0.07 | 0.911 | Re 63% |
| 172 | 6.63 to 6.71 | 2.19 | 0.08 | 0.910 | Re 61% |
| 173 | 6.66 to 6.73 | 2.11 | 0.08 | 0.909 | Re 67% |
| 174 | 6.68 to 6.76 | 2.08 | 0.08 | 0.909 | Re 69% |
| 175 | 6.69 to 6.78 | 2.09 | 0.08 | 0.908 | Re 68% |
| 176 | 6.70 to 6.80 | 2.07 | 0.09 | 0.908 | Re 71% |
| 177 | 6.88 to 6.92 | 2.28 | 0.01 | 0.904 | Co 82% |
| 178 | 7.02 to 7.06 | 2.24 | 0.01 | 0.901 | Co 85% |
| 179 | 7.04 to 7.10 | 2.22 | 0.02 | 0.900 | Co 85% |
| 180 | 7.12 to 7.17 | 2.21 | 0.02 | 0.898 | Co 83% |
| 181 | 7.22 to 7.24 | 2.14 | 0.02 | 0.896 | Co 87% |
| 182 | 7.24 to 7.28 | 2.15 | 0.01 | 0.895 | Co 88% |
| 183 | 7.30 to 7.34 | 2.11 | 0.01 | 0.893 | Co 88% |
| 184 | 7.41 to 7.43 | 2.13 | 0.01 | 0.890 | Co 87% |
| 185 | 7.44 to 7.46 | 2.13 | 0.01 | 0.890 | Co 87% |
| 186 | 7.47 to 7.50 | 2.12 | 0.01 | 0.889 | Co 88% |
| 187 | 7.52 to 7.54 | 2.09 | 0.01 | 0.887 | Co 88% |
| 188 | 7.53 to 7.56 | 2.08 | 0.01 | 0.887 | Co 88% |
| 189 | 7.58 to 7.61 | 2.06 | 0.02 | 0.885 | Co 88% |
| 190 | 7.63 to 7.65 | 2.04 | 0.01 | 0.884 | Co 87% |
| 191 | 7.66 to 7.71 | 2.02 | 0.01 | 0.883 | Co 88% |
| 192 | 7.73 to 7.76 | 1.99 | 0.01 | 0.881 | Co 87% |

#### Expansion to first order

Warming at a fixed cell builds up a thermal pressure, positive in compression, whose slope with temperature is Σ c·γᵢ/V over the modes, where c is a mode's heat capacity. Letting the cell yield turns that into α = S·Σ c·γ/V. At 300 K, Cv = 2.8363 k per atom and V = 14.246 Å³ per atom, so Cv/V = 2.7488 MPa/K.

| Direction | γ, weighted by heat capacity | Thermal pressure's slope (MPa/K) | α (10⁻⁶/K) |
| --- | --- | --- | --- |
| xx | 2.202 | 6.052 | 6.42 |
| yy | 1.978 | 5.436 | 5.39 |
| zz | 1.838 | 5.051 | 4.82 |
| yz | 0.004 | 0.011 | 0.07 |
| xz | 0.005 | 0.015 | 0.09 |
| xy | −0.227 | −0.623 | −2.07 |

The first three add up to a volume coefficient of 16.6×10⁻⁶/K, and the shears are engineering strains. The tensor's principal values are 4.7, 4.8, 7.1×10⁻⁶/K. Zero-point motion alone swells the static cell by 0.21% in volume. The heat capacity at constant pressure adds T·V·α·C·α, which is 0.0290 k per atom at 300 K.

| T (K) | γ = αBV/Cv | α along a (10⁻⁶/K) | along b | along c | α volume | Volume over the static one (%) | Cp (J/(K mol of atoms)) |
| --- | --- | --- | --- | --- | --- | --- | --- |
| 30 | 1.841 | 0.32 | 0.32 | 0.30 | 0.92 | 0.215 | 1.417 |
| 40 | 1.886 | 0.84 | 0.84 | 0.69 | 2.28 | 0.216 | 3.419 |
| 50 | 1.915 | 1.51 | 1.51 | 1.17 | 3.99 | 0.219 | 5.886 |
| 75 | 1.953 | 3.12 | 3.11 | 2.32 | 8.09 | 0.235 | 11.725 |
| 100 | 1.969 | 4.25 | 4.25 | 3.14 | 11.01 | 0.259 | 15.824 |
| 125 | 1.978 | 4.98 | 4.98 | 3.68 | 12.89 | 0.289 | 18.467 |
| 150 | 1.983 | 5.45 | 5.45 | 4.03 | 14.11 | 0.323 | 20.190 |
| 200 | 1.988 | 5.99 | 5.98 | 4.43 | 15.50 | 0.397 | 22.171 |
| 250 | 1.991 | 6.26 | 6.25 | 4.64 | 16.22 | 0.477 | 23.210 |
| 300 | 1.992 | 6.42 | 6.41 | 4.76 | 16.63 | 0.559 | 23.823 |
| 350 | 1.993 | 6.51 | 6.51 | 4.83 | 16.88 | 0.643 | 24.222 |
| 400 | 1.993 | 6.58 | 6.57 | 4.88 | 17.05 | 0.728 | 24.502 |
| 450 | 1.994 | 6.62 | 6.61 | 4.91 | 17.17 | 0.813 | 24.710 |
| 500 | 1.994 | 6.65 | 6.65 | 4.94 | 17.25 | 0.899 | 24.873 |
| 600 | 1.994 | 6.69 | 6.69 | 4.97 | 17.36 | 1.072 | 25.118 |
| 700 | 1.994 | 6.72 | 6.71 | 4.99 | 17.43 | 1.246 | 25.303 |
| 800 | 1.995 | 6.74 | 6.73 | 5.00 | 17.47 | 1.421 | 25.455 |
| 900 | 1.995 | 6.75 | 6.74 | 5.01 | 17.50 | 1.596 | 25.588 |
| 1000 | 1.995 | 6.76 | 6.75 | 5.02 | 17.52 | 1.771 | 25.709 |

Under 30 K the mesh is too coarse for the few modes that count.

#### The quasi-harmonic approximation over volume

At each of these volumes the cell's shape and the atoms were relaxed in the static potential, and the phonons were calculated again. Energies are in meV per atom, the static one being measured from the static minimum.

| Change (%) | Volume (Å³/atom) | Static energy | Static pressure (GPa) | Lowest mode (THz) | Mean (THz) | Phonons' free energy at 0 K | 300 K | 600 K | 900 K | In the fit |
| --- | --- | --- | --- | --- | --- | --- | --- | --- | --- | --- |
| −3.5 | 13.747 | 19.25 | 12.809 | 0.41 | 5.355 | 33.22 | −12.78 | −136.86 | −300.69 | yes |
| −2.0 | 13.961 | 6.10 | 6.995 | 0.40 | 5.196 | 32.23 | −15.22 | −141.52 | −307.62 | yes |
| −1.0 | 14.104 | 1.49 | 3.394 | 0.39 | 5.092 | 31.59 | −16.86 | −144.65 | −312.27 | yes |
| 0.0 | 14.246 | 0.00 | 0.000 | 0.39 | 4.990 | 30.96 | −18.50 | −147.79 | −316.94 | yes |
| 1.0 | 14.388 | 1.43 | −3.194 | 0.38 | 4.890 | 30.33 | −20.13 | −150.93 | −321.62 | yes |
| 2.0 | 14.531 | 5.62 | −6.199 | 0.37 | 4.791 | 29.72 | −21.78 | −154.10 | −326.34 | yes |
| 3.5 | 14.745 | 16.72 | −10.367 | 0.36 | 4.646 | 28.82 | −24.27 | −158.89 | −333.47 | yes |
| 5.0 | 14.958 | 33.11 | −14.153 | 0.35 | 4.505 | 27.95 | −26.75 | −163.69 | −340.62 | yes |
| 7.0 | 15.243 | 62.37 | −18.650 | 0.34 | 4.326 | 26.84 | −30.01 | −170.00 | −350.03 | yes |
| 9.5 | 15.599 | 109.32 | −23.451 | 0.33 | 4.115 | 25.53 | −34.06 | −177.86 | −361.75 | yes |

The static energy is fitted by a third-order Birch–Murnaghan curve, which gives the calculated pressures within 0.07 GPa, and the phonons' free energy by a parabola, which misses it at 300 K by at most 0.035 meV per atom. Their sum F is least at the equilibrium volume. There B = V·∂²F/∂V², α = (∂s/∂V)/B with s the entropy, and Cp = Cv + T·V·B·α².

| T (K) | Volume (Å³/atom) | B (GPa) | α volume (10⁻⁶/K) | The same to first order | Cp (J/(K mol of atoms)) |
| --- | --- | --- | --- | --- | --- |
| 0 | 14.2761 | 326.9 | 0.0 | 0.0 | 0.000 |
| 50 | 14.2766 | 326.8 | 4.1 | 4.0 | 5.946 |
| 75 | 14.2789 | 326.3 | 8.3 | 8.1 | 11.801 |
| 100 | 14.2826 | 325.6 | 11.2 | 11.0 | 15.896 |
| 125 | 14.2868 | 325.0 | 13.2 | 12.9 | 18.530 |
| 150 | 14.2919 | 324.2 | 14.4 | 14.1 | 20.246 |
| 200 | 14.3025 | 322.8 | 15.9 | 15.5 | 22.216 |
| 250 | 14.3145 | 321.2 | 16.7 | 16.2 | 23.248 |
| 300 | 14.3266 | 319.6 | 17.2 | 16.6 | 23.858 |
| 350 | 14.3391 | 318.0 | 17.6 | 16.9 | 24.255 |
| 400 | 14.3516 | 316.5 | 17.8 | 17.0 | 24.535 |
| 450 | 14.3645 | 314.9 | 18.1 | 17.2 | 24.744 |
| 500 | 14.3775 | 313.3 | 18.2 | 17.2 | 24.910 |
| 600 | 14.4044 | 310.0 | 18.6 | 17.4 | 25.163 |
| 700 | 14.4312 | 306.8 | 18.8 | 17.4 | 25.359 |
| 800 | 14.4585 | 303.6 | 19.1 | 17.5 | 25.526 |
| 900 | 14.4863 | 300.3 | 19.3 | 17.5 | 25.677 |
| 1000 | 14.5146 | 297.0 | 19.6 | 17.5 | 25.819 |

#### Error bars

The first-order calculation was repeated with a supercell of 1344 atoms, a mesh of 4×4×4 and strains of ±1.0%. Its lowest mode is 0.58 THz. At 300 K the two runs give the following.

| Run | α along a (10⁻⁶/K) | along b | along c | α volume | γ = αBV/Cv | Static B (GPa) | Cp (J/(K mol of atoms)) | Entropy (J/(K mol of atoms)) |
| --- | --- | --- | --- | --- | --- | --- | --- | --- |
| Main | 6.42 | 6.41 | 4.76 | 16.63 | 1.99 | 329.29 | 23.82 | 32.29 |
| Repeated | 6.43 | 6.41 | 4.76 | 16.64 | 1.99 | 329.42 | 23.82 | 32.29 |

The fit over volume was repeated without an outer volume.

| Fit | B (GPa) | α volume (10⁻⁶/K) |
| --- | --- | --- |
| All volumes | 319.62 | 17.23 |
| Without the smallest | 320.56 | 17.25 |
| Without the largest | 319.13 | 17.25 |

| Value | Source | Arithmetic | Change |
| --- | --- | --- | --- |
| Volume expansion, first order (10⁻⁶/K) | supercell, mesh and strain | 16.64 − 16.63 | 0.01 |
| Volume expansion, first order (10⁻⁶/K) | the two theories | 17.23 − 16.63 | 0.60 |
| Volume expansion, quasi-harmonic over volume (10⁻⁶/K) | the two theories | 16.63 − 17.23 | −0.60 |
| Volume expansion, quasi-harmonic over volume (10⁻⁶/K) | the fit's range | 17.25 − 17.23 | 0.02 |
| Grüneisen parameter, αBV/Cv | supercell, mesh and strain | 1.99 − 1.99 | 0.00 |
| Grüneisen parameter, αBV/Cv | the two theories | 0.60 × 0.1198, which is BV/Cv in 10⁶ K | 0.07 |
| Cp (J/(K mol of atoms)) | supercell, mesh and strain | 23.82 − 23.82 | 0.00 |
| Cp (J/(K mol of atoms)) | the expansion's bar | 2 × 0.60/16.63 × 0.24, which is Cp − Cv | 0.02 |
| Vibrational entropy (J/(K mol of atoms)) | supercell, mesh and strain | 32.29 − 32.29 | 0.00 |
| Static bulk modulus (GPa) | supercell, mesh and strain | 329.42 − 329.29 | 0.13 |
| Bulk modulus, quasi-harmonic over volume (GPa) | the fit's range | 320.56 − 319.62 | 0.94 |

A value's bar is the root of the sum of the squares of its changes, and at least one in the last place that is printed.

### The polymorph's values

| At 300 K | Value | Error bar | The bar covers | Spread among orderings |
| --- | --- | --- | --- | --- |
| Volume expansion, first order (10⁻⁶/K) | 16.6 | ±1.0 | supercell, mesh and strain; the two theories; the potential against DFT (for some orderings) | 0.0 |
| Volume expansion, quasi-harmonic over volume (10⁻⁶/K) | 17.2 | ±1.0 | the two theories; the fit's range; the potential against DFT (for some orderings) | 0.0 |
| Grüneisen parameter, αBV/Cv | 1.99 | ±0.12 | supercell, mesh and strain; the two theories; the potential against DFT (for some orderings) | 0.01 |
| Cp (J/(K mol of atoms)) | 23.82 | ±0.03 | supercell, mesh and strain; the expansion's bar | 0.00 |
| Vibrational entropy (J/(K mol of atoms)) | 32.31 | ±0.01 | supercell, mesh and strain; the potential against DFT (for some orderings) | 0.03 |
| Static bulk modulus (GPa) | 328.5 | ±0.2 | supercell, mesh and strain; the potential against DFT (for some orderings) | 1.1 |
| Bulk modulus, quasi-harmonic over volume (GPa) | 318.8 | ±1.0 | the fit's range; the potential against DFT (for some orderings) | 1.2 |
| Cp (J/(g K)) | 0.139 | ±0.001 | supercell, mesh and strain; the expansion's bar | 0.000 |
| Debye temperature of the hot limit, from the mean square frequency (K) | 320 | not calculated | nothing | 0 |

The linear expansion of ordering F1-5 at 300 K, to first order and in 10⁻⁶/K, is:

| Run | Along a | Along b | Along c | Least principal value | Middle | Greatest |
| --- | --- | --- | --- | --- | --- | --- |
| Main | 6.4 | 6.5 | 4.7 | 4.7 | 4.9 | 7.1 |
| Repeated with other settings | 6.4 | 6.5 | 4.7 | 4.7 | 4.9 | 7.1 |

Each error bar is the weighted mean of the orderings' own. No bar covers anharmonicity beyond the quasi-harmonic level or the functional's error. The test against DFT enters only as overall ratios of the forces in a fixed cell, and strains nothing, so the potential's error can be far over these bars, most of all in the bulk modulus. The potential has no spins, so magnetic order, its heat capacity and its coupling to the lattice are left out. Values above room temperature assume that the phase survives. The electrons' heat capacity is left out.

## Molecular dynamics of CoRe6Au, polymorph F1

Classical molecular dynamics in a learned interatomic potential, by velocity Verlet with stochastic rescaling of the velocities and of the cell, which sample the constant-temperature, constant-pressure ensemble. It asks whether the structure survives heat, where it melts, and how its atoms move. The nuclei are classical, which overstates the heat capacity and the expansion of light or stiffly bound atoms near room temperature, and understates their motion. The potential has no explicit electrons or spins. The runs last tens of picoseconds in small boxes, so surviving them shows that nothing happens quickly, and says nothing of slow decomposition.

Polymorph F1 has several orderings. Those run were F1-5 (52%) and F1-1 (29%), with the shares that they stand for at 300 K, by which the averages are weighted. No run is long enough for the orderings to come to equilibrium, so each keeps the one that it began with unless atoms are seen to move.

### Ordering F1-5

#### The box

Relaxed again in the learned potential, the cell has 64 atoms, with a = 10.345, b = 10.349 and c = 10.946 Å, α = 105.3°, β = 105.2° and γ = 116.2°. Its volume is 14.245 Å³ per atom, 0.6% more than in r²SCAN+rVV10. This is the smallest cell with its shortest edges, and all directions below refer to it.

| Atom | Element | x | y | z |
| --- | --- | --- | --- | --- |
| 1 | Co | 0.1461 | 0.0210 | 0.9168 |
| 2 | Co | 0.6454 | 0.5211 | 0.4166 |
| 3 | Co | 0.1042 | 0.7289 | 0.5832 |
| 4 | Co | 0.8958 | 0.2711 | 0.4168 |
| 5 | Co | 0.8539 | 0.9790 | 0.0832 |
| 6 | Co | 0.3546 | 0.4789 | 0.5834 |
| 7 | Co | 0.6036 | 0.2296 | 0.5830 |
| 8 | Co | 0.3964 | 0.7704 | 0.4170 |
| 9 | Re | 0.1047 | 0.2254 | 0.0870 |
| 10 | Re | 0.6527 | 0.5275 | 0.1757 |
| 11 | Re | 0.3938 | 0.2694 | 0.1713 |
| 12 | Re | 0.1069 | 0.2278 | 0.8301 |
| 13 | Re | 0.3473 | 0.4725 | 0.8243 |
| 14 | Re | 0.3881 | 0.2628 | 0.9092 |
| 15 | Re | 0.1067 | 0.2368 | 0.5855 |
| 16 | Re | 0.1506 | 0.0207 | 0.6703 |
| 17 | Re | 0.3946 | 0.2691 | 0.6656 |
| 18 | Re | 0.6054 | 0.7309 | 0.3344 |
| 19 | Re | 0.3543 | 0.4790 | 0.3381 |
| 20 | Re | 0.3993 | 0.2747 | 0.4168 |
| 21 | Re | 0.3540 | 0.9846 | 0.0883 |
| 22 | Re | 0.9022 | 0.2717 | 0.1731 |
| 23 | Re | 0.6505 | 0.0224 | 0.1728 |
| 24 | Re | 0.3495 | 0.9776 | 0.8272 |
| 25 | Re | 0.5970 | 0.2213 | 0.8249 |
| 26 | Re | 0.6460 | 0.0154 | 0.9117 |
| 27 | Re | 0.3573 | 0.9772 | 0.5852 |
| 28 | Re | 0.3962 | 0.7701 | 0.6626 |
| 29 | Re | 0.6381 | 0.0163 | 0.6638 |
| 30 | Re | 0.8588 | 0.4823 | 0.3380 |
| 31 | Re | 0.6038 | 0.2299 | 0.3374 |
| 32 | Re | 0.6427 | 0.0228 | 0.4148 |
| 33 | Re | 0.6119 | 0.7372 | 0.0908 |
| 34 | Re | 0.1466 | 0.0263 | 0.1658 |
| 35 | Re | 0.8931 | 0.7722 | 0.1699 |
| 36 | Re | 0.6062 | 0.7306 | 0.8287 |
| 37 | Re | 0.8534 | 0.9737 | 0.8342 |
| 38 | Re | 0.8953 | 0.7746 | 0.9130 |
| 39 | Re | 0.6007 | 0.7253 | 0.5832 |
| 40 | Re | 0.6457 | 0.5210 | 0.6619 |
| 41 | Re | 0.8948 | 0.7660 | 0.6665 |
| 42 | Re | 0.1052 | 0.2340 | 0.3335 |
| 43 | Re | 0.8494 | 0.9793 | 0.3297 |
| 44 | Re | 0.8933 | 0.7632 | 0.4145 |
| 45 | Re | 0.8591 | 0.4832 | 0.0926 |
| 46 | Re | 0.4030 | 0.7787 | 0.1751 |
| 47 | Re | 0.1474 | 0.5212 | 0.1753 |
| 48 | Re | 0.8526 | 0.4788 | 0.8247 |
| 49 | Re | 0.0978 | 0.7283 | 0.8269 |
| 50 | Re | 0.1409 | 0.5168 | 0.9074 |
| 51 | Re | 0.8533 | 0.4794 | 0.5823 |
| 52 | Re | 0.8960 | 0.2764 | 0.6632 |
| 53 | Re | 0.1412 | 0.5177 | 0.6620 |
| 54 | Re | 0.3619 | 0.9837 | 0.3362 |
| 55 | Re | 0.1040 | 0.7236 | 0.3368 |
| 56 | Re | 0.1467 | 0.5206 | 0.4177 |
| 57 | Au | 0.3540 | 0.4798 | 0.0823 |
| 58 | Au | 0.8546 | 0.9796 | 0.5833 |
| 59 | Au | 0.6045 | 0.2288 | 0.0825 |
| 60 | Au | 0.3955 | 0.7712 | 0.9175 |
| 61 | Au | 0.6460 | 0.5202 | 0.9177 |
| 62 | Au | 0.1454 | 0.0204 | 0.4167 |
| 63 | Au | 0.1039 | 0.7287 | 0.0831 |
| 64 | Au | 0.8961 | 0.2713 | 0.9169 |

It was repeated 2×2×2 times, which gives 512 atoms and a box 16.7 Å wide at its narrowest. The time step was 3 fs, set by the lightest atom.

#### Heating until it flows

Three independent runs began at 100 K and were heated at 20 K/ps at zero pressure, with the cell free to change size and shape. The first run's table has every element. Each row is a mean over 2 ps. An element's order is the projection of its 20 strongest Bragg amplitudes on those of the crystal at rest, Re Σ F(hkl) F₀(hkl)* / Σ |F₀(hkl)|². Vibration lowers it gently, and melting takes it to 0. Its move is the mean squared shift, in Å², of its atoms' mean positions since two rows before. The order counts as lost from where its mean over the atoms stays under 0.25, which sliding layers or turning groups can bring about too. The box flows from where every element's move stays over 1.5 Å².

| T (K) | Enthalpy (meV/atom) | V (Å³/atom) | Co order | Re order | Au order | Mean order | Co move | Re move | Au move |
| --- | --- | --- | --- | --- | --- | --- | --- | --- | --- |
| 120 | 0.0 | 14.272 | 1.00 | 1.00 | 1.00 | 1.00 | 0.00 | 0.00 | 0.00 |
| 160 | 9.9 | 14.291 | 1.00 | 0.99 | 1.00 | 0.99 | 0.00 | 0.00 | 0.00 |
| 199 | 20.7 | 14.298 | 0.99 | 0.99 | 1.00 | 0.99 | 0.00 | 0.00 | 0.00 |
| 239 | 31.4 | 14.302 | 0.99 | 0.99 | 0.99 | 0.99 | 0.00 | 0.00 | 0.00 |
| 279 | 40.3 | 14.314 | 0.99 | 0.99 | 0.99 | 0.99 | 0.00 | 0.00 | 0.00 |
| 319 | 52.3 | 14.325 | 0.99 | 0.99 | 0.99 | 0.99 | 0.00 | 0.00 | 0.00 |
| 358 | 62.3 | 14.335 | 0.99 | 0.99 | 0.99 | 0.99 | 0.00 | 0.00 | 0.00 |
| 398 | 73.7 | 14.344 | 0.99 | 0.98 | 0.99 | 0.99 | 0.00 | 0.00 | 0.00 |
| 438 | 78.7 | 14.347 | 0.99 | 0.98 | 0.99 | 0.98 | 0.00 | 0.00 | 0.00 |
| 478 | 93.0 | 14.365 | 0.99 | 0.98 | 0.99 | 0.98 | 0.00 | 0.00 | 0.00 |
| 518 | 103.8 | 14.372 | 0.99 | 0.98 | 0.99 | 0.98 | 0.00 | 0.00 | 0.00 |
| 557 | 113.6 | 14.385 | 0.98 | 0.98 | 0.99 | 0.98 | 0.00 | 0.00 | 0.00 |
| 597 | 123.6 | 14.398 | 0.98 | 0.97 | 0.99 | 0.98 | 0.00 | 0.00 | 0.00 |
| 637 | 137.8 | 14.412 | 0.98 | 0.97 | 0.99 | 0.98 | 0.00 | 0.00 | 0.00 |
| 677 | 149.1 | 14.428 | 0.98 | 0.97 | 0.99 | 0.97 | 0.00 | 0.00 | 0.00 |
| 716 | 159.9 | 14.445 | 0.98 | 0.97 | 0.98 | 0.97 | 0.00 | 0.00 | 0.00 |
| 756 | 167.3 | 14.444 | 0.98 | 0.97 | 0.98 | 0.97 | 0.00 | 0.00 | 0.00 |
| 796 | 174.8 | 14.457 | 0.98 | 0.97 | 0.98 | 0.97 | 0.00 | 0.00 | 0.00 |
| 836 | 186.8 | 14.470 | 0.98 | 0.97 | 0.98 | 0.97 | 0.00 | 0.00 | 0.00 |
| 876 | 194.4 | 14.469 | 0.97 | 0.97 | 0.98 | 0.97 | 0.00 | 0.00 | 0.00 |
| 915 | 214.5 | 14.498 | 0.97 | 0.96 | 0.98 | 0.96 | 0.00 | 0.00 | 0.00 |
| 955 | 220.4 | 14.490 | 0.97 | 0.96 | 0.98 | 0.96 | 0.00 | 0.00 | 0.00 |
| 995 | 232.9 | 14.510 | 0.97 | 0.96 | 0.98 | 0.96 | 0.00 | 0.00 | 0.00 |
| 1035 | 248.8 | 14.543 | 0.97 | 0.96 | 0.98 | 0.96 | 0.00 | 0.00 | 0.00 |
| 1074 | 258.0 | 14.541 | 0.97 | 0.95 | 0.98 | 0.96 | 0.00 | 0.00 | 0.00 |
| 1114 | 263.9 | 14.572 | 0.97 | 0.95 | 0.98 | 0.96 | 0.00 | 0.00 | 0.00 |
| 1154 | 278.7 | 14.546 | 0.97 | 0.95 | 0.98 | 0.96 | 0.00 | 0.00 | 0.00 |
| 1194 | 291.9 | 14.575 | 0.96 | 0.95 | 0.97 | 0.96 | 0.00 | 0.00 | 0.00 |
| 1234 | 305.4 | 14.584 | 0.96 | 0.95 | 0.97 | 0.95 | 0.00 | 0.00 | 0.00 |
| 1273 | 309.8 | 14.596 | 0.96 | 0.95 | 0.97 | 0.95 | 0.00 | 0.00 | 0.00 |
| 1313 | 323.6 | 14.631 | 0.96 | 0.94 | 0.97 | 0.95 | 0.00 | 0.00 | 0.00 |
| 1353 | 331.7 | 14.615 | 0.96 | 0.94 | 0.97 | 0.95 | 0.00 | 0.00 | 0.00 |
| 1393 | 335.2 | 14.621 | 0.96 | 0.94 | 0.97 | 0.95 | 0.00 | 0.00 | 0.00 |
| 1433 | 346.9 | 14.650 | 0.96 | 0.94 | 0.97 | 0.95 | 0.00 | 0.00 | 0.00 |
| 1472 | 357.8 | 14.644 | 0.96 | 0.93 | 0.97 | 0.94 | 0.00 | 0.00 | 0.00 |
| 1512 | 374.4 | 14.660 | 0.96 | 0.93 | 0.96 | 0.94 | 0.00 | 0.00 | 0.00 |
| 1552 | 386.3 | 14.674 | 0.96 | 0.93 | 0.96 | 0.94 | 0.00 | 0.00 | 0.00 |
| 1592 | 394.7 | 14.707 | 0.95 | 0.93 | 0.96 | 0.94 | 0.00 | 0.00 | 0.00 |
| 1631 | 419.6 | 14.735 | 0.95 | 0.92 | 0.96 | 0.93 | 0.00 | 0.00 | 0.00 |
| 1671 | 424.0 | 14.736 | 0.95 | 0.92 | 0.96 | 0.93 | 0.00 | 0.00 | 0.00 |
| 1711 | 444.6 | 14.766 | 0.95 | 0.92 | 0.96 | 0.93 | 0.00 | 0.00 | 0.00 |
| 1751 | 446.9 | 14.763 | 0.94 | 0.92 | 0.96 | 0.93 | 0.00 | 0.00 | 0.00 |
| 1791 | 450.9 | 14.777 | 0.94 | 0.92 | 0.96 | 0.93 | 0.00 | 0.00 | 0.00 |
| 1830 | 458.2 | 14.778 | 0.94 | 0.92 | 0.96 | 0.92 | 0.00 | 0.00 | 0.00 |
| 1870 | 477.4 | 14.770 | 0.94 | 0.91 | 0.95 | 0.92 | 0.00 | 0.00 | 0.00 |
| 1910 | 489.3 | 14.821 | 0.94 | 0.91 | 0.95 | 0.92 | 0.00 | 0.00 | 0.00 |
| 1950 | 511.1 | 14.833 | 0.93 | 0.91 | 0.95 | 0.92 | 0.00 | 0.00 | 0.00 |
| 1989 | 519.9 | 14.848 | 0.93 | 0.90 | 0.95 | 0.91 | 0.00 | 0.00 | 0.00 |
| 2029 | 518.3 | 14.852 | 0.93 | 0.90 | 0.95 | 0.91 | 0.00 | 0.00 | 0.00 |
| 2069 | 535.4 | 14.847 | 0.93 | 0.90 | 0.95 | 0.91 | 0.00 | 0.00 | 0.00 |
| 2109 | 551.3 | 14.878 | 0.93 | 0.90 | 0.94 | 0.91 | 0.00 | 0.00 | 0.00 |
| 2149 | 568.1 | 14.920 | 0.93 | 0.89 | 0.95 | 0.90 | 0.00 | 0.00 | 0.00 |
| 2188 | 576.4 | 14.921 | 0.92 | 0.89 | 0.94 | 0.90 | 0.00 | 0.00 | 0.00 |
| 2228 | 582.2 | 14.929 | 0.93 | 0.89 | 0.94 | 0.90 | 0.00 | 0.00 | 0.00 |
| 2268 | 608.9 | 14.969 | 0.91 | 0.89 | 0.94 | 0.90 | 0.00 | 0.00 | 0.00 |
| 2308 | 632.4 | 14.975 | 0.92 | 0.88 | 0.93 | 0.89 | 0.00 | 0.00 | 0.00 |
| 2347 | 625.0 | 15.006 | 0.92 | 0.88 | 0.94 | 0.89 | 0.00 | 0.00 | 0.00 |
| 2387 | 637.8 | 15.006 | 0.92 | 0.88 | 0.94 | 0.89 | 0.00 | 0.00 | 0.00 |
| 2427 | 653.2 | 15.031 | 0.92 | 0.87 | 0.93 | 0.89 | 0.00 | 0.00 | 0.00 |
| 2467 | 668.0 | 15.057 | 0.91 | 0.87 | 0.93 | 0.88 | 0.00 | 0.00 | 0.00 |
| 2507 | 679.0 | 15.061 | 0.91 | 0.87 | 0.93 | 0.88 | 0.00 | 0.00 | 0.00 |
| 2546 | 677.7 | 15.054 | 0.91 | 0.86 | 0.93 | 0.88 | 0.00 | 0.00 | 0.00 |
| 2586 | 694.3 | 15.085 | 0.91 | 0.86 | 0.93 | 0.88 | 0.00 | 0.00 | 0.00 |
| 2626 | 718.0 | 15.128 | 0.90 | 0.85 | 0.92 | 0.87 | 0.00 | 0.00 | 0.00 |
| 2666 | 735.3 | 15.154 | 0.90 | 0.85 | 0.91 | 0.86 | 0.00 | 0.00 | 0.00 |
| 2705 | 771.5 | 15.179 | 0.90 | 0.84 | 0.92 | 0.86 | 0.00 | 0.00 | 0.00 |
| 2745 | 817.2 | 15.246 | 0.88 | 0.83 | 0.91 | 0.84 | 0.00 | 0.00 | 0.00 |
| 2785 | 781.6 | 15.219 | 0.89 | 0.83 | 0.91 | 0.85 | 0.00 | 0.00 | 0.00 |
| 2825 | 810.6 | 15.266 | 0.89 | 0.83 | 0.91 | 0.84 | 0.00 | 0.00 | 0.00 |
| 2865 | 799.9 | 15.211 | 0.88 | 0.83 | 0.91 | 0.85 | 0.00 | 0.00 | 0.00 |
| 2904 | 840.5 | 15.295 | 0.88 | 0.82 | 0.90 | 0.84 | 0.00 | 0.00 | 0.00 |
| 2944 | 844.9 | 15.295 | 0.88 | 0.82 | 0.90 | 0.84 | 0.00 | 0.00 | 0.00 |
| 2984 | 837.7 | 15.316 | 0.87 | 0.82 | 0.91 | 0.84 | 0.00 | 0.00 | 0.00 |
| 3024 | 876.0 | 15.350 | 0.86 | 0.81 | 0.90 | 0.83 | 0.00 | 0.00 | 0.01 |
| 3064 | 895.3 | 15.370 | 0.86 | 0.80 | 0.89 | 0.82 | 0.00 | 0.01 | 0.01 |
| 3103 | 922.6 | 15.415 | 0.86 | 0.78 | 0.89 | 0.80 | 0.01 | 0.01 | 0.01 |
| 3143 | 897.9 | 15.391 | 0.87 | 0.79 | 0.90 | 0.81 | 0.01 | 0.01 | 0.01 |
| 3183 | 978.2 | 15.538 | 0.84 | 0.76 | 0.88 | 0.78 | 0.01 | 0.01 | 0.01 |
| 3223 | 1010.9 | 15.580 | 0.84 | 0.75 | 0.86 | 0.77 | 0.01 | 0.01 | 0.01 |
| 3262 | 952.7 | 15.473 | 0.85 | 0.77 | 0.88 | 0.79 | 0.01 | 0.01 | 0.01 |
| 3302 | 965.8 | 15.517 | 0.84 | 0.75 | 0.87 | 0.77 | 0.01 | 0.01 | 0.01 |
| 3342 | 1009.5 | 15.591 | 0.83 | 0.73 | 0.86 | 0.76 | 0.01 | 0.01 | 0.01 |
| 3382 | 1007.2 | 15.606 | 0.82 | 0.73 | 0.86 | 0.76 | 0.01 | 0.01 | 0.01 |
| 3422 | 1025.8 | 15.628 | 0.82 | 0.74 | 0.86 | 0.76 | 0.01 | 0.01 | 0.01 |
| 3461 | 1079.7 | 15.715 | 0.81 | 0.71 | 0.85 | 0.74 | 0.01 | 0.02 | 0.01 |
| 3501 | 1119.8 | 15.808 | 0.80 | 0.70 | 0.83 | 0.73 | 0.02 | 0.02 | 0.02 |
| 3541 | 1092.2 | 15.780 | 0.81 | 0.69 | 0.82 | 0.72 | 0.02 | 0.02 | 0.02 |
| 3581 | 1116.8 | 15.818 | 0.79 | 0.66 | 0.81 | 0.69 | 0.03 | 0.03 | 0.03 |
| 3620 | 1251.3 | 16.192 | 0.63 | 0.47 | 0.65 | 0.51 | 0.23 | 0.23 | 0.25 |
| 3660 | 1392.0 | 16.755 | 0.11 | 0.04 | 0.13 | 0.06 | 4.58 | 3.85 | 4.00 |
| 3700 | 1405.5 | 16.829 | -0.01 | -0.01 | 0.00 | -0.01 | 11.36 | 8.87 | 11.35 |
| 3740 | 1407.5 | 16.822 | 0.01 | -0.01 | -0.01 | -0.01 | 12.22 | 9.46 | 12.35 |
| 3780 | 1460.0 | 16.928 | 0.00 | 0.00 | 0.00 | 0.00 | 14.40 | 10.82 | 11.36 |
| 3819 | 1494.1 | 17.106 | 0.01 | 0.00 | 0.02 | 0.00 | 14.81 | 10.86 | 14.69 |

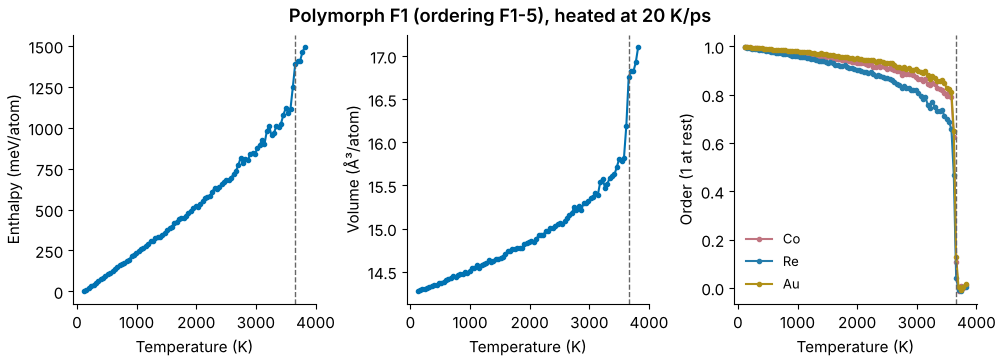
The enthalpy (from the first point), volume and each element's order as polymorph F1 (ordering F1-5) is heated at 20 K/ps in the learned potential. The dashed line, at 3660 K, is where the order's mean over the atoms falls under 0.25 for good.

Heated at 20 K/ps, the crystal lost its order at about 3660 K and flowed from there. A perfect crystal with no surface superheats at this rate, so it would melt below where it flowed.

Another run, with the order's mean over the atoms, and the least move among the elements:

| T (K) | Enthalpy (meV/atom) | V (Å³/atom) | Mean order | Move |
| --- | --- | --- | --- | --- |
| 120 | 0.0 | 14.274 | 1.00 | 0.00 |
| 160 | 9.4 | 14.288 | 0.99 | 0.00 |
| 199 | 19.6 | 14.294 | 0.99 | 0.00 |
| 239 | 31.0 | 14.306 | 0.99 | 0.00 |
| 279 | 41.3 | 14.314 | 0.99 | 0.00 |
| 319 | 51.8 | 14.329 | 0.99 | 0.00 |
| 358 | 60.5 | 14.342 | 0.99 | 0.00 |
| 398 | 73.6 | 14.350 | 0.99 | 0.00 |
| 438 | 79.9 | 14.357 | 0.99 | 0.00 |
| 478 | 94.7 | 14.373 | 0.98 | 0.00 |
| 518 | 103.4 | 14.383 | 0.98 | 0.00 |
| 557 | 116.4 | 14.396 | 0.98 | 0.00 |
| 597 | 124.9 | 14.403 | 0.98 | 0.00 |
| 637 | 138.2 | 14.411 | 0.98 | 0.00 |
| 677 | 146.9 | 14.428 | 0.98 | 0.00 |
| 716 | 162.7 | 14.445 | 0.97 | 0.00 |
| 756 | 173.4 | 14.444 | 0.97 | 0.00 |
| 796 | 181.3 | 14.463 | 0.97 | 0.00 |
| 836 | 191.7 | 14.478 | 0.97 | 0.00 |
| 876 | 203.7 | 14.491 | 0.97 | 0.00 |
| 915 | 206.6 | 14.484 | 0.97 | 0.00 |
| 955 | 215.6 | 14.482 | 0.97 | 0.00 |
| 995 | 233.5 | 14.514 | 0.96 | 0.00 |
| 1035 | 241.3 | 14.524 | 0.96 | 0.00 |
| 1074 | 252.4 | 14.528 | 0.96 | 0.00 |
| 1114 | 267.8 | 14.564 | 0.96 | 0.00 |
| 1154 | 268.6 | 14.569 | 0.96 | 0.00 |
| 1194 | 284.5 | 14.568 | 0.95 | 0.00 |
| 1234 | 298.7 | 14.582 | 0.95 | 0.00 |
| 1273 | 316.0 | 14.607 | 0.95 | 0.00 |
| 1313 | 326.5 | 14.636 | 0.95 | 0.00 |
| 1353 | 334.6 | 14.624 | 0.95 | 0.00 |
| 1393 | 348.2 | 14.641 | 0.95 | 0.00 |
| 1433 | 360.0 | 14.665 | 0.94 | 0.00 |
| 1472 | 354.0 | 14.647 | 0.95 | 0.00 |
| 1512 | 380.4 | 14.659 | 0.94 | 0.00 |
| 1552 | 389.7 | 14.699 | 0.94 | 0.00 |
| 1592 | 402.7 | 14.710 | 0.93 | 0.00 |
| 1631 | 426.2 | 14.715 | 0.93 | 0.00 |
| 1671 | 429.0 | 14.750 | 0.93 | 0.00 |
| 1711 | 447.9 | 14.763 | 0.93 | 0.00 |
| 1751 | 449.7 | 14.748 | 0.93 | 0.00 |
| 1791 | 448.3 | 14.769 | 0.92 | 0.00 |
| 1830 | 464.1 | 14.777 | 0.92 | 0.00 |
| 1870 | 484.7 | 14.794 | 0.92 | 0.00 |
| 1910 | 493.4 | 14.809 | 0.92 | 0.00 |
| 1950 | 491.9 | 14.813 | 0.92 | 0.00 |
| 1989 | 503.6 | 14.814 | 0.92 | 0.00 |
| 2029 | 520.7 | 14.847 | 0.91 | 0.00 |
| 2069 | 546.7 | 14.855 | 0.91 | 0.00 |
| 2109 | 554.2 | 14.903 | 0.91 | 0.00 |
| 2149 | 560.3 | 14.888 | 0.91 | 0.00 |
| 2188 | 569.4 | 14.913 | 0.90 | 0.00 |
| 2228 | 605.5 | 14.963 | 0.90 | 0.00 |
| 2268 | 608.8 | 14.936 | 0.89 | 0.00 |
| 2308 | 604.6 | 14.954 | 0.90 | 0.00 |
| 2347 | 631.2 | 15.009 | 0.89 | 0.00 |
| 2387 | 647.6 | 15.015 | 0.88 | 0.00 |
| 2427 | 657.6 | 15.044 | 0.88 | 0.00 |
| 2467 | 668.6 | 15.026 | 0.88 | 0.00 |
| 2507 | 695.1 | 15.090 | 0.87 | 0.00 |
| 2546 | 698.1 | 15.080 | 0.87 | 0.00 |
| 2586 | 694.7 | 15.091 | 0.88 | 0.00 |
| 2626 | 730.8 | 15.147 | 0.87 | 0.00 |
| 2666 | 747.1 | 15.147 | 0.86 | 0.00 |
| 2705 | 766.7 | 15.192 | 0.86 | 0.00 |
| 2745 | 740.2 | 15.125 | 0.87 | 0.00 |
| 2785 | 772.7 | 15.192 | 0.86 | 0.00 |
| 2825 | 799.9 | 15.229 | 0.85 | 0.00 |
| 2865 | 779.6 | 15.192 | 0.85 | 0.00 |
| 2904 | 810.8 | 15.242 | 0.85 | 0.00 |
| 2944 | 834.6 | 15.298 | 0.84 | 0.00 |
| 2984 | 848.8 | 15.312 | 0.84 | 0.00 |
| 3024 | 866.1 | 15.362 | 0.82 | 0.00 |
| 3064 | 902.2 | 15.385 | 0.82 | 0.00 |
| 3103 | 920.1 | 15.409 | 0.81 | 0.01 |
| 3143 | 917.9 | 15.437 | 0.81 | 0.00 |
| 3183 | 969.8 | 15.540 | 0.79 | 0.01 |
| 3223 | 966.7 | 15.515 | 0.79 | 0.01 |
| 3262 | 957.9 | 15.485 | 0.79 | 0.01 |
| 3302 | 977.1 | 15.578 | 0.78 | 0.01 |
| 3342 | 962.6 | 15.487 | 0.78 | 0.01 |
| 3382 | 1023.9 | 15.640 | 0.76 | 0.01 |
| 3422 | 1098.4 | 15.775 | 0.72 | 0.02 |
| 3461 | 1096.6 | 15.771 | 0.72 | 0.02 |
| 3501 | 1116.4 | 15.838 | 0.72 | 0.02 |
| 3541 | 1092.5 | 15.787 | 0.73 | 0.02 |
| 3581 | 1208.4 | 16.107 | 0.56 | 0.11 |
| 3620 | 1357.6 | 16.696 | 0.08 | 3.00 |
| 3660 | 1427.6 | 16.845 | 0.00 | 7.15 |
| 3700 | 1414.6 | 16.899 | 0.00 | 9.99 |
| 3740 | 1419.2 | 16.892 | -0.01 | 9.21 |
| 3780 | 1446.4 | 16.995 | 0.00 | 10.15 |

Another run, with the order's mean over the atoms, and the least move among the elements:

| T (K) | Enthalpy (meV/atom) | V (Å³/atom) | Mean order | Move |
| --- | --- | --- | --- | --- |
| 120 | 0.0 | 14.275 | 1.00 | 0.00 |
| 160 | 11.2 | 14.288 | 0.99 | 0.00 |
| 199 | 19.8 | 14.294 | 0.99 | 0.00 |
| 239 | 30.7 | 14.298 | 0.99 | 0.00 |
| 279 | 41.2 | 14.324 | 0.99 | 0.00 |
| 319 | 50.7 | 14.324 | 0.99 | 0.00 |
| 358 | 60.0 | 14.337 | 0.99 | 0.00 |
| 398 | 73.3 | 14.352 | 0.99 | 0.00 |
| 438 | 82.0 | 14.354 | 0.98 | 0.00 |
| 478 | 93.3 | 14.380 | 0.98 | 0.00 |
| 518 | 106.7 | 14.385 | 0.98 | 0.00 |
| 557 | 115.7 | 14.402 | 0.98 | 0.00 |
| 597 | 123.6 | 14.407 | 0.98 | 0.00 |
| 637 | 138.7 | 14.405 | 0.98 | 0.00 |
| 677 | 146.8 | 14.422 | 0.98 | 0.00 |
| 716 | 159.4 | 14.440 | 0.97 | 0.00 |
| 756 | 169.1 | 14.449 | 0.97 | 0.00 |
| 796 | 182.7 | 14.462 | 0.97 | 0.00 |
| 836 | 192.6 | 14.453 | 0.97 | 0.00 |
| 876 | 198.4 | 14.465 | 0.97 | 0.00 |
| 915 | 210.6 | 14.477 | 0.97 | 0.00 |
| 955 | 217.0 | 14.504 | 0.97 | 0.00 |
| 995 | 234.2 | 14.502 | 0.96 | 0.00 |
| 1035 | 243.8 | 14.537 | 0.96 | 0.00 |
| 1074 | 253.5 | 14.530 | 0.96 | 0.00 |
| 1114 | 264.8 | 14.550 | 0.96 | 0.00 |
| 1154 | 274.9 | 14.563 | 0.96 | 0.00 |
| 1194 | 289.2 | 14.579 | 0.95 | 0.00 |
| 1234 | 299.0 | 14.577 | 0.95 | 0.00 |
| 1273 | 315.3 | 14.601 | 0.95 | 0.00 |
| 1313 | 317.3 | 14.580 | 0.95 | 0.00 |
| 1353 | 331.3 | 14.619 | 0.95 | 0.00 |
| 1393 | 347.5 | 14.643 | 0.94 | 0.00 |
| 1433 | 349.4 | 14.634 | 0.95 | 0.00 |
| 1472 | 364.5 | 14.658 | 0.94 | 0.00 |
| 1512 | 376.4 | 14.672 | 0.94 | 0.00 |
| 1552 | 389.3 | 14.711 | 0.94 | 0.00 |
| 1592 | 396.6 | 14.694 | 0.94 | 0.00 |
| 1631 | 407.5 | 14.714 | 0.94 | 0.00 |
| 1671 | 421.1 | 14.719 | 0.93 | 0.00 |
| 1711 | 431.4 | 14.740 | 0.93 | 0.00 |
| 1751 | 447.6 | 14.779 | 0.93 | 0.00 |
| 1791 | 452.1 | 14.773 | 0.93 | 0.00 |
| 1830 | 468.5 | 14.788 | 0.92 | 0.00 |
| 1870 | 470.2 | 14.803 | 0.92 | 0.00 |
| 1910 | 498.8 | 14.817 | 0.91 | 0.00 |
| 1950 | 511.1 | 14.843 | 0.92 | 0.00 |
| 1989 | 514.7 | 14.824 | 0.92 | 0.00 |
| 2029 | 534.5 | 14.874 | 0.91 | 0.00 |
| 2069 | 544.7 | 14.873 | 0.91 | 0.00 |
| 2109 | 543.5 | 14.853 | 0.91 | 0.00 |
| 2149 | 576.3 | 14.914 | 0.90 | 0.00 |
| 2188 | 590.1 | 14.923 | 0.90 | 0.00 |
| 2228 | 602.9 | 14.945 | 0.89 | 0.00 |
| 2268 | 614.9 | 14.969 | 0.90 | 0.00 |
| 2308 | 600.8 | 14.952 | 0.90 | 0.00 |
| 2347 | 635.1 | 15.002 | 0.89 | 0.00 |
| 2387 | 641.0 | 14.991 | 0.89 | 0.00 |
| 2427 | 665.4 | 15.039 | 0.88 | 0.00 |
| 2467 | 675.7 | 15.033 | 0.88 | 0.00 |
| 2507 | 681.6 | 15.060 | 0.88 | 0.00 |
| 2546 | 683.0 | 15.039 | 0.88 | 0.00 |
| 2586 | 710.4 | 15.093 | 0.87 | 0.00 |
| 2626 | 740.8 | 15.147 | 0.87 | 0.00 |
| 2666 | 756.7 | 15.158 | 0.86 | 0.00 |
| 2705 | 751.9 | 15.165 | 0.86 | 0.00 |
| 2745 | 748.6 | 15.146 | 0.86 | 0.00 |
| 2785 | 787.5 | 15.205 | 0.85 | 0.00 |
| 2825 | 809.1 | 15.260 | 0.85 | 0.00 |
| 2865 | 831.1 | 15.325 | 0.83 | 0.00 |
| 2904 | 828.1 | 15.261 | 0.84 | 0.00 |
| 2944 | 833.0 | 15.287 | 0.84 | 0.00 |
| 2984 | 821.0 | 15.277 | 0.84 | 0.00 |
| 3024 | 862.9 | 15.322 | 0.83 | 0.00 |
| 3064 | 877.8 | 15.389 | 0.83 | 0.00 |
| 3103 | 887.6 | 15.354 | 0.82 | 0.00 |
| 3143 | 934.5 | 15.443 | 0.80 | 0.01 |
| 3183 | 945.8 | 15.486 | 0.79 | 0.01 |
| 3223 | 962.3 | 15.523 | 0.80 | 0.01 |
| 3262 | 966.0 | 15.489 | 0.79 | 0.01 |
| 3302 | 998.2 | 15.535 | 0.77 | 0.01 |
| 3342 | 992.2 | 15.552 | 0.78 | 0.01 |
| 3382 | 988.5 | 15.542 | 0.78 | 0.01 |
| 3422 | 1021.4 | 15.585 | 0.77 | 0.01 |
| 3461 | 1078.4 | 15.723 | 0.73 | 0.02 |
| 3501 | 1073.1 | 15.692 | 0.75 | 0.01 |
| 3541 | 1134.4 | 15.890 | 0.70 | 0.03 |
| 3581 | 1182.1 | 16.034 | 0.59 | 0.16 |
| 3620 | 1345.7 | 16.594 | 0.17 | 1.76 |
| 3660 | 1416.4 | 16.821 | 0.02 | 6.11 |
| 3700 | 1438.6 | 16.911 | 0.00 | 10.97 |
| 3740 | 1442.5 | 16.983 | 0.01 | 12.33 |
| 3780 | 1446.8 | 16.943 | -0.01 | 10.48 |
| 3819 | 1462.0 | 17.014 | 0.01 | 10.23 |

Read in the same way, the runs give:

| Run | Order lost (K) | Flows (K) |
| --- | --- | --- |
| 1 | 3660 | 3660 |
| 2 | 3620 | 3620 |
| 3 | 3620 | 3620 |

Over 3 independent heating runs the order was lost at 3634 ± 20 K. That error is the runs' scatter, and leaves out the potential's own. It is the standard error of the mean, or half the step between rows if that is larger.

#### The crystal beside its own melt

A second copy of the box was melted, and cooled to 2550 K. That melt and the crystal were each followed there for 8 ps at zero pressure. The enthalpy is from the crystal at rest. Errors are from five blocks, and are doubled, since blocks so short are correlated.

|  | Enthalpy (meV/atom) | V (Å³/atom) |
| --- | --- | --- |
| Crystal | 727.2 ± 7.2 | 15.094 ± 0.020 |
| Melt | 1027.8 ± 12.4 | 16.052 ± 0.060 |

So the heat of melting at that temperature is 1027.8 − 727.2 = 301 ± 14 meV per atom, and the volume changes by 16.052/15.094 − 1 = 6%. A melt that is thick at that temperature may not have had time to settle, which those errors leave out.

A surface takes away the barrier to melting, so such a melt was stacked on a slab of the crystal 34.0 Å thick, cut across the a axis where that leaves the least dipole. That gave 1536 atoms, 53.1 Å long, with two interfaces of 453 Å². Copies settled for 4 ps at each temperature and then ran for 40 ps at zero pressure. Melting takes up heat and freezing gives it out, so the enthalpy shows which side grows. The table has it in meV per atom, from the mean of each run's first three values.

| Time (ps) | 2050 K | 2310 K | 2560 K | 2820 K | 3070 K | 3330 K |
| --- | --- | --- | --- | --- | --- | --- |
| 1 | 12.8 | 10.4 | 10.9 | 7.6 | -26.2 | -45.7 |
| 3 | -3.5 | 0.1 | -3.5 | 0.9 | 1.7 | 0.5 |
| 5 | -9.3 | -10.5 | -7.4 | -8.6 | 24.6 | 45.2 |
| 7 | -16.2 | -14.8 | -2.9 | 25.3 | 23.0 | 40.9 |
| 9 | -36.2 | -32.6 | -19.6 | 15.5 | 52.4 | 36.2 |
| 11 | -34.8 | -45.9 | -32.7 | 8.8 | 81.8 | 34.5 |
| 13 | -48.4 | -44.1 | -43.8 | 27.7 | 84.6 | 17.9 |
| 15 | -43.2 | -47.8 | -53.8 | 21.1 | 72.7 | 18.2 |
| 17 | -45.1 | -59.3 | -61.4 | 29.6 | 60.4 | 24.1 |
| 19 | -44.3 | -57.5 | -74.6 | 33.4 | 80.7 | 18.2 |
| 21 | -53.3 | -60.1 | -74.6 | 33.4 | 91.9 | 35.9 |
| 23 | -50.3 | -56.0 | -79.3 | 13.6 | 72.2 | 25.4 |
| 25 | -56.5 | -71.7 | -81.5 | 24.7 | 61.0 | 34.4 |
| 27 | -59.0 | -63.7 | -66.4 | 31.8 | 53.8 | 13.2 |
| 29 | -60.1 | -54.4 | -81.3 | 46.0 | 57.4 | 16.4 |
| 31 | -52.4 | -73.4 | -76.5 | 40.7 | 60.5 | 19.7 |
| 33 | -58.7 | -67.4 | -85.6 | 28.7 | 76.5 | 0.6 |
| 35 | -63.4 | -67.6 | -84.0 | 33.3 | 67.4 | 14.7 |
| 37 | -54.5 | -68.5 | -87.5 | 54.4 | 61.3 | 19.3 |
| 39 | -58.5 | -62.8 | -90.2 | 23.8 | 69.8 | 8.1 |

The mean of the last three values, over the heat of melting of 301 meV per atom, is the run's rise, which is about the share of the box that melted between those times. It misses what melted sooner, so it can be small in a hot run whose slab has gone. Its error is from the scatter between successive values, taken 1.6 times since they are correlated. The table also gives the share of each element's atoms in the slab that ended within 1.5 Å of where they began, and the share of the melt's atoms within 0.7 Å of the crystal's lattice, carried on beyond its faces, at the start and at the end. A run melts if its rise is over 6% and over twice its error. If instead no element kept 30% of its places, its slab counts as gone, by melting while it settled, provided that a colder run melted. Otherwise it has only left its places, as sliding would do too. It grows if half the melt ends on the lattice, or if the enthalpy fell by 6% and the share on the lattice rose by 10 points, since a cold melt also gives out heat by relaxing.

| T (K) | Rise (%) | Co kept (%) | Re kept (%) | Au kept (%) | Melt on the lattice (%) | Verdict |
| --- | --- | --- | --- | --- | --- | --- |
| 2050 | -20 ± 2 | 99 | 99 | 99 | 26 to 44 | grows |
| 2310 | -22 ± 3 | 99 | 99 | 98 | 20 to 41 | grows |
| 2560 | -29 ± 2 | 100 | 99 | 99 | 15 to 58 | grows |
| 2820 | 12 ± 5 | 62 | 65 | 64 | 11 to 7 | melts |
| 3070 | 22 ± 5 | 2 | 1 | 0 | 6 to 5 | melts |
| 3330 | 5 ± 5 | 0 | 1 | 1 | 5 to 6 | slab gone |

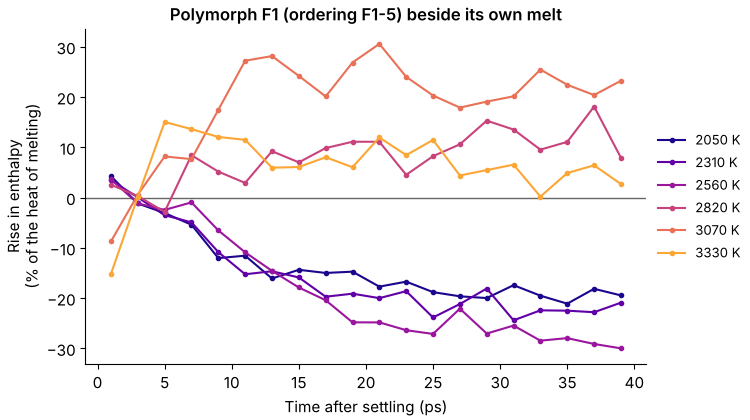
The enthalpy of a box of polymorph F1 (ordering F1-5) and its melt against time, at 6 temperatures, from each run's start and as a share of the heat of melting. A rising line is melting, and a falling one is growth or a relaxing melt. A level line is a slab that neither melts nor grows, or one that has already gone. At 3330 K the slab had gone, but any rise from the run's start to its end is too small or too uncertain to show by itself that it melted.

Beside its own melt it grew at 2560 K and melted from 2820 K, so the potential's melting point lies between the two. A complex crystal grows far more slowly than it melts, and a slab this thin can melt a little below the bulk. This is melting to a liquid of the same composition, and a real sample may first split into other compounds, which takes longer than any of these runs.

#### Runs at fixed temperatures

Independent runs began from the crystal at rest. Each settled for 10 ps and was measured for 20 ps at zero pressure, and then ran for 20 ps in its mean cell with a weak thermostat, so that the vibrations are undisturbed. The temperatures were chosen from the runs above. The enthalpy is measured from the crystal at rest, and errors are from five blocks.

| T set (K) | T found (K) | Enthalpy (meV/atom) | V (Å³/atom) | a (Å) | b (Å) | c (Å) | α (°) | β (°) | γ (°) |
| --- | --- | --- | --- | --- | --- | --- | --- | --- | --- |
| 300 | 299 | 77.9 ± 0.5 | 14.323 ± 0.001 | 10.367 ± 0.001 | 10.370 ± 0.001 | 10.962 ± 0.001 | 105.32 ± 0.01 | 105.24 ± 0.01 | 116.19 ± 0.01 |
| 875 | 864 | 228.9 ± 2.2 | 14.479 ± 0.002 | 10.409 ± 0.001 | 10.417 ± 0.003 | 10.994 ± 0.002 | 105.34 ± 0.02 | 105.24 ± 0.02 | 116.23 ± 0.02 |
| 1450 | 1444 | 390.1 ± 0.6 | 14.654 ± 0.003 | 10.455 ± 0.002 | 10.462 ± 0.004 | 11.032 ± 0.003 | 105.31 ± 0.04 | 105.14 ± 0.04 | 116.32 ± 0.02 |
| 2025 | 2014 | 558.4 ± 4.4 | 14.858 ± 0.004 | 10.507 ± 0.002 | 10.519 ± 0.005 | 11.081 ± 0.003 | 105.26 ± 0.02 | 105.20 ± 0.04 | 116.40 ± 0.05 |
| 2600 | 2591 | 745.6 ± 4.4 | 15.116 ± 0.012 | 10.571 ± 0.008 | 10.589 ± 0.005 | 11.134 ± 0.006 | 105.34 ± 0.06 | 105.10 ± 0.06 | 116.43 ± 0.04 |

A run that is still changing shows a drift. These are successive tenths of each measured stretch, as the enthalpy in meV per atom and V in Å³ per atom.

| Tenth | 300 K | 875 K | 1450 K | 2025 K | 2600 K |
| --- | --- | --- | --- | --- | --- |
| 1 | 78.1, 14.319 | 226.7, 14.474 | 388.2, 14.647 | 547.1, 14.865 | 770.1, 15.186 |
| 2 | 76.4, 14.321 | 225.2, 14.476 | 388.3, 14.670 | 572.8, 14.870 | 747.4, 15.103 |
| 3 | 79.6, 14.328 | 227.2, 14.474 | 382.5, 14.638 | 564.1, 14.873 | 738.9, 15.096 |
| 4 | 79.4, 14.328 | 225.9, 14.477 | 399.7, 14.646 | 542.2, 14.822 | 745.4, 15.100 |
| 5 | 78.3, 14.324 | 235.6, 14.484 | 392.5, 14.669 | 547.2, 14.825 | 734.9, 15.144 |
| 6 | 78.3, 14.320 | 237.7, 14.486 | 388.6, 14.650 | 561.5, 14.876 | 738.3, 15.065 |
| 7 | 76.9, 14.320 | 233.6, 14.482 | 394.0, 14.669 | 540.9, 14.846 | 738.3, 15.094 |
| 8 | 76.4, 14.325 | 227.8, 14.485 | 388.7, 14.648 | 559.0, 14.869 | 736.5, 15.081 |
| 9 | 76.5, 14.322 | 222.8, 14.472 | 388.0, 14.652 | 578.4, 14.870 | 749.0, 15.142 |
| 10 | 78.9, 14.318 | 226.7, 14.477 | 390.7, 14.652 | 571.2, 14.864 | 756.9, 15.150 |

Straight lines were put through the runs at 300, 875, 1450, 2025 and 2600 K. They take the two coldest runs, and further ones for as long as the framework stands, no element diffuses and the relaxed frame stays within 3 meV per atom of the coldest's (below). A line's slope is Σ (T − T̄) y / Σ (T − T̄)², where T is the temperature found and Σ (T − T̄)² = 3287921 K². With y = ln V, the volume's expansion is 76.673/3287921 = 23 ± 1 × 10⁻⁶/K. The same for a, b and c gives 8 ± 1, 9 ± 1 and 7 ± 1 × 10⁻⁶/K. With y the enthalpy in meV, the heat capacity is 954726/3287921 = 0.2904 meV/K per atom, or 3.37 ± 0.08 k. The errors are from the blocks' errors, or from the points' scatter about the line where that is larger. These are means over that range with classical nuclei, and a classical harmonic crystal has exactly 3 k.

#### Whether it survives

The last frame of each run was relaxed at 0 K, cell and all. A crystal that only vibrated returns to its starting energy, one that gathered defects ends above it, and an end below it is a lower structure or distortion that this box can hold. The framework counts as standing if the order's mean over the atoms is over 0.2 and some element's is over 0.3.

| T (K) | Co order | Re order | Au order | Mean order | Relaxed energy (meV/atom) | Relaxed V (Å³/atom) | Atoms off their sites |
| --- | --- | --- | --- | --- | --- | --- | --- |
| 300 | 0.99 | 0.99 | 0.99 | 0.99 | 0.0 | 14.246 | 0 |
| 875 | 0.97 | 0.96 | 0.98 | 0.97 | 0.0 | 14.246 | 0 |
| 1450 | 0.96 | 0.94 | 0.97 | 0.94 | 0.0 | 14.245 | 0 |
| 2025 | 0.93 | 0.90 | 0.94 | 0.91 | 0.0 | 14.245 | 0 |
| 2600 | 0.90 | 0.85 | 0.92 | 0.87 | 0.0 | 14.245 | 0 |

The framework stood for 50 ps at 300, 875, 1450, 2025 and 2600 K. Relaxed at 0 K, the last frame from 300, 875, 1450, 2025 and 2600 K returned to the starting structure. No element's own diffusion was resolved while the framework stood.

#### Thermal motion

The atoms' paths were followed over the last 40 ps of each run.

The mean squared displacement of Co, in Å²:

| Time (ps) | 300 K | 875 K | 1450 K | 2025 K | 2600 K |
| --- | --- | --- | --- | --- | --- |
| 0.05 | 0.023 | 0.065 | 0.112 | 0.156 | 0.205 |
| 0.10 | 0.023 | 0.072 | 0.132 | 0.201 | 0.293 |
| 0.15 | 0.010 | 0.032 | 0.061 | 0.103 | 0.174 |
| 0.26 | 0.016 | 0.055 | 0.103 | 0.170 | 0.261 |
| 0.46 | 0.018 | 0.048 | 0.076 | 0.115 | 0.194 |
| 0.77 | 0.017 | 0.054 | 0.093 | 0.131 | 0.199 |
| 1.33 | 0.018 | 0.054 | 0.099 | 0.145 | 0.221 |
| 2.29 | 0.018 | 0.050 | 0.101 | 0.144 | 0.215 |
| 3.98 | 0.019 | 0.051 | 0.096 | 0.146 | 0.225 |
| 6.02 | 0.018 | 0.053 | 0.096 | 0.143 | 0.218 |
| 8.01 | 0.019 | 0.053 | 0.096 | 0.148 | 0.217 |
| 10.00 | 0.017 | 0.052 | 0.096 | 0.150 | 0.213 |
| 11.98 | 0.017 | 0.052 | 0.094 | 0.146 | 0.217 |
| 13.97 | 0.018 | 0.055 | 0.098 | 0.146 | 0.223 |
| 16.01 | 0.018 | 0.054 | 0.091 | 0.146 | 0.213 |

The mean squared displacement of Re, in Å²:

| Time (ps) | 300 K | 875 K | 1450 K | 2025 K | 2600 K |
| --- | --- | --- | --- | --- | --- |
| 0.05 | 0.008 | 0.025 | 0.042 | 0.059 | 0.078 |
| 0.10 | 0.018 | 0.056 | 0.099 | 0.145 | 0.201 |
| 0.15 | 0.016 | 0.052 | 0.097 | 0.155 | 0.236 |
| 0.26 | 0.011 | 0.035 | 0.061 | 0.102 | 0.173 |
| 0.46 | 0.012 | 0.039 | 0.071 | 0.116 | 0.181 |
| 0.77 | 0.011 | 0.035 | 0.066 | 0.102 | 0.158 |
| 1.33 | 0.012 | 0.035 | 0.064 | 0.106 | 0.176 |
| 2.29 | 0.012 | 0.038 | 0.069 | 0.106 | 0.168 |
| 3.98 | 0.012 | 0.037 | 0.068 | 0.108 | 0.172 |
| 6.02 | 0.012 | 0.039 | 0.068 | 0.108 | 0.172 |
| 8.01 | 0.012 | 0.037 | 0.068 | 0.110 | 0.171 |
| 10.00 | 0.012 | 0.037 | 0.068 | 0.110 | 0.170 |
| 11.98 | 0.012 | 0.038 | 0.070 | 0.109 | 0.173 |
| 13.97 | 0.012 | 0.038 | 0.068 | 0.108 | 0.171 |
| 16.01 | 0.012 | 0.039 | 0.068 | 0.111 | 0.170 |

The mean squared displacement of Au, in Å²:

| Time (ps) | 300 K | 875 K | 1450 K | 2025 K | 2600 K |
| --- | --- | --- | --- | --- | --- |
| 0.05 | 0.008 | 0.024 | 0.040 | 0.056 | 0.074 |
| 0.10 | 0.019 | 0.057 | 0.097 | 0.140 | 0.190 |
| 0.15 | 0.018 | 0.058 | 0.103 | 0.158 | 0.229 |
| 0.26 | 0.012 | 0.039 | 0.070 | 0.120 | 0.199 |
| 0.46 | 0.014 | 0.046 | 0.082 | 0.127 | 0.183 |
| 0.77 | 0.014 | 0.041 | 0.070 | 0.100 | 0.153 |
| 1.33 | 0.013 | 0.038 | 0.067 | 0.107 | 0.179 |
| 2.29 | 0.012 | 0.040 | 0.072 | 0.110 | 0.169 |
| 3.98 | 0.012 | 0.039 | 0.070 | 0.113 | 0.174 |
| 6.02 | 0.012 | 0.041 | 0.069 | 0.111 | 0.173 |
| 8.01 | 0.013 | 0.039 | 0.072 | 0.110 | 0.173 |
| 10.00 | 0.013 | 0.040 | 0.073 | 0.116 | 0.171 |
| 11.98 | 0.012 | 0.041 | 0.073 | 0.116 | 0.176 |
| 13.97 | 0.013 | 0.038 | 0.070 | 0.111 | 0.169 |
| 16.01 | 0.013 | 0.041 | 0.070 | 0.112 | 0.187 |

U is the variance of an atom's position along one direction, for the atoms that kept to one site, with their mean position over each picosecond within 1 Å of it, and B = 8π²U is the thermal factor that diffraction would measure. Their errors are from the scatter among copies of one site, and from how far the run was off its temperature, and are doubled, since the copies don't move independently. The counts and the furthest move compare an atom's mean position in the last picosecond with that in the first, so they leave out vibration and fast turning. D is a sixth of the slope of the mean squared displacement, between a tenth and four tenths of the run. It is resolved if it's over three times its error, from resampling the atoms, and ten atoms went beyond 2 Å, or if it's over twice its error and five went beyond 6 Å. The element then diffuses if two went beyond 6 Å, and otherwise D is an upper limit. Short of that, it changes place if any atom went beyond 2 Å, and strays if over a quarter of its atoms didn't keep to one site. Otherwise it vibrates, off its site if half its atoms ended over 0.5 Å from any.

| T (K) | Element | Atoms | Kept one site | Median from a site (Å) | U (Å²) | B (Å²) | Over 2 Å | Over 6 Å | Furthest (Å) | D (cm²/s) | Verdict |
| --- | --- | --- | --- | --- | --- | --- | --- | --- | --- | --- | --- |
| 300 | Co | 64 | 64 | 0.01 | 0.0029 ± 0.0001 | 0.23 ± 0.01 | 0 | 0 | 0.0 | not resolved | vibrates |
| 300 | Re | 384 | 384 | 0.01 | 0.0020 ± 0.0001 | 0.16 ± 0.01 | 0 | 0 | 0.0 | not resolved | vibrates |
| 300 | Au | 64 | 64 | 0.01 | 0.0021 ± 0.0001 | 0.17 ± 0.01 | 0 | 0 | 0.0 | not resolved | vibrates |
| 875 | Co | 64 | 64 | 0.01 | 0.0090 ± 0.0003 | 0.71 ± 0.02 | 0 | 0 | 0.0 | not resolved | vibrates |
| 875 | Re | 384 | 384 | 0.01 | 0.0063 ± 0.0002 | 0.50 ± 0.01 | 0 | 0 | 0.0 | not resolved | vibrates |
| 875 | Au | 64 | 64 | 0.01 | 0.0067 ± 0.0002 | 0.53 ± 0.01 | 0 | 0 | 0.0 | not resolved | vibrates |
| 1450 | Co | 64 | 64 | 0.02 | 0.0160 ± 0.0004 | 1.26 ± 0.03 | 0 | 0 | 0.1 | not resolved | vibrates |
| 1450 | Re | 384 | 384 | 0.02 | 0.0114 ± 0.0001 | 0.90 ± 0.01 | 0 | 0 | 0.1 | not resolved | vibrates |
| 1450 | Au | 64 | 64 | 0.02 | 0.0118 ± 0.0002 | 0.93 ± 0.01 | 0 | 0 | 0.1 | not resolved | vibrates |
| 2025 | Co | 64 | 64 | 0.02 | 0.0244 ± 0.0005 | 1.93 ± 0.04 | 0 | 0 | 0.1 | not resolved | vibrates |
| 2025 | Re | 384 | 384 | 0.03 | 0.0181 ± 0.0002 | 1.43 ± 0.02 | 0 | 0 | 0.1 | not resolved | vibrates |
| 2025 | Au | 64 | 64 | 0.03 | 0.0186 ± 0.0003 | 1.47 ± 0.02 | 0 | 0 | 0.1 | not resolved | vibrates |
| 2600 | Co | 64 | 64 | 0.04 | 0.0364 ± 0.0005 | 2.87 ± 0.04 | 0 | 0 | 0.2 | not resolved | vibrates |
| 2600 | Re | 384 | 384 | 0.05 | 0.0284 ± 0.0002 | 2.24 ± 0.02 | 0 | 0 | 0.2 | not resolved | vibrates |
| 2600 | Au | 64 | 64 | 0.04 | 0.0286 ± 0.0004 | 2.26 ± 0.03 | 0 | 0 | 0.1 | not resolved | vibrates |

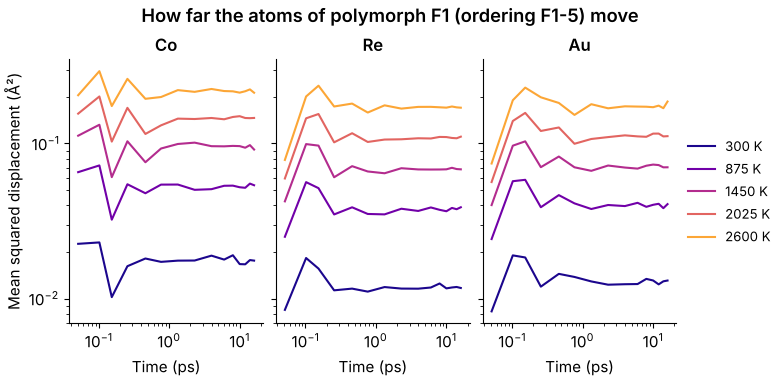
Each element's mean squared displacement against time in polymorph F1 (ordering F1-5), with no defects put in. A level line is bounded motion, such as vibration or a group's turning, and one that keeps rising is hopping, diffusion or the sliding of layers or chains.

#### Radial distributions

g(r) is the density of one element's atoms at a distance r from another's, over their mean density. It was gathered in the mean cell in steps of 0.05 Å, and is printed in steps of 0.1 Å from the first that isn't empty.

At 300 K:

| r (Å) | Co–Co | Co–Re | Co–Au | Re–Re | Re–Au | Au–Au |
| --- | --- | --- | --- | --- | --- | --- |
| 2.45 | 0 | 0.01 | 0 | 0.02 | 0 | 0 |
| 2.55 | 0 | 1.24 | 0 | 1.16 | 0.02 | 0 |
| 2.65 | 0 | 10.64 | 0 | 6.58 | 2.89 | 0 |
| 2.75 | 0 | 11.15 | 0 | 6.29 | 14.93 | 0 |
| 2.85 | 0 | 1.82 | 0 | 2.03 | 5.80 | 0 |
| 2.95 | 0 | 0.05 | 0 | 0.39 | 0.23 | 0 |
| 3.05 | 0 | 0 | 0 | 0.03 | 0 | 0 |
| 3.15 | 0 | 0 | 0 | 0 | 0 | 0 |
| 3.25 | 0 | 0 | 0 | 0 | 0 | 0 |
| 3.35 | 0 | 0 | 0 | 0 | 0 | 0 |
| 3.45 | 0 | 0 | 0 | 0 | 0 | 0 |
| 3.55 | 0 | 0 | 0 | 0 | 0 | 0 |
| 3.65 | 0.37 | 0 | 0.19 | 0.18 | 0 | 0.25 |
| 3.75 | 3.88 | 0 | 3.34 | 1.59 | 0 | 4.01 |
| 3.85 | 9.42 | 0 | 9.76 | 2.62 | 0 | 10.72 |
| 3.95 | 4.35 | 0 | 4.73 | 1.37 | 0 | 3.35 |
| 4.05 | 0.40 | 0 | 0.33 | 0.35 | 0 | 0.15 |
| 4.15 | 0.02 | 0 | 0.02 | 0.03 | 0 | 0 |
| 4.25 | 0.58 | 0 | 0.39 | 0.16 | 0 | 0.25 |
| 4.35 | 1.97 | 0 | 1.94 | 0.63 | 0 | 2.01 |
| 4.45 | 1.71 | 0.02 | 1.92 | 0.62 | 0 | 2.15 |
| 4.55 | 0.43 | 0.75 | 0.43 | 0.47 | 0.39 | 0.28 |
| 4.65 | 0.02 | 4.39 | 0.01 | 2.11 | 4.03 | 0 |
| 4.75 | 0 | 5.33 | 0 | 3.37 | 6.12 | 0 |
| 4.85 | 0 | 1.65 | 0 | 1.99 | 1.64 | 0 |
| 4.95 | 0 | 0.20 | 0 | 0.34 | 0.09 | 0 |
| 5.05 | 0 | 0.92 | 0 | 0.66 | 0.68 | 0 |
| 5.15 | 0 | 3.07 | 0 | 2.00 | 3.28 | 0 |
| 5.25 | 0.03 | 2.28 | 0.02 | 1.49 | 2.48 | 0 |
| 5.35 | 0.64 | 0.44 | 1.33 | 0.86 | 0.31 | 0.46 |
| 5.45 | 2.95 | 0.02 | 6.05 | 1.27 | 0.01 | 3.27 |
| 5.55 | 2.15 | 0 | 4.26 | 1.00 | 0 | 2.20 |
| 5.65 | 0.28 | 0 | 0.47 | 0.25 | 0 | 0.13 |
| 5.75 | 0.01 | 0 | 0.01 | 0.01 | 0 | 0 |
| 5.85 | 0 | 0.01 | 0 | 0.01 | 0 | 0 |
| 5.95 | 0 | 0.24 | 0 | 0.27 | 0.21 | 0 |

At 875 K:

| r (Å) | Co–Co | Co–Re | Co–Au | Re–Re | Re–Au | Au–Au |
| --- | --- | --- | --- | --- | --- | --- |
| 2.35 | 0 | 0.02 | 0 | 0.01 | 0 | 0 |
| 2.45 | 0 | 0.61 | 0 | 0.25 | 0.01 | 0 |
| 2.55 | 0 | 3.44 | 0 | 2.03 | 0.58 | 0 |
| 2.65 | 0 | 7.90 | 0 | 5.11 | 4.74 | 0 |
| 2.75 | 0 | 7.85 | 0 | 5.25 | 9.66 | 0 |
| 2.85 | 0 | 4.01 | 0 | 2.78 | 6.70 | 0 |
| 2.95 | 0 | 1.04 | 0 | 0.90 | 1.96 | 0 |
| 3.05 | 0 | 0.17 | 0 | 0.20 | 0.27 | 0 |
| 3.15 | 0 | 0.02 | 0 | 0.03 | 0.02 | 0 |
| 3.25 | 0 | 0 | 0 | 0 | 0 | 0 |
| 3.35 | 0 | 0 | 0 | 0 | 0 | 0 |
| 3.45 | 0.02 | 0 | 0.02 | 0.01 | 0 | 0 |
| 3.55 | 0.32 | 0 | 0.21 | 0.08 | 0 | 0.22 |
| 3.65 | 1.55 | 0 | 1.20 | 0.48 | 0 | 1.51 |
| 3.75 | 4.05 | 0 | 3.78 | 1.34 | 0 | 4.08 |
| 3.85 | 5.41 | 0 | 5.73 | 1.90 | 0 | 6.26 |
| 3.95 | 4.51 | 0 | 4.86 | 1.46 | 0 | 4.44 |
| 4.05 | 2.02 | 0 | 2.16 | 0.69 | 0 | 1.74 |
| 4.15 | 0.91 | 0 | 0.65 | 0.23 | 0 | 0.44 |
| 4.25 | 0.75 | 0 | 0.75 | 0.23 | 0 | 0.69 |
| 4.35 | 1.17 | 0.03 | 1.21 | 0.45 | 0.01 | 1.26 |
| 4.45 | 1.22 | 0.29 | 1.34 | 0.63 | 0.16 | 1.54 |
| 4.55 | 0.84 | 1.42 | 0.85 | 0.94 | 1.07 | 0.74 |
| 4.65 | 0.37 | 3.18 | 0.34 | 1.82 | 3.20 | 0.32 |
| 4.75 | 0.07 | 3.85 | 0.06 | 2.50 | 4.21 | 0.06 |
| 4.85 | 0.02 | 2.52 | 0.01 | 2.02 | 2.69 | 0 |
| 4.95 | 0 | 1.23 | 0 | 1.05 | 1.06 | 0 |
| 5.05 | 0 | 1.29 | 0 | 0.90 | 1.10 | 0 |
| 5.15 | 0.04 | 1.90 | 0.05 | 1.38 | 2.08 | 0.01 |
| 5.25 | 0.31 | 1.94 | 0.42 | 1.49 | 2.12 | 0.13 |
| 5.35 | 1.01 | 1.07 | 1.93 | 1.21 | 1.08 | 0.91 |
| 5.45 | 1.72 | 0.36 | 3.88 | 1.10 | 0.29 | 2.00 |
| 5.55 | 1.72 | 0.06 | 3.60 | 0.91 | 0.04 | 2.00 |
| 5.65 | 0.93 | 0.01 | 1.82 | 0.47 | 0 | 0.87 |
| 5.75 | 0.30 | 0.02 | 0.43 | 0.15 | 0.01 | 0.16 |
| 5.85 | 0.06 | 0.12 | 0.05 | 0.11 | 0.10 | 0.01 |
| 5.95 | 0.01 | 0.47 | 0 | 0.39 | 0.51 | 0 |

At 1450 K:

| r (Å) | Co–Co | Co–Re | Co–Au | Re–Re | Re–Au | Au–Au |
| --- | --- | --- | --- | --- | --- | --- |
| 2.25 | 0 | 0.02 | 0 | 0 | 0 | 0 |
| 2.35 | 0 | 0.26 | 0 | 0.06 | 0 | 0 |
| 2.45 | 0 | 1.38 | 0 | 0.61 | 0.12 | 0 |
| 2.55 | 0 | 3.83 | 0 | 2.31 | 1.31 | 0 |
| 2.65 | 0 | 6.32 | 0 | 4.24 | 4.82 | 0 |
| 2.75 | 0 | 6.38 | 0 | 4.42 | 7.51 | 0 |
| 2.85 | 0 | 4.18 | 0 | 2.95 | 6.12 | 0 |
| 2.95 | 0 | 1.98 | 0 | 1.38 | 2.97 | 0 |
| 3.05 | 0 | 0.65 | 0 | 0.49 | 0.94 | 0 |
| 3.15 | 0 | 0.16 | 0 | 0.13 | 0.20 | 0 |
| 3.25 | 0.01 | 0.03 | 0.01 | 0.03 | 0.04 | 0 |
| 3.35 | 0.02 | 0.01 | 0.02 | 0.01 | 0 | 0.02 |
| 3.45 | 0.27 | 0 | 0.16 | 0.05 | 0 | 0.12 |
| 3.55 | 0.75 | 0 | 0.66 | 0.19 | 0 | 0.58 |
| 3.65 | 1.92 | 0 | 1.54 | 0.57 | 0 | 1.78 |
| 3.75 | 3.31 | 0 | 3.26 | 1.13 | 0 | 3.54 |
| 3.85 | 4.09 | 0 | 4.31 | 1.52 | 0 | 4.84 |
| 3.95 | 3.89 | 0 | 4.16 | 1.35 | 0 | 4.21 |
| 4.05 | 2.69 | 0 | 2.89 | 0.87 | 0 | 2.40 |
| 4.15 | 1.58 | 0 | 1.43 | 0.45 | 0 | 1.19 |
| 4.25 | 1.09 | 0.03 | 1.01 | 0.33 | 0.01 | 0.76 |
| 4.35 | 1.10 | 0.15 | 1.02 | 0.43 | 0.08 | 1.09 |
| 4.45 | 0.97 | 0.58 | 1.14 | 0.66 | 0.41 | 1.25 |
| 4.55 | 0.87 | 1.48 | 0.87 | 1.05 | 1.23 | 0.94 |
| 4.65 | 0.43 | 2.53 | 0.53 | 1.65 | 2.57 | 0.47 |
| 4.75 | 0.23 | 3.06 | 0.18 | 2.04 | 3.31 | 0.17 |
| 4.85 | 0.12 | 2.57 | 0.07 | 1.90 | 2.75 | 0.05 |
| 4.95 | 0.02 | 1.84 | 0.01 | 1.38 | 1.78 | 0 |
| 5.05 | 0.02 | 1.54 | 0.05 | 1.13 | 1.42 | 0 |
| 5.15 | 0.14 | 1.64 | 0.20 | 1.23 | 1.70 | 0.05 |
| 5.25 | 0.40 | 1.60 | 0.76 | 1.35 | 1.79 | 0.29 |
| 5.35 | 0.93 | 1.18 | 1.86 | 1.29 | 1.25 | 0.83 |
| 5.45 | 1.35 | 0.65 | 2.81 | 1.13 | 0.62 | 1.55 |
| 5.55 | 1.41 | 0.27 | 3.01 | 0.90 | 0.20 | 1.66 |
| 5.65 | 1.07 | 0.09 | 2.08 | 0.56 | 0.05 | 1.13 |
| 5.75 | 0.48 | 0.07 | 1.05 | 0.30 | 0.05 | 0.44 |
| 5.85 | 0.23 | 0.21 | 0.34 | 0.22 | 0.18 | 0.15 |
| 5.95 | 0.07 | 0.50 | 0.09 | 0.40 | 0.52 | 0.02 |

At 2025 K:

| r (Å) | Co–Co | Co–Re | Co–Au | Re–Re | Re–Au | Au–Au |
| --- | --- | --- | --- | --- | --- | --- |
| 2.15 | 0 | 0.01 | 0 | 0 | 0 | 0 |
| 2.25 | 0 | 0.10 | 0 | 0.01 | 0 | 0 |
| 2.35 | 0 | 0.59 | 0 | 0.17 | 0.03 | 0 |
| 2.45 | 0 | 1.95 | 0 | 0.90 | 0.32 | 0 |
| 2.55 | 0 | 3.84 | 0 | 2.28 | 1.76 | 0 |
| 2.65 | 0 | 5.38 | 0 | 3.70 | 4.47 | 0 |
| 2.75 | 0 | 5.33 | 0 | 3.85 | 6.33 | 0 |
| 2.85 | 0 | 3.98 | 0 | 2.87 | 5.53 | 0 |
| 2.95 | 0 | 2.37 | 0 | 1.64 | 3.41 | 0 |
| 3.05 | 0 | 1.17 | 0 | 0.81 | 1.52 | 0 |
| 3.15 | 0.01 | 0.45 | 0.01 | 0.32 | 0.54 | 0 |
| 3.25 | 0.03 | 0.16 | 0.03 | 0.11 | 0.16 | 0 |
| 3.35 | 0.13 | 0.04 | 0.10 | 0.06 | 0.04 | 0.09 |
| 3.45 | 0.45 | 0.01 | 0.31 | 0.10 | 0.01 | 0.35 |
| 3.55 | 1.00 | 0 | 0.86 | 0.27 | 0 | 0.85 |
| 3.65 | 1.74 | 0 | 1.68 | 0.58 | 0 | 2.09 |
| 3.75 | 2.97 | 0 | 2.75 | 0.98 | 0 | 3.04 |
| 3.85 | 3.48 | 0 | 3.72 | 1.26 | 0 | 3.74 |
| 3.95 | 3.35 | 0 | 3.41 | 1.22 | 0 | 3.74 |
| 4.05 | 2.76 | 0 | 2.78 | 0.95 | 0 | 2.73 |
| 4.15 | 2.11 | 0.02 | 2.11 | 0.63 | 0.01 | 1.68 |
| 4.25 | 1.38 | 0.08 | 1.42 | 0.46 | 0.04 | 1.15 |
| 4.35 | 1.11 | 0.28 | 1.13 | 0.48 | 0.16 | 1.02 |
| 4.45 | 0.95 | 0.73 | 1.01 | 0.70 | 0.51 | 1.00 |
| 4.55 | 0.80 | 1.43 | 0.86 | 1.07 | 1.26 | 0.86 |
| 4.65 | 0.54 | 2.13 | 0.61 | 1.52 | 2.19 | 0.62 |
| 4.75 | 0.37 | 2.53 | 0.32 | 1.77 | 2.76 | 0.34 |
| 4.85 | 0.17 | 2.43 | 0.16 | 1.76 | 2.61 | 0.17 |
| 4.95 | 0.09 | 2.05 | 0.08 | 1.50 | 2.09 | 0.05 |
| 5.05 | 0.13 | 1.76 | 0.11 | 1.29 | 1.70 | 0.02 |
| 5.15 | 0.21 | 1.64 | 0.36 | 1.24 | 1.61 | 0.12 |
| 5.25 | 0.46 | 1.45 | 0.91 | 1.27 | 1.58 | 0.37 |
| 5.35 | 0.82 | 1.19 | 1.59 | 1.27 | 1.30 | 0.78 |
| 5.45 | 1.07 | 0.83 | 2.36 | 1.15 | 0.82 | 1.23 |
| 5.55 | 1.19 | 0.46 | 2.48 | 0.91 | 0.42 | 1.47 |
| 5.65 | 0.98 | 0.24 | 2.07 | 0.67 | 0.18 | 1.06 |
| 5.75 | 0.67 | 0.18 | 1.35 | 0.43 | 0.14 | 0.69 |
| 5.85 | 0.35 | 0.28 | 0.74 | 0.35 | 0.26 | 0.28 |
| 5.95 | 0.19 | 0.49 | 0.26 | 0.42 | 0.50 | 0.10 |

At 2600 K:

| r (Å) | Co–Co | Co–Re | Co–Au | Re–Re | Re–Au | Au–Au |
| --- | --- | --- | --- | --- | --- | --- |
| 2.05 | 0 | 0.01 | 0 | 0 | 0 | 0 |
| 2.15 | 0 | 0.04 | 0 | 0 | 0 | 0 |
| 2.25 | 0 | 0.28 | 0 | 0.06 | 0 | 0 |
| 2.35 | 0 | 1.00 | 0 | 0.35 | 0.08 | 0 |
| 2.45 | 0 | 2.28 | 0 | 1.15 | 0.60 | 0 |
| 2.55 | 0 | 3.70 | 0 | 2.30 | 2.12 | 0 |
| 2.65 | 0 | 4.70 | 0 | 3.17 | 4.15 | 0 |
| 2.75 | 0.01 | 4.52 | 0 | 3.24 | 5.26 | 0 |
| 2.85 | 0 | 3.61 | 0.01 | 2.64 | 4.79 | 0 |
| 2.95 | 0.02 | 2.57 | 0 | 1.83 | 3.46 | 0 |
| 3.05 | 0.01 | 1.47 | 0.01 | 1.06 | 2.03 | 0.01 |
| 3.15 | 0.04 | 0.78 | 0.03 | 0.58 | 0.99 | 0.02 |
| 3.25 | 0.10 | 0.37 | 0.09 | 0.29 | 0.47 | 0.09 |
| 3.35 | 0.25 | 0.17 | 0.25 | 0.19 | 0.17 | 0.22 |
| 3.45 | 0.54 | 0.07 | 0.55 | 0.20 | 0.06 | 0.51 |
| 3.55 | 1.17 | 0.03 | 1.01 | 0.34 | 0.02 | 1.07 |
| 3.65 | 1.72 | 0.01 | 1.64 | 0.57 | 0.01 | 1.94 |
| 3.75 | 2.50 | 0 | 2.36 | 0.83 | 0 | 2.50 |
| 3.85 | 2.97 | 0 | 2.97 | 1.01 | 0 | 3.19 |
| 3.95 | 2.90 | 0.01 | 3.00 | 1.07 | 0 | 3.42 |
| 4.05 | 2.71 | 0.02 | 2.86 | 0.92 | 0.01 | 2.57 |
| 4.15 | 2.22 | 0.06 | 2.25 | 0.76 | 0.03 | 2.09 |
| 4.25 | 1.69 | 0.17 | 1.69 | 0.63 | 0.10 | 1.44 |
| 4.35 | 1.40 | 0.39 | 1.33 | 0.63 | 0.29 | 1.20 |
| 4.45 | 1.05 | 0.77 | 1.04 | 0.78 | 0.66 | 0.99 |
| 4.55 | 0.74 | 1.31 | 0.79 | 1.04 | 1.21 | 0.86 |
| 4.65 | 0.57 | 1.83 | 0.64 | 1.34 | 1.84 | 0.71 |
| 4.75 | 0.41 | 2.17 | 0.47 | 1.56 | 2.23 | 0.40 |
| 4.85 | 0.33 | 2.23 | 0.30 | 1.59 | 2.33 | 0.28 |
| 4.95 | 0.24 | 2.09 | 0.21 | 1.52 | 2.16 | 0.10 |
| 5.05 | 0.22 | 1.90 | 0.28 | 1.39 | 1.93 | 0.12 |
| 5.15 | 0.30 | 1.65 | 0.53 | 1.32 | 1.68 | 0.19 |
| 5.25 | 0.47 | 1.44 | 0.91 | 1.26 | 1.50 | 0.40 |
| 5.35 | 0.74 | 1.18 | 1.44 | 1.20 | 1.28 | 0.72 |
| 5.45 | 0.88 | 0.90 | 1.93 | 1.11 | 0.92 | 1.02 |
| 5.55 | 0.90 | 0.64 | 2.03 | 0.97 | 0.63 | 1.11 |
| 5.65 | 0.88 | 0.45 | 1.85 | 0.75 | 0.40 | 1.09 |
| 5.75 | 0.66 | 0.33 | 1.41 | 0.58 | 0.31 | 0.80 |
| 5.85 | 0.50 | 0.37 | 1.03 | 0.48 | 0.34 | 0.41 |
| 5.95 | 0.36 | 0.50 | 0.55 | 0.48 | 0.50 | 0.26 |

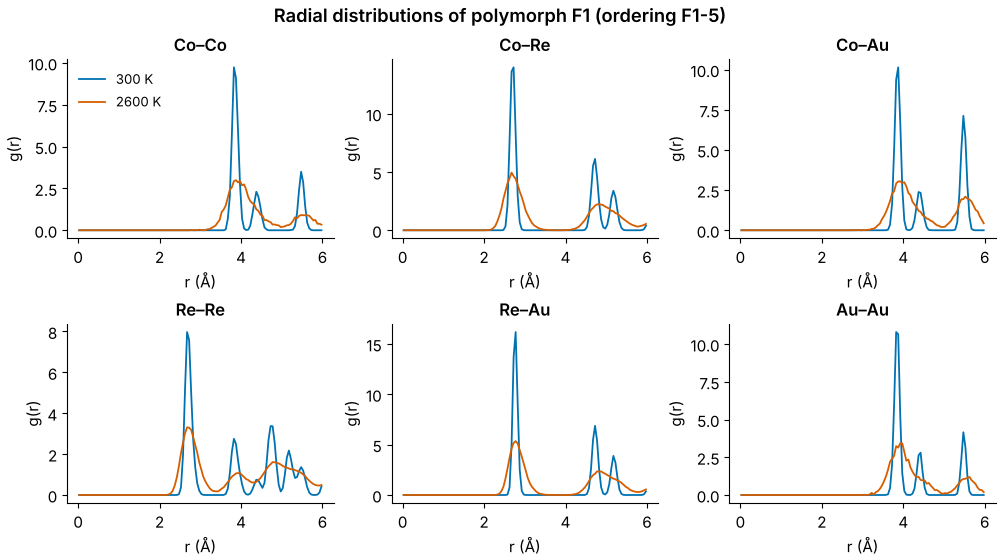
The radial distribution of each pair of elements in polymorph F1 (ordering F1-5), at 300 and 2600 K.

The number of neighbours is the integral of 4πr²ρ g(r) out to the minimum after the first peak, on the finer steps. A peak under 0.8 doesn't count, and a pair is left out unless g(r), smoothed, then falls to under 1 and under 0.6 of the peak within the range gathered.

| T (K) | Pair | Peak (Å) | Height | Minimum (Å) | Of the second round the first | Of the first round the second |
| --- | --- | --- | --- | --- | --- | --- |
| 300 | Co–Co | 3.83 | 9.7 | 4.15 | 3.00 | 3.00 |
| 875 | Co–Co | 3.88 | 5.5 | 5.00 | 4.00 | 4.00 |
| 1450 | Co–Co | 3.88 | 4.1 | 5.05 | 4.00 | 4.00 |
| 2025 | Co–Co | 3.93 | 3.6 | 5.00 | 4.00 | 4.00 |
| 2600 | Co–Co | 3.88 | 3.0 | 5.05 | 4.02 | 4.02 |
| 300 | Co–Re | 2.73 | 14.0 | 3.15 | 12.00 | 2.00 |
| 875 | Co–Re | 2.68 | 8.7 | 3.35 | 12.00 | 2.00 |
| 1450 | Co–Re | 2.73 | 6.7 | 3.70 | 12.00 | 2.00 |
| 2025 | Co–Re | 2.68 | 5.6 | 3.85 | 12.00 | 2.00 |
| 2600 | Co–Re | 2.68 | 4.9 | 3.85 | 12.00 | 2.00 |
| 300 | Co–Au | 3.88 | 10.1 | 4.15 | 3.00 | 3.00 |
| 875 | Co–Au | 3.88 | 5.9 | 4.25 | 3.09 | 3.09 |
| 1450 | Co–Au | 3.88 | 4.5 | 5.00 | 4.00 | 4.00 |
| 2025 | Co–Au | 3.88 | 3.9 | 5.00 | 4.00 | 4.00 |
| 2600 | Co–Au | 3.93 | 3.0 | 5.00 | 3.99 | 3.99 |
| 300 | Re–Re | 2.68 | 8.0 | 3.30 | 8.00 | 8.00 |
| 875 | Re–Re | 2.73 | 5.7 | 3.35 | 8.00 | 8.00 |
| 1450 | Re–Re | 2.73 | 4.7 | 3.35 | 8.00 | 8.00 |
| 2025 | Re–Re | 2.73 | 4.0 | 3.40 | 8.02 | 8.02 |
| 2600 | Re–Re | 2.68 | 3.3 | 3.40 | 8.04 | 8.04 |
| 300 | Re–Au | 2.78 | 16.2 | 3.20 | 2.00 | 12.00 |
| 875 | Re–Au | 2.78 | 10.0 | 3.45 | 2.00 | 12.00 |
| 1450 | Re–Au | 2.78 | 7.7 | 3.60 | 2.00 | 12.00 |
| 2025 | Re–Au | 2.78 | 6.6 | 3.80 | 2.00 | 12.00 |
| 2600 | Re–Au | 2.78 | 5.4 | 3.90 | 2.00 | 12.00 |
| 300 | Au–Au | 3.83 | 10.8 | 4.15 | 3.00 | 3.00 |
| 875 | Au–Au | 3.88 | 6.5 | 4.20 | 3.02 | 3.02 |
| 1450 | Au–Au | 3.88 | 5.0 | 5.05 | 4.00 | 4.00 |
| 2025 | Au–Au | 3.88 | 3.9 | 5.05 | 4.00 | 4.00 |
| 2600 | Au–Au | 3.93 | 3.4 | 5.05 | 3.99 | 3.99 |

#### Vibrational spectra

Each element's spectrum is the power of the Fourier transform of its velocities, in overlapping windows of 4 ps, with the frequencies corrected for the time step. For comparison the 1536 harmonic modes of the same box were found at 0 K by finite displacements, up to 7.8 THz, and none is imaginary beyond 0.3i THz. The difference between the two is from expansion and anharmonic motion.

The spectrum of Co in 1/THz, smoothed by a Gaussian of σ = 0.15 THz, up to 8.9 THz and without the empty rows:

| THz | Harmonic | 300 K | 875 K | 1450 K | 2025 K | 2600 K |
| --- | --- | --- | --- | --- | --- | --- |
| 0.12 | 0.001 | 0.000 | 0.000 | 0.000 | 0.000 | 0.000 |
| 0.62 | 0.000 | 0.000 | 0.000 | 0.000 | 0.000 | 0.001 |
| 0.88 | 0.000 | 0.000 | 0.000 | 0.000 | 0.001 | 0.003 |
| 1.12 | 0.000 | 0.001 | 0.001 | 0.002 | 0.004 | 0.008 |
| 1.38 | 0.002 | 0.004 | 0.004 | 0.005 | 0.008 | 0.010 |
| 1.62 | 0.008 | 0.008 | 0.007 | 0.007 | 0.008 | 0.010 |
| 1.88 | 0.007 | 0.007 | 0.006 | 0.006 | 0.007 | 0.013 |
| 2.12 | 0.003 | 0.005 | 0.006 | 0.008 | 0.011 | 0.018 |
| 2.38 | 0.005 | 0.007 | 0.010 | 0.012 | 0.016 | 0.024 |
| 2.62 | 0.009 | 0.011 | 0.014 | 0.017 | 0.021 | 0.030 |
| 2.88 | 0.013 | 0.013 | 0.017 | 0.021 | 0.026 | 0.038 |
| 3.12 | 0.015 | 0.015 | 0.020 | 0.026 | 0.034 | 0.047 |
| 3.38 | 0.020 | 0.021 | 0.026 | 0.034 | 0.043 | 0.056 |
| 3.62 | 0.028 | 0.027 | 0.033 | 0.042 | 0.049 | 0.068 |
| 3.88 | 0.037 | 0.035 | 0.039 | 0.047 | 0.057 | 0.079 |
| 4.12 | 0.041 | 0.039 | 0.045 | 0.056 | 0.070 | 0.085 |
| 4.38 | 0.046 | 0.043 | 0.054 | 0.069 | 0.079 | 0.087 |
| 4.62 | 0.052 | 0.053 | 0.060 | 0.075 | 0.081 | 0.087 |
| 4.88 | 0.060 | 0.064 | 0.067 | 0.074 | 0.075 | 0.086 |
| 5.12 | 0.070 | 0.075 | 0.071 | 0.069 | 0.070 | 0.093 |
| 5.38 | 0.078 | 0.082 | 0.066 | 0.062 | 0.076 | 0.122 |
| 5.62 | 0.076 | 0.077 | 0.060 | 0.068 | 0.108 | 0.184 |
| 5.88 | 0.080 | 0.088 | 0.093 | 0.125 | 0.192 | 0.298 |
| 6.12 | 0.184 | 0.187 | 0.218 | 0.276 | 0.368 | 0.441 |
| 6.38 | 0.400 | 0.338 | 0.393 | 0.464 | 0.555 | 0.519 |
| 6.62 | 0.351 | 0.375 | 0.503 | 0.580 | 0.618 | 0.476 |
| 6.88 | 0.262 | 0.404 | 0.597 | 0.619 | 0.535 | 0.345 |
| 7.12 | 0.549 | 0.549 | 0.649 | 0.552 | 0.346 | 0.207 |
| 7.38 | 0.675 | 0.690 | 0.508 | 0.326 | 0.166 | 0.121 |
| 7.62 | 0.683 | 0.529 | 0.236 | 0.118 | 0.077 | 0.079 |
| 7.88 | 0.231 | 0.184 | 0.062 | 0.046 | 0.045 | 0.054 |
| 8.12 | 0.011 | 0.025 | 0.021 | 0.026 | 0.031 | 0.040 |
| 8.38 | 0.000 | 0.006 | 0.013 | 0.019 | 0.025 | 0.033 |
| 8.62 | 0.000 | 0.004 | 0.011 | 0.015 | 0.021 | 0.029 |
| 8.88 | 0.000 | 0.003 | 0.009 | 0.013 | 0.020 | 0.026 |

The spectrum of Re in 1/THz, smoothed by a Gaussian of σ = 0.15 THz, up to 8.9 THz and without the empty rows:

| THz | Harmonic | 300 K | 875 K | 1450 K | 2025 K | 2600 K |
| --- | --- | --- | --- | --- | --- | --- |
| 0.12 | 0.004 | 0.000 | 0.000 | 0.000 | 0.000 | 0.000 |
| 0.38 | 0.000 | 0.000 | 0.000 | 0.000 | 0.000 | 0.001 |
| 0.62 | 0.000 | 0.000 | 0.000 | 0.001 | 0.001 | 0.003 |
| 0.88 | 0.000 | 0.000 | 0.001 | 0.002 | 0.004 | 0.011 |
| 1.12 | 0.000 | 0.003 | 0.005 | 0.008 | 0.017 | 0.029 |
| 1.38 | 0.007 | 0.014 | 0.018 | 0.020 | 0.033 | 0.040 |
| 1.62 | 0.029 | 0.029 | 0.028 | 0.025 | 0.033 | 0.045 |
| 1.88 | 0.028 | 0.027 | 0.025 | 0.024 | 0.033 | 0.066 |
| 2.12 | 0.012 | 0.023 | 0.029 | 0.040 | 0.059 | 0.103 |
| 2.38 | 0.029 | 0.046 | 0.057 | 0.070 | 0.096 | 0.147 |
| 2.62 | 0.063 | 0.073 | 0.092 | 0.100 | 0.133 | 0.194 |
| 2.88 | 0.092 | 0.088 | 0.120 | 0.134 | 0.179 | 0.236 |
| 3.12 | 0.109 | 0.114 | 0.145 | 0.182 | 0.240 | 0.273 |
| 3.38 | 0.149 | 0.155 | 0.194 | 0.258 | 0.294 | 0.293 |
| 3.62 | 0.202 | 0.214 | 0.268 | 0.316 | 0.310 | 0.302 |
| 3.88 | 0.299 | 0.287 | 0.307 | 0.316 | 0.312 | 0.306 |
| 4.12 | 0.317 | 0.313 | 0.309 | 0.316 | 0.320 | 0.299 |
| 4.38 | 0.303 | 0.305 | 0.310 | 0.333 | 0.314 | 0.278 |
| 4.62 | 0.303 | 0.304 | 0.299 | 0.320 | 0.293 | 0.246 |
| 4.88 | 0.290 | 0.293 | 0.292 | 0.287 | 0.257 | 0.213 |
| 5.12 | 0.286 | 0.297 | 0.294 | 0.260 | 0.219 | 0.185 |
| 5.38 | 0.302 | 0.303 | 0.267 | 0.226 | 0.195 | 0.160 |
| 5.62 | 0.278 | 0.271 | 0.226 | 0.195 | 0.173 | 0.128 |
| 5.88 | 0.242 | 0.225 | 0.202 | 0.172 | 0.132 | 0.094 |
| 6.12 | 0.202 | 0.204 | 0.183 | 0.129 | 0.085 | 0.069 |
| 6.38 | 0.199 | 0.180 | 0.132 | 0.074 | 0.057 | 0.054 |
| 6.62 | 0.147 | 0.112 | 0.067 | 0.044 | 0.044 | 0.043 |
| 6.88 | 0.048 | 0.044 | 0.034 | 0.033 | 0.034 | 0.033 |
| 7.12 | 0.017 | 0.020 | 0.024 | 0.026 | 0.025 | 0.024 |
| 7.38 | 0.016 | 0.019 | 0.018 | 0.018 | 0.017 | 0.019 |
| 7.62 | 0.016 | 0.014 | 0.011 | 0.011 | 0.013 | 0.015 |
| 7.88 | 0.005 | 0.006 | 0.006 | 0.008 | 0.010 | 0.012 |
| 8.12 | 0.000 | 0.002 | 0.004 | 0.007 | 0.009 | 0.010 |
| 8.38 | 0.000 | 0.001 | 0.004 | 0.006 | 0.008 | 0.009 |
| 8.62 | 0.000 | 0.001 | 0.003 | 0.005 | 0.006 | 0.008 |
| 8.88 | 0.000 | 0.001 | 0.003 | 0.005 | 0.006 | 0.007 |

The spectrum of Au in 1/THz, smoothed by a Gaussian of σ = 0.15 THz, up to 8.9 THz and without the empty rows:

| THz | Harmonic | 300 K | 875 K | 1450 K | 2025 K | 2600 K |
| --- | --- | --- | --- | --- | --- | --- |
| 0.12 | 0.004 | 0.000 | 0.000 | 0.000 | 0.000 | 0.000 |
| 0.38 | 0.000 | 0.000 | 0.000 | 0.000 | 0.001 | 0.001 |
| 0.62 | 0.000 | 0.000 | 0.000 | 0.001 | 0.001 | 0.004 |
| 0.88 | 0.000 | 0.000 | 0.001 | 0.002 | 0.005 | 0.012 |
| 1.12 | 0.000 | 0.003 | 0.006 | 0.009 | 0.020 | 0.033 |
| 1.38 | 0.008 | 0.016 | 0.020 | 0.023 | 0.038 | 0.047 |
| 1.62 | 0.033 | 0.032 | 0.033 | 0.029 | 0.038 | 0.053 |
| 1.88 | 0.032 | 0.030 | 0.030 | 0.029 | 0.041 | 0.081 |
| 2.12 | 0.015 | 0.026 | 0.034 | 0.049 | 0.077 | 0.133 |
| 2.38 | 0.034 | 0.050 | 0.073 | 0.094 | 0.137 | 0.198 |
| 2.62 | 0.080 | 0.093 | 0.142 | 0.156 | 0.204 | 0.252 |
| 2.88 | 0.154 | 0.151 | 0.220 | 0.232 | 0.272 | 0.268 |
| 3.12 | 0.229 | 0.233 | 0.278 | 0.291 | 0.303 | 0.265 |
| 3.38 | 0.309 | 0.307 | 0.303 | 0.313 | 0.286 | 0.253 |
| 3.62 | 0.328 | 0.305 | 0.298 | 0.298 | 0.254 | 0.232 |
| 3.88 | 0.295 | 0.265 | 0.269 | 0.262 | 0.233 | 0.208 |
| 4.12 | 0.253 | 0.245 | 0.248 | 0.244 | 0.221 | 0.186 |
| 4.38 | 0.250 | 0.253 | 0.238 | 0.235 | 0.192 | 0.183 |
| 4.62 | 0.269 | 0.255 | 0.201 | 0.193 | 0.171 | 0.208 |
| 4.88 | 0.235 | 0.211 | 0.167 | 0.167 | 0.200 | 0.238 |
| 5.12 | 0.171 | 0.190 | 0.179 | 0.205 | 0.258 | 0.246 |
| 5.38 | 0.183 | 0.226 | 0.229 | 0.268 | 0.281 | 0.228 |
| 5.62 | 0.234 | 0.270 | 0.277 | 0.279 | 0.247 | 0.185 |
| 5.88 | 0.287 | 0.274 | 0.271 | 0.235 | 0.177 | 0.128 |
| 6.12 | 0.244 | 0.244 | 0.220 | 0.157 | 0.103 | 0.081 |
| 6.38 | 0.211 | 0.182 | 0.133 | 0.075 | 0.054 | 0.053 |
| 6.62 | 0.110 | 0.086 | 0.049 | 0.032 | 0.033 | 0.037 |
| 6.88 | 0.020 | 0.022 | 0.016 | 0.019 | 0.024 | 0.029 |
| 7.12 | 0.002 | 0.005 | 0.009 | 0.014 | 0.019 | 0.023 |
| 7.38 | 0.001 | 0.003 | 0.007 | 0.012 | 0.016 | 0.019 |
| 7.62 | 0.001 | 0.003 | 0.006 | 0.010 | 0.013 | 0.016 |
| 7.88 | 0.000 | 0.002 | 0.005 | 0.008 | 0.011 | 0.014 |
| 8.12 | 0.000 | 0.001 | 0.004 | 0.008 | 0.010 | 0.012 |
| 8.38 | 0.000 | 0.001 | 0.004 | 0.007 | 0.008 | 0.010 |
| 8.62 | 0.000 | 0.001 | 0.003 | 0.006 | 0.007 | 0.009 |
| 8.88 | 0.000 | 0.001 | 0.003 | 0.005 | 0.006 | 0.008 |

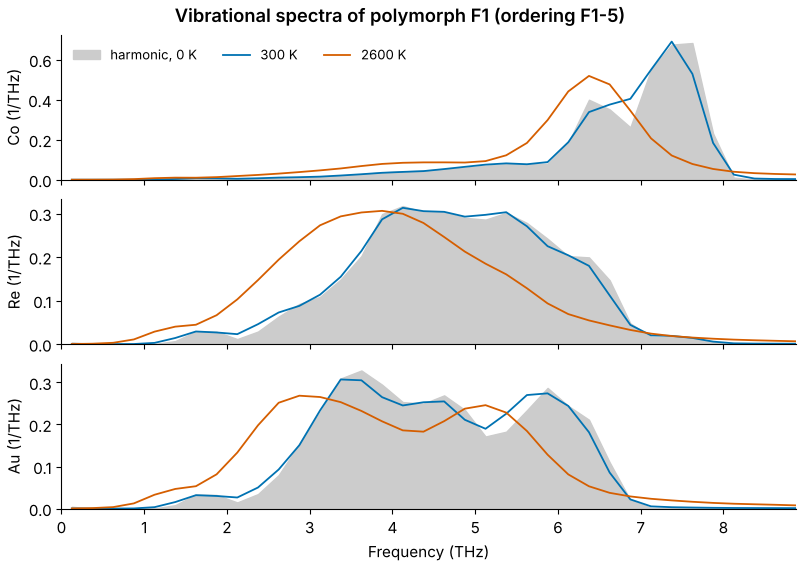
Each element's vibrational spectrum in polymorph F1 (ordering F1-5), from its velocities at 300 and 2600 K, over the harmonic spectrum of the same box at 0 K (grey). Each curve has an area of 1.

Each element's mean frequency is the first moment of its spectrum before smoothing, from 0.2 THz to a quarter above the highest harmonic mode. Broad tails count in it, so it can rise while the peaks fall. The table has it in THz, with the error from the scatter between parts of the run, and its change from the harmonic one.

| Element | Harmonic | 300 K | 875 K | 1450 K | 2025 K | 2600 K |
| --- | --- | --- | --- | --- | --- | --- |
| Co | 6.72 | 6.69 ± 0.01 (−0.4%) | 6.55 ± 0.01 (−2.5%) | 6.40 ± 0.01 (−4.7%) | 6.23 ± 0.01 (−7.2%) | 6.02 ± 0.01 (−10.4%) |
| Re | 4.78 | 4.74 ± 0.01 (−0.9%) | 4.59 ± 0.03 (−4.0%) | 4.44 ± 0.01 (−7.1%) | 4.27 ± 0.01 (−10.7%) | 4.06 ± 0.01 (−15.0%) |
| Au | 4.53 | 4.53 ± 0.01 (−0.1%) | 4.40 ± 0.03 (−2.8%) | 4.33 ± 0.01 (−4.4%) | 4.21 ± 0.01 (−7.0%) | 4.07 ± 0.03 (−10.2%) |

### Ordering F1-1

#### The box

Relaxed again in the learned potential, the cell has 16 atoms, with a = 4.384, b = 5.471 and c = 9.504 Å, α = 90.0°, β = 90.0° and γ = 90.0°. Its volume is 14.250 Å³ per atom, 0.5% more than in r²SCAN+rVV10. This is the smallest cell with its shortest edges, and all directions below refer to it.

| Atom | Element | x | y | z |
| --- | --- | --- | --- | --- |
| 1 | Co | 0.5000 | 0.5000 | 0.5828 |
| 2 | Co | 0.0000 | 0.0000 | 0.4172 |
| 3 | Re | 0.5000 | 0.5000 | 0.0939 |
| 4 | Re | 0.0000 | 0.2546 | 0.1769 |
| 5 | Re | 0.0000 | 0.7454 | 0.1769 |
| 6 | Re | 0.5000 | 0.7546 | 0.8231 |
| 7 | Re | 0.5000 | 0.2454 | 0.8231 |
| 8 | Re | 0.0000 | 0.0000 | 0.9061 |
| 9 | Re | 0.5000 | 0.0000 | 0.5821 |
| 10 | Re | 0.0000 | 0.7548 | 0.6608 |
| 11 | Re | 0.0000 | 0.2452 | 0.6608 |
| 12 | Re | 0.5000 | 0.2548 | 0.3392 |
| 13 | Re | 0.5000 | 0.7452 | 0.3392 |
| 14 | Re | 0.0000 | 0.5000 | 0.4179 |
| 15 | Au | 0.5000 | 0.0000 | 0.0817 |
| 16 | Au | 0.0000 | 0.5000 | 0.9183 |

It was repeated 3×3×2 times, which gives 288 atoms and a box 13.2 Å wide at its narrowest. The time step was 3 fs, set by the lightest atom.

#### Heating until it flows

Three independent runs began at 100 K and were heated at 20 K/ps at zero pressure, with the cell free to change size and shape. The first run's table has every element. Each row is a mean over 2 ps. An element's order is the projection of its 20 strongest Bragg amplitudes on those of the crystal at rest, Re Σ F(hkl) F₀(hkl)* / Σ |F₀(hkl)|². Vibration lowers it gently, and melting takes it to 0. Its move is the mean squared shift, in Å², of its atoms' mean positions since two rows before. The order counts as lost from where its mean over the atoms stays under 0.25, which sliding layers or turning groups can bring about too. The box flows from where every element's move stays over 1.5 Å².

| T (K) | Enthalpy (meV/atom) | V (Å³/atom) | Co order | Re order | Au order | Mean order | Co move | Re move | Au move |
| --- | --- | --- | --- | --- | --- | --- | --- | --- | --- |
| 120 | 0.0 | 14.277 | 1.00 | 1.00 | 1.00 | 1.00 | 0.00 | 0.00 | 0.00 |
| 160 | 9.4 | 14.287 | 1.00 | 0.99 | 1.00 | 0.99 | 0.00 | 0.00 | 0.00 |
| 199 | 20.1 | 14.292 | 1.00 | 0.99 | 1.00 | 0.99 | 0.00 | 0.00 | 0.00 |
| 239 | 31.1 | 14.314 | 0.99 | 0.99 | 1.00 | 0.99 | 0.00 | 0.00 | 0.00 |
| 279 | 39.9 | 14.309 | 0.99 | 0.99 | 1.00 | 0.99 | 0.00 | 0.00 | 0.00 |
| 319 | 47.8 | 14.327 | 0.99 | 0.99 | 0.99 | 0.99 | 0.00 | 0.00 | 0.00 |
| 358 | 62.3 | 14.342 | 0.99 | 0.99 | 0.99 | 0.99 | 0.00 | 0.00 | 0.00 |
| 398 | 73.5 | 14.356 | 0.99 | 0.98 | 0.99 | 0.99 | 0.00 | 0.00 | 0.00 |
| 438 | 82.8 | 14.358 | 0.99 | 0.98 | 0.99 | 0.98 | 0.00 | 0.00 | 0.00 |
| 478 | 93.0 | 14.381 | 0.99 | 0.98 | 0.99 | 0.98 | 0.00 | 0.00 | 0.00 |
| 518 | 98.0 | 14.372 | 0.99 | 0.98 | 0.99 | 0.98 | 0.00 | 0.00 | 0.00 |
| 557 | 113.3 | 14.397 | 0.99 | 0.98 | 0.99 | 0.98 | 0.00 | 0.00 | 0.00 |
| 597 | 122.0 | 14.408 | 0.99 | 0.98 | 0.99 | 0.98 | 0.00 | 0.00 | 0.00 |
| 637 | 128.1 | 14.400 | 0.99 | 0.97 | 0.99 | 0.98 | 0.00 | 0.00 | 0.00 |
| 677 | 145.3 | 14.436 | 0.98 | 0.97 | 0.99 | 0.98 | 0.00 | 0.00 | 0.00 |
| 716 | 159.6 | 14.459 | 0.98 | 0.97 | 0.99 | 0.97 | 0.00 | 0.00 | 0.00 |
| 756 | 163.1 | 14.443 | 0.98 | 0.97 | 0.99 | 0.97 | 0.00 | 0.00 | 0.00 |
| 796 | 177.8 | 14.462 | 0.98 | 0.97 | 0.99 | 0.97 | 0.00 | 0.00 | 0.00 |
| 836 | 181.8 | 14.470 | 0.98 | 0.97 | 0.99 | 0.97 | 0.00 | 0.00 | 0.00 |
| 876 | 199.3 | 14.485 | 0.98 | 0.96 | 0.99 | 0.97 | 0.00 | 0.00 | 0.00 |
| 915 | 221.1 | 14.524 | 0.98 | 0.96 | 0.98 | 0.97 | 0.00 | 0.00 | 0.00 |
| 955 | 221.7 | 14.494 | 0.98 | 0.96 | 0.98 | 0.96 | 0.00 | 0.00 | 0.00 |
| 995 | 237.1 | 14.523 | 0.98 | 0.96 | 0.98 | 0.96 | 0.00 | 0.00 | 0.00 |
| 1035 | 238.7 | 14.531 | 0.97 | 0.96 | 0.98 | 0.96 | 0.00 | 0.00 | 0.00 |
| 1074 | 262.8 | 14.547 | 0.98 | 0.95 | 0.98 | 0.96 | 0.00 | 0.00 | 0.00 |
| 1114 | 264.2 | 14.560 | 0.98 | 0.95 | 0.98 | 0.96 | 0.00 | 0.00 | 0.00 |
| 1154 | 277.6 | 14.570 | 0.97 | 0.95 | 0.98 | 0.96 | 0.00 | 0.00 | 0.00 |
| 1194 | 286.2 | 14.569 | 0.97 | 0.95 | 0.98 | 0.96 | 0.00 | 0.00 | 0.00 |
| 1234 | 311.2 | 14.608 | 0.97 | 0.94 | 0.98 | 0.95 | 0.00 | 0.00 | 0.00 |
| 1273 | 319.7 | 14.609 | 0.97 | 0.94 | 0.98 | 0.95 | 0.00 | 0.00 | 0.00 |
| 1313 | 324.9 | 14.639 | 0.97 | 0.94 | 0.97 | 0.95 | 0.00 | 0.00 | 0.00 |
| 1353 | 330.6 | 14.629 | 0.97 | 0.94 | 0.98 | 0.95 | 0.00 | 0.00 | 0.00 |
| 1393 | 353.1 | 14.625 | 0.97 | 0.94 | 0.97 | 0.95 | 0.00 | 0.00 | 0.00 |
| 1433 | 353.5 | 14.640 | 0.96 | 0.93 | 0.97 | 0.94 | 0.00 | 0.00 | 0.00 |
| 1472 | 351.4 | 14.645 | 0.97 | 0.93 | 0.97 | 0.94 | 0.00 | 0.00 | 0.00 |
| 1512 | 379.9 | 14.697 | 0.97 | 0.93 | 0.97 | 0.94 | 0.00 | 0.00 | 0.00 |
| 1552 | 389.6 | 14.675 | 0.96 | 0.93 | 0.97 | 0.94 | 0.00 | 0.00 | 0.00 |
| 1592 | 392.3 | 14.679 | 0.96 | 0.93 | 0.97 | 0.94 | 0.00 | 0.00 | 0.00 |
| 1631 | 412.9 | 14.710 | 0.96 | 0.93 | 0.97 | 0.94 | 0.00 | 0.00 | 0.00 |
| 1671 | 415.2 | 14.736 | 0.96 | 0.92 | 0.97 | 0.93 | 0.00 | 0.00 | 0.00 |
| 1711 | 441.0 | 14.748 | 0.95 | 0.92 | 0.97 | 0.93 | 0.00 | 0.00 | 0.00 |
| 1751 | 439.6 | 14.763 | 0.96 | 0.92 | 0.97 | 0.93 | 0.00 | 0.00 | 0.00 |
| 1791 | 451.4 | 14.746 | 0.96 | 0.92 | 0.97 | 0.93 | 0.00 | 0.00 | 0.00 |
| 1830 | 489.3 | 14.812 | 0.95 | 0.91 | 0.96 | 0.92 | 0.00 | 0.00 | 0.00 |
| 1870 | 484.2 | 14.801 | 0.95 | 0.92 | 0.96 | 0.93 | 0.00 | 0.00 | 0.00 |
| 1910 | 498.8 | 14.852 | 0.95 | 0.91 | 0.96 | 0.92 | 0.00 | 0.00 | 0.00 |
| 1950 | 502.3 | 14.855 | 0.95 | 0.91 | 0.96 | 0.92 | 0.00 | 0.00 | 0.00 |
| 1989 | 506.1 | 14.843 | 0.95 | 0.91 | 0.96 | 0.92 | 0.00 | 0.00 | 0.00 |
| 2029 | 526.4 | 14.837 | 0.95 | 0.90 | 0.96 | 0.91 | 0.00 | 0.00 | 0.00 |
| 2069 | 536.1 | 14.856 | 0.94 | 0.90 | 0.96 | 0.91 | 0.00 | 0.00 | 0.00 |
| 2109 | 581.8 | 14.931 | 0.94 | 0.89 | 0.95 | 0.90 | 0.00 | 0.00 | 0.00 |
| 2149 | 582.5 | 14.943 | 0.94 | 0.89 | 0.95 | 0.90 | 0.00 | 0.00 | 0.00 |
| 2188 | 582.9 | 14.923 | 0.94 | 0.89 | 0.95 | 0.91 | 0.00 | 0.00 | 0.00 |
| 2228 | 583.0 | 14.946 | 0.94 | 0.89 | 0.95 | 0.91 | 0.00 | 0.00 | 0.00 |
| 2268 | 602.5 | 14.926 | 0.94 | 0.88 | 0.95 | 0.90 | 0.00 | 0.00 | 0.00 |
| 2308 | 620.8 | 14.975 | 0.94 | 0.89 | 0.95 | 0.90 | 0.00 | 0.00 | 0.00 |
| 2347 | 638.3 | 15.014 | 0.94 | 0.88 | 0.95 | 0.90 | 0.00 | 0.00 | 0.00 |
| 2387 | 610.9 | 14.976 | 0.93 | 0.89 | 0.95 | 0.90 | 0.00 | 0.00 | 0.00 |
| 2427 | 636.3 | 15.052 | 0.93 | 0.87 | 0.95 | 0.89 | 0.00 | 0.00 | 0.00 |
| 2467 | 662.9 | 15.039 | 0.94 | 0.87 | 0.94 | 0.88 | 0.00 | 0.00 | 0.00 |
| 2507 | 719.1 | 15.139 | 0.92 | 0.85 | 0.94 | 0.87 | 0.00 | 0.00 | 0.00 |
| 2546 | 734.4 | 15.142 | 0.92 | 0.84 | 0.94 | 0.86 | 0.00 | 0.00 | 0.00 |
| 2586 | 740.4 | 15.154 | 0.92 | 0.85 | 0.93 | 0.87 | 0.00 | 0.00 | 0.00 |
| 2626 | 720.3 | 15.138 | 0.93 | 0.86 | 0.93 | 0.88 | 0.00 | 0.00 | 0.00 |
| 2666 | 760.4 | 15.232 | 0.92 | 0.83 | 0.92 | 0.85 | 0.00 | 0.00 | 0.01 |
| 2705 | 745.6 | 15.137 | 0.91 | 0.85 | 0.94 | 0.87 | 0.00 | 0.00 | 0.00 |
| 2745 | 749.8 | 15.162 | 0.92 | 0.85 | 0.94 | 0.87 | 0.00 | 0.00 | 0.00 |
| 2785 | 786.6 | 15.222 | 0.92 | 0.84 | 0.93 | 0.86 | 0.00 | 0.00 | 0.00 |
| 2825 | 820.1 | 15.289 | 0.91 | 0.83 | 0.93 | 0.85 | 0.00 | 0.00 | 0.00 |
| 2865 | 782.6 | 15.226 | 0.91 | 0.84 | 0.93 | 0.86 | 0.00 | 0.00 | 0.00 |
| 2904 | 842.6 | 15.281 | 0.91 | 0.80 | 0.92 | 0.83 | 0.00 | 0.00 | 0.00 |
| 2944 | 810.8 | 15.254 | 0.91 | 0.82 | 0.91 | 0.84 | 0.00 | 0.00 | 0.00 |
| 2984 | 852.0 | 15.260 | 0.91 | 0.81 | 0.92 | 0.84 | 0.00 | 0.00 | 0.01 |
| 3024 | 833.3 | 15.256 | 0.91 | 0.82 | 0.92 | 0.84 | 0.00 | 0.00 | 0.00 |
| 3064 | 876.3 | 15.349 | 0.90 | 0.81 | 0.91 | 0.83 | 0.01 | 0.01 | 0.01 |
| 3103 | 849.6 | 15.316 | 0.91 | 0.81 | 0.91 | 0.84 | 0.00 | 0.00 | 0.01 |
| 3143 | 919.0 | 15.445 | 0.90 | 0.79 | 0.90 | 0.81 | 0.01 | 0.01 | 0.01 |
| 3183 | 925.4 | 15.462 | 0.88 | 0.75 | 0.90 | 0.78 | 0.01 | 0.01 | 0.01 |
| 3223 | 935.0 | 15.467 | 0.88 | 0.77 | 0.89 | 0.80 | 0.01 | 0.01 | 0.01 |
| 3262 | 970.9 | 15.545 | 0.88 | 0.75 | 0.90 | 0.78 | 0.01 | 0.01 | 0.01 |
| 3302 | 965.0 | 15.567 | 0.88 | 0.76 | 0.89 | 0.79 | 0.01 | 0.01 | 0.01 |
| 3342 | 956.8 | 15.514 | 0.89 | 0.76 | 0.89 | 0.80 | 0.01 | 0.01 | 0.01 |
| 3382 | 1047.1 | 15.684 | 0.86 | 0.71 | 0.86 | 0.75 | 0.01 | 0.02 | 0.02 |
| 3422 | 1077.9 | 15.699 | 0.82 | 0.65 | 0.83 | 0.70 | 0.02 | 0.02 | 0.02 |
| 3461 | 1030.3 | 15.648 | 0.86 | 0.72 | 0.87 | 0.76 | 0.02 | 0.02 | 0.02 |
| 3501 | 1107.9 | 15.781 | 0.83 | 0.66 | 0.84 | 0.71 | 0.03 | 0.04 | 0.04 |
| 3541 | 1317.6 | 16.413 | 0.44 | 0.24 | 0.47 | 0.29 | 0.96 | 0.90 | 0.88 |
| 3581 | 1373.0 | 16.755 | 0.07 | 0.00 | 0.08 | 0.02 | 7.38 | 5.00 | 5.02 |
| 3620 | 1392.0 | 16.765 | 0.03 | -0.01 | 0.02 | 0.00 | 13.18 | 8.49 | 8.29 |
| 3660 | 1383.0 | 16.719 | 0.00 | 0.02 | 0.00 | 0.01 | 11.15 | 8.02 | 9.50 |
| 3700 | 1372.0 | 16.744 | 0.03 | 0.01 | 0.01 | 0.01 | 14.42 | 8.64 | 10.62 |
| 3740 | 1449.2 | 16.854 | 0.00 | 0.01 | 0.03 | 0.01 | 14.00 | 10.18 | 12.70 |

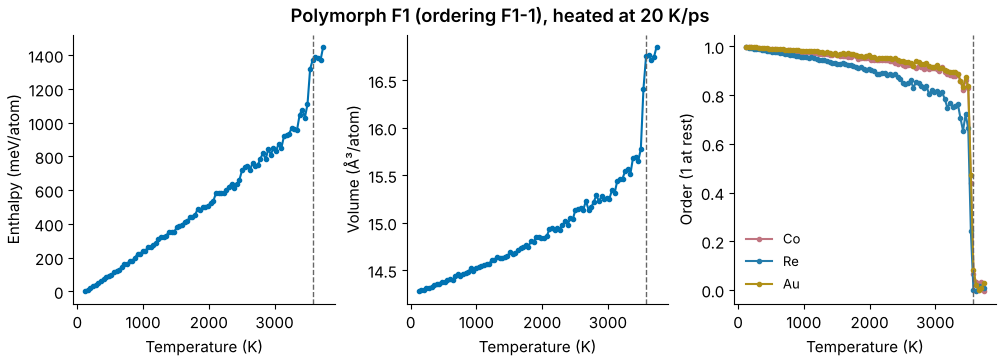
The enthalpy (from the first point), volume and each element's order as polymorph F1 (ordering F1-1) is heated at 20 K/ps in the learned potential. The dashed line, at 3581 K, is where the order's mean over the atoms falls under 0.25 for good.

Heated at 20 K/ps, the crystal lost its order at about 3581 K and flowed from there. A perfect crystal with no surface superheats at this rate, so it would melt below where it flowed.

Another run, with the order's mean over the atoms, and the least move among the elements:

| T (K) | Enthalpy (meV/atom) | V (Å³/atom) | Mean order | Move |
| --- | --- | --- | --- | --- |
| 120 | 0.0 | 14.276 | 1.00 | 0.00 |
| 160 | 10.7 | 14.284 | 0.99 | 0.00 |
| 199 | 20.5 | 14.309 | 0.99 | 0.00 |
| 239 | 33.9 | 14.317 | 0.99 | 0.00 |
| 279 | 42.0 | 14.319 | 0.99 | 0.00 |
| 319 | 52.1 | 14.333 | 0.99 | 0.00 |
| 358 | 61.6 | 14.356 | 0.99 | 0.00 |
| 398 | 72.1 | 14.359 | 0.99 | 0.00 |
| 438 | 84.0 | 14.366 | 0.99 | 0.00 |
| 478 | 95.6 | 14.367 | 0.98 | 0.00 |
| 518 | 102.5 | 14.386 | 0.98 | 0.00 |
| 557 | 111.0 | 14.392 | 0.98 | 0.00 |
| 597 | 125.6 | 14.395 | 0.98 | 0.00 |
| 637 | 140.4 | 14.415 | 0.98 | 0.00 |
| 677 | 144.1 | 14.419 | 0.98 | 0.00 |
| 716 | 157.6 | 14.441 | 0.97 | 0.00 |
| 756 | 164.3 | 14.429 | 0.97 | 0.00 |
| 796 | 174.0 | 14.452 | 0.97 | 0.00 |
| 836 | 190.8 | 14.474 | 0.97 | 0.00 |
| 876 | 201.0 | 14.492 | 0.97 | 0.00 |
| 915 | 206.4 | 14.493 | 0.97 | 0.00 |
| 955 | 217.3 | 14.491 | 0.97 | 0.00 |
| 995 | 239.1 | 14.525 | 0.96 | 0.00 |
| 1035 | 243.2 | 14.515 | 0.96 | 0.00 |
| 1074 | 257.8 | 14.565 | 0.96 | 0.00 |
| 1114 | 271.7 | 14.567 | 0.96 | 0.00 |
| 1154 | 281.4 | 14.549 | 0.96 | 0.00 |
| 1194 | 300.5 | 14.601 | 0.95 | 0.00 |
| 1234 | 313.9 | 14.621 | 0.95 | 0.00 |
| 1273 | 318.3 | 14.613 | 0.95 | 0.00 |
| 1313 | 313.1 | 14.601 | 0.95 | 0.00 |
| 1353 | 328.7 | 14.605 | 0.95 | 0.00 |
| 1393 | 351.4 | 14.646 | 0.94 | 0.00 |
| 1433 | 362.6 | 14.652 | 0.94 | 0.00 |
| 1472 | 366.9 | 14.648 | 0.95 | 0.00 |
| 1512 | 372.8 | 14.662 | 0.94 | 0.00 |
| 1552 | 381.6 | 14.672 | 0.94 | 0.00 |
| 1592 | 399.3 | 14.717 | 0.94 | 0.00 |
| 1631 | 405.3 | 14.727 | 0.94 | 0.00 |
| 1671 | 416.4 | 14.733 | 0.94 | 0.00 |
| 1711 | 427.0 | 14.728 | 0.94 | 0.00 |
| 1751 | 457.6 | 14.767 | 0.93 | 0.00 |
| 1791 | 480.0 | 14.806 | 0.93 | 0.00 |
| 1830 | 485.5 | 14.798 | 0.92 | 0.00 |
| 1870 | 500.2 | 14.846 | 0.92 | 0.00 |
| 1910 | 513.7 | 14.839 | 0.92 | 0.00 |
| 1950 | 527.9 | 14.878 | 0.92 | 0.00 |
| 1989 | 539.8 | 14.878 | 0.92 | 0.00 |
| 2029 | 524.5 | 14.840 | 0.92 | 0.00 |
| 2069 | 548.5 | 14.856 | 0.91 | 0.00 |
| 2109 | 555.1 | 14.899 | 0.91 | 0.00 |
| 2149 | 558.1 | 14.884 | 0.90 | 0.00 |
| 2188 | 588.3 | 14.918 | 0.90 | 0.00 |
| 2228 | 576.0 | 14.888 | 0.90 | 0.00 |
| 2268 | 598.4 | 14.947 | 0.90 | 0.00 |
| 2308 | 598.3 | 14.948 | 0.89 | 0.00 |
| 2347 | 628.7 | 14.985 | 0.89 | 0.00 |
| 2387 | 645.1 | 15.030 | 0.89 | 0.00 |
| 2427 | 660.0 | 15.057 | 0.89 | 0.00 |
| 2467 | 681.6 | 15.068 | 0.89 | 0.00 |
| 2507 | 694.4 | 15.094 | 0.88 | 0.00 |
| 2546 | 696.9 | 15.101 | 0.88 | 0.00 |
| 2586 | 709.4 | 15.132 | 0.88 | 0.00 |
| 2626 | 708.1 | 15.083 | 0.88 | 0.00 |
| 2666 | 756.7 | 15.161 | 0.87 | 0.00 |
| 2705 | 738.9 | 15.134 | 0.87 | 0.00 |
| 2745 | 734.9 | 15.136 | 0.87 | 0.00 |
| 2785 | 776.1 | 15.211 | 0.86 | 0.00 |
| 2825 | 802.4 | 15.231 | 0.86 | 0.00 |
| 2865 | 846.1 | 15.295 | 0.85 | 0.00 |
| 2904 | 831.1 | 15.300 | 0.84 | 0.00 |
| 2944 | 829.3 | 15.275 | 0.84 | 0.00 |
| 2984 | 852.9 | 15.312 | 0.83 | 0.00 |
| 3024 | 862.6 | 15.318 | 0.83 | 0.00 |
| 3064 | 894.3 | 15.406 | 0.83 | 0.00 |
| 3103 | 903.4 | 15.409 | 0.81 | 0.00 |
| 3143 | 947.1 | 15.462 | 0.79 | 0.01 |
| 3183 | 931.2 | 15.449 | 0.80 | 0.01 |
| 3223 | 931.9 | 15.432 | 0.80 | 0.01 |
| 3262 | 993.6 | 15.552 | 0.78 | 0.01 |
| 3302 | 950.9 | 15.512 | 0.80 | 0.01 |
| 3342 | 978.9 | 15.537 | 0.80 | 0.01 |
| 3382 | 1034.7 | 15.641 | 0.76 | 0.01 |
| 3422 | 1029.0 | 15.677 | 0.76 | 0.01 |
| 3461 | 1024.5 | 15.616 | 0.77 | 0.01 |
| 3501 | 1081.8 | 15.740 | 0.75 | 0.01 |
| 3541 | 1169.3 | 16.027 | 0.61 | 0.05 |
| 3581 | 1371.0 | 16.730 | 0.09 | 2.46 |
| 3620 | 1388.0 | 16.804 | 0.00 | 8.71 |
| 3660 | 1364.9 | 16.699 | 0.02 | 9.23 |
| 3700 | 1409.9 | 16.794 | 0.02 | 7.52 |
| 3740 | 1481.0 | 17.062 | 0.00 | 9.70 |

Another run, with the order's mean over the atoms, and the least move among the elements:

| T (K) | Enthalpy (meV/atom) | V (Å³/atom) | Mean order | Move |
| --- | --- | --- | --- | --- |
| 120 | 0.0 | 14.273 | 1.00 | 0.00 |
| 160 | 9.0 | 14.283 | 0.99 | 0.00 |
| 199 | 18.4 | 14.293 | 0.99 | 0.00 |
| 239 | 30.3 | 14.312 | 0.99 | 0.00 |
| 279 | 41.2 | 14.322 | 0.99 | 0.00 |
| 319 | 51.0 | 14.323 | 0.99 | 0.00 |
| 358 | 59.4 | 14.334 | 0.99 | 0.00 |
| 398 | 69.5 | 14.353 | 0.99 | 0.00 |
| 438 | 80.7 | 14.352 | 0.99 | 0.00 |
| 478 | 95.3 | 14.369 | 0.98 | 0.00 |
| 518 | 105.6 | 14.388 | 0.98 | 0.00 |
| 557 | 114.9 | 14.383 | 0.98 | 0.00 |
| 597 | 126.5 | 14.410 | 0.98 | 0.00 |
| 637 | 135.9 | 14.415 | 0.98 | 0.00 |
| 677 | 142.3 | 14.426 | 0.98 | 0.00 |
| 716 | 161.1 | 14.435 | 0.97 | 0.00 |
| 756 | 168.7 | 14.444 | 0.98 | 0.00 |
| 796 | 183.0 | 14.468 | 0.97 | 0.00 |
| 836 | 187.5 | 14.444 | 0.97 | 0.00 |
| 876 | 203.0 | 14.473 | 0.97 | 0.00 |
| 915 | 207.2 | 14.487 | 0.97 | 0.00 |
| 955 | 218.1 | 14.505 | 0.96 | 0.00 |
| 995 | 225.7 | 14.499 | 0.96 | 0.00 |
| 1035 | 235.4 | 14.506 | 0.96 | 0.00 |
| 1074 | 262.3 | 14.551 | 0.96 | 0.00 |
| 1114 | 268.9 | 14.542 | 0.96 | 0.00 |
| 1154 | 281.1 | 14.565 | 0.96 | 0.00 |
| 1194 | 305.8 | 14.613 | 0.95 | 0.00 |
| 1234 | 298.5 | 14.604 | 0.95 | 0.00 |
| 1273 | 313.1 | 14.601 | 0.95 | 0.00 |
| 1313 | 325.1 | 14.621 | 0.95 | 0.00 |
| 1353 | 326.5 | 14.609 | 0.95 | 0.00 |
| 1393 | 350.7 | 14.650 | 0.95 | 0.00 |
| 1433 | 353.0 | 14.656 | 0.95 | 0.00 |
| 1472 | 370.2 | 14.699 | 0.94 | 0.00 |
| 1512 | 367.3 | 14.657 | 0.94 | 0.00 |
| 1552 | 390.3 | 14.675 | 0.94 | 0.00 |
| 1592 | 402.8 | 14.713 | 0.93 | 0.00 |
| 1631 | 421.2 | 14.690 | 0.93 | 0.00 |
| 1671 | 425.3 | 14.715 | 0.94 | 0.00 |
| 1711 | 437.7 | 14.733 | 0.94 | 0.00 |
| 1751 | 438.8 | 14.787 | 0.93 | 0.00 |
| 1791 | 464.6 | 14.815 | 0.93 | 0.00 |
| 1830 | 461.0 | 14.786 | 0.93 | 0.00 |
| 1870 | 481.4 | 14.807 | 0.93 | 0.00 |
| 1910 | 496.3 | 14.820 | 0.92 | 0.00 |
| 1950 | 520.6 | 14.833 | 0.92 | 0.00 |
| 1989 | 511.1 | 14.826 | 0.92 | 0.00 |
| 2029 | 495.6 | 14.778 | 0.92 | 0.00 |
| 2069 | 530.2 | 14.857 | 0.91 | 0.00 |
| 2109 | 541.8 | 14.906 | 0.91 | 0.00 |
| 2149 | 560.2 | 14.910 | 0.91 | 0.00 |
| 2188 | 576.7 | 14.908 | 0.90 | 0.00 |
| 2228 | 563.8 | 14.910 | 0.91 | 0.00 |
| 2268 | 608.1 | 14.944 | 0.90 | 0.00 |
| 2308 | 598.7 | 14.943 | 0.90 | 0.00 |
| 2347 | 623.7 | 15.005 | 0.89 | 0.00 |
| 2387 | 660.2 | 15.041 | 0.89 | 0.00 |
| 2427 | 658.7 | 15.017 | 0.89 | 0.00 |
| 2467 | 628.0 | 14.962 | 0.89 | 0.00 |
| 2507 | 662.9 | 15.063 | 0.88 | 0.00 |
| 2546 | 673.2 | 15.045 | 0.89 | 0.00 |
| 2586 | 686.1 | 15.071 | 0.88 | 0.00 |
| 2626 | 722.0 | 15.140 | 0.87 | 0.00 |
| 2666 | 732.8 | 15.102 | 0.87 | 0.00 |
| 2705 | 773.9 | 15.186 | 0.85 | 0.00 |
| 2745 | 748.9 | 15.142 | 0.87 | 0.00 |
| 2785 | 790.4 | 15.220 | 0.86 | 0.00 |
| 2825 | 810.8 | 15.259 | 0.85 | 0.00 |
| 2865 | 794.7 | 15.235 | 0.86 | 0.00 |
| 2904 | 812.9 | 15.247 | 0.85 | 0.00 |
| 2944 | 817.5 | 15.305 | 0.85 | 0.00 |
| 2984 | 841.0 | 15.296 | 0.84 | 0.00 |
| 3024 | 860.6 | 15.358 | 0.83 | 0.00 |
| 3064 | 842.7 | 15.289 | 0.83 | 0.00 |
| 3103 | 910.9 | 15.424 | 0.81 | 0.00 |
| 3143 | 921.7 | 15.433 | 0.82 | 0.01 |
| 3183 | 881.8 | 15.352 | 0.83 | 0.00 |
| 3223 | 917.6 | 15.392 | 0.81 | 0.01 |
| 3262 | 959.4 | 15.489 | 0.79 | 0.01 |
| 3302 | 991.6 | 15.588 | 0.78 | 0.01 |
| 3342 | 1008.1 | 15.613 | 0.77 | 0.01 |
| 3382 | 997.5 | 15.617 | 0.77 | 0.01 |
| 3422 | 981.3 | 15.577 | 0.78 | 0.01 |
| 3461 | 1034.1 | 15.617 | 0.78 | 0.01 |
| 3501 | 1064.1 | 15.700 | 0.74 | 0.01 |
| 3541 | 1170.5 | 15.949 | 0.69 | 0.02 |
| 3581 | 1231.6 | 16.157 | 0.51 | 0.17 |
| 3620 | 1381.4 | 16.798 | 0.07 | 2.78 |
| 3660 | 1402.2 | 16.792 | 0.00 | 6.93 |
| 3700 | 1451.8 | 16.962 | 0.00 | 7.56 |
| 3740 | 1461.2 | 17.008 | 0.01 | 8.84 |
| 3780 | 1460.9 | 16.987 | -0.01 | 8.64 |

Read in the same way, the runs give:

| Run | Order lost (K) | Flows (K) |
| --- | --- | --- |
| 1 | 3581 | 3581 |
| 2 | 3581 | 3581 |
| 3 | 3620 | 3620 |

Over 3 independent heating runs the order was lost at 3594 ± 20 K. That error is the runs' scatter, and leaves out the potential's own. It is the standard error of the mean, or half the step between rows if that is larger.

#### The crystal beside its own melt

A second copy of the box was melted, and cooled to 2510 K. That melt and the crystal were each followed there for 8 ps at zero pressure. The enthalpy is from the crystal at rest. Errors are from five blocks, and are doubled, since blocks so short are correlated.

|  | Enthalpy (meV/atom) | V (Å³/atom) |
| --- | --- | --- |
| Crystal | 723.3 ± 13.7 | 15.083 ± 0.036 |
| Melt | 1012.3 ± 11.0 | 15.985 ± 0.021 |

So the heat of melting at that temperature is 1012.3 − 723.3 = 289 ± 18 meV per atom, and the volume changes by 15.985/15.083 − 1 = 6%. A melt that is thick at that temperature may not have had time to settle, which those errors leave out.

A surface takes away the barrier to melting, so such a melt was stacked on a slab of the crystal 27.0 Å thick, cut across the a axis where that leaves the least dipole. That gave 864 atoms, 42.4 Å long, with two interfaces of 323 Å². Copies settled for 4 ps at each temperature and then ran for 40 ps at zero pressure. Melting takes up heat and freezing gives it out, so the enthalpy shows which side grows. The table has it in meV per atom, from the mean of each run's first three values.

| Time (ps) | 2010 K | 2260 K | 2510 K | 2760 K | 3010 K | 3260 K |
| --- | --- | --- | --- | --- | --- | --- |
| 1 | 28.3 | 22.1 | -3.2 | -1.2 | -10.3 | -39.5 |
| 3 | 3.2 | 2.9 | 7.4 | 2.8 | -3.9 | 17.6 |
| 5 | -31.5 | -25.0 | -4.2 | -1.6 | 14.2 | 21.8 |
| 7 | -60.0 | -51.6 | -33.7 | -6.3 | 40.6 | 0.1 |
| 9 | -56.9 | -97.7 | -35.6 | 8.3 | 64.5 | -5.6 |
| 11 | -58.4 | -82.7 | -52.7 | -12.7 | 52.0 | -13.2 |
| 13 | -56.5 | -82.5 | -62.6 | -4.5 | 68.0 | -17.4 |
| 15 | -50.3 | -86.5 | -65.9 | -25.0 | 50.2 | -18.6 |
| 17 | -56.5 | -95.0 | -79.0 | -19.3 | 38.7 | -5.8 |
| 19 | -62.9 | -89.6 | -106.8 | -24.6 | 45.0 | -24.9 |
| 21 | -53.7 | -87.5 | -116.9 | -18.7 | 47.1 | -24.1 |
| 23 | -61.6 | -93.3 | -122.0 | -7.9 | 65.9 | -15.4 |
| 25 | -69.2 | -101.2 | -103.8 | 16.7 | 61.3 | -17.3 |
| 27 | -63.0 | -78.9 | -113.8 | -12.6 | 50.4 | -0.6 |
| 29 | -66.4 | -75.4 | -99.2 | 12.3 | 44.6 | -9.7 |
| 31 | -63.5 | -91.2 | -108.2 | 15.4 | 50.2 | 12.8 |
| 33 | -67.2 | -92.0 | -125.2 | 3.0 | 59.1 | -2.4 |
| 35 | -68.4 | -94.6 | -116.6 | -12.2 | 42.0 | -33.4 |
| 37 | -55.1 | -61.6 | -138.5 | -27.2 | 53.1 | -14.9 |
| 39 | -59.3 | -82.0 | -102.0 | -25.4 | 45.4 | -33.0 |

The mean of the last three values, over the heat of melting of 289 meV per atom, is the run's rise, which is about the share of the box that melted between those times. It misses what melted sooner, so it can be small in a hot run whose slab has gone. Its error is from the scatter between successive values, taken 1.6 times since they are correlated. The table also gives the share of each element's atoms in the slab that ended within 1.5 Å of where they began, and the share of the melt's atoms within 0.7 Å of the crystal's lattice, carried on beyond its faces, at the start and at the end. A run melts if its rise is over 6% and over twice its error. If instead no element kept 30% of its places, its slab counts as gone, by melting while it settled, provided that a colder run melted. Otherwise it has only left its places, as sliding would do too. It grows if half the melt ends on the lattice, or if the enthalpy fell by 6% and the share on the lattice rose by 10 points, since a cold melt also gives out heat by relaxing.

| T (K) | Rise (%) | Co kept (%) | Re kept (%) | Au kept (%) | Melt on the lattice (%) | Verdict |
| --- | --- | --- | --- | --- | --- | --- |
| 2010 | -21 ± 4 | 100 | 100 | 100 | 8 to 8 | steady |
| 2260 | -27 ± 6 | 100 | 100 | 100 | 22 to 39 | grows |
| 2510 | -41 ± 5 | 94 | 95 | 96 | 14 to 19 | steady |
| 2760 | -7 ± 5 | 83 | 84 | 83 | 10 to 16 | steady |
| 3010 | 16 ± 4 | 0 | 1 | 0 | 6 to 7 | melts |
| 3260 | -9 ± 6 | 0 | 0 | 0 | 7 to 5 | slab gone |

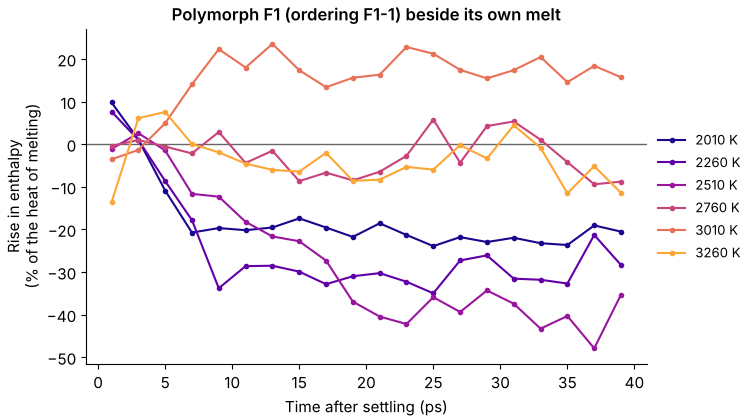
The enthalpy of a box of polymorph F1 (ordering F1-1) and its melt against time, at 6 temperatures, from each run's start and as a share of the heat of melting. A rising line is melting, and a falling one is growth or a relaxing melt. A level line is a slab that neither melts nor grows, or one that has already gone. At 3260 K the slab had gone, but any rise from the run's start to its end is too small or too uncertain to show by itself that it melted.

Beside its own melt it grew at 2260 K and melted from 3010 K, so the potential's melting point lies between the two. A complex crystal grows far more slowly than it melts, and a slab this thin can melt a little below the bulk. This is melting to a liquid of the same composition, and a real sample may first split into other compounds, which takes longer than any of these runs.

#### Runs at fixed temperatures

Independent runs began from the crystal at rest. Each settled for 10 ps and was measured for 20 ps at zero pressure, and then ran for 20 ps in its mean cell with a weak thermostat, so that the vibrations are undisturbed. The temperatures were chosen from the runs above. The enthalpy is measured from the crystal at rest, and errors are from five blocks.

| T set (K) | T found (K) | Enthalpy (meV/atom) | V (Å³/atom) | a (Å) | b (Å) | c (Å) | α (°) | β (°) | γ (°) |
| --- | --- | --- | --- | --- | --- | --- | --- | --- | --- |
| 300 | 302 | 78.8 ± 0.7 | 14.327 ± 0.002 | 4.395 ± 0.001 | 5.482 ± 0.001 | 9.516 ± 0.001 | 89.97 ± 0.01 | 90.01 ± 0.01 | 89.99 ± 0.01 |
| 925 | 923 | 244.6 ± 2.9 | 14.501 ± 0.003 | 4.418 ± 0.001 | 5.498 ± 0.002 | 9.554 ± 0.003 | 90.06 ± 0.04 | 90.03 ± 0.02 | 89.99 ± 0.02 |
| 1550 | 1558 | 423.6 ± 2.9 | 14.708 ± 0.007 | 4.440 ± 0.001 | 5.520 ± 0.001 | 9.602 ± 0.005 | 90.02 ± 0.02 | 90.09 ± 0.04 | 89.98 ± 0.04 |
| 2150 | 2155 | 601.9 ± 5.2 | 14.916 ± 0.008 | 4.469 ± 0.001 | 5.543 ± 0.002 | 9.635 ± 0.003 | 89.97 ± 0.07 | 90.02 ± 0.06 | 90.00 ± 0.05 |
| 2775 | 2753 | 800.6 ± 6.8 | 15.192 ± 0.011 | 4.492 ± 0.002 | 5.580 ± 0.006 | 9.699 ± 0.009 | 89.96 ± 0.07 | 90.01 ± 0.04 | 89.97 ± 0.13 |

A run that is still changing shows a drift. These are successive tenths of each measured stretch, as the enthalpy in meV per atom and V in Å³ per atom.

| Tenth | 300 K | 925 K | 1550 K | 2150 K | 2775 K |
| --- | --- | --- | --- | --- | --- |
| 1 | 79.9, 14.335 | 235.0, 14.485 | 418.7, 14.680 | 586.2, 14.911 | 794.8, 15.146 |
| 2 | 81.6, 14.319 | 245.6, 14.506 | 435.8, 14.726 | 582.0, 14.864 | 812.9, 15.229 |
| 3 | 80.8, 14.324 | 243.2, 14.509 | 416.9, 14.700 | 607.1, 14.904 | 828.3, 15.227 |
| 4 | 77.1, 14.317 | 240.2, 14.485 | 422.8, 14.731 | 612.7, 14.935 | 807.3, 15.204 |
| 5 | 76.7, 14.322 | 234.1, 14.497 | 427.1, 14.692 | 611.9, 14.927 | 782.9, 15.171 |
| 6 | 76.2, 14.332 | 244.9, 14.494 | 415.0, 14.689 | 613.0, 14.909 | 781.9, 15.144 |
| 7 | 76.3, 14.325 | 240.5, 14.492 | 427.9, 14.699 | 609.1, 14.899 | 790.9, 15.202 |
| 8 | 81.1, 14.333 | 252.0, 14.528 | 405.8, 14.694 | 602.7, 14.938 | 783.6, 15.175 |
| 9 | 80.4, 14.327 | 250.0, 14.504 | 431.6, 14.747 | 585.2, 14.915 | 814.5, 15.244 |
| 10 | 78.1, 14.336 | 260.3, 14.513 | 434.0, 14.717 | 609.0, 14.955 | 808.5, 15.182 |

Straight lines were put through the runs at 300, 925, 1550, 2150 and 2775 K. They take the two coldest runs, and further ones for as long as the framework stands, no element diffuses and the relaxed frame stays within 3 meV per atom of the coldest's (below). A line's slope is Σ (T − T̄) y / Σ (T − T̄)², where T is the temperature found and Σ (T − T̄)² = 3763235 K². With y = ln V, the volume's expansion is 89.153/3763235 = 24 ± 1 × 10⁻⁶/K. The same for a, b and c gives 9 ± 1, 7 ± 1 and 8 ± 1 × 10⁻⁶/K. With y the enthalpy in meV, the heat capacity is 1104261/3763235 = 0.2934 meV/K per atom, or 3.41 ± 0.08 k. The errors are from the blocks' errors, or from the points' scatter about the line where that is larger. These are means over that range with classical nuclei, and a classical harmonic crystal has exactly 3 k.

#### Whether it survives

The last frame of each run was relaxed at 0 K, cell and all. A crystal that only vibrated returns to its starting energy, one that gathered defects ends above it, and an end below it is a lower structure or distortion that this box can hold. The framework counts as standing if the order's mean over the atoms is over 0.2 and some element's is over 0.3.

| T (K) | Co order | Re order | Au order | Mean order | Relaxed energy (meV/atom) | Relaxed V (Å³/atom) | Atoms off their sites |
| --- | --- | --- | --- | --- | --- | --- | --- |
| 300 | 0.99 | 0.99 | 0.99 | 0.99 | 0.0 | 14.250 | 0 |
| 925 | 0.98 | 0.96 | 0.98 | 0.97 | 0.0 | 14.250 | 0 |
| 1550 | 0.96 | 0.93 | 0.97 | 0.94 | 0.0 | 14.250 | 0 |
| 2150 | 0.95 | 0.90 | 0.96 | 0.91 | 0.0 | 14.250 | 0 |
| 2775 | 0.91 | 0.82 | 0.91 | 0.84 | 0.0 | 14.250 | 0 |

The framework stood for 50 ps at 300, 925, 1550, 2150 and 2775 K. Relaxed at 0 K, the last frame from 300, 925, 1550, 2150 and 2775 K returned to the starting structure. No element's own diffusion was resolved while the framework stood.

#### Thermal motion

The atoms' paths were followed over the last 40 ps of each run.

The mean squared displacement of Co, in Å²:

| Time (ps) | 300 K | 925 K | 1550 K | 2150 K | 2775 K |
| --- | --- | --- | --- | --- | --- |
| 0.05 | 0.023 | 0.069 | 0.119 | 0.165 | 0.217 |
| 0.10 | 0.023 | 0.077 | 0.143 | 0.216 | 0.320 |
| 0.15 | 0.010 | 0.034 | 0.069 | 0.115 | 0.204 |
| 0.26 | 0.016 | 0.056 | 0.113 | 0.174 | 0.277 |
| 0.46 | 0.019 | 0.054 | 0.088 | 0.124 | 0.216 |
| 0.77 | 0.016 | 0.056 | 0.106 | 0.153 | 0.229 |
| 1.33 | 0.020 | 0.053 | 0.105 | 0.157 | 0.245 |
| 2.29 | 0.018 | 0.048 | 0.113 | 0.154 | 0.238 |
| 3.98 | 0.019 | 0.055 | 0.104 | 0.154 | 0.237 |
| 6.02 | 0.017 | 0.054 | 0.104 | 0.151 | 0.236 |
| 8.01 | 0.018 | 0.056 | 0.104 | 0.156 | 0.238 |
| 10.00 | 0.018 | 0.053 | 0.106 | 0.159 | 0.246 |
| 11.98 | 0.017 | 0.056 | 0.108 | 0.160 | 0.230 |
| 13.97 | 0.017 | 0.058 | 0.102 | 0.158 | 0.239 |
| 16.01 | 0.016 | 0.055 | 0.111 | 0.155 | 0.238 |

The mean squared displacement of Re, in Å²:

| Time (ps) | 300 K | 925 K | 1550 K | 2150 K | 2775 K |
| --- | --- | --- | --- | --- | --- |
| 0.05 | 0.009 | 0.027 | 0.046 | 0.064 | 0.084 |
| 0.10 | 0.019 | 0.060 | 0.108 | 0.156 | 0.218 |
| 0.15 | 0.016 | 0.054 | 0.107 | 0.169 | 0.261 |
| 0.26 | 0.011 | 0.036 | 0.070 | 0.113 | 0.203 |
| 0.46 | 0.012 | 0.039 | 0.078 | 0.123 | 0.200 |
| 0.77 | 0.012 | 0.039 | 0.075 | 0.117 | 0.189 |
| 1.33 | 0.011 | 0.040 | 0.079 | 0.122 | 0.193 |
| 2.29 | 0.011 | 0.037 | 0.080 | 0.118 | 0.192 |
| 3.98 | 0.011 | 0.039 | 0.074 | 0.119 | 0.196 |
| 6.02 | 0.013 | 0.039 | 0.077 | 0.117 | 0.193 |
| 8.01 | 0.011 | 0.041 | 0.076 | 0.121 | 0.190 |
| 10.00 | 0.011 | 0.039 | 0.075 | 0.118 | 0.193 |
| 11.98 | 0.011 | 0.040 | 0.077 | 0.122 | 0.189 |
| 13.97 | 0.011 | 0.039 | 0.075 | 0.123 | 0.192 |
| 16.01 | 0.012 | 0.038 | 0.077 | 0.119 | 0.186 |

The mean squared displacement of Au, in Å²:

| Time (ps) | 300 K | 925 K | 1550 K | 2150 K | 2775 K |
| --- | --- | --- | --- | --- | --- |
| 0.05 | 0.008 | 0.025 | 0.043 | 0.061 | 0.080 |
| 0.10 | 0.020 | 0.061 | 0.107 | 0.153 | 0.211 |
| 0.15 | 0.020 | 0.063 | 0.117 | 0.177 | 0.266 |
| 0.26 | 0.012 | 0.041 | 0.084 | 0.140 | 0.246 |
| 0.46 | 0.016 | 0.049 | 0.089 | 0.139 | 0.199 |
| 0.77 | 0.015 | 0.044 | 0.078 | 0.115 | 0.194 |
| 1.33 | 0.011 | 0.045 | 0.085 | 0.131 | 0.199 |
| 2.29 | 0.012 | 0.041 | 0.086 | 0.125 | 0.200 |
| 3.98 | 0.012 | 0.043 | 0.078 | 0.124 | 0.212 |
| 6.02 | 0.015 | 0.041 | 0.081 | 0.122 | 0.208 |
| 8.01 | 0.013 | 0.041 | 0.080 | 0.122 | 0.195 |
| 10.00 | 0.012 | 0.042 | 0.081 | 0.128 | 0.205 |
| 11.98 | 0.012 | 0.045 | 0.081 | 0.133 | 0.202 |
| 13.97 | 0.012 | 0.043 | 0.082 | 0.135 | 0.202 |
| 16.01 | 0.013 | 0.044 | 0.080 | 0.128 | 0.192 |

U is the variance of an atom's position along one direction, for the atoms that kept to one site, with their mean position over each picosecond within 1 Å of it, and B = 8π²U is the thermal factor that diffraction would measure. Their errors are from the scatter among copies of one site, and from how far the run was off its temperature, and are doubled, since the copies don't move independently. The counts and the furthest move compare an atom's mean position in the last picosecond with that in the first, so they leave out vibration and fast turning. D is a sixth of the slope of the mean squared displacement, between a tenth and four tenths of the run. It is resolved if it's over three times its error, from resampling the atoms, and ten atoms went beyond 2 Å, or if it's over twice its error and five went beyond 6 Å. The element then diffuses if two went beyond 6 Å, and otherwise D is an upper limit. Short of that, it changes place if any atom went beyond 2 Å, and strays if over a quarter of its atoms didn't keep to one site. Otherwise it vibrates, off its site if half its atoms ended over 0.5 Å from any.

| T (K) | Element | Atoms | Kept one site | Median from a site (Å) | U (Å²) | B (Å²) | Over 2 Å | Over 6 Å | Furthest (Å) | D (cm²/s) | Verdict |
| --- | --- | --- | --- | --- | --- | --- | --- | --- | --- | --- | --- |
| 300 | Co | 36 | 36 | 0.01 | 0.0029 ± 0.0001 | 0.23 ± 0.01 | 0 | 0 | 0.0 | not resolved | vibrates |
| 300 | Re | 216 | 216 | 0.01 | 0.0020 ± 0.0001 | 0.16 ± 0.01 | 0 | 0 | 0.0 | not resolved | vibrates |
| 300 | Au | 36 | 36 | 0.01 | 0.0022 ± 0.0001 | 0.18 ± 0.01 | 0 | 0 | 0.0 | not resolved | vibrates |
| 925 | Co | 36 | 36 | 0.01 | 0.0094 ± 0.0003 | 0.74 ± 0.02 | 0 | 0 | 0.0 | not resolved | vibrates |
| 925 | Re | 216 | 216 | 0.01 | 0.0066 ± 0.0001 | 0.52 ± 0.01 | 0 | 0 | 0.0 | not resolved | vibrates |
| 925 | Au | 36 | 36 | 0.01 | 0.0071 ± 0.0001 | 0.56 ± 0.01 | 0 | 0 | 0.0 | not resolved | vibrates |
| 1550 | Co | 36 | 36 | 0.02 | 0.0174 ± 0.0004 | 1.37 ± 0.03 | 0 | 0 | 0.1 | not resolved | vibrates |
| 1550 | Re | 216 | 216 | 0.02 | 0.0126 ± 0.0002 | 1.00 ± 0.01 | 0 | 0 | 0.1 | not resolved | vibrates |
| 1550 | Au | 36 | 36 | 0.02 | 0.0134 ± 0.0003 | 1.06 ± 0.02 | 0 | 0 | 0.1 | not resolved | vibrates |
| 2150 | Co | 36 | 36 | 0.03 | 0.0258 ± 0.0006 | 2.04 ± 0.04 | 0 | 0 | 0.1 | not resolved | vibrates |
| 2150 | Re | 216 | 216 | 0.03 | 0.0198 ± 0.0002 | 1.57 ± 0.01 | 0 | 0 | 0.1 | not resolved | vibrates |
| 2150 | Au | 36 | 36 | 0.03 | 0.0211 ± 0.0004 | 1.67 ± 0.03 | 0 | 0 | 0.1 | not resolved | vibrates |
| 2775 | Co | 36 | 36 | 0.05 | 0.0402 ± 0.0009 | 3.18 ± 0.07 | 0 | 0 | 0.2 | not resolved | vibrates |
| 2775 | Re | 216 | 216 | 0.06 | 0.0324 ± 0.0006 | 2.56 ± 0.04 | 0 | 0 | 0.2 | not resolved | vibrates |
| 2775 | Au | 36 | 36 | 0.05 | 0.0341 ± 0.0009 | 2.69 ± 0.07 | 0 | 0 | 0.1 | not resolved | vibrates |

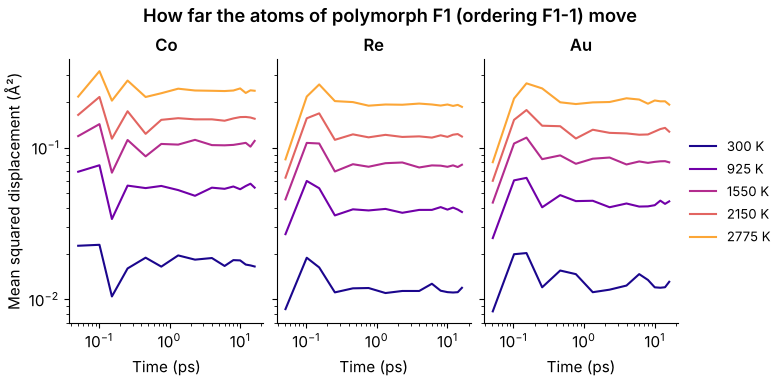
Each element's mean squared displacement against time in polymorph F1 (ordering F1-1), with no defects put in. A level line is bounded motion, such as vibration or a group's turning, and one that keeps rising is hopping, diffusion or the sliding of layers or chains.

#### Radial distributions

g(r) is the density of one element's atoms at a distance r from another's, over their mean density. It was gathered in the mean cell in steps of 0.05 Å, and is printed in steps of 0.1 Å from the first that isn't empty.

At 300 K:

| r (Å) | Co–Co | Co–Re | Co–Au | Re–Re | Re–Au | Au–Au |
| --- | --- | --- | --- | --- | --- | --- |
| 2.45 | 0 | 0.02 | 0 | 0 | 0 | 0 |
| 2.55 | 0 | 1.62 | 0 | 0.74 | 0.01 | 0 |
| 2.65 | 0 | 11.06 | 0 | 7.81 | 2.48 | 0 |
| 2.75 | 0 | 10.51 | 0 | 5.98 | 14.03 | 0 |
| 2.85 | 0 | 1.74 | 0 | 1.17 | 6.63 | 0 |
| 2.95 | 0 | 0.06 | 0 | 0.68 | 0.57 | 0 |
| 3.05 | 0 | 0 | 0 | 0.14 | 0.01 | 0 |
| 3.15 | 0 | 0 | 0 | 0 | 0 | 0 |
| 3.25 | 0 | 0 | 0 | 0 | 0 | 0 |
| 3.35 | 0 | 0 | 0 | 0 | 0 | 0 |
| 3.45 | 0 | 0 | 0 | 0 | 0 | 0 |
| 3.55 | 0.01 | 0 | 0 | 0 | 0 | 0 |
| 3.65 | 0.48 | 0 | 0.10 | 0.22 | 0 | 0.38 |
| 3.75 | 5.76 | 0 | 1.68 | 1.73 | 0 | 6.32 |
| 3.85 | 12.47 | 0 | 5.90 | 2.41 | 0 | 13.62 |
| 3.95 | 5.42 | 0 | 4.03 | 1.25 | 0 | 4.21 |
| 4.05 | 0.47 | 0 | 0.43 | 0.46 | 0 | 0.19 |
| 4.15 | 0.08 | 0 | 0.01 | 0.06 | 0 | 0.01 |
| 4.25 | 1.14 | 0 | 0 | 0.09 | 0 | 0.67 |
| 4.35 | 3.92 | 0 | 0 | 0.77 | 0 | 4.36 |
| 4.45 | 3.49 | 0.07 | 0 | 0.69 | 0 | 3.92 |
| 4.55 | 0.79 | 1.58 | 0 | 0.68 | 0.09 | 0.48 |
| 4.65 | 0.04 | 5.71 | 0 | 2.16 | 2.26 | 0 |
| 4.75 | 0 | 3.97 | 0 | 2.55 | 6.70 | 0 |
| 4.85 | 0 | 0.92 | 0 | 1.87 | 2.84 | 0 |
| 4.95 | 0 | 0.29 | 0 | 0.79 | 0.21 | 0 |
| 5.05 | 0 | 1.42 | 0 | 0.71 | 0.34 | 0 |
| 5.15 | 0 | 3.49 | 0 | 2.17 | 2.84 | 0 |
| 5.25 | 0.04 | 1.70 | 0.02 | 1.50 | 3.10 | 0 |
| 5.35 | 0.72 | 0.15 | 1.04 | 1.00 | 0.45 | 0.56 |
| 5.45 | 2.87 | 0 | 5.72 | 0.90 | 0.01 | 3.32 |
| 5.55 | 2.16 | 0 | 4.69 | 0.75 | 0 | 2.03 |
| 5.65 | 0.28 | 0 | 0.63 | 0.50 | 0 | 0.16 |
| 5.75 | 0.01 | 0 | 0 | 0.08 | 0 | 0 |
| 5.85 | 0 | 0.01 | 0 | 0.05 | 0.01 | 0 |
| 5.95 | 0 | 0.35 | 0 | 0.50 | 0.21 | 0 |

At 925 K:

| r (Å) | Co–Co | Co–Re | Co–Au | Re–Re | Re–Au | Au–Au |
| --- | --- | --- | --- | --- | --- | --- |
| 2.35 | 0 | 0.06 | 0 | 0.01 | 0 | 0 |
| 2.45 | 0 | 0.73 | 0 | 0.23 | 0.01 | 0 |
| 2.55 | 0 | 3.76 | 0 | 2.07 | 0.63 | 0 |
| 2.65 | 0 | 7.77 | 0 | 5.34 | 4.44 | 0 |
| 2.75 | 0 | 7.69 | 0 | 5.24 | 8.75 | 0 |
| 2.85 | 0 | 3.78 | 0 | 2.44 | 7.03 | 0 |
| 2.95 | 0 | 1.16 | 0 | 0.86 | 2.45 | 0 |
| 3.05 | 0 | 0.20 | 0 | 0.30 | 0.46 | 0 |
| 3.15 | 0 | 0.02 | 0 | 0.08 | 0.04 | 0 |
| 3.25 | 0 | 0 | 0 | 0.02 | 0 | 0 |
| 3.35 | 0.01 | 0 | 0 | 0 | 0 | 0 |
| 3.45 | 0.10 | 0 | 0.02 | 0.01 | 0 | 0.01 |
| 3.55 | 0.70 | 0 | 0.14 | 0.10 | 0 | 0.39 |
| 3.65 | 2.48 | 0 | 0.58 | 0.54 | 0 | 2.09 |
| 3.75 | 5.40 | 0 | 1.92 | 1.33 | 0 | 5.85 |
| 3.85 | 6.99 | 0 | 3.49 | 1.79 | 0 | 7.98 |
| 3.95 | 5.61 | 0 | 3.57 | 1.42 | 0 | 6.12 |
| 4.05 | 2.78 | 0 | 1.77 | 0.68 | 0 | 2.03 |
| 4.15 | 1.31 | 0 | 0.58 | 0.28 | 0 | 0.81 |
| 4.25 | 1.57 | 0 | 0.09 | 0.25 | 0 | 1.31 |
| 4.35 | 2.47 | 0.08 | 0.01 | 0.52 | 0.01 | 2.56 |
| 4.45 | 2.36 | 0.60 | 0 | 0.73 | 0.07 | 2.99 |
| 4.55 | 1.53 | 2.07 | 0 | 1.07 | 0.64 | 1.55 |
| 4.65 | 0.75 | 3.57 | 0 | 1.76 | 2.35 | 0.56 |
| 4.75 | 0.21 | 3.39 | 0 | 2.13 | 4.13 | 0.09 |
| 4.85 | 0.04 | 2.02 | 0 | 1.78 | 3.31 | 0 |
| 4.95 | 0 | 1.14 | 0 | 1.21 | 1.46 | 0 |
| 5.05 | 0.01 | 1.53 | 0 | 1.10 | 1.05 | 0 |
| 5.15 | 0.07 | 2.04 | 0.05 | 1.49 | 1.86 | 0.01 |
| 5.25 | 0.35 | 1.75 | 0.43 | 1.55 | 2.20 | 0.17 |
| 5.35 | 1.04 | 0.89 | 1.72 | 1.24 | 1.35 | 0.95 |
| 5.45 | 1.71 | 0.26 | 3.61 | 0.96 | 0.39 | 2.01 |
| 5.55 | 1.63 | 0.05 | 3.65 | 0.74 | 0.07 | 1.94 |
| 5.65 | 0.90 | 0.01 | 1.99 | 0.49 | 0 | 0.85 |
| 5.75 | 0.33 | 0.03 | 0.60 | 0.26 | 0.01 | 0.16 |
| 5.85 | 0.07 | 0.16 | 0.10 | 0.21 | 0.10 | 0.02 |
| 5.95 | 0.01 | 0.54 | 0.01 | 0.45 | 0.43 | 0 |

At 1550 K:

| r (Å) | Co–Co | Co–Re | Co–Au | Re–Re | Re–Au | Au–Au |
| --- | --- | --- | --- | --- | --- | --- |
| 2.15 | 0 | 0.01 | 0 | 0 | 0 | 0 |
| 2.25 | 0 | 0.03 | 0 | 0 | 0 | 0 |
| 2.35 | 0 | 0.32 | 0 | 0.06 | 0.01 | 0 |
| 2.45 | 0 | 1.54 | 0 | 0.62 | 0.15 | 0 |
| 2.55 | 0 | 4.09 | 0 | 2.34 | 1.33 | 0 |
| 2.65 | 0 | 6.25 | 0 | 4.27 | 4.50 | 0 |
| 2.75 | 0 | 6.09 | 0 | 4.35 | 6.89 | 0 |
| 2.85 | 0 | 4.08 | 0 | 2.83 | 5.93 | 0 |
| 2.95 | 0 | 2.00 | 0 | 1.38 | 3.39 | 0 |
| 3.05 | 0 | 0.71 | 0 | 0.52 | 1.25 | 0 |
| 3.15 | 0.01 | 0.20 | 0 | 0.20 | 0.36 | 0 |
| 3.25 | 0 | 0.03 | 0.01 | 0.06 | 0.09 | 0.01 |
| 3.35 | 0.12 | 0 | 0 | 0.02 | 0.01 | 0.07 |
| 3.45 | 0.37 | 0 | 0.08 | 0.06 | 0 | 0.32 |
| 3.55 | 1.24 | 0 | 0.28 | 0.23 | 0 | 1.10 |
| 3.65 | 2.74 | 0 | 0.93 | 0.60 | 0 | 2.39 |
| 3.75 | 4.43 | 0 | 1.75 | 1.10 | 0 | 4.75 |
| 3.85 | 5.35 | 0 | 2.78 | 1.41 | 0 | 6.30 |
| 3.95 | 4.80 | 0 | 2.58 | 1.28 | 0 | 5.13 |
| 4.05 | 3.79 | 0 | 2.06 | 0.90 | 0 | 3.36 |
| 4.15 | 2.47 | 0.01 | 1.14 | 0.49 | 0 | 1.96 |
| 4.25 | 1.84 | 0.05 | 0.42 | 0.38 | 0 | 1.67 |
| 4.35 | 1.92 | 0.26 | 0.14 | 0.51 | 0.04 | 1.91 |
| 4.45 | 1.92 | 0.84 | 0.03 | 0.76 | 0.24 | 2.32 |
| 4.55 | 1.63 | 1.85 | 0 | 1.15 | 0.94 | 1.74 |
| 4.65 | 1.03 | 2.70 | 0 | 1.55 | 2.01 | 1.05 |
| 4.75 | 0.59 | 2.95 | 0 | 1.80 | 2.98 | 0.34 |
| 4.85 | 0.15 | 2.34 | 0 | 1.68 | 2.95 | 0.11 |
| 4.95 | 0.06 | 1.76 | 0.01 | 1.41 | 2.18 | 0.03 |
| 5.05 | 0.04 | 1.59 | 0.05 | 1.28 | 1.64 | 0.02 |
| 5.15 | 0.17 | 1.69 | 0.21 | 1.36 | 1.64 | 0.06 |
| 5.25 | 0.38 | 1.54 | 0.63 | 1.43 | 1.72 | 0.33 |
| 5.35 | 0.97 | 1.05 | 1.70 | 1.29 | 1.42 | 0.91 |
| 5.45 | 1.32 | 0.56 | 2.64 | 1.05 | 0.79 | 1.53 |
| 5.55 | 1.39 | 0.23 | 2.80 | 0.79 | 0.30 | 1.59 |
| 5.65 | 1.06 | 0.08 | 2.25 | 0.56 | 0.10 | 1.06 |
| 5.75 | 0.56 | 0.10 | 1.29 | 0.38 | 0.06 | 0.45 |
| 5.85 | 0.20 | 0.24 | 0.46 | 0.33 | 0.20 | 0.17 |
| 5.95 | 0.07 | 0.54 | 0.15 | 0.43 | 0.48 | 0.04 |

At 2150 K:

| r (Å) | Co–Co | Co–Re | Co–Au | Re–Re | Re–Au | Au–Au |
| --- | --- | --- | --- | --- | --- | --- |
| 2.15 | 0 | 0.01 | 0 | 0 | 0 | 0 |
| 2.25 | 0 | 0.12 | 0 | 0.01 | 0 | 0 |
| 2.35 | 0 | 0.68 | 0 | 0.18 | 0.04 | 0 |
| 2.45 | 0 | 2.05 | 0 | 0.94 | 0.39 | 0 |
| 2.55 | 0 | 3.96 | 0 | 2.39 | 1.75 | 0 |
| 2.65 | 0 | 5.29 | 0 | 3.68 | 4.13 | 0 |
| 2.75 | 0 | 5.24 | 0 | 3.72 | 5.97 | 0 |
| 2.85 | 0 | 3.92 | 0 | 2.79 | 5.32 | 0 |
| 2.95 | 0 | 2.36 | 0 | 1.65 | 3.45 | 0 |
| 3.05 | 0.01 | 1.16 | 0 | 0.81 | 1.80 | 0 |
| 3.15 | 0.03 | 0.48 | 0 | 0.36 | 0.78 | 0.01 |
| 3.25 | 0.08 | 0.17 | 0.02 | 0.15 | 0.27 | 0.05 |
| 3.35 | 0.20 | 0.06 | 0.05 | 0.09 | 0.07 | 0.14 |
| 3.45 | 0.69 | 0.02 | 0.23 | 0.13 | 0.02 | 0.56 |
| 3.55 | 1.08 | 0.01 | 0.51 | 0.31 | 0.01 | 1.32 |
| 3.65 | 2.67 | 0 | 1.01 | 0.59 | 0 | 2.73 |
| 3.75 | 3.78 | 0 | 1.68 | 0.94 | 0 | 3.95 |
| 3.85 | 4.51 | 0 | 2.02 | 1.18 | 0 | 5.09 |
| 3.95 | 4.55 | 0 | 2.28 | 1.15 | 0 | 4.85 |
| 4.05 | 3.98 | 0.01 | 1.96 | 0.93 | 0 | 3.55 |
| 4.15 | 2.79 | 0.04 | 1.35 | 0.67 | 0 | 2.79 |
| 4.25 | 2.32 | 0.14 | 0.76 | 0.53 | 0.02 | 1.87 |
| 4.35 | 2.00 | 0.40 | 0.28 | 0.55 | 0.11 | 1.98 |
| 4.45 | 1.72 | 0.93 | 0.09 | 0.77 | 0.37 | 1.91 |
| 4.55 | 1.57 | 1.71 | 0.04 | 1.09 | 0.97 | 1.47 |
| 4.65 | 1.15 | 2.28 | 0.01 | 1.43 | 1.80 | 1.34 |
| 4.75 | 0.65 | 2.55 | 0 | 1.65 | 2.47 | 0.66 |
| 4.85 | 0.48 | 2.33 | 0 | 1.61 | 2.66 | 0.35 |
| 4.95 | 0.22 | 1.97 | 0.02 | 1.47 | 2.30 | 0.07 |
| 5.05 | 0.11 | 1.70 | 0.08 | 1.38 | 1.87 | 0.08 |
| 5.15 | 0.21 | 1.58 | 0.32 | 1.33 | 1.67 | 0.13 |
| 5.25 | 0.48 | 1.41 | 0.80 | 1.33 | 1.62 | 0.37 |
| 5.35 | 0.85 | 1.13 | 1.48 | 1.28 | 1.35 | 0.87 |
| 5.45 | 1.15 | 0.75 | 2.30 | 1.09 | 0.92 | 1.14 |
| 5.55 | 1.12 | 0.41 | 2.43 | 0.87 | 0.55 | 1.36 |
| 5.65 | 1.02 | 0.23 | 2.07 | 0.66 | 0.27 | 1.11 |
| 5.75 | 0.72 | 0.19 | 1.47 | 0.48 | 0.17 | 0.69 |
| 5.85 | 0.39 | 0.28 | 0.82 | 0.41 | 0.24 | 0.35 |
| 5.95 | 0.13 | 0.50 | 0.34 | 0.46 | 0.47 | 0.10 |

At 2775 K:

| r (Å) | Co–Co | Co–Re | Co–Au | Re–Re | Re–Au | Au–Au |
| --- | --- | --- | --- | --- | --- | --- |
| 2.05 | 0 | 0.01 | 0 | 0 | 0 | 0 |
| 2.15 | 0 | 0.07 | 0 | 0.01 | 0 | 0 |
| 2.25 | 0 | 0.37 | 0 | 0.07 | 0.01 | 0 |
| 2.35 | 0 | 1.20 | 0 | 0.39 | 0.09 | 0 |
| 2.45 | 0 | 2.42 | 0 | 1.24 | 0.65 | 0 |
| 2.55 | 0 | 3.72 | 0 | 2.32 | 2.05 | 0 |
| 2.65 | 0 | 4.51 | 0.01 | 3.13 | 3.92 | 0 |
| 2.75 | 0 | 4.26 | 0 | 3.14 | 4.91 | 0 |
| 2.85 | 0 | 3.67 | 0.01 | 2.50 | 4.58 | 0 |
| 2.95 | 0.01 | 2.39 | 0.01 | 1.79 | 3.36 | 0.04 |
| 3.05 | 0.01 | 1.53 | 0.01 | 1.10 | 2.15 | 0.03 |
| 3.15 | 0.09 | 0.84 | 0.02 | 0.61 | 1.24 | 0.05 |
| 3.25 | 0.22 | 0.43 | 0.07 | 0.36 | 0.59 | 0.32 |
| 3.35 | 0.47 | 0.21 | 0.15 | 0.24 | 0.31 | 0.54 |
| 3.45 | 1.09 | 0.08 | 0.28 | 0.27 | 0.12 | 0.87 |
| 3.55 | 1.58 | 0.05 | 0.63 | 0.39 | 0.05 | 1.58 |
| 3.65 | 2.38 | 0.01 | 0.95 | 0.57 | 0.02 | 2.82 |
| 3.75 | 3.26 | 0 | 1.49 | 0.77 | 0 | 3.51 |
| 3.85 | 3.76 | 0 | 1.61 | 0.96 | 0 | 3.93 |
| 3.95 | 3.65 | 0.02 | 1.87 | 0.98 | 0 | 3.92 |
| 4.05 | 3.60 | 0.05 | 1.71 | 0.89 | 0.01 | 3.37 |
| 4.15 | 2.99 | 0.12 | 1.36 | 0.79 | 0.03 | 2.99 |
| 4.25 | 2.70 | 0.29 | 0.93 | 0.72 | 0.09 | 2.51 |
| 4.35 | 2.30 | 0.57 | 0.60 | 0.71 | 0.23 | 2.14 |
| 4.45 | 1.94 | 1.01 | 0.38 | 0.85 | 0.53 | 1.82 |
| 4.55 | 1.49 | 1.45 | 0.16 | 1.07 | 0.95 | 1.62 |
| 4.65 | 1.07 | 1.85 | 0.07 | 1.27 | 1.57 | 1.27 |
| 4.75 | 0.93 | 2.16 | 0.05 | 1.42 | 1.93 | 0.82 |
| 4.85 | 0.72 | 2.17 | 0.03 | 1.49 | 2.22 | 0.54 |
| 4.95 | 0.37 | 2.04 | 0.08 | 1.45 | 2.20 | 0.24 |
| 5.05 | 0.33 | 1.82 | 0.18 | 1.40 | 2.04 | 0.21 |
| 5.15 | 0.36 | 1.60 | 0.40 | 1.39 | 1.85 | 0.24 |
| 5.25 | 0.56 | 1.43 | 0.90 | 1.31 | 1.58 | 0.48 |
| 5.35 | 0.68 | 1.13 | 1.31 | 1.23 | 1.37 | 0.73 |
| 5.45 | 0.87 | 0.85 | 1.74 | 1.09 | 1.03 | 0.97 |
| 5.55 | 0.87 | 0.59 | 1.94 | 0.95 | 0.73 | 1.09 |
| 5.65 | 0.84 | 0.43 | 1.86 | 0.76 | 0.49 | 0.97 |
| 5.75 | 0.77 | 0.35 | 1.52 | 0.60 | 0.38 | 0.79 |
| 5.85 | 0.53 | 0.41 | 1.06 | 0.53 | 0.37 | 0.48 |
| 5.95 | 0.35 | 0.53 | 0.64 | 0.52 | 0.49 | 0.31 |

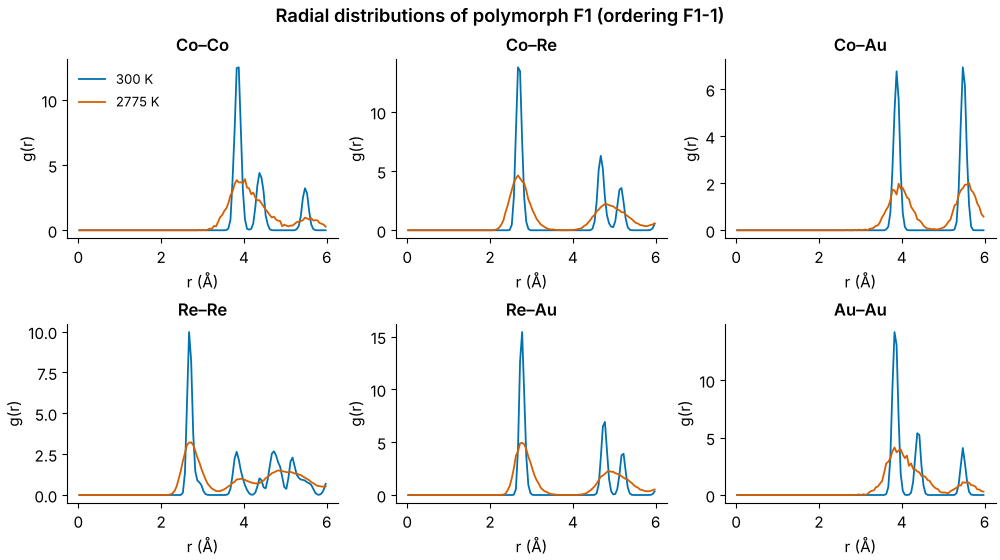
The radial distribution of each pair of elements in polymorph F1 (ordering F1-1), at 300 and 2775 K.

The number of neighbours is the integral of 4πr²ρ g(r) out to the minimum after the first peak, on the finer steps. A peak under 0.8 doesn't count, and a pair is left out unless g(r), smoothed, then falls to under 1 and under 0.6 of the peak within the range gathered.

| T (K) | Pair | Peak (Å) | Height | Minimum (Å) | Of the second round the first | Of the first round the second |
| --- | --- | --- | --- | --- | --- | --- |
| 300 | Co–Co | 3.88 | 12.5 | 4.15 | 4.00 | 4.00 |
| 1550 | Co–Co | 3.88 | 5.7 | 5.05 | 6.00 | 6.00 |
| 2150 | Co–Co | 3.83 | 4.8 | 5.05 | 5.99 | 5.99 |
| 2775 | Co–Co | 4.03 | 3.9 | 5.10 | 6.02 | 6.02 |
| 300 | Co–Re | 2.68 | 13.8 | 3.15 | 12.00 | 2.00 |
| 925 | Co–Re | 2.73 | 8.4 | 3.40 | 12.00 | 2.00 |
| 1550 | Co–Re | 2.68 | 6.6 | 3.60 | 12.00 | 2.00 |
| 2150 | Co–Re | 2.68 | 5.7 | 3.90 | 12.00 | 2.00 |
| 2775 | Co–Re | 2.68 | 4.6 | 3.85 | 12.00 | 2.00 |
| 300 | Co–Au | 3.88 | 6.8 | 4.30 | 2.00 | 2.00 |
| 925 | Co–Au | 3.93 | 3.8 | 4.50 | 2.00 | 2.00 |
| 1550 | Co–Au | 3.88 | 3.1 | 4.65 | 2.00 | 2.00 |
| 2150 | Co–Au | 3.98 | 2.4 | 4.80 | 2.00 | 2.00 |
| 2775 | Co–Au | 3.93 | 2.0 | 4.85 | 2.01 | 2.01 |
| 300 | Re–Re | 2.68 | 10.0 | 3.30 | 8.00 | 8.00 |
| 925 | Re–Re | 2.68 | 5.9 | 3.40 | 8.00 | 8.00 |
| 1550 | Re–Re | 2.73 | 4.7 | 3.35 | 8.00 | 8.00 |
| 2150 | Re–Re | 2.68 | 3.9 | 3.40 | 8.02 | 8.02 |
| 2775 | Re–Re | 2.73 | 3.2 | 3.40 | 8.03 | 8.03 |
| 300 | Re–Au | 2.78 | 15.4 | 3.20 | 2.00 | 12.00 |
| 925 | Re–Au | 2.78 | 9.1 | 3.45 | 2.00 | 12.00 |
| 1550 | Re–Au | 2.78 | 7.0 | 3.70 | 2.00 | 12.00 |
| 2150 | Re–Au | 2.78 | 6.1 | 3.80 | 2.00 | 12.00 |
| 2775 | Re–Au | 2.78 | 4.9 | 3.95 | 2.00 | 12.00 |
| 300 | Au–Au | 3.83 | 14.2 | 4.15 | 4.00 | 4.00 |
| 1550 | Au–Au | 3.88 | 6.5 | 5.05 | 6.00 | 6.00 |
| 2150 | Au–Au | 3.83 | 5.3 | 5.05 | 6.00 | 6.00 |
| 2775 | Au–Au | 3.83 | 4.1 | 5.10 | 5.99 | 5.99 |

#### Vibrational spectra

Each element's spectrum is the power of the Fourier transform of its velocities, in overlapping windows of 4 ps, with the frequencies corrected for the time step. For comparison the 864 harmonic modes of the same box were found at 0 K by finite displacements, up to 7.9 THz, and none is imaginary beyond 0.3i THz. The difference between the two is from expansion and anharmonic motion.

The spectrum of Co in 1/THz, smoothed by a Gaussian of σ = 0.15 THz, up to 9.1 THz and without the empty rows:

| THz | Harmonic | 300 K | 925 K | 1550 K | 2150 K | 2775 K |
| --- | --- | --- | --- | --- | --- | --- |
| 0.12 | 0.002 | 0.000 | 0.000 | 0.000 | 0.000 | 0.000 |
| 0.62 | 0.000 | 0.000 | 0.000 | 0.000 | 0.000 | 0.001 |
| 0.88 | 0.000 | 0.000 | 0.000 | 0.001 | 0.001 | 0.004 |
| 1.12 | 0.000 | 0.000 | 0.001 | 0.002 | 0.003 | 0.008 |
| 1.38 | 0.002 | 0.001 | 0.003 | 0.005 | 0.005 | 0.011 |
| 1.62 | 0.004 | 0.003 | 0.005 | 0.007 | 0.008 | 0.013 |
| 1.88 | 0.004 | 0.006 | 0.007 | 0.008 | 0.010 | 0.016 |
| 2.12 | 0.007 | 0.009 | 0.008 | 0.009 | 0.012 | 0.020 |
| 2.38 | 0.008 | 0.010 | 0.008 | 0.010 | 0.015 | 0.027 |
| 2.62 | 0.008 | 0.009 | 0.010 | 0.014 | 0.019 | 0.035 |
| 2.88 | 0.009 | 0.010 | 0.016 | 0.020 | 0.026 | 0.043 |
| 3.12 | 0.016 | 0.015 | 0.021 | 0.027 | 0.034 | 0.050 |
| 3.38 | 0.018 | 0.022 | 0.024 | 0.031 | 0.043 | 0.060 |
| 3.62 | 0.027 | 0.028 | 0.026 | 0.035 | 0.051 | 0.074 |
| 3.88 | 0.028 | 0.032 | 0.031 | 0.043 | 0.060 | 0.090 |
| 4.12 | 0.036 | 0.036 | 0.039 | 0.055 | 0.078 | 0.105 |
| 4.38 | 0.044 | 0.036 | 0.051 | 0.075 | 0.102 | 0.107 |
| 4.62 | 0.047 | 0.048 | 0.076 | 0.102 | 0.110 | 0.098 |
| 4.88 | 0.089 | 0.071 | 0.098 | 0.112 | 0.095 | 0.092 |
| 5.12 | 0.104 | 0.091 | 0.104 | 0.094 | 0.079 | 0.099 |
| 5.38 | 0.111 | 0.104 | 0.091 | 0.074 | 0.083 | 0.123 |
| 5.62 | 0.100 | 0.103 | 0.081 | 0.086 | 0.123 | 0.174 |
| 5.88 | 0.111 | 0.147 | 0.129 | 0.158 | 0.222 | 0.277 |
| 6.12 | 0.312 | 0.272 | 0.242 | 0.295 | 0.369 | 0.399 |
| 6.38 | 0.334 | 0.308 | 0.331 | 0.424 | 0.487 | 0.465 |
| 6.62 | 0.210 | 0.233 | 0.392 | 0.506 | 0.513 | 0.432 |
| 6.88 | 0.136 | 0.356 | 0.521 | 0.524 | 0.472 | 0.327 |
| 7.12 | 0.592 | 0.537 | 0.530 | 0.497 | 0.360 | 0.218 |
| 7.38 | 0.461 | 0.482 | 0.494 | 0.352 | 0.201 | 0.135 |
| 7.62 | 0.421 | 0.494 | 0.366 | 0.153 | 0.094 | 0.086 |
| 7.88 | 0.631 | 0.373 | 0.133 | 0.059 | 0.053 | 0.060 |
| 8.12 | 0.124 | 0.103 | 0.036 | 0.033 | 0.037 | 0.046 |
| 8.38 | 0.002 | 0.014 | 0.017 | 0.024 | 0.028 | 0.039 |
| 8.62 | 0.000 | 0.005 | 0.013 | 0.019 | 0.024 | 0.034 |
| 8.88 | 0.000 | 0.004 | 0.011 | 0.016 | 0.021 | 0.030 |
| 9.12 | 0.000 | 0.004 | 0.009 | 0.014 | 0.020 | 0.026 |

The spectrum of Re in 1/THz, smoothed by a Gaussian of σ = 0.15 THz, up to 9.1 THz and without the empty rows:

| THz | Harmonic | 300 K | 925 K | 1550 K | 2150 K | 2775 K |
| --- | --- | --- | --- | --- | --- | --- |
| 0.12 | 0.007 | 0.000 | 0.000 | 0.000 | 0.000 | 0.000 |
| 0.38 | 0.000 | 0.000 | 0.000 | 0.000 | 0.001 | 0.002 |
| 0.62 | 0.000 | 0.000 | 0.000 | 0.001 | 0.002 | 0.006 |
| 0.88 | 0.000 | 0.001 | 0.001 | 0.003 | 0.005 | 0.016 |
| 1.12 | 0.002 | 0.004 | 0.005 | 0.008 | 0.011 | 0.029 |
| 1.38 | 0.009 | 0.009 | 0.011 | 0.019 | 0.021 | 0.044 |
| 1.62 | 0.017 | 0.014 | 0.018 | 0.029 | 0.036 | 0.061 |
| 1.88 | 0.019 | 0.026 | 0.030 | 0.037 | 0.051 | 0.086 |
| 2.12 | 0.036 | 0.041 | 0.038 | 0.047 | 0.071 | 0.122 |
| 2.38 | 0.038 | 0.049 | 0.048 | 0.070 | 0.103 | 0.165 |
| 2.62 | 0.058 | 0.063 | 0.081 | 0.109 | 0.136 | 0.202 |
| 2.88 | 0.091 | 0.096 | 0.119 | 0.144 | 0.177 | 0.237 |
| 3.12 | 0.132 | 0.126 | 0.140 | 0.192 | 0.232 | 0.269 |
| 3.38 | 0.114 | 0.174 | 0.188 | 0.247 | 0.272 | 0.289 |
| 3.62 | 0.214 | 0.246 | 0.244 | 0.268 | 0.289 | 0.298 |
| 3.88 | 0.288 | 0.292 | 0.281 | 0.293 | 0.317 | 0.297 |
| 4.12 | 0.288 | 0.306 | 0.316 | 0.326 | 0.342 | 0.291 |
| 4.38 | 0.292 | 0.318 | 0.349 | 0.331 | 0.340 | 0.272 |
| 4.62 | 0.310 | 0.310 | 0.354 | 0.327 | 0.318 | 0.234 |
| 4.88 | 0.314 | 0.268 | 0.320 | 0.313 | 0.265 | 0.203 |
| 5.12 | 0.282 | 0.256 | 0.299 | 0.271 | 0.218 | 0.180 |
| 5.38 | 0.295 | 0.290 | 0.273 | 0.235 | 0.196 | 0.150 |
| 5.62 | 0.309 | 0.288 | 0.231 | 0.218 | 0.162 | 0.116 |
| 5.88 | 0.248 | 0.248 | 0.208 | 0.169 | 0.109 | 0.084 |
| 6.12 | 0.222 | 0.217 | 0.166 | 0.099 | 0.069 | 0.065 |
| 6.38 | 0.196 | 0.160 | 0.098 | 0.056 | 0.050 | 0.053 |
| 6.62 | 0.122 | 0.085 | 0.049 | 0.038 | 0.039 | 0.042 |
| 6.88 | 0.033 | 0.035 | 0.028 | 0.029 | 0.031 | 0.033 |
| 7.12 | 0.017 | 0.020 | 0.021 | 0.024 | 0.025 | 0.026 |
| 7.38 | 0.012 | 0.014 | 0.018 | 0.018 | 0.018 | 0.020 |
| 7.62 | 0.009 | 0.013 | 0.014 | 0.012 | 0.014 | 0.016 |
| 7.88 | 0.014 | 0.010 | 0.008 | 0.009 | 0.011 | 0.013 |
| 8.12 | 0.003 | 0.004 | 0.005 | 0.008 | 0.009 | 0.011 |
| 8.38 | 0.000 | 0.002 | 0.004 | 0.006 | 0.008 | 0.009 |
| 8.62 | 0.000 | 0.001 | 0.004 | 0.006 | 0.007 | 0.008 |
| 8.88 | 0.000 | 0.001 | 0.003 | 0.005 | 0.006 | 0.007 |
| 9.12 | 0.000 | 0.001 | 0.003 | 0.004 | 0.005 | 0.006 |

The spectrum of Au in 1/THz, smoothed by a Gaussian of σ = 0.15 THz, up to 9.1 THz and without the empty rows:

| THz | Harmonic | 300 K | 925 K | 1550 K | 2150 K | 2775 K |
| --- | --- | --- | --- | --- | --- | --- |
| 0.12 | 0.008 | 0.000 | 0.000 | 0.000 | 0.000 | 0.000 |
| 0.38 | 0.000 | 0.000 | 0.000 | 0.000 | 0.001 | 0.002 |
| 0.62 | 0.000 | 0.000 | 0.001 | 0.001 | 0.002 | 0.008 |
| 0.88 | 0.000 | 0.001 | 0.002 | 0.003 | 0.006 | 0.019 |
| 1.12 | 0.002 | 0.006 | 0.006 | 0.009 | 0.013 | 0.032 |
| 1.38 | 0.010 | 0.012 | 0.012 | 0.022 | 0.024 | 0.048 |
| 1.62 | 0.018 | 0.016 | 0.021 | 0.034 | 0.041 | 0.072 |
| 1.88 | 0.021 | 0.030 | 0.037 | 0.044 | 0.057 | 0.114 |
| 2.12 | 0.044 | 0.045 | 0.046 | 0.061 | 0.094 | 0.185 |
| 2.38 | 0.037 | 0.057 | 0.069 | 0.113 | 0.171 | 0.249 |
| 2.62 | 0.090 | 0.102 | 0.160 | 0.214 | 0.236 | 0.266 |
| 2.88 | 0.201 | 0.214 | 0.262 | 0.277 | 0.263 | 0.256 |
| 3.12 | 0.331 | 0.288 | 0.294 | 0.289 | 0.274 | 0.235 |
| 3.38 | 0.229 | 0.323 | 0.311 | 0.282 | 0.264 | 0.219 |
| 3.62 | 0.330 | 0.354 | 0.289 | 0.241 | 0.238 | 0.215 |
| 3.88 | 0.288 | 0.306 | 0.229 | 0.220 | 0.227 | 0.210 |
| 4.12 | 0.209 | 0.241 | 0.222 | 0.233 | 0.228 | 0.200 |
| 4.38 | 0.217 | 0.251 | 0.258 | 0.241 | 0.214 | 0.192 |
| 4.62 | 0.294 | 0.250 | 0.272 | 0.218 | 0.194 | 0.201 |
| 4.88 | 0.278 | 0.193 | 0.218 | 0.188 | 0.213 | 0.233 |
| 5.12 | 0.199 | 0.165 | 0.173 | 0.212 | 0.269 | 0.241 |
| 5.38 | 0.183 | 0.182 | 0.211 | 0.280 | 0.286 | 0.203 |
| 5.62 | 0.206 | 0.242 | 0.271 | 0.286 | 0.231 | 0.153 |
| 5.88 | 0.295 | 0.274 | 0.254 | 0.212 | 0.146 | 0.106 |
| 6.12 | 0.227 | 0.220 | 0.178 | 0.119 | 0.080 | 0.070 |
| 6.38 | 0.178 | 0.132 | 0.092 | 0.053 | 0.044 | 0.049 |
| 6.62 | 0.083 | 0.054 | 0.033 | 0.025 | 0.029 | 0.036 |
| 6.88 | 0.011 | 0.014 | 0.012 | 0.017 | 0.022 | 0.028 |
| 7.12 | 0.001 | 0.004 | 0.009 | 0.014 | 0.019 | 0.023 |
| 7.38 | 0.001 | 0.003 | 0.007 | 0.012 | 0.017 | 0.019 |
| 7.62 | 0.000 | 0.002 | 0.006 | 0.010 | 0.014 | 0.016 |
| 7.88 | 0.000 | 0.002 | 0.005 | 0.009 | 0.012 | 0.013 |
| 8.12 | 0.000 | 0.002 | 0.004 | 0.008 | 0.010 | 0.012 |
| 8.38 | 0.000 | 0.001 | 0.004 | 0.007 | 0.009 | 0.011 |
| 8.62 | 0.000 | 0.001 | 0.004 | 0.006 | 0.008 | 0.009 |
| 8.88 | 0.000 | 0.001 | 0.003 | 0.005 | 0.007 | 0.008 |
| 9.12 | 0.000 | 0.001 | 0.003 | 0.005 | 0.006 | 0.006 |

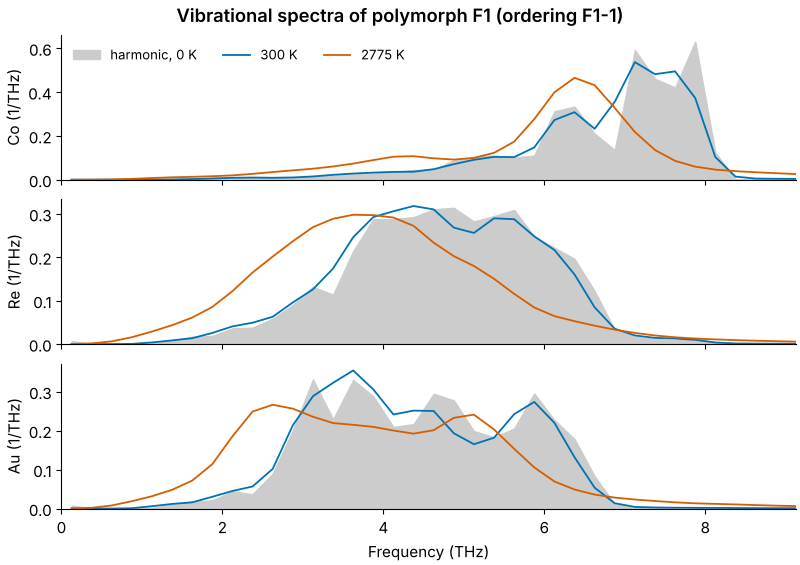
Each element's vibrational spectrum in polymorph F1 (ordering F1-1), from its velocities at 300 and 2775 K, over the harmonic spectrum of the same box at 0 K (grey). Each curve has an area of 1.

Each element's mean frequency is the first moment of its spectrum before smoothing, from 0.2 THz to a quarter above the highest harmonic mode. Broad tails count in it, so it can rise while the peaks fall. The table has it in THz, with the error from the scatter between parts of the run, and its change from the harmonic one.

| Element | Harmonic | 300 K | 925 K | 1550 K | 2150 K | 2775 K |
| --- | --- | --- | --- | --- | --- | --- |
| Co | 6.73 | 6.71 ± 0.02 (−0.4%) | 6.56 ± 0.02 (−2.5%) | 6.37 ± 0.03 (−5.4%) | 6.20 ± 0.01 (−7.9%) | 5.97 ± 0.01 (−11.3%) |
| Re | 4.77 | 4.70 ± 0.01 (−1.4%) | 4.59 ± 0.01 (−3.7%) | 4.42 ± 0.01 (−7.3%) | 4.25 ± 0.01 (−10.9%) | 3.99 ± 0.02 (−16.2%) |
| Au | 4.45 | 4.37 ± 0.02 (−1.7%) | 4.33 ± 0.01 (−2.6%) | 4.26 ± 0.03 (−4.3%) | 4.17 ± 0.01 (−6.2%) | 3.95 ± 0.02 (−11.2%) |

### Over the orderings

Averaged over these orderings, with their spread and their mean error in quadrature, the volume at 300 K is 14.324 ± 0.003 Å³ per atom, the volume's expansion is 23 ± 1 × 10⁻⁶/K and the heat capacity is 3.38 ± 0.08 k per atom.

